# Simulated properties of Ba3Sr2PbSe6O18, polymorph F1 (part 3 of 7)

The nominal charges in Ba3Sr2PbSe6O18 are Ba +2, Sr +2, Pb +2, Se +4 and O -2. A structure search gave the polymorphs and their orderings their names. “The learned potential” is the interatomic potential of that search. Our DFT code, like VASP, is a plane-wave DFT code. These logs supplement a report on the compound, whose other calculations supply the inputs that aren't derived here.

F1-1, one ordering of polymorph F1, as relaxed in r²SCAN+rVV10 with no U, in fractional coordinates:
P1; a 8.670, b 10.691, c 11.109, α 107.1, β 92.4, γ 98.2
Ba 0.334 0.627 0.955
Ba 0.497 0.039 0.208
Ba 0.665 0.294 0.623
Ba 0.828 0.706 0.875
Ba 0.000 0.961 0.290
Ba 0.162 0.371 0.541
Sr 0.323 0.703 0.374
Sr 0.503 0.967 0.794
Sr 0.659 0.368 0.039
Sr 0.838 0.630 0.457
Pb 0.178 0.305 0.125
Pb 0.983 0.029 0.707
Se 0.009 0.609 0.151
Se 0.656 0.715 0.188
Se 0.179 0.947 0.974
Se 0.487 0.391 0.348
Se 0.341 0.276 0.818
Se 0.984 0.384 0.855
Se 0.509 0.615 0.639
Se 0.821 0.058 0.014
Se 0.674 0.942 0.483
Se 0.324 0.047 0.520
Se 0.840 0.284 0.310
Se 0.152 0.725 0.681
O 0.316 0.453 0.349
O 0.353 0.889 0.971
O 0.631 0.602 0.269
O 0.867 0.395 0.228
O 0.191 0.047 0.126
O 0.482 0.772 0.198
O 0.024 0.704 0.305
O 0.476 0.296 0.194
O 0.639 0.614 0.035
O 0.778 0.940 0.089
O 0.182 0.549 0.147
O 0.051 0.726 0.075
O 0.650 0.119 0.017
O 0.683 0.558 0.636
O 0.950 0.274 0.938
O 0.215 0.056 0.890
O 0.521 0.720 0.789
O 0.811 0.443 0.862
O 0.359 0.373 0.973
O 0.805 0.960 0.860
O 0.970 0.286 0.702
O 0.109 0.609 0.757
O 0.512 0.215 0.813
O 0.382 0.395 0.743
O 0.978 0.783 0.680
O 0.014 0.226 0.305
O 0.302 0.932 0.598
O 0.539 0.721 0.552
O 0.855 0.386 0.462
O 0.150 0.105 0.529
O 0.689 0.035 0.639
O 0.141 0.628 0.528
O 0.306 0.947 0.367
O 0.443 0.274 0.423
O 0.844 0.879 0.478
O 0.717 0.061 0.410
Ba has 9 O at 2.73–3.05 Å; Sr has 8 or 9 O at 2.58–3.05 Å; Pb has 7 O at 2.53–2.78 Å; Se has 3 O at 1.69–1.71 Å.
By those neighbours, the Ba polyhedra share corners and edges with one another and form sheets; the Sr polyhedra share corners and edges with one another and form sheets; no two Pb share an anion; no two Se share an anion. All the bonds between cations and anions together form a three-dimensional network.

F1-24, an ordering of polymorph F1, as relaxed in r²SCAN+rVV10 with no U, in fractional coordinates:
P1; a 8.680, b 10.696, c 11.106, α 107.2, β 92.5, γ 98.2
Ba 0.499 0.960 0.790
Ba 0.331 0.626 0.957
Ba 0.498 0.040 0.206
Ba 0.669 0.294 0.623
Ba 0.998 0.960 0.287
Ba 0.163 0.371 0.542
Sr 0.319 0.704 0.375
Sr 0.661 0.371 0.041
Sr 0.840 0.627 0.455
Sr 0.174 0.301 0.126
Pb 0.819 0.693 0.878
Pb 0.986 0.022 0.706
Se 0.008 0.610 0.151
Se 0.659 0.716 0.186
Se 0.170 0.948 0.978
Se 0.488 0.391 0.347
Se 0.344 0.278 0.817
Se 0.987 0.390 0.859
Se 0.513 0.612 0.644
Se 0.826 0.056 0.014
Se 0.676 0.942 0.480
Se 0.319 0.046 0.515
Se 0.842 0.285 0.309
Se 0.148 0.721 0.681
O 0.318 0.454 0.351
O 0.342 0.886 0.976
O 0.635 0.600 0.263
O 0.868 0.400 0.232
O 0.189 0.055 0.128
O 0.484 0.771 0.197
O 0.024 0.707 0.305
O 0.474 0.296 0.193
O 0.643 0.618 0.031
O 0.777 0.938 0.087
O 0.180 0.551 0.149
O 0.045 0.726 0.073
O 0.658 0.123 0.021
O 0.689 0.558 0.637
O 0.951 0.287 0.948
O 0.207 0.055 0.892
O 0.532 0.708 0.799
O 0.814 0.452 0.862
O 0.354 0.372 0.972
O 0.812 0.961 0.860
O 0.972 0.287 0.709
O 0.109 0.603 0.756
O 0.519 0.223 0.815
O 0.381 0.397 0.743
O 0.975 0.780 0.683
O 0.016 0.228 0.299
O 0.283 0.927 0.588
O 0.536 0.725 0.563
O 0.858 0.383 0.463
O 0.149 0.108 0.521
O 0.695 0.040 0.633
O 0.138 0.626 0.527
O 0.307 0.948 0.361
O 0.446 0.274 0.423
O 0.843 0.875 0.475
O 0.720 0.057 0.403
Ba has 9 O at 2.72–3.07 Å; Sr has 7 to 9 O at 2.58–2.96 Å; Pb has 7 or 8 O at 2.49–3.03 Å (uncounted ones from 3.05); Se has 3 O at 1.69–1.72 Å.
By those neighbours, the Ba polyhedra share corners and edges with one another and form a three-dimensional network; the Sr polyhedra share corners and edges with one another and form chains; the Pb polyhedra share edges with one another and form isolated groups; no two Se share an anion. All the bonds between cations and anions together form a three-dimensional network.

F1-209, an ordering of polymorph F1, as relaxed in r²SCAN+rVV10 with no U, in fractional coordinates:
P1; a 8.688, b 10.701, c 11.091, α 107.1, β 92.5, γ 98.1
Ba 0.502 0.962 0.786
Ba 0.333 0.626 0.957
Ba 0.497 0.037 0.209
Ba 0.829 0.704 0.874
Ba 0.996 0.958 0.291
Ba 0.169 0.292 0.123
Sr 0.657 0.369 0.039
Sr 0.833 0.633 0.462
Sr 0.673 0.298 0.621
Sr 0.995 0.037 0.706
Pb 0.318 0.691 0.376
Pb 0.151 0.364 0.541
Se 0.007 0.609 0.151
Se 0.657 0.714 0.189
Se 0.173 0.943 0.976
Se 0.495 0.391 0.354
Se 0.347 0.281 0.811
Se 0.985 0.381 0.843
Se 0.507 0.609 0.643
Se 0.822 0.058 0.016
Se 0.678 0.951 0.486
Se 0.317 0.056 0.521
Se 0.842 0.281 0.313
Se 0.149 0.720 0.679
O 0.321 0.449 0.360
O 0.346 0.886 0.972
O 0.632 0.600 0.269
O 0.875 0.387 0.224
O 0.186 0.041 0.129
O 0.484 0.772 0.196
O 0.016 0.702 0.306
O 0.482 0.296 0.200
O 0.642 0.614 0.037
O 0.777 0.941 0.090
O 0.183 0.554 0.151
O 0.045 0.726 0.076
O 0.653 0.122 0.018
O 0.679 0.547 0.636
O 0.959 0.260 0.914
O 0.206 0.057 0.896
O 0.524 0.708 0.796
O 0.810 0.436 0.854
O 0.365 0.375 0.966
O 0.816 0.962 0.862
O 0.968 0.289 0.687
O 0.106 0.608 0.759
O 0.522 0.227 0.802
O 0.374 0.399 0.735
O 0.981 0.785 0.682
O 0.016 0.225 0.317
O 0.270 0.948 0.604
O 0.547 0.725 0.565
O 0.852 0.385 0.463
O 0.147 0.122 0.526
O 0.702 0.055 0.637
O 0.132 0.621 0.525
O 0.302 0.955 0.369
O 0.464 0.273 0.429
O 0.844 0.883 0.481
O 0.720 0.062 0.404
Ba has 9 O at 2.71–3.07 Å; Sr has 8 or 9 O at 2.58–3.14 Å (uncounted ones from 3.21); Pb has 7 O at 2.53–2.87 Å; Se has 3 O at 1.69–1.72 Å.
By those neighbours, the Ba polyhedra share corners and edges with one another and form sheets; the Sr polyhedra share corners and edges with one another and form sheets; the Pb polyhedra share edges with one another and form isolated groups; no two Se share an anion. All the bonds between cations and anions together form a three-dimensional network.

A calculation below may use another cell or other axes, or relax the structure again.

## Vibrations at the zone centre, in DFT: polymorph F1 of Ba3Sr2PbSe6O18

Polymorph F1 of Ba3Sr2PbSe6O18 has several orderings, and each that is calculated stands for those nearest to it. At 300 K, ordering F1-1 (P1) stands for 42%, ordering F1-24 (P1) stands for 29% and ordering F1-209 (P1) stands for 22% of the polymorph. Orderings that stand for the other 7% weren't taken further.

### Ordering F1-209 (P1)

#### The relaxed cell

Frequencies are curvatures of the energy at its minimum, and a low one moves a lot with a small error in the structure. So the cell and the atoms were relaxed again with the settings that give the forces: r²SCAN+rVV10 in our DFT code, with projector-augmented waves up to 500 eV and a mesh of 3×3×2 k-points through Γ. All the runs here are without spin polarisation or spin–orbit coupling. Our DFT code's steps follow, between which the energy can also shift slightly as the basis follows the cell. The aim was forces under 0.004 eV/Å and stresses under 0.01 GPa.

| Step | Energy above the lowest (meV/atom) | Largest force component (eV/Å) | Pressure (GPa) |
| --- | --- | --- | --- |
| 1 | 0.139 | 0.1277 | -0.430 |
| 2 | 0.092 | 0.0951 | 0.122 |
| 3 | 0.013 | 0.0300 | 0.048 |
| 4 | 0.001 | 0.0063 | -0.002 |
| 5 | 0.000 | 0.0024 | -0.001 |

The volume went from 16.192 to 16.148 Å³ per atom. The total energy at rest is -2667.0837 eV per atom, which compares only with runs of the same build and settings. The space group is P1 and the point group 1. The gap on this mesh is 4.17 eV. The primitive cell that it returned, averaged over that symmetry, has these vectors, as rows in Å. They fix the Cartesian axes x, y and z of every tensor below:

```
 8.6777  -0.0023  -0.0016
-1.5098  10.5858  -0.0052
-0.4842  -3.3718  10.5494
```

| Atom | Fractional coordinates in the primitive cell |
| --- | --- |
| O1 | 0.32140 0.45044 0.35950 |
| O2 | 0.34623 0.88604 0.97236 |
| O3 | 0.63184 0.60030 0.26839 |
| O4 | 0.87556 0.38737 0.22560 |
| O5 | 0.18587 0.04093 0.12893 |
| O6 | 0.48336 0.77150 0.19610 |
| O7 | 0.01593 0.70191 0.30551 |
| O8 | 0.48284 0.29585 0.19987 |
| O9 | 0.64264 0.61406 0.03651 |
| O10 | 0.77636 0.94056 0.08979 |
| O11 | 0.18251 0.55393 0.15097 |
| O12 | 0.04562 0.72651 0.07639 |
| O13 | 0.65366 0.12225 0.01812 |
| O14 | 0.67824 0.54655 0.63643 |
| O15 | 0.95968 0.25976 0.91318 |
| O16 | 0.20582 0.05665 0.89601 |
| O17 | 0.52362 0.70784 0.79618 |
| O18 | 0.81033 0.43587 0.85477 |
| O19 | 0.36574 0.37491 0.96652 |
| O20 | 0.81557 0.96207 0.86222 |
| O21 | 0.96815 0.28928 0.68661 |
| O22 | 0.10646 0.60793 0.75845 |
| O23 | 0.52173 0.22730 0.80168 |
| O24 | 0.37277 0.39854 0.73526 |
| O25 | 0.98084 0.78488 0.68235 |
| O26 | 0.01664 0.22581 0.31717 |
| O27 | 0.26964 0.94837 0.60331 |
| O28 | 0.54794 0.72412 0.56501 |
| O29 | 0.85092 0.38389 0.46347 |
| O30 | 0.14764 0.12287 0.52592 |
| O31 | 0.70020 0.05517 0.63610 |
| O32 | 0.13154 0.62139 0.52448 |
| O33 | 0.30219 0.95583 0.36916 |
| O34 | 0.46151 0.27358 0.42961 |
| O35 | 0.84577 0.88395 0.48240 |
| O36 | 0.71984 0.06115 0.40335 |
| Se1 | 0.00751 0.60910 0.15123 |
| Se2 | 0.65652 0.71419 0.18938 |
| Se3 | 0.17307 0.94338 0.97571 |
| Se4 | 0.49523 0.39119 0.35437 |
| Se5 | 0.34674 0.28127 0.81124 |
| Se6 | 0.98490 0.38106 0.84320 |
| Se7 | 0.50744 0.60913 0.64285 |
| Se8 | 0.82235 0.05783 0.01549 |
| Se9 | 0.67830 0.95041 0.48542 |
| Se10 | 0.31705 0.05648 0.52062 |
| Se11 | 0.84202 0.28114 0.31249 |
| Se12 | 0.14917 0.71989 0.67840 |
| Pb1 | 0.31747 0.69049 0.37576 |
| Pb2 | 0.15100 0.36282 0.54107 |
| Ba1 | 0.50149 0.96216 0.78638 |
| Ba2 | 0.33310 0.62604 0.95648 |
| Ba3 | 0.49754 0.03737 0.20896 |
| Ba4 | 0.82883 0.70358 0.87393 |
| Ba5 | 0.99645 0.95861 0.29090 |
| Ba6 | 0.16965 0.29247 0.12293 |
| Sr1 | 0.65734 0.36975 0.03985 |
| Sr2 | 0.83269 0.63296 0.46228 |
| Sr3 | 0.67259 0.29743 0.62075 |
| Sr4 | 0.99481 0.03730 0.70613 |

#### Displaced cells and force constants

Each atom that symmetry doesn't relate to an earlier one was moved by 0.015 Å, in as many directions as its site's symmetry needs, and in both senses unless symmetry turns one into the other. That takes 360 cells, where there would be 360 without symmetry. Our DFT code returned these energies in eV (at zero smearing) and forces along x, y and z in eV/Å, with the shifts in Å:

```
at rest; energy -160025.020732
O1 0.00034 -0.00005 -0.00014
O2 -0.00017 -0.00026 0.00013
O3 0.00003 -0.00008 0.00012
O4 0.00040 0.00039 -0.00113
O5 0.00009 -0.00016 -0.00013
O6 0.00070 0.00002 0.00025
O7 -0.00046 -0.00026 0.00040
O8 0.00013 0.00046 0.00005
O9 0.00020 -0.00018 0.00030
O10 -0.00001 -0.00022 -0.00001
O11 -0.00002 0.00003 0.00006
O12 -0.00009 -0.00024 -0.00032
O13 -0.00057 0.00044 0.00021
O14 0.00075 0.00000 -0.00067
O15 -0.00042 -0.00157 0.00107
O16 0.00008 0.00000 -0.00002
O17 -0.00035 0.00036 -0.00033
O18 -0.00112 0.00034 0.00048
O19 0.00033 0.00034 0.00033
O20 -0.00006 -0.00013 0.00064
O21 -0.00019 0.00062 0.00068
O22 0.00009 0.00036 -0.00027
O23 0.00058 -0.00025 0.00001
O24 0.00041 0.00032 0.00039
O25 -0.00047 -0.00036 -0.00033
O26 -0.00100 0.00072 -0.00034
O27 -0.00011 -0.00010 0.00041
O28 0.00011 0.00069 -0.00061
O29 -0.00035 0.00001 -0.00077
O30 0.00233 -0.00093 -0.00006
O31 -0.00034 -0.00012 -0.00035
O32 0.00022 0.00078 -0.00056
O33 0.00030 -0.00035 -0.00100
O34 -0.00058 0.00169 -0.00071
O35 -0.00046 0.00056 -0.00079
O36 -0.00027 -0.00054 -0.00020
Se1 0.00042 0.00049 0.00061
Se2 -0.00005 0.00050 -0.00102
Se3 0.00009 -0.00033 0.00039
Se4 -0.00030 -0.00068 0.00057
Se5 -0.00115 -0.00075 -0.00036
Se6 0.00203 0.00152 -0.00149
Se7 -0.00059 -0.00127 0.00040
Se8 -0.00017 0.00008 -0.00082
Se9 0.00129 0.00064 0.00116
Se10 -0.00237 0.00198 0.00015
Se11 0.00117 -0.00103 0.00175
Se12 -0.00013 0.00019 -0.00058
Pb1 -0.00015 -0.00080 0.00127
Pb2 -0.00015 -0.00218 0.00146
Ba1 -0.00002 -0.00012 -0.00041
Ba2 -0.00054 -0.00062 -0.00019
Ba3 0.00021 -0.00020 0.00032
Ba4 0.00045 0.00033 0.00015
Ba5 0.00006 -0.00004 0.00000
Ba6 -0.00094 -0.00015 -0.00019
Sr1 0.00087 0.00048 -0.00047
Sr2 -0.00030 0.00001 0.00027
Sr3 0.00019 -0.00005 -0.00021
Sr4 0.00005 -0.00033 0.00044

O1 moved by 0.01500 0.00000 0.00000; energy -160025.018089
O1 -0.35742 0.11699 0.01153
O2 -0.00123 -0.00081 -0.00099
O3 0.00098 0.00764 -0.00242
O4 0.00584 0.00098 -0.00109
O5 -0.00164 -0.00019 -0.00127
O6 -0.00380 -0.00140 0.00221
O7 0.00176 -0.00055 0.00006
O8 -0.00036 -0.01631 -0.03356
O9 0.00007 0.00046 -0.00104
O10 0.00118 -0.00054 -0.00021
O11 0.00584 -0.00465 0.00548
O12 0.00099 -0.00268 0.00065
O13 0.00323 -0.00118 -0.00165
O14 -0.00076 0.00230 0.00340
O15 0.00085 -0.00117 0.00073
O16 -0.00071 0.00103 -0.00006
O17 -0.00084 0.00086 0.00053
O18 0.00151 -0.00005 0.00013
O19 -0.00174 0.00068 -0.00059
O20 0.00085 -0.00059 -0.00075
O21 0.00501 0.00315 -0.00502
O22 0.00052 0.00037 -0.00213
O23 -0.00059 0.00002 -0.00019
O24 -0.00229 0.00116 -0.00058
O25 0.00280 -0.00181 -0.00151
O26 0.00975 0.00418 0.00102
O27 -0.00119 -0.00325 -0.00081
O28 -0.00190 0.00348 -0.00166
O29 0.00823 -0.00236 -0.00033
O30 -0.00038 0.00130 0.00080
O31 -0.00010 -0.00069 -0.00006
O32 0.00509 -0.00356 -0.01029
O33 -0.00002 -0.00758 -0.00125
O34 -0.01182 -0.03185 0.01366
O35 0.00011 0.00030 -0.00049
O36 0.00090 -0.00339 0.00081
Se1 -0.00557 0.00321 0.00027
Se2 0.00269 -0.00271 0.00143
Se3 0.00075 -0.00045 0.00171
Se4 0.35101 -0.07599 0.00403
Se5 -0.00008 -0.00173 0.00038
Se6 0.00068 0.00315 0.00176
Se7 0.00374 -0.00447 0.00034
Se8 -0.00329 0.00096 0.00003
Se9 0.00181 0.00309 0.00009
Se10 0.00143 0.00755 0.00098
Se11 -0.01130 0.00256 0.00427
Se12 -0.00081 0.00184 0.00536
Pb1 0.00442 0.01821 0.00112
Pb2 -0.00189 -0.01500 0.00908
Ba1 0.00087 0.00031 0.00082
Ba2 0.00146 0.00008 -0.00062
Ba3 -0.00071 0.00971 0.00306
Ba4 -0.00135 0.00052 0.00005
Ba5 -0.00104 0.00071 -0.00038
Ba6 0.00462 -0.00362 -0.00352
Sr1 -0.00363 -0.00424 0.00586
Sr2 -0.00744 -0.00555 -0.00260
Sr3 -0.00463 0.00228 -0.00706
Sr4 -0.00044 -0.00072 0.00046

O1 moved by -0.01500 0.00000 0.00000; energy -160025.018214
O1 0.33104 -0.10452 -0.01054
O2 0.00089 0.00029 0.00124
O3 -0.00098 -0.00785 0.00267
O4 -0.00501 -0.00020 -0.00121
O5 0.00181 -0.00014 0.00100
O6 0.00518 0.00141 -0.00170
O7 -0.00259 0.00006 0.00078
O8 0.00058 0.01694 0.03299
O9 0.00032 -0.00082 0.00166
O10 -0.00119 0.00009 0.00019
O11 -0.00584 0.00476 -0.00540
O12 -0.00116 0.00219 -0.00128
O13 -0.00433 0.00204 0.00205
O14 0.00220 -0.00226 -0.00470
O15 -0.00169 -0.00197 0.00143
O16 0.00088 -0.00103 0.00000
O17 0.00010 -0.00017 -0.00126
O18 -0.00375 0.00074 0.00083
O19 0.00240 0.00003 0.00126
O20 -0.00097 0.00031 0.00201
O21 -0.00541 -0.00193 0.00640
O22 -0.00032 0.00036 0.00160
O23 0.00175 -0.00053 0.00020
O24 0.00312 -0.00050 0.00139
O25 -0.00376 0.00110 0.00086
O26 -0.01177 -0.00283 -0.00171
O27 0.00097 0.00300 0.00161
O28 0.00210 -0.00212 0.00040
O29 -0.00881 0.00235 -0.00114
O30 0.00505 -0.00320 -0.00093
O31 -0.00059 0.00043 -0.00065
O32 -0.00470 0.00523 0.00929
O33 0.00064 0.00675 -0.00078
O34 0.01038 0.03465 -0.01478
O35 -0.00102 0.00082 -0.00109
O36 -0.00144 0.00227 -0.00120
Se1 0.00639 -0.00226 0.00092
Se2 -0.00277 0.00373 -0.00349
Se3 -0.00058 -0.00019 -0.00093
Se4 -0.32374 0.06296 -0.00383
Se5 -0.00222 0.00023 -0.00111
Se6 0.00339 -0.00011 -0.00475
Se7 -0.00481 0.00191 0.00056
Se8 0.00294 -0.00078 -0.00165
Se9 0.00078 -0.00176 0.00222
Se10 -0.00615 -0.00348 -0.00063
Se11 0.01352 -0.00455 -0.00076
Se12 0.00053 -0.00144 -0.00648
Pb1 -0.00507 -0.01965 0.00141
Pb2 0.00147 0.01059 -0.00614
Ba1 -0.00091 -0.00053 -0.00162
Ba2 -0.00256 -0.00133 0.00022
Ba3 0.00114 -0.01002 -0.00242
Ba4 0.00226 0.00015 0.00025
Ba5 0.00114 -0.00076 0.00038
Ba6 -0.00655 0.00322 0.00300
Sr1 0.00535 0.00513 -0.00676
Sr2 0.00685 0.00548 0.00311
Sr3 0.00499 -0.00237 0.00657
Sr4 0.00055 0.00007 0.00042

O1 moved by -0.00212 0.01485 -0.00001; energy -160025.019507
O1 0.15484 -0.14280 -0.01216
O2 -0.00051 0.00078 0.00097
O3 0.00359 -0.00136 -0.00058
O4 -0.00141 -0.00258 -0.00075
O5 0.00085 0.00179 0.00143
O6 0.00467 0.00244 -0.00309
O7 -0.00595 -0.00093 -0.00297
O8 -0.02068 0.00335 0.01890
O9 0.00057 -0.00158 -0.00162
O10 -0.00033 0.00154 -0.00018
O11 -0.00492 0.00039 -0.00589
O12 -0.00072 0.00240 -0.00208
O13 -0.00282 0.00206 0.00169
O14 0.00290 -0.00311 -0.00181
O15 -0.00008 -0.00198 0.00138
O16 0.00011 0.00070 0.00085
O17 -0.00004 0.00016 0.00092
O18 -0.00091 -0.00111 -0.00054
O19 0.00073 -0.00076 0.00082
O20 -0.00027 0.00085 0.00212
O21 0.00135 0.00228 -0.00368
O22 -0.00016 -0.00277 0.00049
O23 0.00086 0.00054 0.00019
O24 0.00016 0.00023 -0.00103
O25 -0.00212 0.00056 0.00116
O26 0.00125 0.00116 -0.00031
O27 -0.00073 0.00475 0.00357
O28 0.00224 -0.00217 0.00397
O29 -0.00084 -0.00154 -0.00020
O30 -0.00014 0.00226 0.00068
O31 0.00009 0.00170 0.00059
O32 -0.00413 0.00051 0.00805
O33 -0.00111 0.01382 0.00206
O34 -0.03593 0.02625 -0.01443
O35 -0.00079 0.00195 -0.00056
O36 -0.00080 0.00382 -0.00097
Se1 0.00383 -0.00026 0.00409
Se2 -0.00227 0.00026 0.00113
Se3 0.00047 -0.00174 -0.00103
Se4 -0.09952 0.08493 -0.00026
Se5 -0.00144 -0.00202 -0.00040
Se6 0.00235 0.00387 0.00147
Se7 -0.00305 0.00543 -0.00268
Se8 0.00129 -0.00199 -0.00157
Se9 0.00021 -0.00395 0.00141
Se10 -0.00111 -0.00656 -0.00448
Se11 0.00335 0.00160 0.00080
Se12 0.00058 0.00083 -0.00726
Pb1 0.00389 0.00775 0.00452
Pb2 -0.00419 0.00085 0.00510
Ba1 -0.00060 -0.00158 -0.00281
Ba2 -0.00096 -0.00030 0.00205
Ba3 0.00089 -0.00964 -0.00188
Ba4 0.00062 0.00032 0.00045
Ba5 0.00149 -0.00412 0.00041
Ba6 -0.00268 0.00733 0.00276
Sr1 0.00297 0.00525 -0.00295
Sr2 0.00135 0.00304 0.00013
Sr3 0.00296 -0.00098 0.00478
Sr4 0.00078 -0.00192 -0.00078

O1 moved by 0.00212 -0.01485 0.00001; energy -160025.019509
O1 -0.16114 0.14197 0.01156
O2 0.00017 -0.00128 -0.00071
O3 -0.00346 0.00114 0.00080
O4 0.00219 0.00333 -0.00149
O5 -0.00065 -0.00208 -0.00170
O6 -0.00321 -0.00239 0.00354
O7 0.00494 0.00039 0.00371
O8 0.02127 -0.00218 -0.01880
O9 -0.00017 0.00119 0.00220
O10 0.00031 -0.00195 0.00016
O11 0.00480 -0.00029 0.00587
O12 0.00054 -0.00285 0.00142
O13 0.00166 -0.00116 -0.00125
O14 -0.00138 0.00309 0.00044
O15 -0.00076 -0.00117 0.00078
O16 0.00005 -0.00067 -0.00088
O17 -0.00068 0.00053 -0.00160
O18 -0.00132 0.00178 0.00149
O19 -0.00005 0.00143 -0.00013
O20 0.00015 -0.00110 -0.00083
O21 -0.00170 -0.00103 0.00499
O22 0.00035 0.00346 -0.00100
O23 0.00030 -0.00104 -0.00017
O24 0.00065 0.00043 0.00179
O25 0.00114 -0.00127 -0.00181
O26 -0.00328 0.00032 -0.00036
O27 0.00050 -0.00488 -0.00269
O28 -0.00196 0.00349 -0.00510
O29 0.00009 0.00157 -0.00135
O30 0.00474 -0.00406 -0.00079
O31 -0.00077 -0.00193 -0.00128
O32 0.00447 0.00106 -0.00901
O33 0.00168 -0.01428 -0.00402
O34 0.03603 -0.02348 0.01339
O35 -0.00012 -0.00082 -0.00101
O36 0.00027 -0.00487 0.00055
Se1 -0.00296 0.00123 -0.00283
Se2 0.00215 0.00076 -0.00316
Se3 -0.00030 0.00106 0.00179
Se4 0.10477 -0.08740 0.00113
Se5 -0.00087 0.00049 -0.00034
Se6 0.00171 -0.00080 -0.00441
Se7 0.00187 -0.00785 0.00344
Se8 -0.00162 0.00213 -0.00007
Se9 0.00234 0.00519 0.00090
Se10 -0.00356 0.01041 0.00471
Se11 -0.00098 -0.00369 0.00267
Se12 -0.00083 -0.00043 0.00602
Pb1 -0.00444 -0.00748 -0.00181
Pb2 0.00380 -0.00529 -0.00203
Ba1 0.00055 0.00133 0.00194
Ba2 -0.00014 -0.00095 -0.00239
Ba3 -0.00046 0.00912 0.00254
Ba4 0.00030 0.00034 -0.00014
Ba5 -0.00133 0.00398 -0.00039
Ba6 0.00073 -0.00752 -0.00315
Sr1 -0.00120 -0.00424 0.00196
Sr2 -0.00188 -0.00292 0.00043
Sr3 -0.00259 0.00084 -0.00517
Sr4 -0.00065 0.00125 0.00163

O1 moved by -0.00066 -0.00456 0.01427; energy -160025.020181
O1 -0.00666 0.02435 -0.06964
O2 -0.00100 0.00009 0.00061
O3 -0.00336 -0.00189 -0.00024
O4 0.00163 0.00215 -0.00313
O5 -0.00013 0.00168 0.00039
O6 0.00093 -0.00035 0.00051
O7 0.00052 -0.00056 -0.00042
O8 -0.03023 0.01218 -0.00249
O9 0.00021 -0.00040 0.00168
O10 0.00014 0.00009 0.00013
O11 0.00593 -0.00484 0.00228
O12 0.00060 -0.00232 0.00087
O13 -0.00125 0.00119 0.00106
O14 0.00292 0.00074 -0.00178
O15 0.00090 -0.00463 0.00555
O16 -0.00034 0.00097 0.00139
O17 0.00153 0.00294 0.00367
O18 -0.00190 0.00059 0.00228
O19 -0.00029 0.00008 0.00446
O20 0.00001 0.00051 0.00193
O21 -0.00476 -0.00254 0.01035
O22 -0.00025 0.00209 0.00102
O23 0.00054 -0.00066 0.00103
O24 0.00139 -0.00212 0.00345
O25 -0.00127 0.00023 0.00004
O26 -0.00102 0.00115 -0.00387
O27 0.00040 -0.00180 -0.00029
O28 0.00070 0.00373 -0.00189
O29 -0.00149 -0.00008 -0.00437
O30 0.00489 -0.00470 -0.00096
O31 -0.00050 -0.00087 -0.00076
O32 -0.00129 0.00407 -0.00041
O33 0.00090 -0.00385 -0.00291
O34 0.02159 -0.00966 -0.00256
O35 -0.00023 0.00031 -0.00126
O36 0.00006 -0.00160 -0.00079
Se1 -0.00329 0.00279 0.00100
Se2 -0.00021 0.00266 -0.00281
Se3 0.00068 -0.00153 -0.00077
Se4 0.01669 -0.02316 0.04939
Se5 -0.00103 0.00113 -0.00475
Se6 0.00216 0.00186 -0.00884
Se7 -0.00635 -0.00448 0.00243
Se8 0.00013 -0.00065 -0.00162
Se9 0.00131 0.00144 0.00166
Se10 -0.00431 0.00526 0.00174
Se11 0.00037 -0.00203 0.00675
Se12 0.00043 -0.00147 -0.00076
Pb1 -0.00146 -0.00181 0.00897
Pb2 0.00414 0.00220 0.00140
Ba1 0.00037 -0.00114 -0.00132
Ba2 0.00003 0.00042 -0.00345
Ba3 0.00050 -0.00078 0.00257
Ba4 -0.00025 0.00014 -0.00188
Ba5 -0.00032 0.00097 0.00136
Ba6 -0.00075 0.00052 0.00723
Sr1 0.00245 0.00130 -0.00298
Sr2 -0.00056 -0.00131 0.00218
Sr3 -0.00035 0.00090 -0.00206
Sr4 -0.00022 0.00053 -0.00039

O1 moved by 0.00066 0.00456 -0.01427; energy -160025.020184
O1 0.00959 -0.02401 0.06976
O2 0.00067 -0.00059 -0.00034
O3 0.00347 0.00172 0.00049
O4 -0.00087 -0.00139 0.00088
O5 0.00033 -0.00200 -0.00063
O6 0.00047 0.00040 -0.00001
O7 -0.00142 0.00005 0.00124
O8 0.03082 -0.01155 0.00269
O9 0.00019 0.00003 -0.00107
O10 -0.00017 -0.00052 -0.00014
O11 -0.00607 0.00497 -0.00219
O12 -0.00078 0.00186 -0.00151
O13 0.00007 -0.00030 -0.00062
O14 -0.00137 -0.00076 0.00038
O15 -0.00176 0.00150 -0.00339
O16 0.00051 -0.00098 -0.00144
O17 -0.00220 -0.00216 -0.00426
O18 -0.00038 0.00010 -0.00131
O19 0.00099 0.00060 -0.00381
O20 -0.00013 -0.00077 -0.00064
O21 0.00429 0.00372 -0.00887
O22 0.00043 -0.00134 -0.00155
O23 0.00064 0.00015 -0.00102
O24 -0.00056 0.00276 -0.00268
O25 0.00030 -0.00094 -0.00071
O26 -0.00099 0.00030 0.00319
O27 -0.00060 0.00163 0.00110
O28 -0.00044 -0.00233 0.00065
O29 0.00068 0.00013 0.00278
O30 -0.00019 0.00282 0.00081
O31 -0.00019 0.00063 0.00004
O32 0.00168 -0.00250 -0.00067
O33 -0.00028 0.00317 0.00091
O34 -0.02232 0.01289 0.00092
O35 -0.00069 0.00082 -0.00032
O36 -0.00061 0.00054 0.00038
Se1 0.00414 -0.00183 0.00018
Se2 0.00012 -0.00167 0.00075
Se3 -0.00052 0.00088 0.00153
Se4 -0.01968 0.02233 -0.04832
Se5 -0.00130 -0.00263 0.00403
Se6 0.00192 0.00115 0.00581
Se7 0.00505 0.00193 -0.00147
Se8 -0.00043 0.00081 -0.00003
Se9 0.00127 -0.00018 0.00067
Se10 -0.00046 -0.00134 -0.00141
Se11 0.00203 -0.00005 -0.00326
Se12 -0.00067 0.00184 -0.00039
Pb1 0.00112 0.00006 -0.00641
Pb2 -0.00463 -0.00670 0.00179
Ba1 -0.00040 0.00087 0.00050
Ba2 -0.00112 -0.00167 0.00306
Ba3 -0.00006 0.00028 -0.00197
Ba4 0.00114 0.00052 0.00217
Ba5 0.00044 -0.00107 -0.00136
Ba6 -0.00148 -0.00110 -0.00825
Sr1 -0.00069 -0.00029 0.00198
Sr2 0.00001 0.00139 -0.00161
Sr3 0.00077 -0.00101 0.00171
Sr4 0.00033 -0.00118 0.00128

O2 moved by 0.01500 0.00000 0.00000; energy -160025.017935
O1 -0.00072 -0.00055 -0.00122
O2 -0.36795 0.11904 0.01703
O3 0.00091 -0.00188 0.00084
O4 0.00158 0.00048 -0.00131
O5 -0.00004 -0.01750 -0.03207
O6 0.00464 -0.00397 0.00432
O7 -0.00061 0.00012 -0.00082
O8 -0.00159 0.00077 -0.00098
O9 0.00225 -0.00106 -0.00014
O10 0.00676 0.00056 0.00033
O11 -0.00203 -0.00138 0.00022
O12 0.00012 0.00481 -0.00197
O13 0.00998 0.00458 0.00167
O14 0.00416 -0.00148 -0.00160
O15 0.00096 -0.00408 0.00185
O16 -0.01120 -0.03028 0.01318
O17 0.00485 -0.00547 -0.01075
O18 -0.00046 0.00006 0.00074
O19 -0.00024 -0.00351 0.00065
O20 0.00778 -0.00175 -0.00014
O21 0.00007 0.00017 0.00129
O22 -0.00148 0.00147 -0.00045
O23 -0.00137 0.00115 0.00027
O24 -0.00075 -0.00274 0.00001
O25 -0.00166 0.00144 0.00284
O26 0.00213 -0.00041 -0.00204
O27 -0.00251 0.00053 0.00028
O28 0.00042 0.00106 -0.00284
O29 0.00050 -0.00032 -0.00168
O30 0.00124 -0.00071 -0.00016
O31 0.00292 0.00145 -0.00263
O32 -0.00054 0.00088 0.00041
O33 -0.00165 -0.00032 -0.00080
O34 -0.00150 0.00294 -0.00031
O35 0.00179 0.00045 -0.00087
O36 0.00177 -0.00098 0.00043
Se1 0.00132 -0.00114 0.00254
Se2 -0.00492 0.00316 -0.00160
Se3 0.36041 -0.07738 0.00697
Se4 0.00038 -0.00097 0.00181
Se5 0.00238 0.00340 -0.00102
Se6 0.00189 0.00366 -0.00268
Se7 -0.00171 0.00070 0.00661
Se8 -0.01262 0.00238 0.00233
Se9 -0.00019 0.00202 0.00227
Se10 -0.00122 0.00113 0.00012
Se11 -0.00169 -0.00065 0.00216
Se12 0.00411 -0.00175 -0.00127
Pb1 0.00219 0.00016 0.00130
Pb2 0.00067 -0.00155 0.00219
Ba1 0.00276 -0.00457 0.00029
Ba2 0.00232 0.00848 -0.00010
Ba3 0.00469 -0.00338 -0.00551
Ba4 -0.00693 -0.00385 -0.00205
Ba5 -0.00444 -0.00408 0.00551
Ba6 -0.00199 0.00904 0.00297
Sr1 0.00053 0.00041 -0.00032
Sr2 -0.00186 -0.00005 0.00019
Sr3 -0.00024 -0.00011 -0.00062
Sr4 -0.00434 0.00133 -0.00569

O2 moved by -0.01500 0.00000 0.00000; energy -160025.017788
O1 0.00139 0.00045 0.00095
O2 0.39794 -0.13341 -0.01756
O3 -0.00086 0.00171 -0.00061
O4 -0.00077 0.00031 -0.00094
O5 0.00032 0.01748 0.03243
O6 -0.00330 0.00398 -0.00380
O7 -0.00030 -0.00064 0.00160
O8 0.00185 0.00016 0.00107
O9 -0.00189 0.00068 0.00075
O10 -0.00678 -0.00100 -0.00029
O11 0.00199 0.00147 -0.00010
O12 -0.00023 -0.00525 0.00131
O13 -0.01111 -0.00362 -0.00123
O14 -0.00264 0.00148 0.00026
O15 -0.00180 0.00097 0.00029
O16 0.01177 0.03074 -0.01347
O17 -0.00557 0.00613 0.01001
O18 -0.00178 0.00062 0.00022
O19 0.00091 0.00428 0.00003
O20 -0.00798 0.00152 0.00136
O21 -0.00044 0.00107 0.00006
O22 0.00171 -0.00072 -0.00003
O23 0.00253 -0.00164 -0.00026
O24 0.00157 0.00344 0.00079
O25 0.00078 -0.00218 -0.00353
O26 -0.00416 0.00187 0.00138
O27 0.00229 -0.00074 0.00052
O28 -0.00019 0.00032 0.00161
O29 -0.00120 0.00035 0.00016
O30 0.00342 -0.00115 0.00003
O31 -0.00360 -0.00170 0.00192
O32 0.00100 0.00071 -0.00146
O33 0.00226 -0.00038 -0.00119
O34 0.00034 0.00046 -0.00109
O35 -0.00271 0.00067 -0.00070
O36 -0.00232 -0.00010 -0.00085
Se1 -0.00049 0.00209 -0.00130
Se2 0.00484 -0.00216 -0.00045
Se3 -0.39136 0.08948 -0.00554
Se4 -0.00098 -0.00040 -0.00066
Se5 -0.00471 -0.00498 0.00028
Se6 0.00216 -0.00066 -0.00029
Se7 0.00055 -0.00327 -0.00584
Se8 0.01236 -0.00230 -0.00399
Se9 0.00276 -0.00073 0.00006
Se10 -0.00351 0.00284 0.00019
Se11 0.00403 -0.00143 0.00132
Se12 -0.00448 0.00216 0.00001
Pb1 -0.00247 -0.00176 0.00123
Pb2 -0.00096 -0.00284 0.00071
Ba1 -0.00263 0.00454 -0.00135
Ba2 -0.00330 -0.00975 -0.00029
Ba3 -0.00419 0.00303 0.00626
Ba4 0.00779 0.00461 0.00238
Ba5 0.00456 0.00404 -0.00555
Ba6 0.00011 -0.00943 -0.00337
Sr1 0.00121 0.00051 -0.00062
Sr2 0.00124 0.00007 0.00035
Sr3 0.00061 0.00001 0.00019
Sr4 0.00446 -0.00200 0.00662

O2 moved by -0.00212 0.01485 -0.00001; energy -160025.019362
O1 -0.00006 0.00096 0.00064
O2 0.18224 -0.15835 -0.00357
O3 -0.00051 0.00190 -0.00106
O4 0.00015 0.00166 -0.00112
O5 -0.02193 0.00183 0.01606
O6 -0.00352 0.00091 -0.00455
O7 -0.00021 -0.00092 -0.00106
O8 0.00077 0.00192 0.00177
O9 -0.00247 0.00038 -0.00104
O10 -0.00178 -0.00319 -0.00005
O11 0.00126 0.00243 -0.00199
O12 0.00370 0.00059 -0.00201
O13 0.00240 0.00074 0.00076
O14 -0.00084 0.00107 0.00060
O15 -0.00115 0.00236 0.00045
O16 -0.03826 0.02140 -0.01366
O17 -0.00489 0.00081 0.00807
O18 -0.00158 0.00167 0.00063
O19 -0.00056 0.00845 0.00163
O20 -0.00055 -0.00172 0.00079
O21 -0.00002 0.00187 0.00104
O22 0.00194 -0.00098 0.00384
O23 -0.00050 0.00179 0.00016
O24 0.00039 0.00425 0.00225
O25 0.00130 -0.00281 -0.00093
O26 -0.00256 0.00177 0.00110
O27 0.00004 -0.00002 -0.00118
O28 -0.00019 -0.00148 0.00023
O29 -0.00050 0.00077 0.00027
O30 0.00241 -0.00009 -0.00008
O31 -0.00001 0.00064 -0.00231
O32 0.00062 0.00108 0.00054
O33 0.00061 -0.00119 -0.00121
O34 -0.00049 0.00220 -0.00019
O35 -0.00065 -0.00071 -0.00130
O36 0.00005 -0.00107 0.00028
Se1 -0.00058 -0.00168 0.00309
Se2 0.00333 -0.00085 0.00102
Se3 -0.12569 0.09425 -0.00085
Se4 0.00009 -0.00194 -0.00087
Se5 -0.00090 -0.00690 -0.00196
Se6 0.00182 -0.00244 -0.00093
Se7 0.00012 -0.00152 -0.00515
Se8 0.00080 0.00352 -0.00125
Se9 0.00173 0.00226 0.00270
Se10 -0.00256 0.00096 0.00076
Se11 0.00231 -0.00224 0.00117
Se12 -0.00261 0.00504 -0.00364
Pb1 -0.00040 -0.00099 0.00294
Pb2 -0.00050 -0.00395 -0.00032
Ba1 0.00161 0.00945 -0.00577
Ba2 -0.00041 0.01552 0.00080
Ba3 -0.00039 0.00725 0.00487
Ba4 0.00142 0.00206 -0.00002
Ba5 0.00165 0.00375 -0.00157
Ba6 0.00007 -0.00798 -0.00286
Sr1 0.00127 -0.00261 -0.00067
Sr2 -0.00025 0.00006 0.00033
Sr3 0.00042 -0.00133 -0.00068
Sr4 0.00302 -0.00063 0.00506

O2 moved by 0.00212 -0.01485 0.00001; energy -160025.019370
O1 0.00074 -0.00108 -0.00093
O2 -0.17525 0.15874 0.00433
O3 0.00057 -0.00210 0.00131
O4 0.00066 -0.00091 -0.00114
O5 0.02174 -0.00238 -0.01627
O6 0.00497 -0.00089 0.00515
O7 -0.00070 0.00041 0.00188
O8 -0.00053 -0.00103 -0.00168
O9 0.00292 -0.00075 0.00167
O10 0.00179 0.00277 0.00003
O11 -0.00134 -0.00240 0.00216
O12 -0.00393 -0.00105 0.00140
O13 -0.00352 0.00010 -0.00034
O14 0.00237 -0.00108 -0.00194
O15 0.00029 -0.00552 0.00171
O16 0.03720 -0.02075 0.01316
O17 0.00426 -0.00008 -0.00886
O18 -0.00068 -0.00099 0.00032
O19 0.00125 -0.00792 -0.00099
O20 0.00046 0.00144 0.00049
O21 -0.00036 -0.00064 0.00030
O22 -0.00178 0.00175 -0.00445
O23 0.00170 -0.00233 -0.00016
O24 0.00043 -0.00364 -0.00153
O25 -0.00225 0.00211 0.00029
O26 0.00057 -0.00034 -0.00179
O27 -0.00025 -0.00018 0.00201
O28 0.00042 0.00288 -0.00146
O29 -0.00020 -0.00077 -0.00183
O30 0.00225 -0.00177 -0.00005
O31 -0.00068 -0.00089 0.00161
O32 -0.00018 0.00050 -0.00163
O33 -0.00001 0.00051 -0.00080
O34 -0.00067 0.00116 -0.00123
O35 -0.00026 0.00184 -0.00028
O36 -0.00060 0.00000 -0.00070
Se1 0.00144 0.00266 -0.00190
Se2 -0.00346 0.00185 -0.00310
Se3 0.11969 -0.09414 0.00186
Se4 -0.00070 0.00061 0.00203
Se5 -0.00144 0.00546 0.00129
Se6 0.00226 0.00551 -0.00203
Se7 -0.00132 -0.00103 0.00601
Se8 -0.00116 -0.00333 -0.00036
Se9 0.00085 -0.00100 -0.00038
Se10 -0.00218 0.00302 -0.00044
Se11 0.00002 0.00020 0.00234
Se12 0.00235 -0.00475 0.00252
Pb1 0.00011 -0.00060 -0.00045
Pb2 0.00021 -0.00041 0.00328
Ba1 -0.00145 -0.00966 0.00472
Ba2 -0.00048 -0.01858 -0.00130
Ba3 0.00087 -0.00779 -0.00424
Ba4 -0.00059 -0.00147 0.00030
Ba5 -0.00157 -0.00389 0.00163
Ba6 -0.00196 0.00778 0.00247
Sr1 0.00045 0.00360 -0.00028
Sr2 -0.00036 -0.00003 0.00020
Sr3 -0.00005 0.00124 0.00027
Sr4 -0.00292 0.00001 -0.00421

O2 moved by -0.00066 -0.00456 0.01427; energy -160025.020047
O1 -0.00051 0.00033 0.00035
O2 -0.00676 0.03562 -0.08514
O3 0.00060 -0.00166 0.00112
O4 0.00056 0.00052 -0.00112
O5 -0.03340 0.01357 -0.00140
O6 0.00515 -0.00402 0.00274
O7 -0.00027 -0.00053 0.00168
O8 -0.00009 0.00227 0.00044
O9 0.00098 -0.00082 -0.00099
O10 0.00163 0.00142 -0.00206
O11 0.00020 -0.00036 0.00075
O12 -0.00313 -0.00230 -0.00044
O13 -0.00117 0.00061 -0.00313
O14 -0.00035 0.00070 0.00007
O15 0.00008 -0.00285 0.00062
O16 0.02645 -0.01358 -0.00190
O17 -0.00282 0.00447 0.00157
O18 -0.00088 0.00006 0.00015
O19 0.00066 -0.00178 -0.00107
O20 -0.00064 -0.00050 -0.00228
O21 -0.00024 0.00019 0.00073
O22 0.00096 0.00255 -0.00103
O23 0.00157 -0.00268 -0.00027
O24 0.00071 -0.00095 -0.00009
O25 0.00161 0.00021 -0.00065
O26 -0.00128 0.00153 0.00066
O27 0.00022 -0.00285 0.00397
O28 -0.00018 0.00136 0.00118
O29 -0.00018 0.00075 0.00049
O30 0.00231 -0.00114 0.00104
O31 -0.00267 -0.00184 0.00509
O32 0.00144 0.00270 0.00352
O33 -0.00052 -0.00062 0.00331
O34 -0.00113 0.00304 0.00087
O35 -0.00054 0.00026 0.00073
O36 0.00113 -0.00332 0.00388
Se1 0.00021 0.00230 -0.00111
Se2 -0.00344 0.00282 -0.00043
Se3 0.02087 -0.02458 0.05392
Se4 0.00033 -0.00210 -0.00050
Se5 -0.00208 0.00225 0.00059
Se6 0.00192 0.00234 -0.00147
Se7 0.00025 -0.00280 -0.00193
Se8 -0.00069 -0.00104 0.00372
Se9 0.00172 0.00201 -0.00423
Se10 -0.00170 0.00381 -0.00464
Se11 0.00122 -0.00189 0.00104
Se12 -0.00519 -0.00279 -0.00054
Pb1 0.00055 0.00059 -0.00251
Pb2 0.00000 -0.00317 0.00000
Ba1 -0.00321 -0.00624 0.01198
Ba2 -0.00082 -0.00420 0.00484
Ba3 0.00074 0.00119 0.00980
Ba4 0.00040 -0.00081 0.00210
Ba5 0.00165 0.00082 -0.00228
Ba6 -0.00084 -0.00105 0.00244
Sr1 0.00077 0.00131 0.00096
Sr2 -0.00082 0.00002 -0.00163
Sr3 0.00013 0.00022 -0.00135
Sr4 -0.00145 0.00060 -0.00218

O2 moved by 0.00066 0.00456 -0.01427; energy -160025.020039
O1 0.00118 -0.00045 -0.00063
O2 0.00357 -0.03687 0.08533
O3 -0.00054 0.00147 -0.00089
O4 0.00025 0.00025 -0.00115
O5 0.03322 -0.01357 0.00105
O6 -0.00369 0.00401 -0.00222
O7 -0.00065 0.00001 -0.00089
O8 0.00032 -0.00134 -0.00038
O9 -0.00059 0.00045 0.00158
O10 -0.00160 -0.00184 0.00203
O11 -0.00024 0.00041 -0.00063
O12 0.00291 0.00181 -0.00020
O13 0.00004 0.00027 0.00356
O14 0.00187 -0.00070 -0.00139
O15 -0.00092 -0.00031 0.00153
O16 -0.02673 0.01383 0.00211
O17 0.00215 -0.00378 -0.00225
O18 -0.00136 0.00062 0.00081
O19 0.00000 0.00246 0.00174
O20 0.00060 0.00021 0.00358
O21 -0.00013 0.00105 0.00064
O22 -0.00079 -0.00184 0.00053
O23 -0.00043 0.00219 0.00030
O24 0.00009 0.00157 0.00088
O25 -0.00260 -0.00091 0.00005
O26 -0.00069 -0.00009 -0.00136
O27 -0.00046 0.00267 -0.00315
O28 0.00041 0.00000 -0.00240
O29 -0.00052 -0.00074 -0.00204
O30 0.00233 -0.00071 -0.00116
O31 0.00203 0.00163 -0.00585
O32 -0.00104 -0.00118 -0.00468
O33 0.00110 -0.00007 -0.00530
O34 -0.00004 0.00036 -0.00228
O35 -0.00035 0.00086 -0.00230
O36 -0.00164 0.00222 -0.00428
Se1 0.00061 -0.00132 0.00232
Se2 0.00332 -0.00181 -0.00159
Se3 -0.01811 0.02317 -0.05297
Se4 -0.00093 0.00073 0.00167
Se5 -0.00019 -0.00373 -0.00133
Se6 0.00214 0.00072 -0.00152
Se7 -0.00145 0.00027 0.00272
Se8 0.00028 0.00121 -0.00534
Se9 0.00084 -0.00070 0.00658
Se10 -0.00301 0.00014 0.00495
Se11 0.00108 -0.00017 0.00247
Se12 0.00504 0.00319 -0.00073
Pb1 -0.00084 -0.00218 0.00505
Pb2 -0.00029 -0.00118 0.00293
Ba1 0.00386 0.00660 -0.01365
Ba2 -0.00024 0.00302 -0.00527
Ba3 0.00005 -0.00130 -0.00847
Ba4 0.00044 0.00142 -0.00184
Ba5 -0.00156 -0.00096 0.00234
Ba6 -0.00106 0.00083 -0.00279
Sr1 0.00097 -0.00035 -0.00189
Sr2 0.00022 0.00000 0.00218
Sr3 0.00024 -0.00033 0.00092
Sr4 0.00152 -0.00124 0.00298

O3 moved by 0.01500 0.00000 0.00000; energy -160025.020265
O1 0.00131 0.00361 -0.00249
O2 0.00073 -0.00068 0.00064
O3 -0.06237 -0.01127 -0.00556
O4 0.00253 -0.00515 -0.00073
O5 0.00081 0.00009 -0.00027
O6 -0.00943 -0.03802 0.01405
O7 0.00851 0.00136 0.00039
O8 -0.00066 0.00243 0.00049
O9 -0.01086 -0.00449 -0.00188
O10 -0.00017 0.00247 -0.00146
O11 0.00506 -0.00065 0.00130
O12 0.00127 0.00113 -0.00111
O13 -0.00160 0.00044 0.00017
O14 -0.00102 -0.00021 -0.00045
O15 -0.00011 -0.00145 0.00083
O16 0.00042 0.00004 0.00003
O17 -0.00074 0.00055 -0.00133
O18 -0.00087 0.00021 -0.00007
O19 0.00020 0.00070 0.00158
O20 -0.00013 -0.00016 -0.00012
O21 0.00014 0.00071 0.00006
O22 0.00050 0.00033 -0.00078
O23 -0.00010 -0.00025 -0.00032
O24 0.00035 0.00024 0.00045
O25 0.00149 -0.00013 0.00111
O26 0.00040 0.00023 0.00040
O27 0.00035 -0.00061 -0.00040
O28 -0.00026 0.00180 -0.00309
O29 -0.00033 -0.00093 0.00007
O30 0.00327 -0.00098 0.00014
O31 -0.00107 -0.00006 -0.00004
O32 0.00370 0.00204 -0.00350
O33 0.00125 -0.00192 -0.00136
O34 -0.00068 0.00312 -0.00154
O35 -0.00192 0.00255 0.00075
O36 -0.00151 -0.00023 0.00010
Se1 -0.00494 -0.00033 0.00326
Se2 0.06706 0.04724 -0.01647
Se3 -0.00094 -0.00032 0.00053
Se4 0.00305 -0.00350 0.00217
Se5 -0.00055 -0.00080 -0.00073
Se6 0.00157 0.00168 -0.00075
Se7 0.00047 -0.00319 0.00189
Se8 0.00030 -0.00063 0.00024
Se9 0.00501 0.00037 0.00034
Se10 -0.00304 0.00266 0.00095
Se11 0.00143 0.00206 -0.00068
Se12 -0.00163 0.00136 0.00095
Pb1 -0.01469 0.00072 0.00603
Pb2 -0.00181 -0.00301 0.00183
Ba1 0.00050 0.00013 0.00006
Ba2 -0.00139 -0.00053 -0.00233
Ba3 0.00140 0.00107 0.00017
Ba4 0.00026 0.00013 0.00153
Ba5 -0.00240 -0.00187 -0.00105
Ba6 -0.00354 -0.00109 -0.00104
Sr1 0.00563 0.00196 0.00067
Sr2 0.00940 -0.00029 0.00607
Sr3 0.00095 -0.00001 0.00000
Sr4 -0.00054 -0.00069 0.00028

O3 moved by -0.01500 0.00000 0.00000; energy -160025.020262
O1 -0.00066 -0.00379 0.00224
O2 -0.00105 0.00016 -0.00037
O3 0.06280 0.01311 0.00383
O4 -0.00171 0.00587 -0.00154
O5 -0.00062 -0.00042 0.00000
O6 0.01070 0.03866 -0.01378
O7 -0.00930 -0.00182 0.00035
O8 0.00092 -0.00152 -0.00044
O9 0.01126 0.00409 0.00286
O10 0.00014 -0.00298 0.00147
O11 -0.00506 0.00072 -0.00120
O12 -0.00147 -0.00154 0.00045
O13 0.00047 0.00043 0.00026
O14 0.00251 0.00021 -0.00085
O15 -0.00074 -0.00169 0.00132
O16 -0.00025 -0.00004 -0.00008
O17 0.00004 0.00017 0.00072
O18 -0.00140 0.00048 0.00103
O19 0.00049 0.00000 -0.00091
O20 0.00001 -0.00011 0.00141
O21 -0.00053 0.00053 0.00132
O22 -0.00032 0.00038 0.00027
O23 0.00127 -0.00026 0.00034
O24 0.00047 0.00041 0.00034
O25 -0.00245 -0.00058 -0.00174
O26 -0.00240 0.00120 -0.00108
O27 -0.00056 0.00044 0.00124
O28 0.00050 -0.00043 0.00190
O29 -0.00037 0.00093 -0.00162
O30 0.00138 -0.00088 -0.00027
O31 0.00038 -0.00018 -0.00068
O32 -0.00330 -0.00051 0.00247
O33 -0.00064 0.00127 -0.00064
O34 -0.00048 0.00021 0.00014
O35 0.00100 -0.00141 -0.00233
O36 0.00097 -0.00086 -0.00052
Se1 0.00578 0.00122 -0.00192
Se2 -0.06796 -0.04860 0.01561
Se3 0.00110 -0.00033 0.00025
Se4 -0.00363 0.00218 -0.00097
Se5 -0.00177 -0.00071 -0.00001
Se6 0.00251 0.00135 -0.00223
Se7 -0.00165 0.00065 -0.00113
Se8 -0.00064 0.00083 -0.00191
Se9 -0.00244 0.00091 0.00199
Se10 -0.00169 0.00129 -0.00064
Se11 0.00089 -0.00411 0.00418
Se12 0.00138 -0.00098 -0.00218
Pb1 0.01444 -0.00234 -0.00355
Pb2 0.00152 -0.00133 0.00107
Ba1 -0.00055 -0.00038 -0.00090
Ba2 0.00023 -0.00074 0.00193
Ba3 -0.00099 -0.00142 0.00049
Ba4 0.00070 0.00057 -0.00131
Ba5 0.00258 0.00179 0.00109
Ba6 0.00166 0.00081 0.00069
Sr1 -0.00388 -0.00110 -0.00162
Sr2 -0.00967 0.00020 -0.00497
Sr3 -0.00058 -0.00008 -0.00044
Sr4 0.00066 0.00003 0.00058

O3 moved by -0.00212 0.01485 -0.00001; energy -160025.018148
O1 0.00783 -0.00072 -0.00137
O2 -0.00208 0.00155 -0.00111
O3 -0.00408 -0.35246 0.18123
O4 -0.00530 0.00852 -0.00106
O5 0.00013 0.00152 0.00025
O6 -0.02995 0.01957 -0.00931
O7 -0.00117 -0.00300 0.00253
O8 0.00316 0.01010 0.00128
O9 -0.00289 -0.02377 -0.02175
O10 0.00155 0.00804 -0.00355
O11 -0.00091 -0.00240 0.00068
O12 0.00061 -0.00366 0.00012
O13 -0.00309 0.00360 0.00040
O14 0.00180 -0.00037 -0.00378
O15 -0.00051 -0.00153 0.00164
O16 0.00007 0.00142 -0.00027
O17 -0.00071 0.00004 -0.00479
O18 -0.00037 -0.00133 0.00016
O19 0.00066 -0.00167 0.00163
O20 -0.00004 0.00054 -0.00060
O21 0.00026 0.00102 -0.00090
O22 0.00005 0.00082 -0.00183
O23 0.00115 0.00012 0.00091
O24 0.00030 -0.00012 -0.00096
O25 -0.00129 -0.00090 -0.00302
O26 -0.00368 0.00387 -0.00111
O27 0.00006 0.00048 0.00063
O28 0.00207 -0.00068 -0.00305
O29 -0.00171 0.00184 -0.00201
O30 0.00206 0.00069 0.00056
O31 -0.00004 0.00104 0.00125
O32 -0.00259 -0.00071 -0.00027
O33 0.00017 0.00039 0.00153
O34 0.00365 0.01304 -0.00307
O35 0.00060 -0.00021 0.00128
O36 -0.00031 0.00190 0.00149
Se1 0.00123 0.00711 -0.00259
Se2 0.03708 0.33483 -0.13821
Se3 0.00163 -0.00222 0.00059
Se4 -0.00906 -0.00786 0.00199
Se5 -0.00142 -0.00060 -0.00052
Se6 0.00179 0.00276 -0.00089
Se7 -0.00226 -0.00026 0.00570
Se8 0.00162 -0.00490 0.00155
Se9 0.00071 -0.00001 -0.00219
Se10 -0.00247 -0.00029 -0.00140
Se11 0.00333 -0.00879 0.00497
Se12 0.00021 -0.00081 0.00073
Pb1 -0.00086 0.01114 -0.00309
Pb2 -0.00111 -0.00388 0.00491
Ba1 0.00037 -0.00041 0.00022
Ba2 0.00463 0.00216 0.00645
Ba3 0.00276 -0.01162 -0.00199
Ba4 -0.00233 -0.00141 0.00590
Ba5 -0.00396 -0.00386 -0.00294
Ba6 -0.00299 -0.00118 -0.00363
Sr1 0.00307 0.00005 -0.01566
Sr2 0.00207 0.00619 0.00400
Sr3 0.00124 -0.00217 0.00201
Sr4 -0.00069 -0.00059 0.00028

O3 moved by 0.00212 -0.01485 0.00001; energy -160025.018264
O1 -0.00723 0.00064 0.00111
O2 0.00172 -0.00206 0.00134
O3 0.00260 0.32906 -0.16492
O4 0.00621 -0.00780 -0.00121
O5 0.00005 -0.00184 -0.00053
O6 0.03074 -0.01878 0.00942
O7 0.00018 0.00246 -0.00165
O8 -0.00298 -0.00935 -0.00119
O9 0.00323 0.02276 0.02221
O10 -0.00154 -0.00841 0.00351
O11 0.00084 0.00246 -0.00053
O12 -0.00077 0.00312 -0.00074
O13 0.00195 -0.00271 0.00001
O14 -0.00029 0.00040 0.00245
O15 -0.00033 -0.00159 0.00050
O16 0.00009 -0.00141 0.00021
O17 0.00000 0.00069 0.00409
O18 -0.00186 0.00202 0.00079
O19 0.00000 0.00236 -0.00096
O20 -0.00008 -0.00081 0.00184
O21 -0.00064 0.00021 0.00225
O22 0.00014 -0.00007 0.00127
O23 0.00001 -0.00063 -0.00091
O24 0.00051 0.00077 0.00173
O25 0.00034 0.00017 0.00234
O26 0.00169 -0.00243 0.00044
O27 -0.00027 -0.00070 0.00018
O28 -0.00179 0.00213 0.00173
O29 0.00101 -0.00180 0.00049
O30 0.00260 -0.00255 -0.00068
O31 -0.00064 -0.00131 -0.00199
O32 0.00301 0.00228 -0.00089
O33 0.00043 -0.00111 -0.00350
O34 -0.00487 -0.00985 0.00173
O35 -0.00150 0.00126 -0.00290
O36 -0.00023 -0.00303 -0.00186
Se1 -0.00037 -0.00608 0.00369
Se2 -0.03486 -0.31028 0.12080
Se3 -0.00145 0.00156 0.00020
Se4 0.00855 0.00658 -0.00092
Se5 -0.00088 -0.00090 -0.00020
Se6 0.00226 0.00027 -0.00208
Se7 0.00107 -0.00238 -0.00486
Se8 -0.00197 0.00506 -0.00315
Se9 0.00182 0.00142 0.00453
Se10 -0.00226 0.00429 0.00169
Se11 -0.00101 0.00674 -0.00152
Se12 -0.00046 0.00119 -0.00185
Pb1 0.00038 -0.01272 0.00565
Pb2 0.00082 -0.00050 -0.00200
Ba1 -0.00041 0.00017 -0.00100
Ba2 -0.00569 -0.00337 -0.00681
Ba3 -0.00232 0.01117 0.00260
Ba4 0.00322 0.00208 -0.00556
Ba5 0.00407 0.00382 0.00289
Ba6 0.00112 0.00084 0.00325
Sr1 -0.00130 0.00073 0.01461
Sr2 -0.00257 -0.00626 -0.00331
Sr3 -0.00087 0.00208 -0.00244
Sr4 0.00080 -0.00006 0.00062

O3 moved by -0.00066 -0.00456 0.01427; energy -160025.018610
O1 -0.00451 -0.00119 -0.00037
O2 0.00103 -0.00181 0.00117
O3 0.00118 0.26168 -0.21152
O4 0.00233 -0.00137 -0.00405
O5 0.00017 -0.00098 -0.00059
O6 0.02473 -0.01202 -0.00322
O7 -0.00054 0.00088 -0.00569
O8 -0.00092 -0.00246 -0.00567
O9 -0.00536 -0.02507 0.04260
O10 -0.00125 -0.00515 0.00140
O11 -0.00003 0.00070 -0.00288
O12 -0.00088 0.00109 -0.00190
O13 0.00017 0.00046 0.00025
O14 0.00022 -0.00111 0.00318
O15 -0.00091 -0.00123 0.00126
O16 0.00013 -0.00073 0.00056
O17 0.00040 -0.00015 0.00738
O18 -0.00351 0.00161 0.00240
O19 0.00168 0.00275 0.00247
O20 -0.00011 -0.00061 0.00240
O21 -0.00069 0.00084 0.00343
O22 -0.00020 -0.00152 0.00265
O23 0.00044 0.00018 0.00124
O24 0.00052 -0.00050 0.00275
O25 0.00057 0.00027 0.00423
O26 0.00027 -0.00049 -0.00073
O27 -0.00029 0.00025 0.00081
O28 -0.00488 -0.00194 0.00769
O29 0.00094 -0.00291 -0.00164
O30 0.00230 -0.00163 -0.00025
O31 -0.00050 0.00054 0.00064
O32 0.00320 0.00094 0.00205
O33 0.00031 0.00017 -0.00301
O34 -0.00413 -0.00743 0.00017
O35 -0.00123 0.00550 -0.00073
O36 0.00013 0.00015 -0.00264
Se1 0.00128 -0.00077 0.00810
Se2 -0.02909 -0.21174 0.15043
Se3 -0.00090 0.00109 0.00002
Se4 0.00543 0.00552 0.00662
Se5 -0.00099 -0.00078 -0.00290
Se6 0.00375 0.00019 -0.00347
Se7 0.00084 0.00268 -0.00833
Se8 -0.00025 0.00251 -0.00279
Se9 0.00314 -0.00444 0.00272
Se10 -0.00184 0.00268 0.00087
Se11 -0.00075 0.00192 0.00341
Se12 -0.00073 0.00161 -0.00471
Pb1 0.00781 -0.00832 0.00722
Pb2 0.00061 -0.00002 -0.00147
Ba1 -0.00007 -0.00085 -0.00280
Ba2 -0.00785 -0.00052 -0.00688
Ba3 -0.00133 0.00670 0.00296
Ba4 0.00468 0.00434 -0.00756
Ba5 0.00216 0.00144 0.00327
Ba6 -0.00032 -0.00046 0.00278
Sr1 0.00198 -0.00852 0.00272
Sr2 0.00220 -0.00214 0.00840
Sr3 -0.00048 0.00126 -0.00313
Sr4 -0.00004 -0.00115 -0.00134

O3 moved by 0.00066 0.00456 -0.01427; energy -160025.018537
O1 0.00514 0.00106 0.00005
O2 -0.00137 0.00130 -0.00090
O3 -0.00286 -0.28091 0.21994
O4 -0.00154 0.00221 0.00174
O5 0.00001 0.00066 0.00034
O6 -0.02343 0.01216 0.00389
O7 -0.00049 -0.00141 0.00647
O8 0.00118 0.00344 0.00570
O9 0.00603 0.02590 -0.04364
O10 0.00123 0.00469 -0.00139
O11 -0.00003 -0.00065 0.00300
O12 0.00070 -0.00161 0.00129
O13 -0.00131 0.00043 0.00018
O14 0.00128 0.00110 -0.00450
O15 0.00007 -0.00191 0.00089
O16 0.00003 0.00074 -0.00060
O17 -0.00112 0.00088 -0.00801
O18 0.00128 -0.00095 -0.00143
O19 -0.00100 -0.00206 -0.00178
O20 -0.00001 0.00036 -0.00110
O21 0.00032 0.00040 -0.00207
O22 0.00039 0.00223 -0.00318
O23 0.00072 -0.00069 -0.00121
O24 0.00029 0.00112 -0.00196
O25 -0.00149 -0.00096 -0.00486
O26 -0.00228 0.00194 0.00004
O27 0.00008 -0.00045 0.00000
O28 0.00503 0.00333 -0.00877
O29 -0.00164 0.00289 0.00006
O30 0.00236 -0.00023 0.00012
O31 -0.00018 -0.00079 -0.00136
O32 -0.00269 0.00063 -0.00319
O33 0.00029 -0.00087 0.00101
O34 0.00291 0.01067 -0.00156
O35 0.00033 -0.00435 -0.00085
O36 -0.00067 -0.00123 0.00222
Se1 -0.00037 0.00178 -0.00695
Se2 0.02984 0.23070 -0.16013
Se3 0.00107 -0.00174 0.00074
Se4 -0.00596 -0.00678 -0.00537
Se5 -0.00132 -0.00071 0.00215
Se6 0.00030 0.00285 0.00048
Se7 -0.00202 -0.00518 0.00911
Se8 -0.00008 -0.00235 0.00113
Se9 -0.00056 0.00570 -0.00039
Se10 -0.00289 0.00130 -0.00056
Se11 0.00306 -0.00400 0.00015
Se12 0.00045 -0.00121 0.00355
Pb1 -0.00810 0.00668 -0.00455
Pb2 -0.00090 -0.00433 0.00441
Ba1 0.00003 0.00058 0.00196
Ba2 0.00681 -0.00071 0.00643
Ba3 0.00175 -0.00708 -0.00232
Ba4 -0.00384 -0.00371 0.00785
Ba5 -0.00202 -0.00149 -0.00325
Ba6 -0.00158 0.00013 -0.00316
Sr1 -0.00019 0.00936 -0.00388
Sr2 -0.00202 0.00200 -0.00690
Sr3 0.00084 -0.00133 0.00270
Sr4 0.00015 0.00048 0.00221

O4 moved by 0.01500 0.00000 0.00000; energy -160025.020200
O1 0.00576 -0.00110 0.00111
O2 0.00101 -0.00035 0.00031
O3 0.00214 -0.00557 0.00049
O4 -0.07157 -0.02797 0.00962
O5 0.00096 -0.00192 -0.00054
O6 0.00217 -0.00045 0.00068
O7 -0.00109 0.00152 0.00142
O8 0.00743 0.00180 -0.00077
O9 0.00011 -0.00115 0.00103
O10 -0.00149 -0.00017 0.00061
O11 0.00084 0.00471 -0.00149
O12 -0.00009 0.00160 -0.00113
O13 -0.00228 0.00297 0.00232
O14 0.00116 -0.00026 -0.00126
O15 -0.00105 -0.00032 -0.00190
O16 0.00046 -0.00083 -0.00106
O17 -0.00018 0.00031 -0.00074
O18 -0.00277 0.00028 0.00061
O19 0.00319 0.00110 -0.00104
O20 -0.00107 -0.00031 0.00068
O21 -0.00076 0.00086 -0.00082
O22 -0.00009 0.00033 -0.00030
O23 0.00202 -0.00011 0.00103
O24 0.00084 0.00020 0.00025
O25 -0.00117 -0.00034 -0.00069
O26 -0.01323 -0.03632 0.01565
O27 0.00025 -0.00006 0.00046
O28 0.00068 0.00067 -0.00059
O29 -0.00995 -0.00396 -0.00620
O30 0.00338 -0.00139 0.00054
O31 -0.00049 -0.00020 -0.00136
O32 0.00013 0.00114 0.00057
O33 0.00098 -0.00008 -0.00111
O34 0.00076 0.00246 -0.00143
O35 -0.00171 0.00071 -0.00083
O36 -0.00030 0.00338 -0.00232
Se1 0.00356 -0.00362 0.00192
Se2 0.00009 0.00340 -0.00315
Se3 -0.00071 0.00062 0.00119
Se4 -0.00570 -0.00009 0.00383
Se5 -0.00252 -0.00027 0.00043
Se6 0.00308 -0.00049 0.00054
Se7 -0.00117 -0.00087 0.00098
Se8 0.00482 0.00003 -0.00199
Se9 0.00204 -0.00032 0.00259
Se10 -0.00341 0.00194 0.00034
Se11 0.07523 0.06217 -0.02318
Se12 0.00052 0.00012 -0.00093
Pb1 -0.00341 -0.00201 -0.00035
Pb2 -0.00038 -0.00249 -0.00111
Ba1 -0.00069 -0.00056 -0.00048
Ba2 -0.00197 -0.00100 0.00031
Ba3 -0.00257 -0.00211 -0.00094
Ba4 0.00132 0.00041 0.00047
Ba5 0.00147 0.00087 -0.00029
Ba6 -0.00619 0.00023 0.00231
Sr1 0.00815 0.00118 0.00127
Sr2 0.00318 0.00215 0.00193
Sr3 -0.00027 -0.00034 0.00140
Sr4 0.00058 -0.00016 0.00111

O4 moved by -0.01500 0.00000 0.00000; energy -160025.020194
O1 -0.00509 0.00099 -0.00135
O2 -0.00134 -0.00016 -0.00006
O3 -0.00210 0.00546 -0.00025
O4 0.07122 0.02723 -0.00998
O5 -0.00078 0.00156 0.00028
O6 -0.00078 0.00050 -0.00017
O7 0.00017 -0.00204 -0.00058
O8 -0.00730 -0.00092 0.00093
O9 0.00028 0.00080 -0.00043
O10 0.00148 -0.00027 -0.00061
O11 -0.00087 -0.00458 0.00161
O12 -0.00006 -0.00201 0.00049
O13 0.00115 -0.00211 -0.00190
O14 0.00037 0.00025 -0.00008
O15 0.00019 -0.00280 0.00400
O16 -0.00029 0.00081 0.00098
O17 -0.00053 0.00041 0.00007
O18 0.00054 0.00040 0.00032
O19 -0.00251 -0.00040 0.00164
O20 0.00095 0.00005 0.00059
O21 0.00037 0.00038 0.00212
O22 0.00027 0.00039 -0.00025
O23 -0.00085 -0.00040 -0.00105
O24 -0.00003 0.00047 0.00049
O25 0.00022 -0.00038 0.00002
O26 0.01136 0.03729 -0.01610
O27 -0.00047 -0.00013 0.00035
O28 -0.00044 0.00071 -0.00062
O29 0.00927 0.00397 0.00430
O30 0.00126 -0.00045 -0.00068
O31 -0.00019 -0.00004 0.00064
O32 0.00028 0.00040 -0.00168
O33 -0.00037 -0.00061 -0.00087
O34 -0.00190 0.00085 0.00005
O35 0.00079 0.00042 -0.00075
O36 -0.00024 -0.00439 0.00189
Se1 -0.00277 0.00455 -0.00076
Se2 -0.00017 -0.00242 0.00111
Se3 0.00087 -0.00126 -0.00041
Se4 0.00508 -0.00119 -0.00282
Se5 0.00020 -0.00124 -0.00108
Se6 0.00098 0.00352 -0.00345
Se7 -0.00003 -0.00166 -0.00018
Se8 -0.00516 0.00015 0.00035
Se9 0.00055 0.00157 -0.00023
Se10 -0.00131 0.00201 -0.00003
Se11 -0.07183 -0.06234 0.02563
Se12 -0.00077 0.00027 -0.00022
Pb1 0.00310 0.00038 0.00285
Pb2 0.00019 -0.00186 0.00409
Ba1 0.00064 0.00031 -0.00033
Ba2 0.00088 -0.00026 -0.00067
Ba3 0.00295 0.00170 0.00154
Ba4 -0.00042 0.00025 -0.00016
Ba5 -0.00133 -0.00101 0.00026
Ba6 0.00475 -0.00065 -0.00286
Sr1 -0.00675 -0.00012 -0.00266
Sr2 -0.00382 -0.00205 -0.00138
Sr3 0.00059 0.00020 -0.00175
Sr4 -0.00046 -0.00050 -0.00021

O4 moved by -0.00212 0.01485 -0.00001; energy -160025.018463
O1 0.00016 -0.00279 0.00062
O2 -0.00025 0.00106 0.00066
O3 -0.00577 0.00810 0.00032
O4 -0.01552 -0.30505 0.16262
O5 -0.00031 0.00088 0.00226
O6 -0.00193 0.00334 0.00002
O7 0.00264 0.00861 0.00265
O8 -0.00047 -0.00243 0.00241
O9 -0.00097 0.00180 -0.00091
O10 0.00024 0.00216 0.00147
O11 0.00632 0.00133 0.00016
O12 0.00409 0.01109 -0.00259
O13 0.00082 -0.00063 0.00216
O14 0.00177 -0.00176 -0.00112
O15 0.00092 -0.00236 -0.00181
O16 0.00018 0.00031 0.00016
O17 -0.00027 0.00040 -0.00135
O18 0.00016 0.00017 -0.00251
O19 -0.00189 -0.00068 -0.00177
O20 0.00038 0.00107 0.00243
O21 -0.00020 0.00067 -0.00419
O22 0.00013 -0.00041 -0.00148
O23 0.00012 -0.00054 -0.00240
O24 -0.00055 0.00176 -0.00251
O25 0.00001 0.00014 0.00040
O26 -0.02856 0.01981 -0.01570
O27 -0.00022 0.00147 0.00014
O28 0.00015 0.00018 0.00069
O29 -0.00423 -0.02451 -0.01951
O30 -0.00018 0.00129 -0.00156
O31 -0.00042 0.00020 -0.00188
O32 0.00021 -0.00129 0.00140
O33 0.00029 0.00136 -0.00038
O34 0.00037 -0.00162 -0.00011
O35 -0.00290 0.00338 -0.00056
O36 0.00140 0.00850 -0.00436
Se1 -0.00778 -0.00807 0.00134
Se2 0.00210 -0.00697 0.00167
Se3 0.00007 -0.00237 -0.00103
Se4 -0.00014 0.00564 -0.00274
Se5 -0.00098 -0.00199 0.00258
Se6 0.00031 0.00196 0.00433
Se7 -0.00065 0.00059 0.00049
Se8 -0.00156 0.00020 -0.00330
Se9 0.00322 -0.00396 0.00390
Se10 -0.00038 -0.00022 0.00004
Se11 0.04765 0.28663 -0.12196
Se12 -0.00026 0.00052 -0.00125
Pb1 -0.00315 -0.00112 -0.00391
Pb2 0.00641 0.00036 0.01173
Ba1 -0.00080 -0.00039 -0.00042
Ba2 -0.00156 -0.00172 0.00291
Ba3 -0.00364 -0.00391 -0.00251
Ba4 0.00142 -0.00189 0.00265
Ba5 0.00264 -0.01097 -0.00268
Ba6 -0.00418 0.01010 -0.00198
Sr1 0.00463 0.00597 0.00419
Sr2 0.00273 -0.00142 -0.01405
Sr3 -0.00228 -0.00151 0.00485
Sr4 0.00049 -0.00054 0.00127

O4 moved by 0.00212 -0.01485 0.00001; energy -160025.018359
O1 0.00052 0.00266 -0.00093
O2 -0.00009 -0.00156 -0.00041
O3 0.00573 -0.00822 -0.00008
O4 0.01920 0.32525 -0.18038
O5 0.00049 -0.00117 -0.00255
O6 0.00331 -0.00329 0.00047
O7 -0.00349 -0.00896 -0.00184
O8 0.00078 0.00337 -0.00240
O9 0.00136 -0.00219 0.00149
O10 -0.00025 -0.00255 -0.00151
O11 -0.00628 -0.00128 -0.00006
O12 -0.00420 -0.01140 0.00190
O13 -0.00195 0.00159 -0.00168
O14 -0.00027 0.00176 -0.00021
O15 -0.00179 -0.00083 0.00403
O16 -0.00002 -0.00028 -0.00021
O17 -0.00044 0.00032 0.00069
O18 -0.00240 0.00049 0.00347
O19 0.00256 0.00135 0.00246
O20 -0.00050 -0.00131 -0.00112
O21 -0.00019 0.00056 0.00558
O22 0.00006 0.00114 0.00095
O23 0.00106 0.00003 0.00242
O24 0.00137 -0.00114 0.00331
O25 -0.00095 -0.00085 -0.00105
O26 0.02708 -0.01907 0.01553
O27 0.00002 -0.00168 0.00069
O28 0.00007 0.00119 -0.00190
O29 0.00363 0.02514 0.01808
O30 0.00486 -0.00316 0.00147
O31 -0.00026 -0.00044 0.00121
O32 0.00023 0.00285 -0.00252
O33 0.00033 -0.00205 -0.00160
O34 -0.00153 0.00504 -0.00132
O35 0.00199 -0.00226 -0.00101
O36 -0.00197 -0.00965 0.00398
Se1 0.00853 0.00896 -0.00005
Se2 -0.00218 0.00795 -0.00367
Se3 0.00011 0.00167 0.00182
Se4 -0.00048 -0.00703 0.00399
Se5 -0.00134 0.00049 -0.00334
Se6 0.00374 0.00115 -0.00733
Se7 -0.00053 -0.00312 0.00031
Se8 0.00128 -0.00020 0.00159
Se9 -0.00064 0.00523 -0.00160
Se10 -0.00436 0.00419 0.00026
Se11 -0.04891 -0.30839 0.14039
Se12 -0.00001 -0.00014 0.00009
Pb1 0.00283 -0.00044 0.00643
Pb2 -0.00672 -0.00477 -0.00885
Ba1 0.00076 0.00013 -0.00043
Ba2 0.00047 0.00048 -0.00328
Ba3 0.00407 0.00346 0.00320
Ba4 -0.00052 0.00254 -0.00235
Ba5 -0.00252 0.01090 0.00271
Ba6 0.00249 -0.01040 0.00154
Sr1 -0.00305 -0.00490 -0.00531
Sr2 -0.00335 0.00154 0.01462
Sr3 0.00265 0.00140 -0.00530
Sr4 -0.00037 -0.00012 -0.00042

O4 moved by -0.00066 -0.00456 0.01427; energy -160025.018498
O1 -0.00001 0.00124 -0.00237
O2 -0.00042 -0.00066 -0.00005
O3 0.00200 -0.00202 -0.00279
O4 0.02275 0.27571 -0.22557
O5 0.00003 0.00035 -0.00230
O6 0.00210 -0.00130 -0.00047
O7 -0.00168 -0.00306 -0.00549
O8 0.00012 0.00152 -0.00613
O9 0.00132 -0.00311 -0.00057
O10 0.00075 0.00155 -0.00275
O11 -0.00428 -0.00262 -0.00150
O12 -0.00363 -0.00932 0.00048
O13 -0.00073 0.00635 0.00118
O14 -0.00182 0.00174 0.00117
O15 -0.00356 -0.00431 0.00911
O16 -0.00023 0.00064 0.00052
O17 -0.00049 0.00113 0.00200
O18 -0.00190 -0.00068 0.00435
O19 0.00326 0.00037 0.00439
O20 0.00014 0.00105 0.00263
O21 0.00040 -0.00041 0.00925
O22 -0.00004 0.00020 0.00182
O23 0.00118 -0.00033 0.00384
O24 0.00130 -0.00247 0.00445
O25 -0.00081 0.00008 0.00071
O26 0.02443 -0.01536 0.00163
O27 0.00012 -0.00126 0.00116
O28 -0.00066 0.00150 -0.00099
O29 -0.00749 -0.02018 0.03954
O30 0.00425 -0.00334 0.00122
O31 -0.00026 -0.00051 0.00177
O32 0.00155 0.00332 0.00057
O33 0.00049 -0.00128 -0.00167
O34 -0.00166 0.00328 -0.00242
O35 0.00060 0.00008 -0.00077
O36 -0.00173 -0.00677 0.00181
Se1 0.00630 0.00823 0.00675
Se2 -0.00199 0.00345 0.00062
Se3 0.00082 -0.00006 0.00103
Se4 0.00106 -0.00244 0.00778
Se5 -0.00142 0.00138 -0.00549
Se6 0.00347 0.00533 -0.01127
Se7 0.00086 -0.00323 -0.00114
Se8 0.00109 -0.00664 0.00029
Se9 0.00072 0.00335 -0.00137
Se10 -0.00405 0.00405 -0.00005
Se11 -0.04269 -0.23075 0.17225
Se12 0.00033 -0.00022 -0.00227
Pb1 0.00111 -0.00170 0.00587
Pb2 -0.00960 -0.00139 -0.00925
Ba1 -0.00043 -0.00087 -0.00266
Ba2 0.00027 0.00073 -0.00278
Ba3 0.00233 0.00136 0.00403
Ba4 -0.00013 0.00123 -0.00313
Ba5 -0.00158 0.00727 0.00332
Ba6 0.00488 -0.00582 0.00536
Sr1 -0.00238 0.00026 0.00164
Sr2 0.00105 -0.00812 0.00256
Sr3 0.00446 0.00403 -0.00758
Sr4 0.00018 -0.00059 -0.00229

O4 moved by 0.00066 0.00456 -0.01427; energy -160025.018615
O1 0.00070 -0.00135 0.00208
O2 0.00008 0.00016 0.00031
O3 -0.00193 0.00178 0.00306
O4 -0.01906 -0.25485 0.21292
O5 0.00015 -0.00067 0.00204
O6 -0.00071 0.00133 0.00099
O7 0.00076 0.00248 0.00636
O8 0.00024 -0.00059 0.00622
O9 -0.00093 0.00277 0.00121
O10 -0.00077 -0.00199 0.00275
O11 0.00428 0.00269 0.00167
O12 0.00352 0.00899 -0.00113
O13 -0.00043 -0.00549 -0.00073
O14 0.00330 -0.00172 -0.00251
O15 0.00277 0.00117 -0.00705
O16 0.00040 -0.00063 -0.00056
O17 -0.00022 -0.00040 -0.00266
O18 -0.00035 0.00137 -0.00340
O19 -0.00265 0.00031 -0.00373
O20 -0.00026 -0.00131 -0.00135
O21 -0.00076 0.00164 -0.00792
O22 0.00024 0.00055 -0.00237
O23 -0.00002 -0.00020 -0.00385
O24 -0.00049 0.00313 -0.00368
O25 -0.00014 -0.00080 -0.00138
O26 -0.02626 0.01654 -0.00246
O27 -0.00033 0.00106 -0.00035
O28 0.00089 -0.00011 -0.00025
O29 0.00643 0.01917 -0.03968
O30 0.00041 0.00147 -0.00136
O31 -0.00043 0.00024 -0.00249
O32 -0.00112 -0.00177 -0.00171
O33 0.00011 0.00058 -0.00033
O34 0.00051 0.00013 0.00098
O35 -0.00151 0.00104 -0.00081
O36 0.00119 0.00571 -0.00225
Se1 -0.00556 -0.00736 -0.00567
Se2 0.00192 -0.00244 -0.00273
Se3 -0.00065 -0.00061 -0.00027
Se4 -0.00172 0.00106 -0.00655
Se5 -0.00088 -0.00289 0.00478
Se6 0.00058 -0.00234 0.00834
Se7 -0.00204 0.00067 0.00197
Se8 -0.00142 0.00682 -0.00193
Se9 0.00186 -0.00207 0.00372
Se10 -0.00069 -0.00008 0.00037
Se11 0.04280 0.20973 -0.15893
Se12 -0.00059 0.00060 0.00113
Pb1 -0.00141 0.00013 -0.00334
Pb2 0.00924 -0.00299 0.01223
Ba1 0.00039 0.00064 0.00184
Ba2 -0.00136 -0.00199 0.00239
Ba3 -0.00192 -0.00181 -0.00341
Ba4 0.00103 -0.00060 0.00342
Ba5 0.00171 -0.00737 -0.00333
Ba6 -0.00670 0.00553 -0.00584
Sr1 0.00356 0.00086 -0.00324
Sr2 -0.00169 0.00820 -0.00187
Sr3 -0.00404 -0.00410 0.00717
Sr4 -0.00007 -0.00005 0.00318

O5 moved by 0.01500 0.00000 0.00000; energy -160025.020102
O1 -0.00140 0.00046 -0.00029
O2 -0.00024 -0.02261 -0.04232
O3 0.00074 0.00005 0.00028
O4 0.00128 0.00012 -0.00125
O5 -0.08433 0.01385 0.03515
O6 0.00268 -0.00232 0.00052
O7 -0.00088 0.00085 0.00025
O8 0.00125 0.00497 0.00265
O9 0.00104 -0.00018 -0.00020
O10 0.00517 0.00031 -0.00013
O11 -0.00061 -0.00069 -0.00009
O12 -0.00094 0.00142 -0.00042
O13 0.00696 0.00093 0.00028
O14 0.00155 -0.00006 -0.00049
O15 -0.00056 -0.00255 0.00176
O16 -0.01081 -0.00489 -0.00945
O17 0.00084 -0.00030 -0.00165
O18 -0.00085 0.00048 0.00062
O19 -0.00001 -0.00010 0.00050
O20 0.00040 0.00110 0.00254
O21 -0.00019 0.00064 0.00121
O22 -0.00074 0.00075 0.00014
O23 0.00063 -0.00004 0.00015
O24 0.00021 0.00022 0.00017
O25 -0.00113 -0.00008 0.00128
O26 0.00264 -0.00240 -0.00357
O27 -0.00058 -0.00047 0.00096
O28 0.00027 0.00091 -0.00084
O29 0.00060 -0.00031 -0.00161
O30 0.00056 -0.00083 -0.00084
O31 0.00008 -0.00039 -0.00021
O32 -0.00033 0.00072 -0.00021
O33 -0.00189 -0.00126 0.00254
O34 -0.00080 0.00253 0.00067
O35 0.00257 0.00102 -0.00260
O36 0.00291 -0.00259 0.00297
Se1 0.00067 -0.00058 0.00072
Se2 -0.00261 0.00096 -0.00067
Se3 0.06007 0.01378 0.02171
Se4 0.00109 -0.00235 -0.00160
Se5 -0.00095 -0.00074 -0.00035
Se6 0.00196 0.00188 -0.00206
Se7 -0.00079 -0.00117 0.00116
Se8 -0.00408 -0.00229 -0.00470
Se9 -0.00037 0.00333 0.00039
Se10 -0.00061 0.00114 -0.00175
Se11 -0.00262 -0.00009 0.00224
Se12 0.00207 -0.00014 -0.00191
Pb1 0.00087 -0.00037 0.00129
Pb2 0.00102 -0.00201 0.00196
Ba1 -0.00221 -0.00201 0.00103
Ba2 0.00003 0.00273 0.00008
Ba3 0.00846 -0.00111 0.00008
Ba4 -0.00173 -0.00137 -0.00077
Ba5 0.01012 0.00571 -0.00519
Ba6 0.00474 -0.00487 0.00036
Sr1 -0.00038 0.00049 0.00007
Sr2 -0.00102 -0.00040 0.00018
Sr3 -0.00044 -0.00019 -0.00077
Sr4 0.00063 0.00036 0.00005

O5 moved by -0.01500 0.00000 0.00000; energy -160025.020104
O1 0.00205 -0.00056 0.00002
O2 0.00012 0.02161 0.04185
O3 -0.00069 -0.00023 -0.00005
O4 -0.00046 0.00068 -0.00102
O5 0.08359 -0.01394 -0.03815
O6 -0.00129 0.00232 -0.00003
O7 -0.00002 -0.00139 0.00052
O8 -0.00101 -0.00398 -0.00253
O9 -0.00065 -0.00020 0.00078
O10 -0.00524 -0.00075 0.00007
O11 0.00057 0.00072 0.00020
O12 0.00079 -0.00186 -0.00024
O13 -0.00819 -0.00004 0.00009
O14 -0.00005 0.00007 -0.00082
O15 -0.00026 -0.00059 0.00038
O16 0.01084 0.00467 0.00966
O17 -0.00155 0.00103 0.00101
O18 -0.00139 0.00020 0.00034
O19 0.00067 0.00077 0.00016
O20 -0.00047 -0.00142 -0.00135
O21 -0.00018 0.00060 0.00016
O22 0.00093 0.00000 -0.00066
O23 0.00051 -0.00048 -0.00014
O24 0.00060 0.00040 0.00063
O25 0.00018 -0.00063 -0.00190
O26 -0.00466 0.00390 0.00294
O27 0.00035 0.00024 -0.00009
O28 -0.00004 0.00047 -0.00036
O29 -0.00130 0.00034 0.00010
O30 0.00410 -0.00102 0.00075
O31 -0.00076 0.00014 -0.00046
O32 0.00076 0.00085 -0.00087
O33 0.00248 0.00055 -0.00447
O34 -0.00037 0.00087 -0.00206
O35 -0.00349 0.00007 0.00106
O36 -0.00342 0.00145 -0.00328
Se1 0.00015 0.00156 0.00053
Se2 0.00250 0.00007 -0.00136
Se3 -0.05996 -0.01354 -0.01867
Se4 -0.00167 0.00096 0.00274
Se5 -0.00133 -0.00072 -0.00039
Se6 0.00210 0.00116 -0.00092
Se7 -0.00039 -0.00138 -0.00038
Se8 0.00368 0.00249 0.00322
Se9 0.00295 -0.00199 0.00187
Se10 -0.00412 0.00285 0.00198
Se11 0.00493 -0.00201 0.00124
Se12 -0.00230 0.00050 0.00069
Pb1 -0.00115 -0.00121 0.00123
Pb2 -0.00132 -0.00237 0.00093
Ba1 0.00227 0.00178 -0.00188
Ba2 -0.00108 -0.00401 -0.00045
Ba3 -0.00685 0.00058 0.00094
Ba4 0.00257 0.00202 0.00108
Ba5 -0.01023 -0.00609 0.00558
Ba6 -0.00655 0.00453 -0.00067
Sr1 0.00212 0.00043 -0.00098
Sr2 0.00040 0.00041 0.00034
Sr3 0.00082 0.00009 0.00032
Sr4 -0.00060 -0.00099 0.00074

O5 moved by -0.00212 0.01485 -0.00001; energy -160025.019769
O1 0.00057 0.00181 0.00244
O2 -0.01743 0.00256 0.01907
O3 0.00017 0.00162 -0.00020
O4 -0.00147 0.00120 -0.00040
O5 0.02585 -0.12644 -0.09570
O6 -0.00035 0.00084 -0.00038
O7 -0.00105 0.00076 0.00022
O8 0.00451 0.00309 0.00399
O9 0.00011 0.00068 -0.00001
O10 -0.00011 -0.00312 0.00025
O11 -0.00401 0.00837 0.00066
O12 0.00151 0.00791 -0.00145
O13 -0.00319 -0.00146 -0.00100
O14 0.00029 0.00083 0.00042
O15 -0.00154 0.00037 -0.00189
O16 -0.00270 -0.02343 -0.02953
O17 -0.00090 0.00149 0.00207
O18 -0.00192 0.00163 0.00042
O19 0.00174 0.00189 -0.00311
O20 0.00102 -0.00293 -0.00135
O21 -0.00024 0.00070 0.00015
O22 -0.00004 0.00179 0.00128
O23 0.00104 -0.00100 -0.00066
O24 0.00046 0.00084 0.00026
O25 -0.00029 -0.00022 0.00175
O26 -0.00614 0.00077 0.00421
O27 0.00022 -0.00031 -0.00020
O28 0.00015 0.00084 0.00014
O29 -0.00099 0.00094 0.00116
O30 0.00277 -0.00194 -0.00047
O31 -0.00071 -0.00074 -0.00048
O32 0.00016 0.00184 0.00141
O33 -0.00038 -0.00087 -0.00422
O34 -0.00013 0.00016 0.00077
O35 0.00060 0.00119 -0.00172
O36 0.00014 -0.00127 -0.00072
Se1 0.00489 -0.00548 0.00350
Se2 0.00062 -0.00082 -0.00047
Se3 -0.00141 0.10192 0.11092
Se4 -0.00067 -0.00117 -0.00368
Se5 -0.00139 -0.00005 0.00238
Se6 0.00256 -0.00158 -0.00010
Se7 -0.00025 -0.00224 -0.00192
Se8 0.00107 0.00683 0.00241
Se9 0.00045 0.00086 0.00142
Se10 -0.00315 0.00325 0.00125
Se11 0.00434 -0.00120 0.00031
Se12 0.00060 -0.00070 -0.00419
Pb1 0.00028 -0.00320 0.00033
Pb2 -0.00036 -0.00251 -0.00125
Ba1 0.00161 0.00311 -0.00216
Ba2 0.00068 -0.00686 -0.00013
Ba3 -0.00506 0.00663 0.00077
Ba4 -0.00217 -0.00174 -0.00053
Ba5 0.00487 0.00982 -0.00525
Ba6 -0.00550 0.01575 -0.00114
Sr1 0.00041 -0.00108 0.00050
Sr2 -0.00077 -0.00146 -0.00079
Sr3 0.00024 0.00040 -0.00065
Sr4 0.00038 0.00113 0.00127

O5 moved by 0.00212 -0.01485 0.00001; energy -160025.019790
O1 0.00013 -0.00191 -0.00267
O2 0.01712 -0.00295 -0.01922
O3 -0.00012 -0.00177 0.00043
O4 0.00223 -0.00044 -0.00184
O5 -0.02524 0.12309 0.09742
O6 0.00173 -0.00078 0.00087
O7 0.00013 -0.00125 0.00061
O8 -0.00419 -0.00215 -0.00387
O9 0.00027 -0.00103 0.00061
O10 0.00010 0.00266 -0.00026
O11 0.00393 -0.00815 -0.00051
O12 -0.00172 -0.00847 0.00077
O13 0.00202 0.00231 0.00142
O14 0.00121 -0.00081 -0.00173
O15 0.00068 -0.00350 0.00399
O16 0.00302 0.02346 0.02937
O17 0.00019 -0.00075 -0.00270
O18 -0.00034 -0.00094 0.00053
O19 -0.00105 -0.00119 0.00370
O20 -0.00114 0.00265 0.00260
O21 -0.00014 0.00053 0.00119
O22 0.00023 -0.00104 -0.00180
O23 0.00014 0.00047 0.00066
O24 0.00035 -0.00019 0.00051
O25 -0.00066 -0.00048 -0.00239
O26 0.00406 0.00067 -0.00482
O27 -0.00044 0.00010 0.00104
O28 0.00008 0.00054 -0.00134
O29 0.00028 -0.00091 -0.00267
O30 0.00189 0.00006 0.00035
O31 0.00003 0.00049 -0.00022
O32 0.00027 -0.00027 -0.00249
O33 0.00099 0.00018 0.00223
O34 -0.00101 0.00320 -0.00216
O35 -0.00151 -0.00006 0.00015
O36 -0.00070 0.00018 0.00030
Se1 -0.00401 0.00641 -0.00232
Se2 -0.00070 0.00179 -0.00156
Se3 0.00161 -0.10165 -0.11184
Se4 0.00004 -0.00018 0.00479
Se5 -0.00092 -0.00142 -0.00305
Se6 0.00150 0.00458 -0.00284
Se7 -0.00093 -0.00031 0.00269
Se8 -0.00140 -0.00662 -0.00403
Se9 0.00212 0.00041 0.00089
Se10 -0.00159 0.00075 -0.00095
Se11 -0.00198 -0.00084 0.00316
Se12 -0.00084 0.00106 0.00298
Pb1 -0.00059 0.00157 0.00216
Pb2 0.00006 -0.00186 0.00414
Ba1 -0.00159 -0.00334 0.00128
Ba2 -0.00176 0.00552 -0.00022
Ba3 0.00554 -0.00693 -0.00005
Ba4 0.00303 0.00236 0.00082
Ba5 -0.00492 -0.00991 0.00545
Ba6 0.00320 -0.01424 0.00075
Sr1 0.00133 0.00203 -0.00142
Sr2 0.00017 0.00147 0.00130
Sr3 0.00014 -0.00049 0.00022
Sr4 -0.00031 -0.00175 -0.00044

O5 moved by -0.00066 -0.00456 0.01427; energy -160025.018326
O1 -0.00066 0.00068 -0.00003
O2 -0.02542 0.01188 -0.00107
O3 -0.00021 -0.00026 -0.00016
O4 0.00051 0.00242 -0.00282
O5 0.03381 -0.04642 -0.34718
O6 0.00019 -0.00128 -0.00123
O7 0.00024 -0.00322 -0.00094
O8 0.00106 0.00303 -0.00127
O9 -0.00040 -0.00080 -0.00226
O10 -0.00061 0.00272 -0.00533
O11 0.00154 -0.00096 -0.00075
O12 0.00022 -0.00195 -0.00483
O13 -0.00107 0.00082 -0.00216
O14 0.00001 0.00073 0.00074
O15 0.00041 -0.00331 0.00078
O16 -0.00234 -0.01445 0.04101
O17 -0.00125 0.00205 0.00287
O18 -0.00077 0.00041 0.00058
O19 -0.00014 -0.00024 -0.00044
O20 0.00185 -0.00088 -0.00241
O21 -0.00012 0.00034 0.00246
O22 0.00008 0.00202 0.00179
O23 -0.00040 -0.00157 0.00082
O24 -0.00009 -0.00178 0.00216
O25 -0.00001 0.00113 0.00319
O26 -0.00796 0.00730 0.00297
O27 -0.00183 -0.00451 0.00734
O28 -0.00024 -0.00019 0.00131
O29 -0.00127 0.00163 0.00185
O30 0.00250 -0.00027 0.00412
O31 -0.00041 -0.00001 0.00370
O32 0.00020 0.00227 0.00351
O33 0.00421 -0.00278 0.01098
O34 0.00050 0.00378 0.00098
O35 -0.00321 -0.00196 0.00428
O36 -0.00243 -0.00172 0.00294
Se1 -0.00091 0.00232 0.00225
Se2 0.00058 0.00167 0.00115
Se3 0.00103 0.06920 0.28591
Se4 -0.00042 -0.00388 -0.00010
Se5 0.00086 0.00382 -0.00192
Se6 0.00157 0.00223 -0.00286
Se7 0.00019 -0.00159 -0.00311
Se8 -0.00010 -0.00412 0.00602
Se9 0.00338 0.00169 -0.00346
Se10 -0.00144 0.00412 -0.01071
Se11 0.00544 -0.00501 0.00255
Se12 0.00081 -0.00227 -0.00639
Pb1 -0.00028 0.00144 -0.00052
Pb2 -0.00041 -0.00473 -0.00358
Ba1 0.00709 0.00220 -0.00641
Ba2 0.00029 -0.00592 0.00223
Ba3 -0.00486 -0.00005 0.00681
Ba4 -0.00218 -0.00228 0.00146
Ba5 -0.00325 -0.00362 0.00536
Ba6 0.00047 -0.01292 0.00846
Sr1 0.00156 0.00098 0.00185
Sr2 -0.00078 0.00032 -0.00203
Sr3 0.00034 -0.00053 -0.00283
Sr4 -0.00547 0.00230 -0.00767

O5 moved by 0.00066 0.00456 -0.01427; energy -160025.018234
O1 0.00134 -0.00079 -0.00027
O2 0.02530 -0.01258 0.00150
O3 0.00026 0.00009 0.00039
O4 0.00030 -0.00163 0.00053
O5 -0.03472 0.05572 0.36970
O6 0.00120 0.00132 0.00173
O7 -0.00115 0.00266 0.00170
O8 -0.00084 -0.00214 0.00129
O9 0.00079 0.00043 0.00286
O10 0.00064 -0.00312 0.00529
O11 -0.00156 0.00096 0.00085
O12 -0.00038 0.00151 0.00416
O13 -0.00001 0.00007 0.00260
O14 0.00149 -0.00073 -0.00207
O15 -0.00125 0.00016 0.00140
O16 0.00259 0.01470 -0.04285
O17 0.00054 -0.00132 -0.00351
O18 -0.00147 0.00027 0.00038
O19 0.00080 0.00093 0.00115
O20 -0.00195 0.00063 0.00374
O21 -0.00026 0.00091 -0.00108
O22 0.00010 -0.00131 -0.00232
O23 0.00158 0.00107 -0.00079
O24 0.00091 0.00244 -0.00138
O25 -0.00095 -0.00186 -0.00386
O26 0.00588 -0.00578 -0.00366
O27 0.00162 0.00429 -0.00651
O28 0.00046 0.00157 -0.00253
O29 0.00056 -0.00161 -0.00339
O30 0.00215 -0.00158 -0.00423
O31 -0.00028 -0.00023 -0.00440
O32 0.00023 -0.00072 -0.00463
O33 -0.00353 0.00202 -0.01285
O34 -0.00163 -0.00036 -0.00240
O35 0.00226 0.00306 -0.00581
O36 0.00184 0.00066 -0.00337
Se1 0.00171 -0.00133 -0.00098
Se2 -0.00066 -0.00067 -0.00317
Se3 0.00065 -0.07904 -0.30719
Se4 -0.00021 0.00249 0.00130
Se5 -0.00319 -0.00537 0.00114
Se6 0.00249 0.00082 -0.00014
Se7 -0.00138 -0.00095 0.00390
Se8 -0.00033 0.00425 -0.00771
Se9 -0.00078 -0.00043 0.00577
Se10 -0.00328 -0.00017 0.01098
Se11 -0.00310 0.00293 0.00099
Se12 -0.00107 0.00269 0.00523
Pb1 -0.00002 -0.00301 0.00308
Pb2 0.00012 0.00034 0.00650
Ba1 -0.00718 -0.00243 0.00555
Ba2 -0.00136 0.00465 -0.00262
Ba3 0.00530 -0.00039 -0.00610
Ba4 0.00307 0.00291 -0.00120
Ba5 0.00273 0.00299 -0.00474
Ba6 -0.00238 0.01280 -0.00869
Sr1 0.00017 0.00000 -0.00279
Sr2 0.00018 -0.00028 0.00258
Sr3 0.00002 0.00042 0.00240
Sr4 0.00565 -0.00295 0.00854

O6 moved by 0.01500 0.00000 0.00000; energy -160025.017814
O1 -0.00415 0.00327 0.00096
O2 0.00383 -0.00397 0.00376
O3 -0.01021 -0.03241 0.01484
O4 0.00187 -0.00207 -0.00036
O5 0.00209 -0.00092 -0.00082
O6 -0.39510 0.13354 0.01696
O7 0.00749 -0.00222 0.00067
O8 -0.00104 -0.00337 0.00077
O9 -0.00162 -0.01755 -0.03136
O10 -0.00002 0.00455 -0.00153
O11 0.01237 0.00449 0.00175
O12 0.00606 -0.00026 -0.00011
O13 -0.00227 -0.00060 0.00045
O14 -0.00067 0.00055 -0.00075
O15 0.00046 -0.00175 0.00100
O16 0.00091 -0.00177 0.00055
O17 -0.00232 0.00046 -0.00043
O18 0.00259 -0.00086 -0.00135
O19 -0.00192 0.00028 -0.00107
O20 0.00006 0.00012 -0.00058
O21 0.00078 0.00040 -0.00052
O22 0.00196 0.00077 -0.00099
O23 -0.00037 -0.00070 -0.00098
O24 -0.00055 0.00182 0.00072
O25 0.00247 -0.00098 -0.00074
O26 -0.00025 0.00065 0.00018
O27 0.00025 -0.00063 -0.00139
O28 -0.00317 0.00165 -0.00158
O29 0.00016 -0.00034 -0.00011
O30 0.00533 -0.00229 -0.00065
O31 -0.00098 0.00007 0.00027
O32 0.00641 0.00388 -0.00786
O33 0.00459 -0.00433 -0.00893
O34 -0.00212 -0.00130 -0.00094
O35 -0.00167 0.00230 0.00240
O36 -0.00187 0.00055 -0.00054
Se1 -0.01232 0.00408 0.00265
Se2 0.39292 -0.08412 -0.00317
Se3 -0.00473 0.00230 0.00012
Se4 0.00507 0.00442 -0.00069
Se5 -0.00045 -0.00111 0.00117
Se6 -0.00102 0.00207 -0.00080
Se7 0.00074 -0.00286 0.00082
Se8 0.00048 -0.00143 0.00101
Se9 0.00550 -0.00108 0.00083
Se10 -0.00332 0.00422 0.00475
Se11 0.00096 0.00101 0.00040
Se12 -0.00161 0.00254 0.00360
Pb1 -0.00327 -0.01567 0.01114
Pb2 -0.00071 -0.00297 0.00100
Ba1 0.00186 0.00075 -0.00030
Ba2 0.00486 -0.00395 -0.00502
Ba3 0.00397 0.00798 0.00076
Ba4 -0.00395 -0.00398 0.00613
Ba5 -0.00680 -0.00457 -0.00231
Ba6 -0.00130 -0.00026 -0.00024
Sr1 -0.00025 0.00968 0.00263
Sr2 -0.00529 0.00167 -0.00686
Sr3 0.00077 0.00031 0.00034
Sr4 -0.00150 -0.00008 0.00038

O6 moved by -0.01500 0.00000 0.00000; energy -160025.017946
O1 0.00483 -0.00342 -0.00125
O2 -0.00411 0.00347 -0.00352
O3 0.00992 0.03175 -0.01435
O4 -0.00108 0.00280 -0.00189
O5 -0.00188 0.00061 0.00055
O6 0.36590 -0.11993 -0.01472
O7 -0.00829 0.00167 0.00020
O8 0.00129 0.00421 -0.00070
O9 0.00188 0.01692 0.03140
O10 -0.00007 -0.00505 0.00155
O11 -0.01246 -0.00455 -0.00165
O12 -0.00620 -0.00021 -0.00056
O13 0.00113 0.00146 -0.00002
O14 0.00217 -0.00054 -0.00058
O15 -0.00131 -0.00141 0.00115
O16 -0.00074 0.00177 -0.00060
O17 0.00161 0.00028 -0.00021
O18 -0.00481 0.00153 0.00229
O19 0.00258 0.00041 0.00173
O20 -0.00019 -0.00038 0.00188
O21 -0.00117 0.00083 0.00187
O22 -0.00176 -0.00005 0.00047
O23 0.00155 0.00019 0.00099
O24 0.00136 -0.00118 0.00006
O25 -0.00343 0.00027 0.00008
O26 -0.00176 0.00080 -0.00086
O27 -0.00046 0.00044 0.00221
O28 0.00342 -0.00026 0.00040
O29 -0.00086 0.00035 -0.00143
O30 -0.00068 0.00043 0.00054
O31 0.00026 -0.00035 -0.00104
O32 -0.00602 -0.00235 0.00678
O33 -0.00399 0.00371 0.00701
O34 0.00096 0.00462 -0.00048
O35 0.00069 -0.00115 -0.00395
O36 0.00129 -0.00166 0.00008
Se1 0.01304 -0.00304 -0.00144
Se2 -0.36157 0.07250 -0.00034
Se3 0.00488 -0.00297 0.00067
Se4 -0.00566 -0.00569 0.00185
Se5 -0.00187 -0.00038 -0.00189
Se6 0.00507 0.00098 -0.00216
Se7 -0.00192 0.00033 -0.00003
Se8 -0.00082 0.00163 -0.00268
Se9 -0.00281 0.00235 0.00158
Se10 -0.00143 -0.00023 -0.00442
Se11 0.00138 -0.00304 0.00310
Se12 0.00136 -0.00215 -0.00479
Pb1 0.00280 0.01402 -0.00858
Pb2 0.00042 -0.00139 0.00193
Ba1 -0.00192 -0.00100 -0.00053
Ba2 -0.00603 0.00262 0.00447
Ba3 -0.00365 -0.00829 -0.00012
Ba4 0.00485 0.00459 -0.00581
Ba5 0.00697 0.00439 0.00228
Ba6 -0.00059 -0.00002 -0.00013
Sr1 0.00198 -0.00866 -0.00356
Sr2 0.00469 -0.00164 0.00736
Sr3 -0.00041 -0.00038 -0.00074
Sr4 0.00163 -0.00057 0.00050

O6 moved by -0.00212 0.01485 -0.00001; energy -160025.019487
O1 -0.00044 0.00171 -0.00004
O2 -0.00470 0.00061 -0.00469
O3 -0.03591 0.01793 -0.01169
O4 -0.00027 0.00399 -0.00159
O5 -0.00251 0.00043 -0.00135
O6 0.17598 -0.14253 -0.01039
O7 -0.00034 -0.00185 0.00128
O8 -0.00021 0.00778 0.00133
O9 -0.01979 0.00115 0.01527
O10 0.00384 0.00117 -0.00188
O11 0.00249 -0.00020 0.00015
O12 -0.00184 -0.00316 -0.00030
O13 0.00056 0.00261 -0.00133
O14 0.00113 0.00052 -0.00075
O15 -0.00052 -0.00011 0.00092
O16 -0.00043 0.00196 -0.00118
O17 -0.00002 -0.00051 -0.00073
O18 -0.00319 0.00140 0.00172
O19 0.00112 0.00176 0.00210
O20 0.00018 -0.00078 -0.00098
O21 -0.00036 0.00139 0.00172
O22 0.00022 0.00025 -0.00048
O23 0.00014 0.00062 0.00072
O24 0.00057 0.00062 0.00083
O25 -0.00042 -0.00180 -0.00111
O26 -0.00124 0.00200 -0.00012
O27 -0.00042 -0.00224 0.00111
O28 -0.00005 0.00049 -0.00191
O29 -0.00021 0.00145 -0.00030
O30 0.00061 0.00053 0.00111
O31 0.00026 0.00029 0.00134
O32 0.00168 0.00228 -0.00459
O33 -0.00374 0.00007 0.00656
O34 -0.00060 0.00556 0.00067
O35 0.00164 -0.00184 -0.00127
O36 0.00165 -0.00157 0.00385
Se1 0.00219 0.00400 -0.00025
Se2 -0.12091 0.09355 0.00058
Se3 0.00356 -0.00180 0.00238
Se4 -0.00035 -0.00703 -0.00032
Se5 -0.00078 -0.00179 -0.00183
Se6 0.00345 0.00000 -0.00205
Se7 -0.00102 -0.00207 0.00106
Se8 -0.00094 -0.00205 0.00173
Se9 -0.00183 0.00505 -0.00241
Se10 -0.00128 0.00177 -0.00505
Se11 0.00080 -0.00477 0.00229
Se12 0.00026 0.00204 0.00222
Pb1 -0.00275 0.00480 0.00195
Pb2 0.00014 -0.00410 0.00090
Ba1 -0.00012 0.00008 0.00112
Ba2 -0.00111 0.00694 0.00460
Ba3 0.00030 0.00942 0.00029
Ba4 0.00180 0.00414 -0.00115
Ba5 0.00057 0.00153 -0.00023
Ba6 -0.00070 -0.00325 -0.00050
Sr1 0.00183 -0.00667 -0.00297
Sr2 0.00208 0.00013 0.00474
Sr3 0.00009 -0.00159 -0.00159
Sr4 -0.00014 -0.00030 0.00046

O6 moved by 0.00212 -0.01485 0.00001; energy -160025.019487
O1 0.00108 -0.00178 -0.00023
O2 0.00429 -0.00112 0.00485
O3 0.03718 -0.01865 0.01228
O4 0.00108 -0.00319 -0.00068
O5 0.00264 -0.00075 0.00106
O6 -0.18182 0.14190 0.01069
O7 -0.00061 0.00135 -0.00048
O8 0.00045 -0.00672 -0.00122
O9 0.02054 -0.00129 -0.01473
O10 -0.00379 -0.00161 0.00185
O11 -0.00255 0.00029 -0.00001
O12 0.00163 0.00265 -0.00033
O13 -0.00166 -0.00171 0.00173
O14 0.00037 -0.00051 -0.00057
O15 -0.00032 -0.00300 0.00122
O16 0.00059 -0.00192 0.00111
O17 -0.00069 0.00122 0.00008
O18 0.00092 -0.00070 -0.00074
O19 -0.00044 -0.00104 -0.00143
O20 -0.00030 0.00050 0.00223
O21 -0.00002 -0.00014 -0.00035
O22 -0.00003 0.00047 -0.00005
O23 0.00102 -0.00111 -0.00070
O24 0.00025 0.00004 -0.00004
O25 -0.00052 0.00107 0.00045
O26 -0.00076 -0.00055 -0.00055
O27 0.00021 0.00202 -0.00028
O28 0.00028 0.00090 0.00068
O29 -0.00049 -0.00143 -0.00122
O30 0.00402 -0.00238 -0.00122
O31 -0.00095 -0.00056 -0.00206
O32 -0.00123 -0.00072 0.00344
O33 0.00427 -0.00076 -0.00844
O34 -0.00056 -0.00212 -0.00204
O35 -0.00254 0.00294 -0.00033
O36 -0.00216 0.00045 -0.00417
Se1 -0.00134 -0.00304 0.00144
Se2 0.12678 -0.09321 -0.00295
Se3 -0.00334 0.00112 -0.00157
Se4 -0.00022 0.00559 0.00143
Se5 -0.00153 0.00026 0.00109
Se6 0.00063 0.00301 -0.00094
Se7 -0.00016 -0.00049 -0.00026
Se8 0.00058 0.00221 -0.00334
Se9 0.00440 -0.00367 0.00467
Se10 -0.00344 0.00220 0.00530
Se11 0.00151 0.00268 0.00120
Se12 -0.00051 -0.00162 -0.00336
Pb1 0.00234 -0.00646 0.00074
Pb2 -0.00043 -0.00028 0.00201
Ba1 0.00008 -0.00032 -0.00191
Ba2 0.00000 -0.00805 -0.00494
Ba3 -0.00002 -0.00846 0.00040
Ba4 -0.00087 -0.00342 0.00140
Ba5 -0.00040 -0.00154 0.00024
Ba6 -0.00117 0.00290 0.00012
Sr1 -0.00009 0.00752 0.00205
Sr2 -0.00268 -0.00014 -0.00417
Sr3 0.00028 0.00148 0.00114
Sr4 0.00026 -0.00036 0.00042

O6 moved by -0.00066 -0.00456 0.01427; energy -160025.020174
O1 0.00285 -0.00381 -0.00086
O2 0.00470 -0.00428 0.00261
O3 0.02558 -0.01010 -0.00283
O4 0.00088 -0.00066 -0.00183
O5 0.00097 -0.00083 -0.00134
O6 -0.00483 0.02483 -0.07069
O7 -0.00267 -0.00005 -0.00385
O8 0.00053 -0.00162 -0.00176
O9 -0.03114 0.01207 -0.00111
O10 -0.00289 -0.00261 0.00009
O11 0.00007 0.00064 -0.00381
O12 0.00136 0.00154 -0.00231
O13 -0.00045 -0.00002 0.00049
O14 0.00078 -0.00044 0.00052
O15 -0.00037 -0.00134 0.00128
O16 0.00065 -0.00165 0.00107
O17 -0.00107 0.00005 0.00426
O18 -0.00206 0.00114 0.00146
O19 0.00012 0.00230 0.00090
O20 -0.00002 -0.00032 0.00207
O21 -0.00024 0.00123 0.00245
O22 0.00118 -0.00290 0.00489
O23 -0.00016 0.00017 0.00064
O24 -0.00002 0.00151 0.00235
O25 -0.00138 -0.00002 0.00161
O26 -0.00074 0.00049 -0.00064
O27 -0.00038 0.00127 0.00190
O28 0.00125 -0.00171 0.00252
O29 -0.00034 -0.00070 -0.00108
O30 0.00146 -0.00045 0.00034
O31 0.00124 0.00191 0.00273
O32 -0.00524 -0.00258 0.01028
O33 -0.00116 0.00228 -0.00037
O34 -0.00013 0.00032 -0.00102
O35 0.00136 0.00098 -0.00174
O36 0.00037 0.00150 -0.00158
Se1 -0.00042 -0.00090 0.00576
Se2 0.01337 -0.02202 0.05069
Se3 -0.00357 0.00214 0.00067
Se4 -0.00221 0.00209 0.00136
Se5 -0.00062 -0.00205 -0.00161
Se6 0.00245 0.00063 -0.00262
Se7 -0.00032 0.00068 -0.00461
Se8 -0.00043 0.00181 -0.00258
Se9 -0.00375 -0.00196 0.00255
Se10 -0.00175 0.00035 -0.00089
Se11 0.00101 -0.00019 0.00218
Se12 0.00032 0.00017 -0.00904
Pb1 0.00443 0.00326 0.00272
Pb2 -0.00030 -0.00093 0.00000
Ba1 0.00035 0.00081 -0.00359
Ba2 -0.00054 -0.00017 0.00708
Ba3 -0.00006 -0.00126 0.00585
Ba4 0.00245 0.00146 -0.00260
Ba5 0.00016 -0.00097 0.00202
Ba6 -0.00110 0.00069 0.00146
Sr1 0.00113 -0.00099 0.00203
Sr2 -0.00068 0.00063 -0.00161
Sr3 0.00043 -0.00087 -0.00137
Sr4 -0.00038 -0.00053 -0.00146

O6 moved by 0.00066 0.00456 -0.01427; energy -160025.020167
O1 -0.00212 0.00368 0.00056
O2 -0.00510 0.00382 -0.00237
O3 -0.02509 0.00977 0.00279
O4 -0.00009 0.00145 -0.00044
O5 -0.00079 0.00052 0.00109
O6 0.00884 -0.02449 0.07170
O7 0.00164 -0.00044 0.00460
O8 -0.00027 0.00255 0.00184
O9 0.03195 -0.01277 0.00182
O10 0.00292 0.00219 -0.00010
O11 -0.00011 -0.00059 0.00393
O12 -0.00158 -0.00203 0.00169
O13 -0.00068 0.00090 -0.00006
O14 0.00074 0.00044 -0.00186
O15 -0.00048 -0.00180 0.00087
O16 -0.00049 0.00168 -0.00112
O17 0.00038 0.00067 -0.00494
O18 -0.00022 -0.00045 -0.00048
O19 0.00058 -0.00161 -0.00021
O20 -0.00010 0.00005 -0.00079
O21 -0.00014 0.00002 -0.00109
O22 -0.00102 0.00363 -0.00542
O23 0.00133 -0.00067 -0.00062
O24 0.00085 -0.00089 -0.00158
O25 0.00039 -0.00068 -0.00227
O26 -0.00127 0.00096 -0.00005
O27 0.00017 -0.00144 -0.00108
O28 -0.00100 0.00309 -0.00376
O29 -0.00036 0.00071 -0.00047
O30 0.00318 -0.00141 -0.00047
O31 -0.00189 -0.00212 -0.00340
O32 0.00557 0.00406 -0.01126
O33 0.00174 -0.00295 -0.00161
O34 -0.00101 0.00309 -0.00039
O35 -0.00224 0.00012 0.00011
O36 -0.00089 -0.00257 0.00114
Se1 0.00133 0.00187 -0.00455
Se2 -0.01626 0.02369 -0.05283
Se3 0.00377 -0.00282 0.00008
Se4 0.00157 -0.00350 -0.00018
Se5 -0.00170 0.00056 0.00087
Se6 0.00165 0.00241 -0.00036
Se7 -0.00089 -0.00322 0.00543
Se8 0.00011 -0.00165 0.00093
Se9 0.00623 0.00324 -0.00012
Se10 -0.00297 0.00360 0.00122
Se11 0.00132 -0.00189 0.00134
Se12 -0.00055 0.00018 0.00782
Pb1 -0.00497 -0.00504 0.00015
Pb2 0.00001 -0.00342 0.00295
Ba1 -0.00039 -0.00107 0.00276
Ba2 -0.00092 -0.00133 -0.00818
Ba3 0.00046 0.00081 -0.00520
Ba4 -0.00153 -0.00074 0.00283
Ba5 0.00001 0.00094 -0.00199
Ba6 -0.00079 -0.00101 -0.00185
Sr1 0.00062 0.00185 -0.00300
Sr2 0.00013 -0.00062 0.00224
Sr3 -0.00006 0.00076 0.00096
Sr4 0.00049 -0.00013 0.00233

O7 moved by 0.01500 0.00000 0.00000; energy -160025.020132
O1 0.00250 -0.00529 -0.00069
O2 -0.00033 -0.00003 0.00039
O3 0.00886 0.00049 0.00064
O4 -0.00021 0.00342 -0.00150
O5 -0.00034 -0.00082 0.00037
O6 0.00853 0.00129 -0.00129
O7 -0.07957 0.01136 0.05404
O8 0.00116 0.00036 -0.00095
O9 0.00105 0.00092 0.00257
O10 0.00004 -0.00124 0.00079
O11 0.00157 -0.02096 -0.04325
O12 -0.00998 -0.00501 -0.01076
O13 -0.00020 0.00058 0.00047
O14 0.00409 -0.00053 -0.00180
O15 -0.00111 -0.00122 0.00132
O16 -0.00010 -0.00017 0.00002
O17 -0.00024 -0.00007 0.00111
O18 -0.00163 0.00063 0.00253
O19 0.00137 -0.00011 -0.00069
O20 0.00001 0.00004 0.00121
O21 -0.00072 0.00058 0.00134
O22 -0.00043 -0.00012 0.00053
O23 0.00136 -0.00025 0.00008
O24 0.00042 0.00020 0.00032
O25 -0.00244 -0.00018 -0.00124
O26 -0.00191 -0.00005 -0.00068
O27 -0.00070 0.00036 0.00109
O28 0.00533 -0.00350 0.00637
O29 -0.00064 0.00093 -0.00146
O30 0.00075 -0.00064 -0.00045
O31 0.00092 -0.00065 -0.00150
O32 -0.00161 0.00034 0.00375
O33 0.00091 0.00334 0.00112
O34 0.00027 0.00124 -0.00039
O35 0.00519 -0.00358 -0.00492
O36 0.00089 -0.00081 -0.00032
Se1 0.06230 0.01061 0.00726
Se2 -0.00574 -0.00053 -0.00539
Se3 0.00041 -0.00021 -0.00009
Se4 -0.00439 0.00032 0.00130
Se5 -0.00137 -0.00061 0.00016
Se6 0.00406 0.00096 -0.00303
Se7 -0.00148 0.00421 -0.00195
Se8 -0.00014 0.00046 -0.00159
Se9 -0.00366 0.00175 0.00160
Se10 -0.00080 0.00081 -0.00147
Se11 0.00149 -0.00247 0.00263
Se12 0.00200 -0.00102 -0.00270
Pb1 -0.00571 0.00355 -0.00346
Pb2 0.00118 -0.00124 0.00145
Ba1 -0.00054 -0.00087 -0.00127
Ba2 -0.00212 -0.00202 0.00061
Ba3 -0.00099 -0.00001 0.00069
Ba4 0.00043 0.00134 -0.00119
Ba5 0.00513 -0.00041 0.00057
Ba6 0.00012 0.00273 0.00029
Sr1 -0.00150 -0.00146 -0.00147
Sr2 0.00797 0.00348 -0.00164
Sr3 -0.00067 0.00003 -0.00032
Sr4 0.00099 -0.00029 0.00086

O7 moved by -0.01500 0.00000 0.00000; energy -160025.020147
O1 -0.00184 0.00509 0.00039
O2 -0.00003 -0.00049 -0.00013
O3 -0.00894 -0.00068 -0.00049
O4 0.00105 -0.00259 -0.00079
O5 0.00052 0.00049 -0.00064
O6 -0.00725 -0.00124 0.00172
O7 0.07846 -0.01149 -0.05562
O8 -0.00090 0.00055 0.00101
O9 -0.00060 -0.00135 -0.00205
O10 -0.00003 0.00080 -0.00080
O11 -0.00132 0.02048 0.04250
O12 0.00963 0.00427 0.01039
O13 -0.00093 0.00030 -0.00004
O14 -0.00257 0.00050 0.00051
O15 0.00026 -0.00191 0.00084
O16 0.00026 0.00015 -0.00005
O17 -0.00047 0.00079 -0.00170
O18 -0.00061 0.00006 -0.00152
O19 -0.00071 0.00080 0.00137
O20 -0.00012 -0.00031 0.00007
O21 0.00034 0.00067 0.00006
O22 0.00061 0.00082 -0.00102
O23 -0.00019 -0.00025 -0.00006
O24 0.00039 0.00044 0.00047
O25 0.00150 -0.00054 0.00061
O26 -0.00010 0.00148 -0.00001
O27 0.00048 -0.00055 -0.00026
O28 -0.00503 0.00480 -0.00742
O29 -0.00005 -0.00094 -0.00012
O30 0.00389 -0.00121 0.00032
O31 -0.00160 0.00042 0.00082
O32 0.00202 0.00120 -0.00483
O33 -0.00032 -0.00399 -0.00310
O34 -0.00143 0.00212 -0.00101
O35 -0.00613 0.00477 0.00340
O36 -0.00141 -0.00024 -0.00010
Se1 -0.06161 -0.00884 -0.00382
Se2 0.00560 0.00153 0.00353
Se3 -0.00021 -0.00040 0.00085
Se4 0.00376 -0.00162 -0.00013
Se5 -0.00093 -0.00089 -0.00090
Se6 0.00003 0.00205 0.00000
Se7 0.00031 -0.00665 0.00267
Se8 -0.00021 -0.00029 -0.00005
Se9 0.00621 -0.00051 0.00070
Se10 -0.00391 0.00314 0.00178
Se11 0.00083 0.00039 0.00091
Se12 -0.00226 0.00143 0.00148
Pb1 0.00613 -0.00515 0.00614
Pb2 -0.00145 -0.00311 0.00146
Ba1 0.00051 0.00061 0.00041
Ba2 0.00114 0.00078 -0.00102
Ba3 0.00143 -0.00042 -0.00004
Ba4 0.00038 -0.00065 0.00139
Ba5 -0.00499 0.00033 -0.00048
Ba6 -0.00198 -0.00307 -0.00065
Sr1 0.00316 0.00239 0.00054
Sr2 -0.00891 -0.00379 0.00266
Sr3 0.00103 -0.00013 -0.00012
Sr4 -0.00088 -0.00038 -0.00001

O7 moved by -0.00212 0.01485 -0.00001; energy -160025.019888
O1 -0.00028 0.00000 -0.00062
O2 0.00023 -0.00090 -0.00037
O3 0.00035 -0.00268 0.00051
O4 0.00223 0.00894 -0.00103
O5 0.00127 0.00110 -0.00288
O6 -0.00236 -0.00205 -0.00002
O7 0.02211 -0.11088 -0.08932
O8 0.00012 0.00113 -0.00018
O9 0.00119 -0.00279 -0.00124
O10 -0.00098 0.00172 -0.00250
O11 -0.01583 0.00157 0.01764
O12 -0.00152 -0.02072 -0.03159
O13 -0.00115 0.00175 0.00020
O14 0.00115 0.00067 -0.00131
O15 -0.00051 -0.00061 0.00205
O16 0.00014 0.00060 -0.00032
O17 -0.00068 -0.00003 -0.00080
O18 -0.00100 0.00046 0.00235
O19 -0.00017 0.00114 0.00217
O20 0.00006 0.00004 0.00021
O21 -0.00023 0.00145 0.00220
O22 0.00043 0.00046 -0.00105
O23 0.00015 0.00037 0.00083
O24 0.00039 0.00054 0.00087
O25 0.00017 -0.00133 -0.00055
O26 -0.00429 0.00733 -0.00011
O27 0.00034 -0.00176 0.00172
O28 -0.00059 0.00099 -0.00220
O29 -0.00076 0.00102 -0.00151
O30 0.00246 0.00087 0.00198
O31 -0.00114 0.00097 0.00162
O32 -0.00094 0.00017 -0.00580
O33 0.00492 0.00219 0.00292
O34 -0.00036 0.00306 -0.00092
O35 -0.00692 0.00158 0.00360
O36 -0.00210 0.00049 0.00043
Se1 -0.00452 0.09489 0.10484
Se2 0.00170 0.00678 0.00160
Se3 -0.00041 0.00006 0.00244
Se4 -0.00006 -0.00197 0.00097
Se5 -0.00085 -0.00152 -0.00211
Se6 0.00274 0.00077 -0.00405
Se7 -0.00126 -0.00203 0.00111
Se8 0.00000 -0.00278 0.00046
Se9 0.00488 -0.00012 0.00004
Se10 -0.00237 0.00174 -0.00376
Se11 0.00463 -0.00708 0.00519
Se12 -0.00157 0.00160 0.00088
Pb1 -0.00074 0.00743 0.00404
Pb2 0.00047 -0.00452 0.00095
Ba1 0.00005 0.00049 -0.00073
Ba2 0.00030 0.00194 -0.00148
Ba3 -0.00011 -0.00156 0.00119
Ba4 0.00101 0.00163 0.00124
Ba5 -0.00252 0.00651 -0.00121
Ba6 0.00030 -0.00528 -0.00043
Sr1 -0.00150 -0.00107 -0.00134
Sr2 0.00411 0.00950 -0.00428
Sr3 -0.00023 -0.00155 -0.00098
Sr4 0.00002 -0.00072 -0.00153

O7 moved by 0.00212 -0.01485 0.00001; energy -160025.019908
O1 0.00094 -0.00007 0.00034
O2 -0.00056 0.00037 0.00062
O3 -0.00028 0.00250 -0.00027
O4 -0.00147 -0.00828 -0.00131
O5 -0.00106 -0.00141 0.00255
O6 0.00372 0.00206 0.00052
O7 -0.02269 0.10759 0.09142
O8 0.00012 -0.00019 0.00027
O9 -0.00079 0.00240 0.00182
O10 0.00095 -0.00215 0.00244
O11 0.01581 -0.00138 -0.01793
O12 0.00148 0.02027 0.03077
O13 0.00000 -0.00086 0.00022
O14 0.00036 -0.00065 -0.00001
O15 -0.00034 -0.00251 0.00011
O16 0.00003 -0.00060 0.00027
O17 -0.00002 0.00075 0.00014
O18 -0.00125 0.00023 -0.00137
O19 0.00083 -0.00044 -0.00149
O20 -0.00018 -0.00031 0.00105
O21 -0.00015 -0.00020 -0.00081
O22 -0.00025 0.00026 0.00053
O23 0.00101 -0.00087 -0.00080
O24 0.00042 0.00011 -0.00008
O25 -0.00112 0.00059 -0.00010
O26 0.00226 -0.00576 -0.00055
O27 -0.00054 0.00154 -0.00089
O28 0.00078 0.00041 0.00094
O29 0.00005 -0.00098 0.00000
O30 0.00222 -0.00271 -0.00207
O31 0.00044 -0.00120 -0.00230
O32 0.00139 0.00138 0.00471
O33 -0.00424 -0.00286 -0.00487
O34 -0.00080 0.00034 -0.00049
O35 0.00593 -0.00046 -0.00511
O36 0.00151 -0.00158 -0.00081
Se1 0.00537 -0.09272 -0.10449
Se2 -0.00178 -0.00572 -0.00363
Se3 0.00058 -0.00069 -0.00162
Se4 -0.00052 0.00058 0.00019
Se5 -0.00146 0.00001 0.00136
Se6 0.00134 0.00225 0.00104
Se7 0.00007 -0.00055 -0.00030
Se8 -0.00034 0.00292 -0.00206
Se9 -0.00228 0.00142 0.00225
Se10 -0.00238 0.00224 0.00402
Se11 -0.00225 0.00499 -0.00173
Se12 0.00131 -0.00118 -0.00204
Pb1 0.00047 -0.00899 -0.00140
Pb2 -0.00078 0.00013 0.00194
Ba1 -0.00009 -0.00073 -0.00010
Ba2 -0.00134 -0.00317 0.00105
Ba3 0.00055 0.00116 -0.00054
Ba4 -0.00015 -0.00094 -0.00097
Ba5 0.00232 -0.00530 0.00114
Ba6 -0.00219 0.00489 0.00007
Sr1 0.00321 0.00198 0.00040
Sr2 -0.00486 -0.00945 0.00501
Sr3 0.00061 0.00143 0.00054
Sr4 0.00008 0.00007 0.00238

O7 moved by -0.00066 -0.00456 0.01427; energy -160025.018227
O1 -0.00001 -0.00286 -0.00183
O2 -0.00142 -0.00165 0.00099
O3 -0.00078 0.00268 -0.00549
O4 0.00085 -0.00019 -0.00630
O5 -0.00036 -0.00070 -0.00071
O6 0.00120 0.00142 -0.00347
O7 0.05082 -0.04284 -0.35946
O8 -0.00034 -0.00012 -0.00230
O9 0.00198 -0.00095 -0.00281
O10 0.00074 -0.00147 -0.00029
O11 -0.02793 0.01279 -0.00324
O12 -0.00406 -0.01718 0.03991
O13 -0.00006 0.00047 0.00027
O14 -0.00106 -0.00233 0.00337
O15 -0.00040 -0.00037 0.00254
O16 -0.00081 -0.00178 0.00148
O17 -0.00007 0.00028 0.00390
O18 -0.00096 0.00157 0.00388
O19 -0.00056 0.00175 0.00302
O20 0.00032 -0.00052 0.00184
O21 -0.00021 0.00159 0.00458
O22 -0.00142 -0.00408 0.00619
O23 -0.00015 0.00037 0.00116
O24 0.00011 -0.00051 0.00221
O25 -0.00051 -0.00028 0.00391
O26 0.00011 -0.00020 -0.00135
O27 0.00107 0.00129 0.00157
O28 -0.00110 -0.00121 0.00309
O29 0.00007 -0.00309 -0.00232
O30 0.00155 -0.00044 -0.00013
O31 -0.00135 0.00178 0.00252
O32 0.00712 -0.00253 0.01467
O33 0.00119 0.00185 -0.00231
O34 -0.00062 0.00131 -0.00094
O35 -0.00894 0.00781 0.00189
O36 0.00005 0.00200 -0.00196
Se1 -0.00569 0.06349 0.29700
Se2 -0.00023 -0.00415 0.00621
Se3 0.00203 0.00395 -0.00141
Se4 -0.00059 0.00085 0.00252
Se5 -0.00041 -0.00087 -0.00332
Se6 0.00318 -0.00057 -0.00663
Se7 0.00095 0.00054 -0.00417
Se8 -0.00073 0.00076 -0.00149
Se9 0.00530 -0.00398 0.00166
Se10 -0.00252 -0.00043 -0.00044
Se11 0.00033 0.00105 0.00382
Se12 0.00112 0.00154 -0.01104
Pb1 -0.01393 0.00138 0.01120
Pb2 -0.00015 0.00065 -0.00015
Ba1 0.00021 -0.00056 -0.00309
Ba2 0.00611 0.00111 -0.00600
Ba3 0.00103 0.00022 0.00261
Ba4 -0.00453 0.00279 -0.00791
Ba5 0.00045 -0.00892 0.00950
Ba6 -0.00006 -0.00500 0.00189
Sr1 -0.00186 -0.00211 0.00059
Sr2 -0.00369 -0.00305 0.00605
Sr3 -0.00027 0.00006 -0.00231
Sr4 -0.00013 -0.00243 -0.00322

O7 moved by 0.00066 0.00456 -0.01427; energy -160025.018112
O1 0.00068 0.00278 0.00156
O2 0.00110 0.00115 -0.00072
O3 0.00093 -0.00283 0.00572
O4 -0.00003 0.00105 0.00402
O5 0.00054 0.00038 0.00049
O6 0.00027 -0.00137 0.00398
O7 -0.05342 0.05158 0.38433
O8 0.00059 0.00104 0.00239
O9 -0.00156 0.00059 0.00348
O10 -0.00076 0.00102 0.00031
O11 0.02818 -0.01292 0.00356
O12 0.00406 0.01706 -0.04231
O13 -0.00108 0.00041 0.00016
O14 0.00252 0.00231 -0.00468
O15 -0.00045 -0.00278 -0.00039
O16 0.00099 0.00181 -0.00153
O17 -0.00065 0.00045 -0.00457
O18 -0.00129 -0.00091 -0.00294
O19 0.00123 -0.00107 -0.00235
O20 -0.00045 0.00027 -0.00055
O21 -0.00018 -0.00036 -0.00324
O22 0.00161 0.00478 -0.00671
O23 0.00131 -0.00088 -0.00114
O24 0.00070 0.00116 -0.00143
O25 -0.00044 -0.00043 -0.00456
O26 -0.00211 0.00161 0.00066
O27 -0.00125 -0.00145 -0.00076
O28 0.00127 0.00265 -0.00438
O29 -0.00077 0.00307 0.00074
O30 0.00311 -0.00143 -0.00002
O31 0.00065 -0.00202 -0.00323
O32 -0.00656 0.00396 -0.01559
O33 -0.00062 -0.00258 0.00025
O34 -0.00054 0.00207 -0.00047
O35 0.00795 -0.00663 -0.00349
O36 -0.00058 -0.00308 0.00153
Se1 0.00858 -0.07133 -0.31953
Se2 0.00002 0.00516 -0.00833
Se3 -0.00189 -0.00467 0.00214
Se4 0.00000 -0.00221 -0.00136
Se5 -0.00191 -0.00064 0.00259
Se6 0.00088 0.00364 0.00368
Se7 -0.00211 -0.00314 0.00500
Se8 0.00040 -0.00059 -0.00017
Se9 -0.00274 0.00526 0.00069
Se10 -0.00224 0.00437 0.00080
Se11 0.00198 -0.00313 -0.00025
Se12 -0.00136 -0.00116 0.00988
Pb1 0.01365 -0.00308 -0.00852
Pb2 -0.00016 -0.00498 0.00310
Ba1 -0.00025 0.00030 0.00227
Ba2 -0.00726 -0.00234 0.00560
Ba3 -0.00061 -0.00061 -0.00200
Ba4 0.00550 -0.00213 0.00821
Ba5 -0.00036 0.00903 -0.00942
Ba6 -0.00181 0.00468 -0.00229
Sr1 0.00359 0.00304 -0.00156
Sr2 0.00225 0.00243 -0.00468
Sr3 0.00064 -0.00015 0.00190
Sr4 0.00025 0.00176 0.00410

O8 moved by 0.01500 0.00000 0.00000; energy -160025.020100
O1 -0.00023 -0.02111 -0.03871
O2 -0.00188 0.00015 -0.00003
O3 -0.00078 0.00287 -0.00005
O4 0.00783 0.00081 -0.00069
O5 0.00123 0.00436 0.00236
O6 -0.00047 -0.00048 0.00046
O7 0.00057 -0.00011 0.00002
O8 -0.08435 0.00965 0.03550
O9 -0.00027 0.00089 -0.00002
O10 0.00089 -0.00074 0.00001
O11 0.00201 -0.00223 -0.00010
O12 0.00063 -0.00024 -0.00014
O13 0.00481 -0.00382 -0.00403
O14 0.00009 0.00033 0.00165
O15 0.00176 -0.00313 0.00383
O16 -0.00011 0.00072 0.00119
O17 -0.00084 0.00037 -0.00007
O18 0.00141 0.00053 -0.00094
O19 -0.00166 -0.00066 0.00441
O20 0.00114 -0.00063 -0.00055
O21 0.00040 0.00047 0.00057
O22 0.00028 0.00050 -0.00037
O23 -0.00114 -0.00011 -0.00068
O24 0.00010 -0.00034 0.00117
O25 0.00034 -0.00041 -0.00028
O26 0.00650 0.00122 0.00006
O27 -0.00018 -0.00024 0.00022
O28 -0.00083 0.00131 -0.00050
O29 0.00013 0.00114 0.00125
O30 0.00241 -0.00072 0.00011
O31 -0.00035 0.00001 0.00007
O32 0.00127 0.00031 -0.00173
O33 0.00005 -0.00123 -0.00083
O34 -0.01095 -0.00312 -0.01110
O35 -0.00016 0.00069 -0.00062
O36 -0.00041 -0.00164 0.00052
Se1 -0.00232 0.00062 0.00089
Se2 0.00076 -0.00092 -0.00044
Se3 0.00140 -0.00187 -0.00174
Se4 0.05826 0.01328 0.01785
Se5 0.00055 -0.00132 -0.00246
Se6 0.00049 0.00400 -0.00192
Se7 0.00192 -0.00200 -0.00093
Se8 -0.00468 0.00167 -0.00029
Se9 0.00136 0.00097 0.00053
Se10 -0.00222 0.00222 0.00028
Se11 -0.00348 -0.00218 -0.00367
Se12 -0.00034 0.00028 0.00019
Pb1 -0.00002 0.00421 0.00114
Pb2 -0.00243 -0.00400 0.00205
Ba1 0.00111 -0.00001 -0.00001
Ba2 0.00016 -0.00003 -0.00029
Ba3 0.00590 -0.00238 0.00060
Ba4 -0.00037 0.00013 0.00009
Ba5 -0.00140 0.00003 0.00038
Ba6 0.00778 -0.00078 0.00061
Sr1 0.01081 0.00438 -0.00328
Sr2 -0.00244 -0.00187 -0.00075
Sr3 0.00064 0.00079 -0.00077
Sr4 -0.00066 -0.00061 -0.00001

O8 moved by -0.01500 0.00000 0.00000; energy -160025.020091
O1 0.00071 0.02145 0.03910
O2 0.00156 -0.00067 0.00029
O3 0.00080 -0.00309 0.00031
O4 -0.00690 -0.00003 -0.00151
O5 -0.00103 -0.00475 -0.00265
O6 0.00187 0.00053 0.00004
O7 -0.00149 -0.00041 0.00081
O8 0.08550 -0.00896 -0.03262
O9 0.00065 -0.00124 0.00065
O10 -0.00092 0.00026 -0.00001
O11 -0.00205 0.00234 0.00026
O12 -0.00080 -0.00024 -0.00050
O13 -0.00592 0.00464 0.00439
O14 0.00142 -0.00035 -0.00303
O15 -0.00263 0.00004 -0.00178
O16 0.00029 -0.00073 -0.00126
O17 0.00014 0.00034 -0.00062
O18 -0.00365 0.00017 0.00187
O19 0.00235 0.00137 -0.00380
O20 -0.00126 0.00034 0.00179
O21 -0.00077 0.00078 0.00073
O22 -0.00009 0.00024 -0.00018
O23 0.00231 -0.00040 0.00066
O24 0.00073 0.00101 -0.00042
O25 -0.00128 -0.00031 -0.00039
O26 -0.00842 0.00022 -0.00066
O27 -0.00002 0.00007 0.00058
O28 0.00106 0.00006 -0.00073
O29 -0.00090 -0.00107 -0.00271
O30 0.00227 -0.00113 -0.00023
O31 -0.00034 -0.00025 -0.00078
O32 -0.00083 0.00124 0.00060
O33 0.00057 0.00055 -0.00115
O34 0.00994 0.00674 0.00943
O35 -0.00076 0.00043 -0.00096
O36 -0.00015 0.00055 -0.00091
Se1 0.00317 0.00032 0.00030
Se2 -0.00085 0.00193 -0.00164
Se3 -0.00125 0.00124 0.00254
Se4 -0.05886 -0.01547 -0.01892
Se5 -0.00286 -0.00021 0.00180
Se6 0.00357 -0.00102 -0.00099
Se7 -0.00315 -0.00051 0.00179
Se8 0.00437 -0.00146 -0.00132
Se9 0.00122 0.00031 0.00179
Se10 -0.00255 0.00169 0.00004
Se11 0.00586 0.00010 0.00699
Se12 0.00008 0.00011 -0.00133
Pb1 -0.00032 -0.00577 0.00138
Pb2 0.00204 -0.00039 0.00088
Ba1 -0.00114 -0.00023 -0.00078
Ba2 -0.00126 -0.00123 -0.00009
Ba3 -0.00551 0.00198 -0.00004
Ba4 0.00128 0.00054 0.00022
Ba5 0.00152 -0.00009 -0.00039
Ba6 -0.01094 0.00056 -0.00138
Sr1 -0.00882 -0.00313 0.00192
Sr2 0.00190 0.00192 0.00128
Sr3 -0.00020 -0.00092 0.00042
Sr4 0.00076 -0.00004 0.00092

O8 moved by -0.00212 0.01485 -0.00001; energy -160025.019891
O1 -0.01602 0.00328 0.01726
O2 0.00037 0.00120 0.00251
O3 0.00213 0.00957 0.00040
O4 0.00070 -0.00237 -0.00089
O5 0.00433 0.00244 0.00343
O6 -0.00288 0.00674 0.00003
O7 -0.00069 0.00036 0.00006
O8 0.02105 -0.11034 -0.08709
O9 -0.00008 0.00084 -0.00052
O10 -0.00176 0.00094 0.00068
O11 -0.00118 0.00054 -0.00056
O12 0.00011 0.00136 -0.00067
O13 -0.00678 0.00121 0.00468
O14 0.00101 -0.00002 0.00191
O15 -0.00049 -0.00251 0.00110
O16 0.00049 -0.00147 0.00147
O17 -0.00033 0.00149 0.00153
O18 -0.00024 0.00071 -0.00023
O19 -0.00057 -0.00049 -0.00371
O20 -0.00086 0.00090 0.00276
O21 -0.00079 -0.00001 0.00110
O22 0.00004 0.00051 0.00027
O23 0.00118 -0.00106 -0.00040
O24 0.00068 0.00027 -0.00038
O25 -0.00091 0.00045 0.00057
O26 -0.00360 -0.00107 -0.00171
O27 -0.00004 0.00040 0.00031
O28 -0.00010 0.00188 0.00064
O29 0.00099 -0.00275 -0.00233
O30 0.00288 -0.00200 -0.00063
O31 -0.00029 -0.00004 -0.00082
O32 -0.00037 0.00146 0.00143
O33 0.00147 0.00137 -0.00374
O34 -0.00322 -0.01920 -0.03271
O35 -0.00109 0.00197 -0.00082
O36 -0.00139 0.00158 -0.00300
Se1 0.00098 -0.00068 0.00129
Se2 0.00401 -0.00558 0.00210
Se3 -0.00046 -0.00076 -0.00348
Se4 0.00055 0.09538 0.10260
Se5 -0.00207 0.00037 0.00095
Se6 0.00135 0.00202 -0.00171
Se7 0.00035 -0.00211 -0.00298
Se8 0.00317 -0.00084 -0.00212
Se9 0.00152 -0.00243 0.00259
Se10 -0.00296 0.00238 0.00217
Se11 0.00256 0.00547 0.00482
Se12 0.00017 -0.00063 -0.00254
Pb1 0.00178 -0.00767 0.00131
Pb2 0.00114 0.00151 0.00036
Ba1 0.00000 -0.00064 -0.00270
Ba2 0.00004 -0.00258 -0.00034
Ba3 -0.00149 0.00506 0.00031
Ba4 -0.00014 -0.00131 -0.00077
Ba5 -0.00026 -0.00179 0.00098
Ba6 -0.00627 0.00666 -0.00039
Sr1 0.00433 0.01041 -0.00434
Sr2 -0.00297 -0.00178 -0.00077
Sr3 0.00076 0.00127 0.00089
Sr4 0.00019 0.00013 -0.00018

O8 moved by 0.00212 -0.01485 0.00001; energy -160025.019865
O1 0.01672 -0.00356 -0.01718
O2 -0.00073 -0.00172 -0.00229
O3 -0.00201 -0.00960 -0.00009
O4 0.00009 0.00316 -0.00137
O5 -0.00421 -0.00277 -0.00373
O6 0.00430 -0.00683 0.00048
O7 -0.00021 -0.00089 0.00075
O8 -0.02122 0.11384 0.08567
O9 0.00048 -0.00123 0.00109
O10 0.00179 -0.00137 -0.00072
O11 0.00115 -0.00051 0.00070
O12 -0.00028 -0.00187 0.00004
O13 0.00572 -0.00033 -0.00432
O14 0.00050 0.00001 -0.00327
O15 -0.00034 -0.00062 0.00106
O16 -0.00033 0.00150 -0.00153
O17 -0.00038 -0.00078 -0.00223
O18 -0.00200 -0.00004 0.00118
O19 0.00123 0.00118 0.00436
O20 0.00075 -0.00117 -0.00152
O21 0.00041 0.00125 0.00024
O22 0.00015 0.00022 -0.00082
O23 -0.00002 0.00057 0.00041
O24 0.00014 0.00039 0.00114
O25 -0.00003 -0.00118 -0.00124
O26 0.00163 0.00255 0.00104
O27 -0.00017 -0.00059 0.00051
O28 0.00033 -0.00052 -0.00188
O29 -0.00169 0.00278 0.00081
O30 0.00177 0.00017 0.00052
O31 -0.00040 -0.00020 0.00012
O32 0.00080 0.00008 -0.00257
O33 -0.00089 -0.00208 0.00181
O34 0.00192 0.02254 0.03148
O35 0.00018 -0.00086 -0.00075
O36 0.00087 -0.00268 0.00265
Se1 -0.00017 0.00168 -0.00009
Se2 -0.00414 0.00660 -0.00410
Se3 0.00065 0.00009 0.00429
Se4 -0.00120 -0.09772 -0.10028
Se5 -0.00024 -0.00191 -0.00167
Se6 0.00271 0.00103 -0.00125
Se7 -0.00155 -0.00041 0.00383
Se8 -0.00353 0.00098 0.00051
Se9 0.00106 0.00374 -0.00031
Se10 -0.00177 0.00155 -0.00190
Se11 -0.00024 -0.00759 -0.00133
Se12 -0.00043 0.00103 0.00141
Pb1 -0.00209 0.00619 0.00119
Pb2 -0.00148 -0.00590 0.00260
Ba1 -0.00004 0.00040 0.00191
Ba2 -0.00111 0.00136 -0.00002
Ba3 0.00220 -0.00680 0.00033
Ba4 0.00103 0.00199 0.00109
Ba5 0.00037 0.00170 -0.00100
Ba6 0.00439 -0.00708 -0.00006
Sr1 -0.00241 -0.00945 0.00318
Sr2 0.00240 0.00184 0.00132
Sr3 -0.00035 -0.00139 -0.00128
Sr4 -0.00008 -0.00080 0.00106

O8 moved by -0.00066 -0.00456 0.01427; energy -160025.018228
O1 -0.02634 0.01444 -0.00181
O2 -0.00116 0.00078 0.00027
O3 -0.00011 -0.00208 -0.00519
O4 -0.00118 0.00338 -0.00674
O5 0.00116 0.00279 -0.00126
O6 0.00259 -0.00068 -0.00103
O7 -0.00140 -0.00082 -0.00196
O8 0.03385 -0.04918 -0.36835
O9 0.00041 -0.00371 -0.00137
O10 0.00010 0.00275 -0.00162
O11 -0.00039 -0.00151 -0.00225
O12 -0.00016 -0.00020 -0.00074
O13 -0.01028 0.00824 0.00384
O14 0.00104 0.00167 0.00354
O15 -0.00111 -0.00318 0.00383
O16 0.00116 0.00202 0.00170
O17 -0.00018 0.00192 0.00358
O18 -0.00369 -0.00162 0.00488
O19 0.00536 -0.00293 0.01475
O20 -0.00132 0.00181 0.00399
O21 -0.00074 0.00013 0.00572
O22 -0.00030 -0.00024 0.00146
O23 0.00038 -0.00026 0.00447
O24 -0.00063 -0.00446 0.00692
O25 -0.00129 0.00035 0.00097
O26 -0.00148 0.00136 -0.00306
O27 -0.00118 -0.00188 0.00229
O28 -0.00012 0.00238 0.00077
O29 0.00155 -0.00083 -0.00414
O30 0.00112 -0.00221 0.00075
O31 -0.00001 -0.00053 0.00096
O32 -0.00060 0.00225 0.00194
O33 -0.00027 -0.00013 -0.00181
O34 -0.00298 -0.01544 0.04298
O35 0.00000 0.00064 -0.00083
O36 0.00054 -0.00178 -0.00079
Se1 0.00085 0.00157 0.00261
Se2 -0.00115 0.00324 0.00072
Se3 0.00002 -0.00351 -0.00050
Se4 0.00134 0.06959 0.30608
Se5 -0.00050 0.00128 -0.01199
Se6 0.00345 0.00234 -0.00634
Se7 0.00109 -0.00398 -0.00531
Se8 0.00481 -0.00492 -0.00059
Se9 0.00063 0.00115 0.00035
Se10 -0.00009 0.00610 -0.00171
Se11 0.00186 -0.00586 0.01015
Se12 0.00069 -0.00011 -0.00356
Pb1 0.00168 -0.00885 0.00463
Pb2 0.00680 0.00061 -0.00451
Ba1 -0.00027 -0.00247 -0.00474
Ba2 -0.00107 0.00166 -0.00141
Ba3 0.00090 -0.01060 0.00978
Ba4 0.00004 0.00014 -0.00237
Ba5 0.00086 0.00006 0.00256
Ba6 -0.00712 -0.00006 0.00595
Sr1 0.00055 -0.00002 0.00247
Sr2 -0.00304 -0.00275 0.00143
Sr3 -0.00500 0.00264 -0.00797
Sr4 0.00031 -0.00050 -0.00240

O8 moved by 0.00066 0.00456 -0.01427; energy -160025.018327
O1 0.02683 -0.01437 0.00138
O2 0.00082 -0.00129 0.00002
O3 0.00014 0.00182 0.00545
O4 0.00191 -0.00263 0.00450
O5 -0.00095 -0.00307 0.00107
O6 -0.00121 0.00076 0.00155
O7 0.00049 0.00030 0.00277
O8 -0.03264 0.04106 0.34554
O9 -0.00002 0.00339 0.00202
O10 -0.00013 -0.00321 0.00163
O11 0.00035 0.00156 0.00238
O12 -0.00001 -0.00028 0.00011
O13 0.00923 -0.00744 -0.00341
O14 0.00048 -0.00164 -0.00486
O15 0.00029 0.00002 -0.00165
O16 -0.00102 -0.00205 -0.00174
O17 -0.00053 -0.00119 -0.00424
O18 0.00150 0.00232 -0.00397
O19 -0.00479 0.00369 -0.01424
O20 0.00121 -0.00208 -0.00272
O21 0.00037 0.00111 -0.00438
O22 0.00049 0.00097 -0.00200
O23 0.00078 -0.00026 -0.00447
O24 0.00143 0.00514 -0.00616
O25 0.00034 -0.00107 -0.00164
O26 -0.00059 0.00008 0.00235
O27 0.00095 0.00166 -0.00148
O28 0.00035 -0.00098 -0.00199
O29 -0.00229 0.00084 0.00254
O30 0.00352 0.00035 -0.00089
O31 -0.00067 0.00027 -0.00169
O32 0.00103 -0.00069 -0.00307
O33 0.00088 -0.00056 -0.00024
O34 0.00172 0.01848 -0.04255
O35 -0.00091 0.00048 -0.00075
O36 -0.00108 0.00071 0.00035
Se1 -0.00003 -0.00059 -0.00142
Se2 0.00107 -0.00223 -0.00284
Se3 0.00016 0.00288 0.00122
Se4 -0.00344 -0.06227 -0.28262
Se5 -0.00182 -0.00278 0.01130
Se6 0.00058 0.00073 0.00337
Se7 -0.00228 0.00141 0.00611
Se8 -0.00514 0.00510 -0.00108
Se9 0.00195 0.00013 0.00200
Se10 -0.00461 -0.00208 0.00207
Se11 0.00058 0.00381 -0.00658
Se12 -0.00094 0.00049 0.00241
Pb1 -0.00200 0.00725 -0.00209
Pb2 -0.00702 -0.00500 0.00749
Ba1 0.00023 0.00224 0.00392
Ba2 0.00000 -0.00294 0.00101
Ba3 -0.00044 0.00999 -0.00925
Ba4 0.00085 0.00051 0.00265
Ba5 -0.00074 -0.00017 -0.00254
Ba6 0.00526 -0.00021 -0.00642
Sr1 0.00195 0.00162 -0.00423
Sr2 0.00245 0.00280 -0.00085
Sr3 0.00531 -0.00275 0.00755
Sr4 -0.00020 -0.00014 0.00327

O9 moved by 0.01500 0.00000 0.00000; energy -160025.020128
O1 0.00022 0.00031 -0.00002
O2 0.00190 -0.00266 0.00028
O3 -0.01099 -0.00464 -0.00802
O4 0.00031 -0.00080 -0.00033
O5 0.00094 -0.00012 -0.00070
O6 -0.00115 -0.02041 -0.03924
O7 0.00034 0.00088 0.00270
O8 -0.00033 0.00012 0.00014
O9 -0.08070 0.01066 0.03268
O10 -0.00085 0.00099 -0.00006
O11 0.00765 0.00062 0.00054
O12 0.00504 0.00050 -0.00006
O13 -0.00114 0.00001 0.00017
O14 -0.00104 0.00003 -0.00148
O15 0.00052 -0.00209 0.00111
O16 0.00083 0.00012 0.00011
O17 -0.00251 -0.00058 0.00308
O18 0.00389 -0.00327 -0.00376
O19 0.00248 0.00644 0.00441
O20 -0.00034 0.00098 0.00067
O21 0.00099 0.00028 -0.00063
O22 0.00288 -0.00129 0.00219
O23 -0.00137 0.00017 -0.00002
O24 0.00027 0.00067 0.00203
O25 0.00229 0.00001 -0.00197
O26 -0.00056 0.00089 -0.00002
O27 0.00009 0.00010 0.00032
O28 -0.00032 0.00018 0.00008
O29 -0.00025 0.00009 -0.00029
O30 0.00310 -0.00098 0.00016
O31 -0.00088 -0.00014 -0.00013
O32 0.00090 0.00070 -0.00102
O33 0.00136 -0.00080 -0.00197
O34 -0.00073 0.00157 -0.00080
O35 -0.00112 0.00095 0.00087
O36 -0.00106 -0.00020 0.00001
Se1 -0.00359 -0.00168 -0.00416
Se2 0.05910 0.01319 0.01904
Se3 -0.00258 0.00009 0.00080
Se4 0.00010 -0.00052 0.00062
Se5 0.00059 -0.00191 -0.00323
Se6 -0.00237 0.00287 -0.00074
Se7 0.00113 -0.00184 -0.00155
Se8 0.00002 -0.00084 -0.00095
Se9 0.00353 0.00016 0.00012
Se10 -0.00259 0.00207 0.00062
Se11 0.00104 -0.00059 0.00098
Se12 -0.00161 0.00256 -0.00085
Pb1 -0.00286 -0.00318 0.00245
Pb2 -0.00117 -0.00244 0.00082
Ba1 0.00075 0.00022 -0.00050
Ba2 0.00597 -0.00105 -0.00074
Ba3 0.00090 0.00268 0.00057
Ba4 0.00965 0.00519 -0.00402
Ba5 -0.00194 -0.00183 -0.00092
Ba6 -0.00247 -0.00023 0.00041
Sr1 0.00721 -0.00252 0.00001
Sr2 0.00005 0.00083 -0.00026
Sr3 0.00123 0.00015 0.00007
Sr4 -0.00072 -0.00066 0.00036

O9 moved by -0.01500 0.00000 0.00000; energy -160025.020117
O1 0.00048 -0.00041 -0.00026
O2 -0.00224 0.00219 -0.00001
O3 0.01113 0.00469 0.00794
O4 0.00047 0.00157 -0.00192
O5 -0.00075 -0.00020 0.00046
O6 0.00236 0.02088 0.04043
O7 -0.00131 -0.00135 -0.00181
O8 0.00059 0.00082 -0.00004
O9 0.08202 -0.01121 -0.02938
O10 0.00082 -0.00146 0.00007
O11 -0.00759 -0.00056 -0.00034
O12 -0.00514 -0.00097 -0.00052
O13 0.00000 0.00088 0.00026
O14 0.00254 -0.00002 0.00012
O15 -0.00137 -0.00107 0.00105
O16 -0.00066 -0.00010 -0.00017
O17 0.00181 0.00132 -0.00380
O18 -0.00611 0.00390 0.00466
O19 -0.00180 -0.00582 -0.00378
O20 0.00021 -0.00122 0.00063
O21 -0.00137 0.00095 0.00195
O22 -0.00272 0.00206 -0.00281
O23 0.00256 -0.00069 0.00003
O24 0.00055 -0.00004 -0.00127
O25 -0.00324 -0.00071 0.00128
O26 -0.00145 0.00055 -0.00066
O27 -0.00030 -0.00029 0.00048
O28 0.00057 0.00122 -0.00134
O29 -0.00046 -0.00007 -0.00126
O30 0.00155 -0.00088 -0.00030
O31 0.00020 -0.00012 -0.00061
O32 -0.00046 0.00086 -0.00014
O33 -0.00076 0.00010 -0.00004
O34 -0.00041 0.00185 -0.00062
O35 0.00021 0.00015 -0.00248
O36 0.00052 -0.00090 -0.00042
Se1 0.00448 0.00263 0.00520
Se2 -0.05919 -0.01305 -0.02330
Se3 0.00277 -0.00078 -0.00004
Se4 -0.00075 -0.00089 0.00055
Se5 -0.00292 0.00042 0.00251
Se6 0.00645 0.00020 -0.00221
Se7 -0.00232 -0.00072 0.00242
Se8 -0.00035 0.00101 -0.00072
Se9 -0.00098 0.00116 0.00224
Se10 -0.00215 0.00190 -0.00029
Se11 0.00129 -0.00148 0.00252
Se12 0.00135 -0.00222 -0.00025
Pb1 0.00247 0.00156 0.00009
Pb2 0.00087 -0.00192 0.00214
Ba1 -0.00079 -0.00048 -0.00031
Ba2 -0.00820 -0.00003 -0.00001
Ba3 -0.00049 -0.00306 0.00004
Ba4 -0.00856 -0.00427 0.00398
Ba5 0.00211 0.00176 0.00091
Ba6 0.00058 -0.00006 -0.00081
Sr1 -0.00552 0.00344 -0.00102
Sr2 -0.00057 -0.00083 0.00089
Sr3 -0.00085 -0.00023 -0.00046
Sr4 0.00084 0.00001 0.00053

O9 moved by -0.00212 0.01485 -0.00001; energy -160025.019820
O1 0.00098 -0.00139 -0.00076
O2 -0.00132 0.00052 -0.00044
O3 -0.00274 -0.02333 -0.03305
O4 -0.00055 0.00241 -0.00373
O5 -0.00001 0.00068 -0.00041
O6 -0.01611 0.00166 0.01782
O7 0.00054 -0.00284 -0.00143
O8 0.00123 0.00170 -0.00320
O9 0.02226 -0.11907 -0.09870
O10 0.00135 0.00652 -0.00093
O11 -0.00282 -0.00188 -0.00145
O12 0.00002 -0.00311 -0.00007
O13 -0.00430 0.00724 0.00027
O14 0.00112 -0.00100 -0.00108
O15 -0.00136 -0.00017 0.00128
O16 0.00027 0.00169 -0.00036
O17 -0.00102 -0.00031 -0.00345
O18 -0.00820 0.00093 0.00552
O19 0.00676 0.00479 0.00578
O20 -0.00040 0.00097 0.00054
O21 -0.00118 0.00147 0.00317
O22 0.00055 -0.00042 -0.00069
O23 0.00071 0.00116 0.00237
O24 0.00101 -0.00190 0.00214
O25 0.00039 0.00030 -0.00117
O26 -0.00160 0.00203 -0.00049
O27 -0.00013 0.00022 0.00103
O28 0.00047 0.00047 -0.00126
O29 -0.00020 0.00004 -0.00128
O30 0.00183 -0.00008 0.00098
O31 -0.00029 0.00108 0.00150
O32 -0.00051 0.00000 -0.00004
O33 -0.00007 0.00047 0.00109
O34 -0.00060 0.00210 -0.00093
O35 -0.00035 0.00076 0.00130
O36 -0.00039 0.00067 0.00097
Se1 0.00151 0.00708 0.00390
Se2 -0.00097 0.10566 0.11524
Se3 0.00077 -0.00169 0.00090
Se4 -0.00087 0.00001 0.00307
Se5 -0.00141 -0.00073 -0.00541
Se6 0.00582 0.00030 -0.00287
Se7 -0.00126 0.00013 0.00157
Se8 0.00339 -0.00528 0.00136
Se9 0.00200 -0.00040 -0.00205
Se10 -0.00197 0.00099 -0.00193
Se11 0.00135 -0.00370 0.00333
Se12 -0.00091 0.00019 -0.00062
Pb1 0.00175 0.00342 -0.00049
Pb2 -0.00007 -0.00145 0.00044
Ba1 0.00033 -0.00207 -0.00083
Ba2 -0.00655 0.00694 -0.00006
Ba3 0.00130 -0.00550 0.00032
Ba4 0.00501 0.01066 -0.00526
Ba5 -0.00251 -0.00214 -0.00063
Ba6 -0.00154 -0.00184 0.00100
Sr1 -0.00057 0.00595 0.00009
Sr2 0.00025 0.00138 0.00116
Sr3 0.00027 -0.00043 -0.00243
Sr4 -0.00045 -0.00190 -0.00063

O9 moved by 0.00212 -0.01485 0.00001; energy -160025.019812
O1 -0.00031 0.00130 0.00049
O2 0.00099 -0.00106 0.00071
O3 0.00264 0.02310 0.03340
O4 0.00137 -0.00164 0.00151
O5 0.00021 -0.00102 0.00015
O6 0.01748 -0.00175 -0.01694
O7 -0.00146 0.00234 0.00225
O8 -0.00100 -0.00078 0.00336
O9 -0.02223 0.12158 0.09710
O10 -0.00134 -0.00691 0.00096
O11 0.00282 0.00197 0.00159
O12 -0.00019 0.00264 -0.00056
O13 0.00321 -0.00650 0.00015
O14 0.00038 0.00102 -0.00026
O15 0.00054 -0.00297 0.00086
O16 -0.00010 -0.00170 0.00031
O17 0.00030 0.00103 0.00279
O18 0.00604 -0.00025 -0.00463
O19 -0.00619 -0.00413 -0.00517
O20 0.00029 -0.00125 0.00071
O21 0.00082 -0.00024 -0.00185
O22 -0.00034 0.00116 0.00017
O23 0.00043 -0.00168 -0.00239
O24 -0.00021 0.00257 -0.00138
O25 -0.00135 -0.00103 0.00051
O26 -0.00040 -0.00059 -0.00019
O27 -0.00008 -0.00042 -0.00023
O28 -0.00023 0.00092 0.00002
O29 -0.00051 -0.00002 -0.00025
O30 0.00284 -0.00178 -0.00112
O31 -0.00039 -0.00134 -0.00223
O32 0.00094 0.00157 -0.00109
O33 0.00068 -0.00118 -0.00311
O34 -0.00055 0.00129 -0.00047
O35 -0.00056 0.00035 -0.00289
O36 -0.00015 -0.00177 -0.00139
Se1 -0.00070 -0.00615 -0.00270
Se2 0.00087 -0.10550 -0.11529
Se3 -0.00062 0.00105 -0.00013
Se4 0.00026 -0.00141 -0.00196
Se5 -0.00087 -0.00079 0.00472
Se6 -0.00179 0.00273 -0.00007
Se7 0.00007 -0.00270 -0.00076
Se8 -0.00378 0.00549 -0.00297
Se9 0.00056 0.00170 0.00441
Se10 -0.00277 0.00298 0.00226
Se11 0.00098 0.00166 0.00014
Se12 0.00066 0.00020 -0.00054
Pb1 -0.00210 -0.00504 0.00307
Pb2 -0.00023 -0.00293 0.00250
Ba1 -0.00036 0.00185 0.00003
Ba2 0.00540 -0.00829 -0.00043
Ba3 -0.00087 0.00516 0.00029
Ba4 -0.00395 -0.00998 0.00535
Ba5 0.00266 0.00209 0.00064
Ba6 -0.00035 0.00153 -0.00140
Sr1 0.00268 -0.00674 -0.00106
Sr2 -0.00081 -0.00138 -0.00057
Sr3 0.00010 0.00034 0.00205
Sr4 0.00056 0.00126 0.00153

O9 moved by -0.00066 -0.00456 0.01427; energy -160025.018315
O1 -0.00114 -0.00169 0.00071
O2 -0.00042 -0.00165 -0.00144
O3 -0.00047 -0.01413 0.04817
O4 0.00140 -0.00118 -0.00161
O5 -0.00042 -0.00079 -0.00269
O6 -0.02393 0.01153 -0.00127
O7 0.00135 -0.00072 -0.00267
O8 -0.00049 -0.00071 -0.00096
O9 0.03036 -0.05911 -0.35971
O10 0.00041 -0.00145 -0.00410
O11 -0.00046 0.00043 -0.00241
O12 -0.00091 0.00278 -0.00570
O13 0.00082 -0.00032 -0.00074
O14 0.00127 -0.00008 0.00382
O15 -0.00087 0.00095 -0.00013
O16 -0.00011 -0.00021 -0.00031
O17 0.00349 -0.00183 0.01088
O18 -0.01000 0.00670 0.00402
O19 0.00214 0.00386 -0.00115
O20 0.00042 -0.00310 -0.00087
O21 -0.00153 0.00195 0.00453
O22 -0.00212 -0.00109 0.00337
O23 -0.00008 0.00092 0.00045
O24 0.00181 0.00191 0.00262
O25 -0.00299 -0.00251 0.00457
O26 -0.00021 0.00095 0.00017
O27 -0.00057 -0.00082 0.00216
O28 -0.00125 -0.00364 0.00565
O29 0.00024 -0.00054 0.00043
O30 0.00142 0.00003 0.00124
O31 -0.00010 0.00139 0.00313
O32 -0.00051 0.00044 0.00465
O33 -0.00045 0.00114 0.00176
O34 -0.00157 -0.00064 0.00084
O35 -0.00011 0.00217 0.00251
O36 -0.00024 0.00077 0.00119
Se1 0.00067 -0.00410 0.00776
Se2 0.00159 0.07593 0.29242
Se3 0.00047 0.00088 0.00255
Se4 0.00209 0.00461 -0.00128
Se5 -0.00156 -0.00377 -0.00172
Se6 0.00687 -0.00260 -0.00219
Se7 -0.00026 0.00114 -0.01030
Se8 -0.00141 0.00176 0.00115
Se9 0.00230 -0.00174 -0.00373
Se10 -0.00136 0.00158 -0.00304
Se11 0.00037 -0.00006 0.00095
Se12 0.00174 0.00111 -0.00603
Pb1 0.00735 0.00246 -0.00525
Pb2 0.00012 -0.00220 -0.00233
Ba1 -0.00033 0.00167 -0.00186
Ba2 -0.00583 -0.00031 0.00629
Ba3 0.00088 -0.00469 0.00283
Ba4 -0.00083 -0.00155 0.00391
Ba5 -0.00251 -0.00263 0.00132
Ba6 -0.00026 0.00035 0.00249
Sr1 0.00166 -0.00948 0.00931
Sr2 -0.00563 0.00226 -0.00819
Sr3 0.00003 -0.00201 -0.00421
Sr4 -0.00037 -0.00031 -0.00199

O9 moved by 0.00066 0.00456 -0.01427; energy -160025.018395
O1 0.00180 0.00158 -0.00100
O2 0.00008 0.00113 0.00171
O3 0.00046 0.01367 -0.04596
O4 -0.00059 0.00197 -0.00069
O5 0.00060 0.00047 0.00243
O6 0.02515 -0.01133 0.00166
O7 -0.00229 0.00019 0.00341
O8 0.00075 0.00164 0.00099
O9 -0.02904 0.04930 0.33861
O10 -0.00044 0.00099 0.00412
O11 0.00036 -0.00038 0.00251
O12 0.00069 -0.00330 0.00509
O13 -0.00199 0.00125 0.00117
O14 0.00023 0.00008 -0.00517
O15 0.00003 -0.00410 0.00230
O16 0.00028 0.00023 0.00027
O17 -0.00428 0.00261 -0.01165
O18 0.00783 -0.00609 -0.00305
O19 -0.00143 -0.00312 0.00191
O20 -0.00055 0.00287 0.00218
O21 0.00117 -0.00072 -0.00317
O22 0.00235 0.00179 -0.00390
O23 0.00124 -0.00143 -0.00042
O24 -0.00102 -0.00130 -0.00183
O25 0.00209 0.00182 -0.00528
O26 -0.00180 0.00050 -0.00086
O27 0.00036 0.00063 -0.00135
O28 0.00147 0.00505 -0.00689
O29 -0.00094 0.00054 -0.00200
O30 0.00324 -0.00189 -0.00137
O31 -0.00059 -0.00164 -0.00384
O32 0.00096 0.00111 -0.00579
O33 0.00105 -0.00183 -0.00376
O34 0.00040 0.00400 -0.00226
O35 -0.00080 -0.00103 -0.00408
O36 -0.00030 -0.00184 -0.00161
Se1 0.00026 0.00511 -0.00649
Se2 -0.00305 -0.06585 -0.27384
Se3 -0.00031 -0.00154 -0.00179
Se4 -0.00267 -0.00591 0.00248
Se5 -0.00073 0.00230 0.00093
Se6 -0.00280 0.00565 -0.00082
Se7 -0.00093 -0.00367 0.01116
Se8 0.00110 -0.00161 -0.00284
Se9 0.00028 0.00301 0.00605
Se10 -0.00337 0.00239 0.00336
Se11 0.00196 -0.00202 0.00258
Se12 -0.00202 -0.00070 0.00489
Pb1 -0.00759 -0.00409 0.00784
Pb2 -0.00041 -0.00215 0.00526
Ba1 0.00030 -0.00195 0.00103
Ba2 0.00474 -0.00089 -0.00676
Ba3 -0.00046 0.00431 -0.00219
Ba4 0.00228 0.00274 -0.00420
Ba5 0.00264 0.00258 -0.00129
Ba6 -0.00163 -0.00068 -0.00286
Sr1 0.00011 0.01023 -0.01037
Sr2 0.00497 -0.00225 0.00874
Sr3 0.00034 0.00194 0.00379
Sr4 0.00048 -0.00036 0.00286

O10 moved by 0.01500 0.00000 0.00000; energy -160025.020179
O1 0.00152 -0.00021 0.00003
O2 0.00659 -0.00109 0.00185
O3 -0.00014 0.00142 -0.00069
O4 -0.00108 0.00042 -0.00039
O5 0.00532 0.00050 -0.00037
O6 0.00072 0.00386 -0.00156
O7 -0.00042 -0.00124 0.00088
O8 0.00103 -0.00119 -0.00034
O9 -0.00064 0.00104 0.00109
O10 -0.07354 -0.03744 0.01999
O11 0.00107 -0.00019 0.00055
O12 0.00101 -0.00376 0.00010
O13 -0.01603 -0.03797 0.01238
O14 -0.00022 -0.00001 -0.00132
O15 -0.00041 0.00245 -0.00109
O16 0.00155 0.00029 -0.00034
O17 -0.00072 0.00093 0.00140
O18 -0.00226 0.00014 0.00056
O19 0.00106 0.00067 0.00034
O20 -0.01050 -0.00316 -0.00735
O21 -0.00023 0.00077 -0.00062
O22 0.00057 0.00052 -0.00050
O23 0.00139 -0.00069 0.00055
O24 0.00076 0.00038 0.00053
O25 0.00010 -0.00063 -0.00093
O26 -0.00242 0.00204 0.00088
O27 0.00040 -0.00011 0.00012
O28 -0.00002 0.00050 -0.00061
O29 -0.00113 -0.00025 -0.00081
O30 0.00391 -0.00041 0.00114
O31 -0.00091 0.00011 -0.00185
O32 0.00059 0.00083 -0.00127
O33 0.00337 0.00059 -0.00273
O34 -0.00017 0.00055 -0.00201
O35 -0.00238 0.00048 -0.00062
O36 -0.00159 0.00102 -0.00339
Se1 0.00071 0.00273 -0.00080
Se2 0.00246 -0.00343 0.00018
Se3 -0.00549 0.00054 0.00197
Se4 -0.00111 0.00046 0.00131
Se5 -0.00209 -0.00080 -0.00035
Se6 0.00298 0.00038 -0.00013
Se7 0.00024 -0.00136 -0.00008
Se8 0.08064 0.07614 -0.02843
Se9 0.00228 -0.00151 0.00328
Se10 -0.00388 0.00253 0.00111
Se11 0.00493 -0.00056 0.00063
Se12 -0.00083 0.00048 0.00012
Pb1 -0.00184 -0.00135 0.00181
Pb2 -0.00089 -0.00281 0.00153
Ba1 -0.00033 0.00087 -0.00342
Ba2 -0.00313 -0.00227 -0.00134
Ba3 -0.00368 -0.00021 0.00320
Ba4 0.00570 0.00124 -0.00062
Ba5 0.00888 -0.00161 0.00558
Ba6 -0.00395 -0.00186 -0.00164
Sr1 0.00183 0.00166 -0.00079
Sr2 0.00045 0.00018 0.00069
Sr3 0.00073 0.00009 0.00054
Sr4 -0.00077 -0.00073 0.00206

O10 moved by -0.01500 0.00000 0.00000; energy -160025.020172
O1 -0.00086 0.00010 -0.00031
O2 -0.00694 0.00059 -0.00163
O3 0.00017 -0.00166 0.00094
O4 0.00189 0.00035 -0.00188
O5 -0.00509 -0.00078 0.00005
O6 0.00067 -0.00386 0.00207
O7 -0.00049 0.00070 -0.00008
O8 -0.00078 0.00214 0.00041
O9 0.00103 -0.00144 -0.00053
O10 0.07503 0.03790 -0.02137
O11 -0.00111 0.00023 -0.00042
O12 -0.00119 0.00325 -0.00074
O13 0.01479 0.03924 -0.01209
O14 0.00174 0.00002 0.00000
O15 -0.00045 -0.00565 0.00327
O16 -0.00140 -0.00022 0.00026
O17 0.00003 -0.00019 -0.00206
O18 0.00003 0.00053 0.00040
O19 -0.00039 0.00001 0.00031
O20 0.01030 0.00288 0.00895
O21 -0.00015 0.00046 0.00200
O22 -0.00039 0.00021 -0.00003
O23 -0.00021 0.00017 -0.00053
O24 0.00005 0.00026 0.00026
O25 -0.00108 -0.00007 0.00028
O26 0.00040 -0.00058 -0.00157
O27 -0.00061 -0.00010 0.00072
O28 0.00026 0.00088 -0.00059
O29 0.00043 0.00026 -0.00073
O30 0.00074 -0.00144 -0.00124
O31 0.00024 -0.00036 0.00120
O32 -0.00017 0.00072 0.00017
O33 -0.00277 -0.00130 0.00079
O34 -0.00099 0.00286 0.00062
O35 0.00145 0.00063 -0.00092
O36 0.00106 -0.00211 0.00302
Se1 0.00011 -0.00173 0.00201
Se2 -0.00251 0.00449 -0.00219
Se3 0.00569 -0.00128 -0.00110
Se4 0.00051 -0.00183 -0.00015
Se5 -0.00023 -0.00070 -0.00037
Se6 0.00107 0.00269 -0.00287
Se7 -0.00143 -0.00118 0.00087
Se8 -0.08216 -0.07717 0.02727
Se9 0.00030 0.00280 -0.00102
Se10 -0.00085 0.00143 -0.00087
Se11 -0.00259 -0.00151 0.00289
Se12 0.00059 -0.00010 -0.00129
Pb1 0.00155 -0.00023 0.00070
Pb2 0.00061 -0.00156 0.00138
Ba1 0.00022 -0.00115 0.00259
Ba2 0.00206 0.00106 0.00098
Ba3 0.00360 -0.00007 -0.00233
Ba4 -0.00479 -0.00067 0.00089
Ba5 -0.00849 0.00140 -0.00516
Ba6 0.00211 0.00156 0.00130
Sr1 -0.00011 -0.00064 -0.00012
Sr2 -0.00106 -0.00015 -0.00016
Sr3 -0.00037 -0.00019 -0.00099
Sr4 0.00094 0.00010 -0.00125

O10 moved by -0.00212 0.01485 -0.00001; energy -160025.018287
O1 -0.00014 0.00167 0.00069
O2 -0.00035 -0.00300 0.00071
O3 0.00273 0.00825 -0.00199
O4 0.00066 0.00272 0.00138
O5 -0.00013 -0.00307 0.00209
O6 0.00541 0.00154 -0.00110
O7 -0.00147 0.00168 -0.00043
O8 -0.00050 0.00177 0.00354
O9 0.00151 0.00648 0.00119
O10 -0.02917 -0.33685 0.15312
O11 -0.00222 0.00304 -0.00021
O12 -0.00366 0.00591 -0.00089
O13 -0.02754 0.02828 -0.01214
O14 0.00186 0.00074 0.00102
O15 0.00128 0.00801 -0.00343
O16 0.00080 -0.00338 0.00049
O17 0.00066 -0.00101 0.00179
O18 -0.00386 0.00372 0.00040
O19 0.00017 0.00212 0.00053
O20 -0.00205 -0.02166 -0.02275
O21 -0.00018 0.00127 -0.00149
O22 -0.00120 0.00040 0.00069
O23 -0.00191 0.00172 -0.00191
O24 0.00035 0.00216 0.00009
O25 0.00013 -0.00254 -0.00038
O26 0.00044 -0.00099 0.00135
O27 -0.00036 0.00062 -0.00151
O28 -0.00002 -0.00004 -0.00152
O29 0.00016 0.00123 0.00124
O30 0.00181 -0.00188 -0.00282
O31 -0.00085 -0.00038 -0.00496
O32 0.00067 0.00117 -0.00170
O33 -0.00228 -0.00131 -0.00260
O34 -0.00053 0.00187 -0.00029
O35 0.00077 0.00038 -0.00362
O36 0.00147 -0.00143 -0.00317
Se1 0.00204 -0.00647 0.00266
Se2 -0.00600 -0.00720 0.00034
Se3 0.00014 0.00587 -0.00208
Se4 -0.00015 -0.00283 -0.00181
Se5 0.00082 -0.00293 0.00009
Se6 0.00506 -0.00400 0.00157
Se7 -0.00100 -0.00105 -0.00037
Se8 0.06066 0.31133 -0.11177
Se9 -0.00017 0.00115 0.00638
Se10 -0.00210 0.00150 0.00282
Se11 -0.00068 -0.00037 -0.00209
Se12 -0.00011 0.00181 -0.00060
Pb1 -0.00106 -0.00287 0.00404
Pb2 -0.00125 -0.00246 0.00143
Ba1 0.00527 0.00410 0.00603
Ba2 -0.00292 -0.00242 -0.00324
Ba3 -0.00368 0.01057 -0.00105
Ba4 0.00264 0.00084 -0.01047
Ba5 0.00359 0.00554 0.00424
Ba6 -0.00492 -0.00373 -0.00330
Sr1 0.00346 -0.01148 -0.00288
Sr2 0.00053 -0.00180 0.00179
Sr3 0.00060 -0.00056 0.00060
Sr4 -0.00319 -0.00179 0.00625

O10 moved by 0.00212 -0.01485 0.00001; energy -160025.018399
O1 0.00082 -0.00178 -0.00096
O2 0.00002 0.00250 -0.00043
O3 -0.00272 -0.00854 0.00227
O4 0.00014 -0.00199 -0.00361
O5 0.00029 0.00274 -0.00230
O6 -0.00409 -0.00150 0.00163
O7 0.00056 -0.00218 0.00125
O8 0.00075 -0.00087 -0.00342
O9 -0.00115 -0.00695 -0.00056
O10 0.02478 0.31457 -0.13929
O11 0.00218 -0.00299 0.00035
O12 0.00355 -0.00643 0.00027
O13 0.02584 -0.02638 0.01205
O14 -0.00037 -0.00074 -0.00237
O15 -0.00210 -0.01110 0.00554
O16 -0.00062 0.00334 -0.00053
O17 -0.00138 0.00174 -0.00244
O18 0.00162 -0.00304 0.00054
O19 0.00049 -0.00144 0.00012
O20 0.00184 0.02086 0.02390
O21 -0.00019 -0.00004 0.00281
O22 0.00141 0.00034 -0.00124
O23 0.00306 -0.00222 0.00189
O24 0.00046 -0.00150 0.00068
O25 -0.00106 0.00184 -0.00029
O26 -0.00245 0.00238 -0.00208
O27 0.00015 -0.00080 0.00231
O28 0.00025 0.00143 0.00029
O29 -0.00087 -0.00124 -0.00281
O30 0.00284 0.00001 0.00269
O31 0.00017 0.00014 0.00422
O32 -0.00024 0.00038 0.00058
O33 0.00287 0.00063 0.00057
O34 -0.00062 0.00148 -0.00112
O35 -0.00168 0.00077 0.00204
O36 -0.00199 0.00041 0.00268
Se1 -0.00122 0.00748 -0.00150
Se2 0.00598 0.00825 -0.00245
Se3 0.00003 -0.00649 0.00278
Se4 -0.00046 0.00151 0.00294
Se5 -0.00311 0.00142 -0.00079
Se6 -0.00100 0.00706 -0.00452
Se7 -0.00018 -0.00150 0.00118
Se8 -0.05594 -0.28946 0.09708
Se9 0.00275 0.00006 -0.00402
Se10 -0.00264 0.00246 -0.00247
Se11 0.00299 -0.00157 0.00562
Se12 -0.00015 -0.00144 -0.00056
Pb1 0.00077 0.00126 -0.00153
Pb2 0.00096 -0.00189 0.00154
Ba1 -0.00531 -0.00430 -0.00685
Ba2 0.00185 0.00114 0.00287
Ba3 0.00392 -0.01099 0.00175
Ba4 -0.00168 -0.00038 0.01060
Ba5 -0.00338 -0.00572 -0.00414
Ba6 0.00303 0.00345 0.00287
Sr1 -0.00172 0.01239 0.00192
Sr2 -0.00114 0.00182 -0.00125
Sr3 -0.00023 0.00048 -0.00099
Sr4 0.00330 0.00113 -0.00535

O10 moved by -0.00066 -0.00456 0.01427; energy -160025.018821
O1 0.00019 -0.00077 -0.00035
O2 -0.00041 0.00066 -0.00223
O3 -0.00221 -0.00644 0.00103
O4 0.00104 0.00117 -0.00421
O5 -0.00042 0.00091 -0.00605
O6 -0.00225 -0.00280 0.00021
O7 0.00061 -0.00305 -0.00039
O8 0.00025 0.00087 -0.00241
O9 -0.00020 -0.00327 -0.00448
O10 0.03270 0.23801 -0.18828
O11 0.00122 -0.00125 -0.00037
O12 0.00128 -0.00223 -0.00302
O13 0.01968 -0.01637 -0.00241
O14 0.00078 0.00034 0.00059
O15 -0.00186 -0.00728 0.00279
O16 -0.00101 0.00142 -0.00154
O17 0.00081 0.00261 0.00173
O18 -0.00039 0.00053 0.00055
O19 0.00051 -0.00056 -0.00007
O20 -0.01192 -0.02475 0.04011
O21 -0.00036 0.00022 0.00326
O22 -0.00088 0.00058 0.00027
O23 0.00218 -0.00181 0.00140
O24 0.00070 -0.00065 0.00112
O25 -0.00275 0.00110 0.00157
O26 -0.00146 0.00440 -0.00050
O27 -0.00024 -0.00216 0.00351
O28 0.00018 -0.00009 0.00158
O29 0.00000 0.00097 0.00048
O30 0.00278 0.00021 0.00400
O31 0.00063 -0.00060 0.00741
O32 -0.00035 0.00126 0.00217
O33 0.00375 -0.00025 0.00296
O34 -0.00086 0.00271 -0.00014
O35 -0.00114 -0.00067 0.00299
O36 -0.00361 -0.00349 0.00815
Se1 -0.00114 0.00324 0.00205
Se2 0.00373 0.00714 0.00322
Se3 0.00151 -0.00164 0.00687
Se4 0.00027 -0.00060 0.00156
Se5 -0.00237 0.00090 -0.00078
Se6 0.00157 0.00410 -0.00424
Se7 -0.00038 -0.00127 -0.00207
Se8 -0.04579 -0.18760 0.12930
Se9 0.00270 0.00447 -0.00760
Se10 -0.00244 0.00297 -0.00505
Se11 0.00125 -0.00608 0.00411
Se12 0.00152 -0.00108 -0.00265
Pb1 0.00047 0.00152 -0.00149
Pb2 -0.00013 -0.00319 -0.00105
Ba1 -0.00748 -0.00037 -0.00712
Ba2 0.00025 -0.00069 0.00291
Ba3 0.00509 -0.00538 0.00574
Ba4 0.00008 -0.00575 0.00672
Ba5 -0.00024 -0.00297 0.00547
Ba6 0.00115 0.00131 0.00299
Sr1 -0.00075 0.00764 0.00222
Sr2 -0.00075 0.00107 -0.00246
Sr3 0.00010 -0.00068 -0.00275
Sr4 0.00484 0.00343 -0.00731

O10 moved by 0.00066 0.00456 -0.01427; energy -160025.018761
O1 0.00048 0.00065 0.00006
O2 0.00007 -0.00118 0.00249
O3 0.00222 0.00617 -0.00079
O4 -0.00023 -0.00040 0.00193
O5 0.00054 -0.00122 0.00575
O6 0.00361 0.00281 0.00028
O7 -0.00152 0.00250 0.00117
O8 0.00000 0.00005 0.00248
O9 0.00059 0.00291 0.00502
O10 -0.03621 -0.25505 0.19497
O11 -0.00126 0.00130 0.00049
O12 -0.00145 0.00178 0.00235
O13 -0.02087 0.01746 0.00300
O14 0.00073 -0.00033 -0.00190
O15 0.00101 0.00410 -0.00061
O16 0.00118 -0.00143 0.00152
O17 -0.00151 -0.00187 -0.00235
O18 -0.00185 0.00016 0.00041
O19 0.00016 0.00125 0.00073
O20 0.01232 0.02570 -0.04029
O21 -0.00002 0.00103 -0.00187
O22 0.00106 0.00014 -0.00079
O23 -0.00100 0.00130 -0.00137
O24 0.00012 0.00129 -0.00033
O25 0.00181 -0.00184 -0.00222
O26 -0.00054 -0.00292 -0.00018
O27 0.00003 0.00195 -0.00269
O28 0.00004 0.00145 -0.00278
O29 -0.00070 -0.00095 -0.00202
O30 0.00189 -0.00204 -0.00410
O31 -0.00133 0.00037 -0.00808
O32 0.00078 0.00030 -0.00327
O33 -0.00308 -0.00044 -0.00494
O34 -0.00029 0.00067 -0.00128
O35 0.00023 0.00178 -0.00455
O36 0.00301 0.00239 -0.00845
Se1 0.00195 -0.00227 -0.00079
Se2 -0.00378 -0.00608 -0.00518
Se3 -0.00130 0.00101 -0.00613
Se4 -0.00088 -0.00075 -0.00040
Se5 0.00006 -0.00240 0.00005
Se6 0.00249 -0.00104 0.00123
Se7 -0.00080 -0.00126 0.00284
Se8 0.04803 0.20324 -0.13694
Se9 -0.00011 -0.00314 0.00989
Se10 -0.00230 0.00100 0.00533
Se11 0.00108 0.00397 -0.00059
Se12 -0.00178 0.00147 0.00146
Pb1 -0.00077 -0.00310 0.00402
Pb2 -0.00016 -0.00119 0.00397
Ba1 0.00747 0.00014 0.00623
Ba2 -0.00134 -0.00058 -0.00328
Ba3 -0.00473 0.00495 -0.00498
Ba4 0.00090 0.00626 -0.00661
Ba5 0.00083 0.00272 -0.00488
Ba6 -0.00300 -0.00158 -0.00334
Sr1 0.00246 -0.00665 -0.00314
Sr2 0.00014 -0.00103 0.00299
Sr3 0.00027 0.00055 0.00231
Sr4 -0.00477 -0.00411 0.00817

O11 moved by 0.01500 0.00000 0.00000; energy -160025.018041
O1 0.00615 -0.00416 0.00516
O2 -0.00218 0.00078 0.00060
O3 0.00507 -0.00025 0.00032
O4 0.00128 0.00689 -0.00354
O5 -0.00050 -0.00421 0.00017
O6 0.01313 0.00439 0.00231
O7 0.00098 -0.01589 -0.03374
O8 0.00214 -0.00043 -0.00053
O9 0.00777 -0.00193 -0.00037
O10 0.00109 -0.00227 0.00068
O11 -0.35407 0.11731 0.01717
O12 -0.01049 -0.03225 0.01255
O13 0.00017 0.00019 0.00053
O14 0.00331 -0.00062 -0.00024
O15 -0.00186 -0.00048 0.00065
O16 -0.00106 -0.00277 -0.00003
O17 0.00258 0.00157 -0.00141
O18 -0.00224 0.00195 0.00376
O19 0.00434 -0.00391 -0.00834
O20 0.00024 -0.00073 0.00107
O21 -0.00089 0.00083 0.00192
O22 -0.00177 0.00052 0.00009
O23 0.00346 -0.00126 -0.00109
O24 0.00049 0.00059 -0.00138
O25 -0.00195 0.00002 -0.00018
O26 -0.00338 -0.00024 -0.00046
O27 -0.00122 0.00195 0.00122
O28 0.00360 -0.00135 0.00201
O29 -0.00042 0.00008 -0.00246
O30 0.00109 -0.00120 -0.00107
O31 0.00062 -0.00052 -0.00127
O32 -0.00408 -0.00066 0.00080
O33 -0.00186 0.00099 -0.00271
O34 0.00047 -0.00031 0.00000
O35 0.00326 -0.00079 -0.00251
O36 0.00108 -0.00036 -0.00053
Se1 0.34166 -0.07156 0.01481
Se2 -0.01219 0.00469 0.00138
Se3 0.00328 0.00399 -0.00059
Se4 -0.00596 0.00192 0.00059
Se5 -0.00197 0.00047 0.00494
Se6 0.00568 -0.00067 -0.00274
Se7 -0.00171 0.00156 -0.00012
Se8 -0.00023 0.00190 -0.00172
Se9 -0.00199 0.00103 0.00162
Se10 -0.00165 0.00065 0.00123
Se11 0.00227 -0.00298 0.00471
Se12 0.00132 -0.00061 -0.00228
Pb1 0.00764 -0.00558 -0.01321
Pb2 0.00221 -0.00096 0.00150
Ba1 -0.00056 -0.00037 -0.00131
Ba2 0.00254 -0.00476 0.00048
Ba3 -0.00029 -0.00006 0.00071
Ba4 -0.00393 0.00219 -0.00638
Ba5 -0.00108 0.00850 0.00349
Ba6 0.00219 0.00691 -0.00004
Sr1 -0.00635 -0.00388 -0.00277
Sr2 -0.00473 -0.00397 0.00613
Sr3 -0.00136 0.00002 -0.00037
Sr4 0.00086 0.00009 0.00080

O11 moved by -0.01500 0.00000 0.00000; energy -160025.017894
O1 -0.00552 0.00399 -0.00538
O2 0.00184 -0.00128 -0.00034
O3 -0.00505 0.00007 -0.00004
O4 -0.00042 -0.00607 0.00124
O5 0.00068 0.00398 -0.00042
O6 -0.01169 -0.00424 -0.00178
O7 -0.00192 0.01570 0.03519
O8 -0.00192 0.00134 0.00062
O9 -0.00747 0.00159 0.00092
O10 -0.00110 0.00187 -0.00070
O11 0.38348 -0.13043 -0.01729
O12 0.01071 0.03224 -0.01342
O13 -0.00130 0.00069 -0.00010
O14 -0.00181 0.00062 -0.00109
O15 0.00104 -0.00264 0.00155
O16 0.00123 0.00283 -0.00001
O17 -0.00329 -0.00085 0.00075
O18 0.00006 -0.00129 -0.00283
O19 -0.00369 0.00455 0.00895
O20 -0.00036 0.00048 0.00021
O21 0.00053 0.00043 -0.00050
O22 0.00195 0.00018 -0.00062
O23 -0.00229 0.00076 0.00110
O24 0.00032 0.00006 0.00216
O25 0.00101 -0.00073 -0.00047
O26 0.00138 0.00171 -0.00023
O27 0.00101 -0.00213 -0.00039
O28 -0.00339 0.00275 -0.00325
O29 -0.00028 -0.00008 0.00090
O30 0.00355 -0.00064 0.00095
O31 -0.00130 0.00028 0.00058
O32 0.00451 0.00219 -0.00189
O33 0.00248 -0.00167 0.00072
O34 -0.00162 0.00369 -0.00141
O35 -0.00420 0.00193 0.00095
O36 -0.00162 -0.00071 0.00013
Se1 -0.37100 0.08456 -0.01368
Se2 0.01219 -0.00376 -0.00345
Se3 -0.00313 -0.00471 0.00135
Se4 0.00536 -0.00326 0.00055
Se5 -0.00032 -0.00200 -0.00570
Se6 -0.00172 0.00372 -0.00031
Se7 0.00052 -0.00413 0.00094
Se8 -0.00012 -0.00178 0.00009
Se9 0.00459 0.00024 0.00068
Se10 -0.00308 0.00329 -0.00093
Se11 0.00005 0.00088 -0.00118
Se12 -0.00158 0.00100 0.00110
Pb1 -0.00777 0.00407 0.01586
Pb2 -0.00248 -0.00340 0.00143
Ba1 0.00052 0.00012 0.00048
Ba2 -0.00348 0.00369 -0.00107
Ba3 0.00073 -0.00037 -0.00008
Ba4 0.00484 -0.00154 0.00674
Ba5 0.00120 -0.00867 -0.00350
Ba6 -0.00400 -0.00722 -0.00033
Sr1 0.00807 0.00492 0.00188
Sr2 0.00414 0.00404 -0.00562
Sr3 0.00172 -0.00012 -0.00006
Sr4 -0.00075 -0.00077 0.00005

O11 moved by -0.00212 0.01485 -0.00001; energy -160025.019370
O1 -0.00511 0.00018 -0.00624
O2 -0.00128 0.00180 0.00030
O3 -0.00135 -0.00258 -0.00004
O4 0.00484 0.00143 -0.00270
O5 -0.00051 0.00850 0.00139
O6 0.00342 -0.00022 0.00094
O7 -0.02133 0.00042 0.01728
O8 -0.00240 0.00079 -0.00149
O9 -0.00028 -0.00178 0.00026
O10 -0.00037 0.00304 -0.00048
O11 0.17786 -0.15809 -0.00307
O12 -0.03844 0.02318 -0.01451
O13 -0.00079 0.00170 0.00050
O14 0.00070 -0.00146 -0.00143
O15 0.00113 -0.00313 0.00461
O16 0.00006 0.00357 0.00155
O17 -0.00038 0.00082 -0.00199
O18 0.00052 -0.00160 -0.00006
O19 -0.00345 0.00022 0.00777
O20 0.00013 0.00133 0.00138
O21 0.00023 0.00067 0.00170
O22 0.00030 0.00003 -0.00134
O23 -0.00087 0.00060 0.00129
O24 0.00021 -0.00185 0.00106
O25 -0.00008 0.00016 -0.00024
O26 0.00030 0.00297 -0.00248
O27 0.00004 0.00040 0.00079
O28 0.00102 -0.00044 0.00094
O29 -0.00016 -0.00076 -0.00236
O30 0.00203 -0.00002 0.00057
O31 -0.00050 0.00076 0.00073
O32 0.00002 -0.00040 -0.00013
O33 0.00107 0.00029 0.00036
O34 -0.00106 0.00359 -0.00180
O35 -0.00239 0.00182 0.00028
O36 -0.00057 0.00087 -0.00032
Se1 -0.11935 0.09022 -0.00199
Se2 0.00139 0.00344 -0.00078
Se3 0.00037 -0.00625 -0.00145
Se4 0.00278 -0.00184 0.00240
Se5 -0.00059 -0.00061 -0.00560
Se6 -0.00037 0.00576 -0.00390
Se7 0.00002 0.00122 0.00143
Se8 -0.00069 -0.00350 -0.00083
Se9 0.00253 -0.00098 0.00064
Se10 -0.00201 0.00090 -0.00077
Se11 0.00005 -0.00339 0.00467
Se12 -0.00055 -0.00051 -0.00057
Pb1 -0.00230 0.01136 0.00577
Pb2 -0.00027 -0.00212 0.00327
Ba1 0.00027 -0.00147 -0.00110
Ba2 0.00019 0.00823 -0.00455
Ba3 0.00063 -0.00316 0.00018
Ba4 0.00312 0.00010 0.00411
Ba5 0.00104 -0.00717 -0.00263
Ba6 -0.00197 0.01879 0.00185
Sr1 0.00184 0.00220 -0.00077
Sr2 0.00131 0.00367 -0.00129
Sr3 0.00022 -0.00005 -0.00009
Sr4 -0.00018 -0.00167 -0.00102

O11 moved by 0.00212 -0.01485 0.00001; energy -160025.019368
O1 0.00586 -0.00032 0.00610
O2 0.00098 -0.00234 -0.00005
O3 0.00143 0.00244 0.00027
O4 -0.00412 -0.00066 0.00046
O5 0.00072 -0.00899 -0.00168
O6 -0.00202 0.00022 -0.00043
O7 0.02004 -0.00114 -0.01640
O8 0.00270 0.00014 0.00162
O9 0.00071 0.00140 0.00035
O10 0.00035 -0.00351 0.00048
O11 -0.17098 0.15932 0.00385
O12 0.03705 -0.02295 0.01339
O13 -0.00036 -0.00082 -0.00008
O14 0.00079 0.00149 0.00010
O15 -0.00200 0.00004 -0.00253
O16 0.00012 -0.00360 -0.00164
O17 -0.00033 -0.00010 0.00132
O18 -0.00278 0.00231 0.00105
O19 0.00419 0.00048 -0.00723
O20 -0.00026 -0.00160 -0.00013
O21 -0.00061 0.00058 -0.00033
O22 -0.00011 0.00070 0.00081
O23 0.00207 -0.00112 -0.00130
O24 0.00061 0.00253 -0.00030
O25 -0.00087 -0.00088 -0.00043
O26 -0.00235 -0.00155 0.00184
O27 -0.00025 -0.00062 0.00001
O28 -0.00083 0.00188 -0.00223
O29 -0.00054 0.00079 0.00084
O30 0.00263 -0.00185 -0.00070
O31 -0.00018 -0.00102 -0.00146
O32 0.00043 0.00198 -0.00101
O33 -0.00047 -0.00101 -0.00235
O34 -0.00009 -0.00023 0.00041
O35 0.00149 -0.00072 -0.00187
O36 0.00003 -0.00199 -0.00007
Se1 0.11441 -0.08868 0.00332
Se2 -0.00150 -0.00243 -0.00125
Se3 -0.00024 0.00566 0.00227
Se4 -0.00341 0.00048 -0.00130
Se5 -0.00173 -0.00091 0.00494
Se6 0.00445 -0.00281 0.00096
Se7 -0.00122 -0.00384 -0.00060
Se8 0.00037 0.00369 -0.00079
Se9 0.00005 0.00230 0.00169
Se10 -0.00273 0.00310 0.00109
Se11 0.00231 0.00132 -0.00120
Se12 0.00029 0.00090 -0.00056
Pb1 0.00208 -0.01313 -0.00320
Pb2 -0.00002 -0.00224 -0.00038
Ba1 -0.00031 0.00124 0.00031
Ba2 -0.00112 -0.00947 0.00398
Ba3 -0.00022 0.00280 0.00043
Ba4 -0.00222 0.00060 -0.00383
Ba5 -0.00092 0.00717 0.00261
Ba6 0.00031 -0.02101 -0.00247
Sr1 -0.00016 -0.00132 -0.00018
Sr2 -0.00194 -0.00370 0.00187
Sr3 0.00014 -0.00005 -0.00034
Sr4 0.00030 0.00102 0.00192

O11 moved by -0.00066 -0.00456 0.01427; energy -160025.020109
O1 0.00674 -0.00472 0.00222
O2 0.00049 -0.00294 0.00010
O3 0.00123 0.00146 -0.00250
O4 -0.00255 -0.00060 -0.00213
O5 0.00019 -0.00194 -0.00126
O6 0.00041 0.00002 -0.00384
O7 -0.03524 0.01233 -0.00347
O8 0.00056 -0.00019 -0.00196
O9 0.00015 -0.00096 -0.00251
O10 0.00047 -0.00125 -0.00039
O11 -0.00638 0.03660 -0.07604
O12 0.02493 -0.01701 -0.00089
O13 -0.00024 0.00036 -0.00003
O14 0.00175 -0.00139 0.00112
O15 0.00018 0.00042 0.00092
O16 0.00006 -0.00122 0.00002
O17 -0.00263 -0.00142 0.00695
O18 0.00065 0.00094 0.00066
O19 -0.00215 0.00427 0.00283
O20 0.00016 -0.00048 0.00088
O21 0.00075 0.00217 0.00488
O22 0.00019 -0.00262 0.00362
O23 -0.00062 0.00057 0.00104
O24 -0.00004 0.00066 0.00267
O25 -0.00078 -0.00062 0.00103
O26 -0.00072 0.00035 -0.00015
O27 -0.00101 0.00232 0.00240
O28 0.00454 -0.00537 0.00761
O29 -0.00015 -0.00043 -0.00021
O30 0.00112 -0.00028 0.00030
O31 0.00000 0.00088 0.00113
O32 -0.00234 -0.00061 0.00387
O33 -0.00075 0.00267 -0.00142
O34 0.00006 0.00005 0.00004
O35 -0.00057 0.00150 -0.00028
O36 0.00027 0.00030 -0.00051
Se1 0.02392 -0.01979 0.05666
Se2 -0.00132 0.00005 0.00390
Se3 -0.00059 0.00281 0.00065
Se4 -0.00431 0.00191 0.00238
Se5 -0.00019 -0.00224 -0.00346
Se6 -0.00211 -0.00145 -0.00317
Se7 0.00026 0.00373 -0.00703
Se8 -0.00043 0.00072 -0.00076
Se9 0.00062 -0.00104 0.00057
Se10 -0.00149 -0.00070 -0.00087
Se11 0.00089 0.00049 0.00090
Se12 0.00094 0.00224 -0.00647
Pb1 -0.00302 -0.00022 0.00359
Pb2 0.00072 -0.00046 -0.00210
Ba1 0.00002 -0.00036 -0.00257
Ba2 -0.00100 -0.00444 0.00781
Ba3 0.00020 0.00062 0.00221
Ba4 -0.00157 0.00170 -0.00364
Ba5 -0.00012 -0.00006 0.00351
Ba6 -0.00072 -0.00543 0.00411
Sr1 0.00041 -0.00140 0.00111
Sr2 0.00034 0.00080 -0.00069
Sr3 -0.00046 0.00009 -0.00224
Sr4 0.00029 -0.00141 -0.00115

O11 moved by 0.00066 0.00456 -0.01427; energy -160025.020107
O1 -0.00597 0.00456 -0.00246
O2 -0.00086 0.00245 0.00017
O3 -0.00113 -0.00162 0.00272
O4 0.00331 0.00138 -0.00015
O5 -0.00001 0.00163 0.00100
O6 0.00101 0.00002 0.00434
O7 0.03388 -0.01248 0.00422
O8 -0.00031 0.00111 0.00203
O9 0.00033 0.00057 0.00313
O10 -0.00048 0.00080 0.00039
O11 0.00386 -0.03733 0.07588
O12 -0.02557 0.01671 0.00053
O13 -0.00089 0.00052 0.00046
O14 -0.00021 0.00138 -0.00245
O15 -0.00104 -0.00358 0.00124
O16 0.00009 0.00120 -0.00006
O17 0.00197 0.00218 -0.00765
O18 -0.00294 -0.00025 0.00036
O19 0.00285 -0.00362 -0.00217
O20 -0.00027 0.00022 0.00040
O21 -0.00116 -0.00095 -0.00356
O22 -0.00002 0.00336 -0.00417
O23 0.00180 -0.00108 -0.00102
O24 0.00086 -0.00004 -0.00190
O25 -0.00018 -0.00010 -0.00169
O26 -0.00129 0.00109 -0.00054
O27 0.00078 -0.00248 -0.00157
O28 -0.00425 0.00671 -0.00878
O29 -0.00055 0.00045 -0.00135
O30 0.00353 -0.00158 -0.00044
O31 -0.00068 -0.00113 -0.00185
O32 0.00275 0.00217 -0.00501
O33 0.00133 -0.00334 -0.00061
O34 -0.00121 0.00332 -0.00145
O35 -0.00030 -0.00040 -0.00131
O36 -0.00080 -0.00137 0.00010
Se1 -0.02064 0.02017 -0.05521
Se2 0.00113 0.00097 -0.00592
Se3 0.00079 -0.00343 0.00010
Se4 0.00369 -0.00327 -0.00121
Se5 -0.00213 0.00075 0.00273
Se6 0.00628 0.00452 0.00013
Se7 -0.00146 -0.00623 0.00784
Se8 0.00009 -0.00055 -0.00090
Se9 0.00192 0.00232 0.00175
Se10 -0.00324 0.00464 0.00119
Se11 0.00144 -0.00256 0.00262
Se12 -0.00117 -0.00187 0.00531
Pb1 0.00301 -0.00116 -0.00036
Pb2 -0.00101 -0.00390 0.00505
Ba1 -0.00006 0.00009 0.00172
Ba2 0.00048 0.00371 -0.00897
Ba3 0.00024 -0.00103 -0.00157
Ba4 0.00242 -0.00102 0.00385
Ba5 0.00022 0.00006 -0.00346
Ba6 -0.00115 0.00522 -0.00455
Sr1 0.00126 0.00230 -0.00208
Sr2 -0.00098 -0.00082 0.00129
Sr3 0.00083 -0.00019 0.00182
Sr4 -0.00018 0.00076 0.00202

O12 moved by 0.01500 0.00000 0.00000; energy -160025.020203
O1 0.00140 -0.00053 0.00048
O2 0.00001 0.00364 -0.00180
O3 0.00141 0.00077 -0.00035
O4 0.00039 0.00461 -0.00357
O5 -0.00078 0.00136 0.00064
O6 0.00683 -0.00086 0.00182
O7 -0.01024 -0.00316 -0.00542
O8 0.00084 0.00076 0.00010
O9 0.00526 0.00063 -0.00001
O10 0.00109 -0.00369 0.00037
O11 -0.01055 -0.03984 0.01354
O12 -0.07074 -0.02842 0.01055
O13 0.00048 0.00007 0.00058
O14 0.00250 0.00042 0.00073
O15 -0.00161 -0.00156 0.00143
O16 0.00002 0.00164 -0.00090
O17 0.00261 0.00111 -0.00188
O18 -0.00261 0.00167 0.00176
O19 0.00129 -0.00115 -0.00008
O20 -0.00023 -0.00113 0.00102
O21 -0.00090 0.00044 0.00064
O22 -0.00107 0.00170 -0.00306
O23 0.00159 -0.00036 0.00004
O24 0.00072 -0.00050 -0.00098
O25 -0.00225 -0.00050 -0.00018
O26 -0.00234 0.00052 -0.00052
O27 -0.00029 -0.00018 0.00039
O28 0.00063 0.00051 -0.00070
O29 -0.00054 -0.00007 -0.00183
O30 0.00130 -0.00092 -0.00074
O31 -0.00010 -0.00021 -0.00084
O32 -0.00034 0.00095 -0.00196
O33 -0.00001 0.00022 0.00056
O34 -0.00020 0.00178 -0.00059
O35 0.00003 0.00035 -0.00141
O36 0.00024 -0.00042 -0.00042
Se1 0.07341 0.06862 -0.02183
Se2 -0.00506 0.00043 0.00049
Se3 0.00280 -0.00449 0.00193
Se4 -0.00144 -0.00080 0.00061
Se5 -0.00185 0.00006 0.00045
Se6 0.00560 0.00168 -0.00241
Se7 -0.00213 -0.00064 0.00115
Se8 0.00019 0.00234 -0.00213
Se9 0.00057 0.00091 0.00179
Se10 -0.00147 0.00177 -0.00029
Se11 0.00210 -0.00177 0.00338
Se12 0.00077 -0.00155 0.00125
Pb1 -0.00061 -0.00056 -0.00190
Pb2 0.00060 -0.00204 0.00238
Ba1 -0.00146 -0.00042 0.00013
Ba2 -0.00664 0.00027 0.00348
Ba3 -0.00257 -0.00162 -0.00088
Ba4 0.00951 -0.00105 0.00611
Ba5 0.00562 0.00050 -0.00121
Ba6 0.00032 0.00087 -0.00054
Sr1 -0.00182 -0.00124 -0.00171
Sr2 -0.00080 -0.00028 0.00158
Sr3 -0.00037 -0.00048 -0.00014
Sr4 0.00088 -0.00019 0.00087

O12 moved by -0.01500 0.00000 0.00000; energy -160025.020212
O1 -0.00075 0.00044 -0.00077
O2 -0.00034 -0.00411 0.00205
O3 -0.00133 -0.00101 0.00061
O4 0.00042 -0.00375 0.00127
O5 0.00096 -0.00166 -0.00088
O6 -0.00544 0.00088 -0.00128
O7 0.00936 0.00265 0.00588
O8 -0.00059 0.00017 0.00000
O9 -0.00493 -0.00104 0.00067
O10 -0.00111 0.00329 -0.00037
O11 0.01065 0.03941 -0.01322
O12 0.06933 0.02656 -0.00967
O13 -0.00163 0.00082 -0.00015
O14 -0.00100 -0.00042 -0.00210
O15 0.00077 -0.00158 0.00073
O16 0.00016 -0.00156 0.00084
O17 -0.00331 -0.00037 0.00117
O18 0.00038 -0.00101 -0.00080
O19 -0.00062 0.00180 0.00075
O20 0.00010 0.00089 0.00026
O21 0.00053 0.00080 0.00072
O22 0.00125 -0.00096 0.00249
O23 -0.00042 -0.00015 -0.00002
O24 0.00009 0.00112 0.00173
O25 0.00132 -0.00021 -0.00051
O26 0.00032 0.00093 -0.00017
O27 0.00008 -0.00001 0.00041
O28 -0.00040 0.00089 -0.00056
O29 -0.00016 0.00008 0.00026
O30 0.00335 -0.00094 0.00061
O31 -0.00058 -0.00004 0.00012
O32 0.00076 0.00061 0.00079
O33 0.00060 -0.00093 -0.00255
O34 -0.00096 0.00161 -0.00082
O35 -0.00092 0.00076 -0.00017
O36 -0.00078 -0.00066 0.00001
Se1 -0.07151 -0.06590 0.02228
Se2 0.00494 0.00066 -0.00262
Se3 -0.00268 0.00376 -0.00119
Se4 0.00085 -0.00056 0.00054
Se5 -0.00047 -0.00155 -0.00117
Se6 -0.00154 0.00136 -0.00057
Se7 0.00094 -0.00192 -0.00029
Se8 -0.00053 -0.00220 0.00049
Se9 0.00199 0.00039 0.00053
Se10 -0.00326 0.00220 0.00061
Se11 0.00024 -0.00033 0.00016
Se12 -0.00104 0.00193 -0.00235
Pb1 0.00042 -0.00102 0.00447
Pb2 -0.00088 -0.00232 0.00057
Ba1 0.00142 0.00015 -0.00094
Ba2 0.00591 -0.00159 -0.00401
Ba3 0.00298 0.00118 0.00149
Ba4 -0.00887 0.00183 -0.00624
Ba5 -0.00550 -0.00050 0.00123
Ba6 -0.00218 -0.00123 0.00013
Sr1 0.00350 0.00218 0.00074
Sr2 0.00014 0.00027 -0.00097
Sr3 0.00074 0.00039 -0.00027
Sr4 -0.00077 -0.00047 0.00003

O12 moved by -0.00212 0.01485 -0.00001; energy -160025.018308
O1 -0.00222 0.00229 -0.00177
O2 0.00482 0.00072 -0.00103
O3 0.00115 -0.00338 0.00062
O4 0.00217 0.01126 -0.00654
O5 0.00187 0.00812 0.00072
O6 -0.00019 -0.00277 0.00094
O7 -0.00363 -0.02072 -0.02351
O8 0.00003 0.00204 0.00060
O9 0.00022 -0.00306 0.00264
O10 -0.00366 0.00597 -0.00049
O11 -0.03014 0.02370 -0.01467
O12 -0.01585 -0.32491 0.14388
O13 -0.00255 0.00359 0.00024
O14 -0.00020 -0.00045 -0.00376
O15 -0.00028 0.00059 0.00261
O16 0.00336 0.00904 -0.00218
O17 -0.00282 -0.00065 -0.00247
O18 -0.00015 -0.00099 0.00234
O19 -0.00017 0.00131 0.00300
O20 -0.00094 0.00189 -0.00017
O21 0.00016 0.00157 0.00215
O22 0.00179 -0.00020 -0.00341
O23 0.00028 0.00089 0.00055
O24 0.00038 0.00067 0.00056
O25 0.00078 -0.00066 -0.00327
O26 -0.00415 0.00442 -0.00083
O27 -0.00009 -0.00092 -0.00058
O28 -0.00095 0.00224 -0.00372
O29 -0.00057 0.00039 -0.00267
O30 0.00347 0.00011 0.00172
O31 -0.00023 0.00007 -0.00099
O32 0.00006 0.00094 -0.00594
O33 0.00142 -0.00215 0.00096
O34 -0.00067 0.00352 -0.00107
O35 -0.00037 -0.00165 -0.00050
O36 -0.00168 -0.00047 0.00090
Se1 0.04890 0.30063 -0.10107
Se2 0.00034 0.00661 -0.00345
Se3 -0.00663 -0.00849 0.00221
Se4 0.00172 -0.00297 0.00081
Se5 -0.00122 -0.00264 -0.00223
Se6 0.00112 0.00125 -0.00429
Se7 -0.00022 -0.00275 0.00367
Se8 0.00127 -0.00702 0.00092
Se9 0.00181 0.00228 0.00085
Se10 -0.00278 0.00248 -0.00049
Se11 0.00417 -0.00599 0.00581
Se12 -0.00182 0.00079 0.00542
Pb1 0.00740 0.00208 0.01177
Pb2 0.00051 -0.00324 0.00248
Ba1 -0.00096 -0.00115 0.00225
Ba2 -0.00313 0.00956 -0.00228
Ba3 -0.00218 -0.00176 -0.00305
Ba4 0.00384 0.00589 0.00443
Ba5 0.00184 0.00100 -0.01005
Ba6 0.00177 -0.01184 -0.00283
Sr1 -0.00323 -0.00328 -0.00343
Sr2 -0.00338 -0.00131 0.00577
Sr3 -0.00050 -0.00040 -0.00015
Sr4 0.00091 -0.00211 0.00208

O12 moved by 0.00212 -0.01485 0.00001; energy -160025.018204
O1 0.00291 -0.00241 0.00152
O2 -0.00509 -0.00125 0.00126
O3 -0.00111 0.00326 -0.00041
O4 -0.00140 -0.01055 0.00430
O5 -0.00164 -0.00831 -0.00101
O6 0.00159 0.00280 -0.00047
O7 0.00280 0.02075 0.02449
O8 0.00023 -0.00111 -0.00050
O9 0.00020 0.00271 -0.00209
O10 0.00358 -0.00637 0.00047
O11 0.03073 -0.02451 0.01529
O12 0.01910 0.34725 -0.15918
O13 0.00141 -0.00270 0.00017
O14 0.00171 0.00047 0.00245
O15 -0.00057 -0.00368 -0.00049
O16 -0.00314 -0.00890 0.00209
O17 0.00213 0.00136 0.00185
O18 -0.00210 0.00173 -0.00134
O19 0.00084 -0.00059 -0.00235
O20 0.00082 -0.00218 0.00142
O21 -0.00054 -0.00032 -0.00075
O22 -0.00163 0.00087 0.00296
O23 0.00088 -0.00139 -0.00054
O24 0.00044 0.00001 0.00023
O25 -0.00173 -0.00009 0.00261
O26 0.00215 -0.00297 0.00016
O27 -0.00012 0.00072 0.00140
O28 0.00119 -0.00088 0.00252
O29 -0.00013 -0.00037 0.00116
O30 0.00120 -0.00196 -0.00182
O31 -0.00046 -0.00031 0.00029
O32 0.00036 0.00060 0.00485
O33 -0.00081 0.00146 -0.00296
O34 -0.00048 -0.00014 -0.00033
O35 -0.00056 0.00276 -0.00107
O36 0.00113 -0.00062 -0.00129
Se1 -0.05223 -0.32254 0.11610
Se2 -0.00044 -0.00566 0.00149
Se3 0.00671 0.00777 -0.00138
Se4 -0.00234 0.00161 0.00033
Se5 -0.00109 0.00110 0.00152
Se6 0.00297 0.00167 0.00128
Se7 -0.00097 0.00021 -0.00291
Se8 -0.00161 0.00716 -0.00252
Se9 0.00077 -0.00099 0.00146
Se10 -0.00196 0.00148 0.00079
Se11 -0.00184 0.00391 -0.00232
Se12 0.00157 -0.00034 -0.00662
Pb1 -0.00771 -0.00374 -0.00928
Pb2 -0.00081 -0.00113 0.00040
Ba1 0.00092 0.00091 -0.00306
Ba2 0.00223 -0.01081 0.00183
Ba3 0.00259 0.00138 0.00368
Ba4 -0.00302 -0.00514 -0.00423
Ba5 -0.00180 -0.00087 0.01025
Ba6 -0.00366 0.01156 0.00248
Sr1 0.00498 0.00420 0.00254
Sr2 0.00279 0.00133 -0.00525
Sr3 0.00086 0.00029 -0.00029
Sr4 -0.00079 0.00144 -0.00121

O12 moved by -0.00066 -0.00456 0.01427; energy -160025.018735
O1 0.00195 -0.00228 0.00105
O2 -0.00325 -0.00274 -0.00013
O3 -0.00118 0.00118 -0.00155
O4 -0.00092 -0.00557 0.00077
O5 -0.00045 -0.00390 -0.00527
O6 0.00066 0.00100 -0.00208
O7 -0.00888 -0.02564 0.03956
O8 0.00027 -0.00037 -0.00065
O9 0.00000 0.00089 -0.00568
O10 0.00141 -0.00233 -0.00270
O11 0.02264 -0.01568 -0.00046
O12 0.02238 0.26081 -0.19742
O13 0.00059 -0.00098 -0.00045
O14 0.00186 0.00050 0.00390
O15 -0.00010 -0.00046 -0.00074
O16 -0.00265 -0.00701 0.00089
O17 0.00327 0.00053 0.00409
O18 -0.00192 0.00403 0.00002
O19 0.00042 0.00088 -0.00159
O20 0.00090 -0.00306 -0.00028
O21 -0.00019 0.00133 0.00264
O22 -0.00320 -0.00269 0.00793
O23 0.00054 -0.00056 0.00002
O24 0.00033 0.00098 0.00128
O25 -0.00137 -0.00142 0.00351
O26 0.00014 0.00108 0.00023
O27 -0.00028 -0.00070 0.00247
O28 0.00082 -0.00219 0.00353
O29 -0.00029 -0.00036 0.00123
O30 0.00220 -0.00037 0.00111
O31 -0.00050 0.00049 0.00185
O32 0.00077 0.00008 0.00809
O33 0.00131 0.00178 0.00074
O34 -0.00048 0.00081 -0.00013
O35 -0.00235 0.00184 0.00091
O36 -0.00119 -0.00034 0.00004
Se1 -0.03992 -0.21047 0.13852
Se2 0.00078 -0.00041 0.00574
Se3 0.00440 0.00687 0.00482
Se4 -0.00174 0.00100 0.00030
Se5 -0.00054 -0.00051 0.00036
Se6 0.00269 -0.00306 -0.00119
Se7 -0.00106 0.00073 -0.00534
Se8 -0.00173 0.00306 0.00092
Se9 0.00260 -0.00055 -0.00055
Se10 -0.00193 0.00177 -0.00214
Se11 0.00072 0.00134 -0.00080
Se12 0.00165 0.00350 -0.00993
Pb1 -0.00961 0.00029 -0.00824
Pb2 -0.00023 -0.00257 -0.00187
Ba1 0.00062 0.00145 -0.00293
Ba2 0.00529 -0.00634 0.00439
Ba3 0.00116 -0.00025 0.00369
Ba4 0.00037 -0.00243 0.00552
Ba5 -0.00100 -0.00492 0.00817
Ba6 -0.00255 0.00671 0.00282
Sr1 0.00287 0.00192 0.00259
Sr2 0.00427 0.00353 -0.00702
Sr3 0.00009 -0.00092 -0.00211
Sr4 -0.00044 0.00069 -0.00249

O12 moved by 0.00066 0.00456 -0.01427; energy -160025.018801
O1 -0.00128 0.00218 -0.00133
O2 0.00295 0.00225 0.00041
O3 0.00124 -0.00133 0.00175
O4 0.00172 0.00640 -0.00308
O5 0.00064 0.00357 0.00508
O6 0.00075 -0.00096 0.00257
O7 0.00757 0.02392 -0.03739
O8 -0.00001 0.00129 0.00073
O9 0.00046 -0.00127 0.00632
O10 -0.00142 0.00186 0.00273
O11 -0.02260 0.01553 0.00039
O12 -0.01983 -0.24417 0.18992
O13 -0.00173 0.00186 0.00089
O14 -0.00037 -0.00052 -0.00527
O15 -0.00075 -0.00269 0.00290
O16 0.00287 0.00714 -0.00096
O17 -0.00404 0.00018 -0.00477
O18 -0.00033 -0.00338 0.00094
O19 0.00025 -0.00018 0.00227
O20 -0.00102 0.00283 0.00158
O21 -0.00019 -0.00009 -0.00129
O22 0.00343 0.00342 -0.00856
O23 0.00062 0.00006 -0.00001
O24 0.00048 -0.00033 -0.00050
O25 0.00042 0.00072 -0.00419
O26 -0.00216 0.00036 -0.00091
O27 0.00008 0.00053 -0.00168
O28 -0.00060 0.00359 -0.00477
O29 -0.00041 0.00035 -0.00280
O30 0.00246 -0.00150 -0.00125
O31 -0.00019 -0.00073 -0.00257
O32 -0.00032 0.00147 -0.00924
O33 -0.00071 -0.00249 -0.00276
O34 -0.00068 0.00258 -0.00129
O35 0.00143 -0.00070 -0.00250
O36 0.00066 -0.00074 -0.00046
Se1 0.03888 0.19538 -0.13101
Se2 -0.00093 0.00138 -0.00775
Se3 -0.00429 -0.00761 -0.00413
Se4 0.00114 -0.00236 0.00086
Se5 -0.00178 -0.00101 -0.00109
Se6 0.00137 0.00613 -0.00179
Se7 -0.00011 -0.00328 0.00618
Se8 0.00141 -0.00289 -0.00261
Se9 -0.00001 0.00182 0.00289
Se10 -0.00281 0.00219 0.00248
Se11 0.00162 -0.00342 0.00434
Se12 -0.00191 -0.00316 0.00881
Pb1 0.00926 -0.00191 0.01086
Pb2 -0.00007 -0.00176 0.00482
Ba1 -0.00066 -0.00172 0.00211
Ba2 -0.00632 0.00513 -0.00490
Ba3 -0.00073 -0.00014 -0.00307
Ba4 0.00001 0.00325 -0.00587
Ba5 0.00103 0.00502 -0.00794
Ba6 0.00068 -0.00705 -0.00322
Sr1 -0.00117 -0.00101 -0.00355
Sr2 -0.00483 -0.00349 0.00758
Sr3 0.00028 0.00084 0.00170
Sr4 0.00056 -0.00137 0.00338

O13 moved by 0.01500 0.00000 0.00000; energy -160025.017924
O1 0.00411 -0.00178 -0.00121
O2 0.01037 0.00420 0.00140
O3 -0.00101 -0.00280 -0.00002
O4 -0.00134 0.00153 -0.00104
O5 0.00771 -0.00172 -0.00082
O6 -0.00100 0.00089 0.00058
O7 -0.00010 -0.00080 0.00079
O8 0.00549 -0.00507 -0.01171
O9 -0.00037 -0.00409 0.00051
O10 -0.01566 -0.02957 0.01139
O11 0.00071 -0.00009 0.00041
O12 0.00096 -0.00211 0.00036
O13 -0.37868 0.14597 0.00899
O14 -0.00034 -0.00045 -0.00180
O15 0.00091 0.00431 -0.00116
O16 0.00632 0.00059 0.00012
O17 -0.00219 0.00071 -0.00152
O18 -0.00349 -0.00083 0.00087
O19 0.00291 -0.00090 0.00003
O20 -0.00180 -0.01532 -0.02976
O21 -0.00011 0.00097 -0.00099
O22 0.00132 0.00026 -0.00052
O23 0.00576 -0.00517 0.00560
O24 0.00162 -0.00225 0.00149
O25 0.00312 -0.00176 -0.00202
O26 -0.00206 0.00226 0.00261
O27 0.00196 -0.00048 0.00105
O28 -0.00075 0.00185 -0.00025
O29 -0.00090 0.00012 -0.00019
O30 0.00431 -0.00111 0.00019
O31 -0.00253 0.00011 -0.00031
O32 0.00112 0.00034 -0.00171
O33 0.00319 0.00082 -0.00264
O34 -0.00020 0.00226 -0.00275
O35 -0.00174 0.00085 -0.00089
O36 -0.00223 0.00015 -0.00056
Se1 0.00029 0.00226 -0.00024
Se2 0.00259 0.00430 -0.00161
Se3 -0.01228 0.00242 0.00306
Se4 -0.00168 0.00107 0.00689
Se5 -0.00711 0.00266 -0.00129
Se6 0.00355 -0.00063 0.00073
Se7 -0.00002 -0.00147 0.00161
Se8 0.37572 -0.10222 0.01130
Se9 0.00257 -0.00029 0.00115
Se10 -0.00377 0.00311 0.00052
Se11 0.00537 -0.00241 0.00157
Se12 -0.00309 0.00085 0.00005
Pb1 -0.00094 -0.00047 0.00081
Pb2 -0.00218 -0.00222 0.00114
Ba1 0.00439 -0.00397 -0.00598
Ba2 -0.00098 -0.00027 0.00002
Ba3 0.00204 -0.00666 0.00432
Ba4 -0.00063 0.00875 0.00299
Ba5 -0.00384 0.00174 -0.00580
Ba6 -0.00841 -0.00452 -0.00229
Sr1 0.00490 0.00921 0.00018
Sr2 0.00048 0.00062 0.00090
Sr3 0.00207 0.00062 -0.00039
Sr4 -0.00441 -0.00435 0.00583

O13 moved by -0.01500 0.00000 0.00000; energy -160025.018080
O1 -0.00345 0.00167 0.00094
O2 -0.01071 -0.00479 -0.00116
O3 0.00106 0.00259 0.00024
O4 0.00209 -0.00078 -0.00130
O5 -0.00744 0.00137 0.00060
O6 0.00240 -0.00087 -0.00007
O7 -0.00082 0.00026 0.00002
O8 -0.00523 0.00605 0.01186
O9 0.00077 0.00366 0.00008
O10 0.01516 0.02873 -0.01118
O11 -0.00076 0.00014 -0.00028
O12 -0.00114 0.00159 -0.00099
O13 0.34966 -0.13050 -0.00795
O14 0.00186 0.00045 0.00046
O15 -0.00182 -0.00748 0.00334
O16 -0.00613 -0.00057 -0.00022
O17 0.00147 0.00001 0.00085
O18 0.00124 0.00148 0.00010
O19 -0.00222 0.00160 0.00063
O20 0.00161 0.01480 0.03044
O21 -0.00027 0.00027 0.00237
O22 -0.00113 0.00045 -0.00002
O23 -0.00453 0.00469 -0.00561
O24 -0.00080 0.00289 -0.00071
O25 -0.00405 0.00103 0.00134
O26 -0.00001 -0.00079 -0.00327
O27 -0.00216 0.00028 -0.00022
O28 0.00097 -0.00048 -0.00098
O29 0.00017 -0.00013 -0.00141
O30 0.00034 -0.00074 -0.00032
O31 0.00184 -0.00034 -0.00039
O32 -0.00068 0.00121 0.00057
O33 -0.00259 -0.00151 0.00066
O34 -0.00095 0.00112 0.00134
O35 0.00081 0.00028 -0.00068
O36 0.00170 -0.00121 0.00016
Se1 0.00055 -0.00124 0.00144
Se2 -0.00268 -0.00324 -0.00042
Se3 0.01236 -0.00300 -0.00225
Se4 0.00106 -0.00239 -0.00569
Se5 0.00478 -0.00418 0.00059
Se6 0.00053 0.00370 -0.00374
Se7 -0.00117 -0.00106 -0.00080
Se8 -0.34732 0.08868 -0.01333
Se9 0.00001 0.00156 0.00117
Se10 -0.00096 0.00085 -0.00022
Se11 -0.00292 0.00030 0.00204
Se12 0.00283 -0.00044 -0.00119
Pb1 0.00064 -0.00112 0.00172
Pb2 0.00191 -0.00214 0.00180
Ba1 -0.00449 0.00365 0.00505
Ba2 -0.00010 -0.00095 -0.00040
Ba3 -0.00178 0.00608 -0.00352
Ba4 0.00152 -0.00801 -0.00269
Ba5 0.00396 -0.00181 0.00575
Ba6 0.00656 0.00411 0.00187
Sr1 -0.00328 -0.00815 -0.00112
Sr2 -0.00109 -0.00058 -0.00034
Sr3 -0.00171 -0.00071 -0.00004
Sr4 0.00452 0.00364 -0.00492

O13 moved by -0.00212 0.01485 -0.00001; energy -160025.019249
O1 -0.00180 0.00158 0.00116
O2 0.00240 0.00003 0.00060
O3 0.00017 0.00346 0.00118
O4 0.00318 -0.00055 0.00493
O5 -0.00052 -0.00175 -0.00021
O6 -0.00010 0.00192 0.00033
O7 -0.00036 0.00114 0.00082
O8 -0.00485 0.00142 0.00979
O9 -0.00016 0.00724 0.00162
O10 -0.03544 0.02536 -0.01372
O11 -0.00036 0.00127 0.00032
O12 -0.00060 0.00312 -0.00092
O13 0.18310 -0.17400 -0.00648
O14 0.00048 0.00108 0.00024
O15 0.00435 -0.00081 -0.00092
O16 -0.00180 -0.00291 0.00000
O17 0.00048 0.00197 0.00154
O18 0.00029 0.00298 -0.00125
O19 -0.00279 0.00132 -0.00097
O20 -0.01888 0.00217 0.01595
O21 0.00004 0.00014 -0.00099
O22 -0.00029 0.00181 -0.00026
O23 -0.00516 0.00166 -0.00629
O24 -0.00036 0.00300 -0.00090
O25 -0.00272 0.00097 0.00099
O26 0.00096 -0.00166 -0.00067
O27 0.00028 -0.00099 0.00106
O28 0.00030 0.00120 0.00007
O29 -0.00015 -0.00003 0.00078
O30 0.00230 -0.00242 -0.00084
O31 0.00005 -0.00133 -0.00061
O32 -0.00004 0.00166 0.00078
O33 0.00025 0.00013 -0.00300
O34 -0.00078 -0.00052 0.00033
O35 0.00008 0.00094 -0.00085
O36 -0.00010 -0.00082 -0.00152
Se1 -0.00002 -0.00337 0.00106
Se2 -0.00004 -0.00508 -0.00245
Se3 0.00149 0.00275 0.00027
Se4 0.00072 -0.00100 -0.00527
Se5 0.00311 -0.00282 0.00165
Se6 0.00100 -0.00105 0.00118
Se7 -0.00027 -0.00270 -0.00119
Se8 -0.13220 0.10542 -0.00312
Se9 0.00074 0.00004 0.00164
Se10 -0.00196 0.00382 0.00155
Se11 -0.00134 0.00495 -0.00307
Se12 0.00136 -0.00139 -0.00135
Pb1 0.00007 -0.00243 0.00063
Pb2 -0.00015 -0.00218 0.00175
Ba1 -0.00035 0.00902 0.00575
Ba2 -0.00026 -0.00399 -0.00047
Ba3 -0.00054 0.00848 -0.00186
Ba4 0.00167 -0.00744 -0.00264
Ba5 0.00312 -0.00026 0.00448
Ba6 0.00026 0.00198 -0.00034
Sr1 0.00081 0.01501 0.00107
Sr2 -0.00045 -0.00153 -0.00126
Sr3 -0.00019 -0.00002 0.00140
Sr4 0.00199 0.00398 -0.00148

O13 moved by 0.00212 -0.01485 0.00001; energy -160025.019228
O1 0.00245 -0.00167 -0.00143
O2 -0.00275 -0.00051 -0.00034
O3 -0.00013 -0.00361 -0.00091
O4 -0.00233 0.00129 -0.00710
O5 0.00067 0.00144 -0.00007
O6 0.00146 -0.00186 0.00018
O7 -0.00054 -0.00165 0.00000
O8 0.00503 -0.00050 -0.00957
O9 0.00054 -0.00747 -0.00100
O10 0.03667 -0.02662 0.01419
O11 0.00033 -0.00121 -0.00018
O12 0.00044 -0.00358 0.00028
O13 -0.19290 0.17471 0.00635
O14 0.00102 -0.00106 -0.00156
O15 -0.00513 -0.00235 0.00305
O16 0.00194 0.00290 -0.00004
O17 -0.00118 -0.00122 -0.00219
O18 -0.00249 -0.00228 0.00218
O19 0.00339 -0.00063 0.00159
O20 0.01913 -0.00226 -0.01471
O21 -0.00042 0.00109 0.00232
O22 0.00048 -0.00106 -0.00028
O23 0.00626 -0.00215 0.00618
O24 0.00117 -0.00232 0.00166
O25 0.00175 -0.00167 -0.00164
O26 -0.00297 0.00308 -0.00004
O27 -0.00048 0.00077 -0.00022
O28 -0.00007 0.00019 -0.00126
O29 -0.00057 0.00002 -0.00233
O30 0.00236 0.00055 0.00071
O31 -0.00074 0.00107 -0.00008
O32 0.00047 -0.00010 -0.00188
O33 0.00036 -0.00082 0.00100
O34 -0.00038 0.00388 -0.00172
O35 -0.00100 0.00019 -0.00072
O36 -0.00045 -0.00026 0.00111
Se1 0.00083 0.00432 0.00015
Se2 -0.00002 0.00602 0.00036
Se3 -0.00130 -0.00343 0.00049
Se4 -0.00132 -0.00035 0.00638
Se5 -0.00537 0.00129 -0.00233
Se6 0.00302 0.00410 -0.00413
Se7 -0.00091 0.00013 0.00198
Se8 0.13947 -0.10681 0.00121
Se9 0.00184 0.00123 0.00066
Se10 -0.00277 0.00017 -0.00124
Se11 0.00368 -0.00692 0.00653
Se12 -0.00160 0.00175 0.00018
Pb1 -0.00037 0.00082 0.00188
Pb2 -0.00013 -0.00219 0.00120
Ba1 0.00024 -0.00912 -0.00661
Ba2 -0.00080 0.00270 0.00010
Ba3 0.00081 -0.00895 0.00270
Ba4 -0.00077 0.00802 0.00295
Ba5 -0.00300 0.00013 -0.00446
Ba6 -0.00208 -0.00221 -0.00003
Sr1 0.00062 -0.01195 -0.00178
Sr2 -0.00016 0.00154 0.00178
Sr3 0.00055 -0.00008 -0.00179
Sr4 -0.00185 -0.00458 0.00230

O13 moved by -0.00066 -0.00456 0.01427; energy -160025.020089
O1 -0.00110 0.00076 0.00068
O2 -0.00050 0.00000 -0.00317
O3 0.00003 -0.00075 -0.00011
O4 0.00172 0.00271 -0.00128
O5 -0.00033 -0.00068 -0.00281
O6 0.00132 -0.00209 0.00002
O7 -0.00028 -0.00062 0.00031
O8 -0.00285 0.00443 0.00274
O9 0.00032 -0.00206 -0.00107
O10 0.02427 -0.01576 -0.00217
O11 0.00032 -0.00002 -0.00017
O12 0.00033 -0.00102 -0.00082
O13 -0.01734 0.03718 -0.07916
O14 -0.00007 0.00034 -0.00012
O15 -0.00447 -0.00388 0.00115
O16 0.00135 0.00161 -0.00199
O17 -0.00068 0.00221 0.00003
O18 -0.00111 -0.00055 0.00077
O19 0.00118 -0.00043 -0.00133
O20 -0.03032 0.01217 -0.00417
O21 -0.00033 0.00028 0.00240
O22 0.00026 0.00066 -0.00015
O23 0.00708 -0.00507 0.00351
O24 0.00143 -0.00203 0.00167
O25 -0.00113 0.00054 0.00046
O26 0.00174 0.00120 0.00004
O27 0.00129 -0.00260 0.00403
O28 -0.00034 0.00190 0.00097
O29 0.00129 0.00207 0.00281
O30 0.00244 -0.00124 0.00133
O31 -0.00110 -0.00018 0.00395
O32 0.00023 0.00145 0.00094
O33 -0.00146 -0.00143 0.00400
O34 -0.00112 0.00226 0.00091
O35 -0.00065 0.00033 0.00039
O36 -0.00002 -0.00330 0.00326
Se1 0.00015 0.00090 0.00097
Se2 -0.00060 0.00275 -0.00008
Se3 -0.00052 -0.00117 0.00476
Se4 0.00074 -0.00220 -0.00192
Se5 -0.00544 0.00234 0.00067
Se6 0.00193 0.00377 -0.00364
Se7 0.00001 -0.00255 -0.00075
Se8 0.02691 -0.02664 0.05275
Se9 0.00184 0.00224 -0.00356
Se10 -0.00209 0.00322 -0.00484
Se11 -0.00390 -0.00327 0.00143
Se12 0.00005 -0.00088 -0.00143
Pb1 -0.00012 -0.00076 -0.00014
Pb2 -0.00092 -0.00177 -0.00144
Ba1 0.00040 0.00101 0.00901
Ba2 -0.00060 0.00032 0.00129
Ba3 0.00029 -0.00341 0.00727
Ba4 0.00032 -0.00009 0.00281
Ba5 -0.00147 0.00098 -0.00255
Ba6 -0.00124 -0.00150 0.00186
Sr1 0.00081 -0.00213 0.00559
Sr2 -0.00010 -0.00104 -0.00096
Sr3 0.00069 0.00119 -0.00328
Sr4 0.00150 0.00026 -0.00169

O13 moved by 0.00066 0.00456 -0.01427; energy -160025.020086
O1 0.00176 -0.00087 -0.00097
O2 0.00015 -0.00051 0.00343
O3 0.00003 0.00060 0.00033
O4 -0.00090 -0.00192 -0.00101
O5 0.00045 0.00038 0.00252
O6 0.00010 0.00211 0.00047
O7 -0.00064 0.00010 0.00048
O8 0.00306 -0.00347 -0.00264
O9 0.00008 0.00169 0.00166
O10 -0.02385 0.01507 0.00193
O11 -0.00037 0.00008 0.00030
O12 -0.00051 0.00055 0.00018
O13 0.01873 -0.03581 0.07995
O14 0.00157 -0.00033 -0.00120
O15 0.00368 0.00075 0.00101
O16 -0.00122 -0.00161 0.00195
O17 -0.00001 -0.00149 -0.00067
O18 -0.00114 0.00124 0.00020
O19 -0.00052 0.00113 0.00201
O20 0.03051 -0.01273 0.00551
O21 -0.00004 0.00095 -0.00103
O22 -0.00008 0.00007 -0.00038
O23 -0.00599 0.00462 -0.00353
O24 -0.00062 0.00269 -0.00089
O25 0.00014 -0.00124 -0.00110
O26 -0.00370 0.00024 -0.00077
O27 -0.00152 0.00241 -0.00322
O28 0.00058 -0.00054 -0.00219
O29 -0.00196 -0.00202 -0.00431
O30 0.00219 -0.00061 -0.00145
O31 0.00044 -0.00007 -0.00466
O32 0.00019 0.00011 -0.00205
O33 0.00202 0.00071 -0.00595
O34 -0.00005 0.00114 -0.00231
O35 -0.00024 0.00078 -0.00196
O36 -0.00051 0.00220 -0.00366
Se1 0.00068 0.00007 0.00025
Se2 0.00048 -0.00178 -0.00195
Se3 0.00076 0.00050 -0.00400
Se4 -0.00133 0.00083 0.00309
Se5 0.00315 -0.00386 -0.00141
Se6 0.00213 -0.00073 0.00066
Se7 -0.00119 0.00001 0.00154
Se8 -0.02966 0.02760 -0.05471
Se9 0.00072 -0.00094 0.00588
Se10 -0.00263 0.00073 0.00513
Se11 0.00613 0.00117 0.00219
Se12 -0.00027 0.00127 0.00026
Pb1 -0.00017 -0.00083 0.00268
Pb2 0.00063 -0.00260 0.00437
Ba1 -0.00080 -0.00158 -0.01050
Ba2 -0.00048 -0.00158 -0.00168
Ba3 -0.00032 0.00254 -0.00602
Ba4 0.00059 0.00067 -0.00254
Ba5 0.00162 -0.00109 0.00262
Ba6 -0.00060 0.00124 -0.00221
Sr1 0.00089 0.00304 -0.00648
Sr2 -0.00050 0.00105 0.00150
Sr3 -0.00032 -0.00129 0.00285
Sr4 -0.00136 -0.00086 0.00251

O14 moved by 0.01500 0.00000 0.00000; energy -160025.018098
O1 -0.00110 0.00188 0.00266
O2 0.00322 -0.00138 -0.00124
O3 -0.00174 0.00070 -0.00027
O4 0.00079 0.00147 -0.00346
O5 0.00090 -0.00051 -0.00098
O6 -0.00072 0.00020 0.00026
O7 0.00288 0.00061 -0.00105
O8 -0.00052 0.00064 0.00040
O9 -0.00159 -0.00007 0.00080
O10 -0.00099 0.00078 0.00030
O11 0.00254 0.00034 0.00131
O12 0.00166 -0.00095 0.00070
O13 -0.00167 0.00001 -0.00084
O14 -0.34750 0.12350 0.01771
O15 0.00062 -0.00380 0.00168
O16 0.00118 -0.00001 -0.00008
O17 -0.00450 -0.01502 -0.03031
O18 0.00388 -0.00435 0.00559
O19 0.00020 0.00072 -0.00073
O20 -0.00167 0.00016 -0.00020
O21 0.00252 -0.00025 -0.00049
O22 0.00638 0.00128 0.00048
O23 -0.00166 -0.00153 0.00051
O24 0.00184 0.00543 -0.00100
O25 0.01004 0.00486 0.00136
O26 0.00334 -0.00107 -0.00075
O27 0.00095 -0.00127 0.00093
O28 -0.01271 -0.02876 0.01234
O29 0.00707 -0.00758 -0.01420
O30 0.00274 -0.00099 0.00009
O31 -0.00101 -0.00339 -0.00031
O32 0.00637 0.00007 -0.00174
O33 0.00051 -0.00102 -0.00085
O34 -0.00205 0.00286 -0.00117
O35 -0.00244 0.00127 -0.00046
O36 -0.00149 -0.00339 -0.00016
Se1 -0.00135 0.00175 0.00066
Se2 0.00114 -0.00052 -0.00134
Se3 -0.00278 0.00023 0.00064
Se4 0.00444 -0.00238 0.00170
Se5 0.00023 -0.00218 0.00133
Se6 -0.00371 0.00499 -0.00184
Se7 0.34378 -0.08225 0.00209
Se8 0.00047 -0.00003 0.00016
Se9 0.00437 0.00496 0.00076
Se10 -0.00235 0.00353 -0.00041
Se11 -0.00021 0.00089 0.00832
Se12 -0.01205 0.00179 0.00156
Pb1 -0.00594 0.00054 -0.00575
Pb2 -0.00815 -0.00591 -0.00069
Ba1 -0.00111 0.00786 0.00214
Ba2 -0.00464 -0.00436 0.00465
Ba3 0.00091 0.00051 0.00088
Ba4 0.00487 -0.00351 -0.00728
Ba5 -0.00036 0.00024 -0.00041
Ba6 -0.00246 -0.00040 -0.00016
Sr1 0.00264 0.00099 -0.00068
Sr2 0.00188 -0.00732 0.00591
Sr3 0.00441 0.00959 0.00015
Sr4 -0.00026 -0.00046 0.00070

O14 moved by -0.01500 0.00000 0.00000; energy -160025.017937
O1 0.00186 -0.00203 -0.00297
O2 -0.00358 0.00088 0.00151
O3 0.00179 -0.00090 0.00050
O4 0.00000 -0.00070 0.00120
O5 -0.00071 0.00020 0.00073
O6 0.00213 -0.00017 0.00024
O7 -0.00379 -0.00113 0.00184
O8 0.00081 0.00032 -0.00023
O9 0.00199 -0.00031 -0.00020
O10 0.00097 -0.00120 -0.00030
O11 -0.00258 -0.00029 -0.00118
O12 -0.00184 0.00047 -0.00134
O13 0.00053 0.00088 0.00127
O14 0.37676 -0.13730 -0.02036
O15 -0.00147 0.00067 0.00046
O16 -0.00101 0.00004 0.00003
O17 0.00393 0.01601 0.03026
O18 -0.00620 0.00501 -0.00462
O19 0.00047 -0.00004 0.00137
O20 0.00155 -0.00041 0.00148
O21 -0.00292 0.00148 0.00185
O22 -0.00620 -0.00056 -0.00098
O23 0.00284 0.00105 -0.00050
O24 -0.00096 -0.00475 0.00176
O25 -0.01099 -0.00550 -0.00201
O26 -0.00535 0.00252 0.00005
O27 -0.00116 0.00110 -0.00013
O28 0.01337 0.03058 -0.01382
O29 -0.00777 0.00752 0.01257
O30 0.00193 -0.00088 -0.00022
O31 0.00033 0.00320 -0.00039
O32 -0.00600 0.00151 0.00057
O33 0.00010 0.00033 -0.00114
O34 0.00094 0.00056 -0.00017
O35 0.00152 -0.00013 -0.00112
O36 0.00096 0.00236 -0.00025
Se1 0.00217 -0.00077 0.00055
Se2 -0.00124 0.00152 -0.00070
Se3 0.00296 -0.00090 0.00012
Se4 -0.00519 0.00104 -0.00068
Se5 -0.00255 0.00064 -0.00203
Se6 0.00779 -0.00193 -0.00115
Se7 -0.37377 0.09254 -0.00002
Se8 -0.00080 0.00018 -0.00181
Se9 -0.00181 -0.00374 0.00155
Se10 -0.00240 0.00040 0.00073
Se11 0.00258 -0.00300 -0.00489
Se12 0.01188 -0.00148 -0.00274
Pb1 0.00564 -0.00214 0.00835
Pb2 0.00786 0.00166 0.00367
Ba1 0.00107 -0.00818 -0.00297
Ba2 0.00356 0.00317 -0.00508
Ba3 -0.00048 -0.00095 -0.00027
Ba4 -0.00390 0.00425 0.00768
Ba5 0.00048 -0.00034 0.00042
Ba6 0.00055 0.00008 -0.00023
Sr1 -0.00089 -0.00003 -0.00026
Sr2 -0.00225 0.00759 -0.00562
Sr3 -0.00392 -0.00981 -0.00056
Sr4 0.00038 -0.00023 0.00017

O14 moved by -0.00212 0.01485 -0.00001; energy -160025.019330
O1 0.00280 -0.00310 -0.00053
O2 -0.00211 0.00076 0.00125
O3 0.00007 -0.00061 -0.00112
O4 0.00009 -0.00155 0.00041
O5 -0.00008 0.00070 0.00100
O6 0.00144 0.00058 0.00000
O7 -0.00144 0.00020 -0.00164
O8 0.00056 0.00048 0.00176
O9 0.00047 -0.00120 -0.00018
O10 0.00012 0.00037 0.00053
O11 -0.00100 -0.00158 -0.00209
O12 0.00008 -0.00053 -0.00005
O13 -0.00085 0.00150 0.00101
O14 0.18461 -0.16257 -0.01084
O15 -0.00112 0.00086 0.00006
O16 -0.00018 0.00136 -0.00005
O17 -0.01984 0.00259 0.01526
O18 -0.00665 0.00215 -0.00524
O19 0.00059 -0.00043 -0.00142
O20 0.00057 0.00127 0.00224
O21 -0.00306 0.00124 -0.00006
O22 -0.00160 -0.00269 -0.00026
O23 0.00192 0.00235 -0.00171
O24 0.00513 0.00155 -0.00168
O25 0.00315 0.00001 0.00035
O26 -0.00304 0.00215 0.00088
O27 -0.00045 0.00267 -0.00015
O28 -0.03967 0.02680 -0.01490
O29 -0.00608 0.00168 0.00899
O30 0.00187 0.00028 0.00019
O31 -0.00068 0.00635 0.00084
O32 -0.00004 -0.00089 -0.00050
O33 0.00048 0.00113 -0.00030
O34 0.00186 0.00076 0.00510
O35 -0.00126 0.00283 -0.00076
O36 -0.00003 0.00318 0.00058
Se1 0.00150 0.00168 0.00228
Se2 -0.00054 -0.00001 -0.00038
Se3 0.00137 -0.00174 -0.00021
Se4 -0.00390 0.00529 -0.00413
Se5 -0.00204 -0.00332 0.00247
Se6 0.00621 -0.00048 0.00006
Se7 -0.12834 0.09858 0.00152
Se8 0.00017 -0.00133 -0.00212
Se9 0.00110 -0.00540 -0.00015
Se10 -0.00258 -0.00149 0.00027
Se11 0.00192 -0.00166 -0.00370
Se12 0.00041 0.00381 -0.00083
Pb1 0.00452 -0.00003 0.00771
Pb2 0.00113 -0.00051 0.00092
Ba1 0.00109 -0.00738 -0.00287
Ba2 0.00092 0.00329 -0.00132
Ba3 0.00013 -0.00197 -0.00121
Ba4 -0.00011 0.00855 0.00520
Ba5 0.00023 -0.00159 -0.00049
Ba6 -0.00093 0.00002 -0.00019
Sr1 0.00059 0.00066 0.00103
Sr2 -0.00095 0.00877 -0.00167
Sr3 0.00125 0.00874 0.00080
Sr4 0.00022 -0.00319 0.00007

O14 moved by 0.00212 -0.01485 0.00001; energy -160025.019337
O1 -0.00212 0.00301 0.00027
O2 0.00179 -0.00129 -0.00101
O3 -0.00001 0.00044 0.00136
O4 0.00071 0.00234 -0.00268
O5 0.00027 -0.00103 -0.00128
O6 -0.00004 -0.00055 0.00050
O7 0.00052 -0.00072 0.00245
O8 -0.00029 0.00047 -0.00165
O9 -0.00008 0.00085 0.00077
O10 -0.00013 -0.00082 -0.00056
O11 0.00095 0.00164 0.00221
O12 -0.00026 0.00007 -0.00060
O13 -0.00028 -0.00063 -0.00059
O14 -0.17529 0.16299 0.00987
O15 0.00028 -0.00403 0.00211
O16 0.00034 -0.00137 0.00001
O17 0.01876 -0.00205 -0.01588
O18 0.00447 -0.00149 0.00631
O19 0.00007 0.00113 0.00210
O20 -0.00069 -0.00156 -0.00097
O21 0.00275 0.00000 0.00143
O22 0.00181 0.00344 -0.00028
O23 -0.00080 -0.00289 0.00176
O24 -0.00438 -0.00089 0.00249
O25 -0.00409 -0.00076 -0.00101
O26 0.00107 -0.00071 -0.00156
O27 0.00022 -0.00289 0.00097
O28 0.03863 -0.02463 0.01321
O29 0.00546 -0.00165 -0.01065
O30 0.00277 -0.00213 -0.00032
O31 0.00001 -0.00672 -0.00157
O32 0.00049 0.00244 -0.00060
O33 0.00012 -0.00184 -0.00171
O34 -0.00305 0.00265 -0.00662
O35 0.00038 -0.00175 -0.00082
O36 -0.00050 -0.00430 -0.00102
Se1 -0.00067 -0.00073 -0.00107
Se2 0.00044 0.00101 -0.00165
Se3 -0.00121 0.00110 0.00099
Se4 0.00328 -0.00676 0.00535
Se5 -0.00024 0.00182 -0.00321
Se6 -0.00220 0.00354 -0.00306
Se7 0.12046 -0.10007 -0.00031
Se8 -0.00051 0.00152 0.00049
Se9 0.00145 0.00675 0.00251
Se10 -0.00213 0.00547 0.00004
Se11 0.00041 -0.00041 0.00722
Se12 -0.00068 -0.00341 -0.00032
Pb1 -0.00480 -0.00153 -0.00517
Pb2 -0.00148 -0.00394 0.00200
Ba1 -0.00113 0.00722 0.00203
Ba2 -0.00203 -0.00459 0.00098
Ba3 0.00030 0.00156 0.00187
Ba4 0.00105 -0.00801 -0.00489
Ba5 -0.00011 0.00151 0.00051
Ba6 -0.00096 -0.00032 -0.00020
Sr1 0.00115 0.00029 -0.00199
Sr2 0.00055 -0.00866 0.00197
Sr3 -0.00064 -0.01072 -0.00136
Sr4 -0.00013 0.00257 0.00080

O14 moved by -0.00066 -0.00456 0.01427; energy -160025.020082
O1 0.00353 0.00019 -0.00130
O2 -0.00073 0.00061 0.00093
O3 0.00035 -0.00295 0.00343
O4 -0.00009 0.00037 0.00024
O5 0.00023 0.00066 0.00134
O6 0.00050 -0.00027 0.00148
O7 -0.00152 -0.00125 0.00486
O8 0.00225 0.00322 0.00466
O9 -0.00050 -0.00038 0.00471
O10 -0.00059 0.00106 0.00151
O11 0.00048 -0.00018 0.00221
O12 0.00107 -0.00289 0.00327
O13 -0.00146 0.00086 0.00077
O14 -0.00628 0.03098 -0.08071
O15 0.00040 -0.00356 0.00186
O16 0.00026 0.00032 0.00004
O17 -0.03176 0.01388 -0.00261
O18 0.00508 -0.00422 0.00354
O19 0.00038 0.00005 0.00178
O20 -0.00030 0.00157 0.00105
O21 0.00087 0.00018 -0.00154
O22 0.00175 0.00200 -0.00233
O23 0.00053 -0.00098 0.00025
O24 -0.00374 -0.00174 0.00009
O25 -0.00110 -0.00025 -0.00340
O26 -0.00257 0.00143 0.00022
O27 0.00022 -0.00059 -0.00025
O28 0.02678 -0.01421 -0.00245
O29 -0.00460 0.00473 0.00271
O30 0.00256 -0.00097 -0.00049
O31 -0.00018 -0.00187 -0.00178
O32 -0.00048 0.00046 -0.00303
O33 0.00040 -0.00086 -0.00130
O34 0.00069 0.00458 -0.00151
O35 0.00020 -0.00157 -0.00114
O36 -0.00032 -0.00133 -0.00048
Se1 0.00039 0.00237 -0.00383
Se2 0.00029 0.00206 -0.00556
Se3 0.00029 -0.00131 -0.00048
Se4 -0.00693 -0.00335 0.00231
Se5 -0.00125 0.00118 -0.00216
Se6 -0.00218 0.00441 0.00008
Se7 0.01730 -0.02621 0.05326
Se8 0.00049 -0.00126 -0.00192
Se9 0.00081 0.00315 0.00227
Se10 -0.00260 0.00238 0.00080
Se11 0.00228 -0.00231 -0.00093
Se12 -0.00054 -0.00102 0.00343
Pb1 -0.00256 0.00019 -0.00209
Pb2 -0.00012 -0.00373 0.00471
Ba1 0.00003 -0.00096 0.00211
Ba2 0.00108 0.00023 -0.00266
Ba3 0.00044 -0.00148 -0.00103
Ba4 0.00022 0.00077 0.00806
Ba5 0.00008 0.00009 -0.00115
Ba6 -0.00169 -0.00020 -0.00237
Sr1 0.00151 0.00173 -0.00366
Sr2 0.00051 -0.00226 0.00626
Sr3 -0.00012 -0.00199 0.00608
Sr4 -0.00001 0.00043 0.00186

O14 moved by 0.00066 0.00456 -0.01427; energy -160025.020101
O1 -0.00291 -0.00028 0.00109
O2 0.00043 -0.00114 -0.00069
O3 -0.00031 0.00280 -0.00320
O4 0.00090 0.00039 -0.00251
O5 -0.00004 -0.00098 -0.00161
O6 0.00087 0.00031 -0.00098
O7 0.00065 0.00075 -0.00410
O8 -0.00205 -0.00236 -0.00464
O9 0.00088 0.00002 -0.00410
O10 0.00057 -0.00148 -0.00152
O11 -0.00049 0.00024 -0.00207
O12 -0.00122 0.00239 -0.00389
O13 0.00032 0.00001 -0.00036
O14 0.00513 -0.03156 0.07938
O15 -0.00123 0.00041 0.00028
O16 -0.00008 -0.00031 -0.00009
O17 0.03069 -0.01283 0.00187
O18 -0.00725 0.00485 -0.00256
O19 0.00028 0.00064 -0.00113
O20 0.00017 -0.00183 0.00020
O21 -0.00124 0.00105 0.00287
O22 -0.00152 -0.00126 0.00178
O23 0.00064 0.00046 -0.00025
O24 0.00450 0.00238 0.00068
O25 0.00016 -0.00046 0.00273
O26 0.00058 0.00001 -0.00088
O27 -0.00043 0.00038 0.00107
O28 -0.02699 0.01585 0.00147
O29 0.00395 -0.00476 -0.00426
O30 0.00209 -0.00088 0.00037
O31 -0.00052 0.00161 0.00108
O32 0.00097 0.00109 0.00193
O33 0.00020 0.00017 -0.00069
O34 -0.00187 -0.00122 0.00014
O35 -0.00114 0.00270 -0.00041
O36 -0.00023 0.00023 0.00008
Se1 0.00042 -0.00137 0.00505
Se2 -0.00036 -0.00108 0.00352
Se3 -0.00015 0.00065 0.00127
Se4 0.00644 0.00201 -0.00131
Se5 -0.00107 -0.00268 0.00145
Se6 0.00621 -0.00136 -0.00302
Se7 -0.01591 0.02290 -0.05236
Se8 -0.00082 0.00141 0.00029
Se9 0.00180 -0.00183 0.00003
Se10 -0.00212 0.00159 -0.00050
Se11 0.00003 0.00026 0.00441
Se12 0.00022 0.00140 -0.00458
Pb1 0.00221 -0.00177 0.00454
Pb2 -0.00022 -0.00068 -0.00181
Ba1 -0.00008 0.00079 -0.00290
Ba2 -0.00218 -0.00152 0.00232
Ba3 -0.00001 0.00109 0.00166
Ba4 0.00100 0.00017 -0.00714
Ba5 0.00003 -0.00018 0.00114
Ba6 -0.00019 -0.00011 0.00200
Sr1 0.00022 -0.00078 0.00273
Sr2 -0.00057 0.00283 -0.00639
Sr3 0.00052 0.00192 -0.00654
Sr4 0.00012 -0.00108 -0.00098

O15 moved by 0.01500 0.00000 0.00000; energy -160025.020273
O1 0.00160 0.00047 0.00150
O2 0.00122 -0.00080 0.00055
O3 0.00034 -0.00013 -0.00039
O4 -0.00022 0.00166 -0.00406
O5 -0.00006 -0.00131 0.00037
O6 0.00158 0.00004 0.00035
O7 -0.00114 -0.00045 0.00033
O8 0.00232 0.00070 -0.00049
O9 0.00114 -0.00100 -0.00040
O10 0.00001 0.00146 -0.00097
O11 -0.00148 0.00141 0.00108
O12 -0.00128 -0.00027 -0.00005
O13 0.00079 0.00539 -0.00240
O14 0.00180 -0.00056 0.00006
O15 -0.06078 -0.00988 -0.00388
O16 0.00173 -0.00520 0.00070
O17 0.00040 0.00064 -0.00036
O18 -0.00965 -0.04182 0.01363
O19 0.00439 0.00122 -0.00040
O20 -0.00096 0.00200 0.00113
O21 -0.01065 -0.00335 -0.00055
O22 -0.00006 0.00320 -0.00195
O23 0.00688 -0.00080 0.00086
O24 0.00152 0.00207 -0.00033
O25 -0.00149 -0.00043 -0.00030
O26 -0.00294 0.00055 -0.00010
O27 0.00033 -0.00012 0.00015
O28 0.00049 0.00068 -0.00040
O29 -0.00073 0.00021 -0.00182
O30 0.00252 -0.00099 -0.00065
O31 -0.00024 0.00069 0.00177
O32 0.00015 0.00066 -0.00133
O33 0.00044 -0.00037 -0.00145
O34 -0.00025 0.00147 -0.00058
O35 -0.00142 0.00065 -0.00123
O36 -0.00040 -0.00076 -0.00004
Se1 0.00365 0.00067 0.00004
Se2 -0.00064 0.00075 -0.00023
Se3 0.00045 0.00248 -0.00143
Se4 -0.00149 -0.00026 0.00049
Se5 -0.00556 -0.00244 0.00149
Se6 0.06693 0.05062 -0.01672
Se7 -0.00171 -0.00124 0.00040
Se8 0.00327 -0.00415 0.00086
Se9 0.00216 0.00040 0.00041
Se10 -0.00286 0.00218 0.00089
Se11 0.00225 -0.00292 0.00344
Se12 0.00043 -0.00033 0.00053
Pb1 -0.00063 -0.00135 0.00111
Pb2 0.00011 -0.00214 0.00236
Ba1 -0.00298 -0.00125 -0.00147
Ba2 -0.00258 -0.00227 -0.00111
Ba3 -0.00135 -0.00044 0.00084
Ba4 0.00153 0.00178 0.00000
Ba5 0.00095 0.00011 0.00031
Ba6 0.00827 -0.00146 0.00631
Sr1 -0.01104 0.00365 0.00521
Sr2 0.00002 0.00014 0.00060
Sr3 -0.00092 0.00018 -0.00283
Sr4 0.00586 0.00036 0.00014

O15 moved by -0.01500 0.00000 0.00000; energy -160025.020283
O1 -0.00094 -0.00058 -0.00174
O2 -0.00155 0.00027 -0.00029
O3 -0.00029 -0.00003 0.00063
O4 0.00103 -0.00090 0.00183
O5 0.00025 0.00098 -0.00064
O6 -0.00019 -0.00001 0.00015
O7 0.00023 -0.00008 0.00047
O8 -0.00207 0.00022 0.00062
O9 -0.00075 0.00064 0.00099
O10 -0.00004 -0.00196 0.00096
O11 0.00142 -0.00134 -0.00095
O12 0.00110 -0.00022 -0.00060
O13 -0.00195 -0.00458 0.00285
O14 -0.00029 0.00056 -0.00139
O15 0.06050 0.00889 0.00438
O16 -0.00154 0.00516 -0.00075
O17 -0.00111 0.00008 -0.00030
O18 0.00720 0.04316 -0.01288
O19 -0.00364 -0.00050 0.00103
O20 0.00084 -0.00228 0.00012
O21 0.01025 0.00453 0.00228
O22 0.00024 -0.00254 0.00144
O23 -0.00568 0.00032 -0.00087
O24 -0.00073 -0.00134 0.00109
O25 0.00055 -0.00030 -0.00036
O26 0.00092 0.00090 -0.00055
O27 -0.00055 -0.00008 0.00066
O28 -0.00026 0.00070 -0.00081
O29 0.00004 -0.00020 0.00032
O30 0.00211 -0.00085 0.00053
O31 -0.00042 -0.00092 -0.00249
O32 0.00028 0.00089 0.00023
O33 0.00016 -0.00032 -0.00053
O34 -0.00092 0.00190 -0.00081
O35 0.00051 0.00047 -0.00034
O36 -0.00013 -0.00032 -0.00035
Se1 -0.00282 0.00030 0.00118
Se2 0.00055 0.00024 -0.00181
Se3 -0.00029 -0.00312 0.00221
Se4 0.00090 -0.00110 0.00062
Se5 0.00326 0.00082 -0.00214
Se6 -0.06358 -0.05008 0.01482
Se7 0.00052 -0.00129 0.00041
Se8 -0.00357 0.00437 -0.00246
Se9 0.00041 0.00088 0.00190
Se10 -0.00186 0.00177 -0.00058
Se11 0.00009 0.00086 0.00001
Se12 -0.00069 0.00075 -0.00172
Pb1 0.00033 -0.00024 0.00141
Pb2 -0.00032 -0.00217 0.00047
Ba1 0.00296 0.00103 0.00067
Ba2 0.00154 0.00102 0.00075
Ba3 0.00178 0.00004 -0.00023
Ba4 -0.00065 -0.00107 0.00031
Ba5 -0.00083 -0.00019 -0.00032
Ba6 -0.00994 0.00107 -0.00630
Sr1 0.01276 -0.00274 -0.00618
Sr2 -0.00063 -0.00011 -0.00007
Sr3 0.00122 -0.00031 0.00240
Sr4 -0.00574 -0.00110 0.00073

O15 moved by -0.00212 0.01485 -0.00001; energy -160025.017879
O1 0.00055 -0.00048 -0.00366
O2 -0.00286 0.00340 -0.00022
O3 0.00010 -0.00004 0.00056
O4 0.00174 -0.00036 -0.00375
O5 -0.00085 0.00181 -0.00147
O6 0.00040 0.00143 0.00092
O7 -0.00002 0.00075 0.00198
O8 -0.00176 -0.00074 -0.00200
O9 -0.00044 0.00125 0.00344
O10 0.00396 0.00959 -0.00235
O11 0.00125 -0.00163 0.00157
O12 0.00009 0.00188 0.00151
O13 0.00504 0.00136 -0.00104
O14 -0.00162 0.00222 -0.00227
O15 -0.00204 -0.38763 0.17022
O16 -0.00544 0.00859 -0.00106
O17 -0.00044 0.00220 0.00020
O18 -0.03143 0.02263 -0.00878
O19 -0.00034 -0.00219 0.00253
O20 0.00287 0.01039 0.00087
O21 -0.00152 -0.01797 -0.02706
O22 0.00190 0.01000 -0.00493
O23 -0.00127 -0.00344 0.00042
O24 0.00128 -0.00318 0.00064
O25 -0.00350 0.00367 -0.00015
O26 -0.00063 0.00036 -0.00394
O27 -0.00102 -0.00039 0.00166
O28 0.00017 0.00246 -0.00081
O29 -0.00084 -0.00019 -0.00524
O30 0.00360 -0.00351 -0.00015
O31 0.00037 -0.00209 0.00183
O32 0.00012 0.00152 -0.00193
O33 0.00049 -0.00026 -0.00185
O34 -0.00043 0.00218 -0.00269
O35 0.00063 0.00123 0.00075
O36 -0.00053 -0.00133 -0.00105
Se1 -0.00103 0.00070 -0.00270
Se2 0.00006 -0.00138 -0.00320
Se3 0.00187 -0.00826 0.00345
Se4 -0.00042 -0.00090 0.00348
Se5 -0.00024 0.00569 -0.00298
Se6 0.03623 0.36355 -0.12563
Se7 0.00115 -0.00356 0.00054
Se8 -0.00802 -0.00814 0.00198
Se9 0.00088 0.00097 0.00026
Se10 -0.00281 0.00390 -0.00017
Se11 0.00016 -0.00060 0.00702
Se12 0.00253 -0.00503 0.00235
Pb1 -0.00105 -0.00109 0.00133
Pb2 -0.00522 -0.00502 0.01033
Ba1 -0.00243 -0.00145 -0.00405
Ba2 -0.00418 -0.00441 -0.00318
Ba3 -0.00075 -0.00131 0.00324
Ba4 0.00301 -0.01194 -0.00221
Ba5 0.00096 -0.00195 0.00210
Ba6 0.00215 0.00560 0.00445
Sr1 0.00121 0.00948 -0.00405
Sr2 0.00007 -0.00066 0.00090
Sr3 0.00581 0.00326 0.00668
Sr4 0.00250 -0.00098 -0.01270

O15 moved by 0.00212 -0.01485 0.00001; energy -160025.018054
O1 0.00012 0.00036 0.00337
O2 0.00253 -0.00392 0.00049
O3 -0.00005 -0.00015 -0.00033
O4 -0.00090 0.00118 0.00139
O5 0.00104 -0.00210 0.00122
O6 0.00099 -0.00140 -0.00041
O7 -0.00090 -0.00129 -0.00121
O8 0.00199 0.00166 0.00206
O9 0.00083 -0.00164 -0.00281
O10 -0.00406 -0.01019 0.00238
O11 -0.00129 0.00162 -0.00149
O12 -0.00027 -0.00240 -0.00210
O13 -0.00625 -0.00044 0.00147
O14 0.00310 -0.00220 0.00091
O15 -0.00035 0.35779 -0.15234
O16 0.00571 -0.00864 0.00102
O17 -0.00028 -0.00148 -0.00088
O18 0.02849 -0.02113 0.00937
O19 0.00096 0.00286 -0.00182
O20 -0.00306 -0.01086 0.00040
O21 0.00110 0.01866 0.02821
O22 -0.00168 -0.00921 0.00436
O23 0.00242 0.00292 -0.00039
O24 -0.00045 0.00377 0.00015
O25 0.00256 -0.00438 -0.00053
O26 -0.00137 0.00111 0.00325
O27 0.00083 0.00020 -0.00085
O28 0.00005 -0.00107 -0.00042
O29 0.00014 0.00021 0.00367
O30 0.00108 0.00166 0.00003
O31 -0.00106 0.00185 -0.00252
O32 0.00032 0.00003 0.00077
O33 0.00012 -0.00044 -0.00015
O34 -0.00073 0.00121 0.00127
O35 -0.00156 -0.00011 -0.00233
O36 -0.00001 0.00025 0.00064
Se1 0.00183 0.00040 0.00392
Se2 -0.00015 0.00241 0.00114
Se3 -0.00171 0.00761 -0.00272
Se4 -0.00018 -0.00046 -0.00230
Se5 -0.00206 -0.00713 0.00219
Se6 -0.02986 -0.33360 0.10778
Se7 -0.00231 0.00101 0.00029
Se8 0.00781 0.00838 -0.00365
Se9 0.00171 0.00031 0.00205
Se10 -0.00193 0.00005 0.00048
Se11 0.00217 -0.00154 -0.00348
Se12 -0.00279 0.00543 -0.00348
Pb1 0.00076 -0.00049 0.00123
Pb2 0.00491 0.00065 -0.00737
Ba1 0.00241 0.00116 0.00323
Ba2 0.00309 0.00321 0.00275
Ba3 0.00119 0.00088 -0.00263
Ba4 -0.00210 0.01255 0.00249
Ba5 -0.00086 0.00186 -0.00211
Ba6 -0.00396 -0.00598 -0.00473
Sr1 0.00035 -0.00847 0.00316
Sr2 -0.00067 0.00069 -0.00032
Sr3 -0.00543 -0.00331 -0.00708
Sr4 -0.00230 0.00005 0.01331

O15 moved by -0.00066 -0.00456 0.01427; energy -160025.018811
O1 -0.00016 0.00029 0.00535
O2 0.00128 -0.00184 -0.00039
O3 -0.00026 0.00042 0.00036
O4 -0.00278 -0.00270 0.00689
O5 0.00106 -0.00342 -0.00093
O6 0.00064 -0.00058 0.00019
O7 -0.00031 0.00041 0.00170
O8 0.00321 0.00122 0.00372
O9 0.00034 -0.00035 -0.00176
O10 -0.00335 -0.00808 0.00094
O11 -0.00071 0.00379 0.00040
O12 0.00030 0.00065 -0.00222
O13 -0.00459 -0.00250 0.00007
O14 0.00197 -0.00153 0.00030
O15 0.00055 0.25939 -0.18597
O16 0.00224 -0.00269 -0.00264
O17 -0.00033 -0.00061 -0.00102
O18 0.01911 -0.00993 -0.00483
O19 0.00131 0.00140 -0.00508
O20 -0.00101 -0.00402 -0.00449
O21 -0.00813 -0.02796 0.04261
O22 -0.00109 -0.00453 0.00127
O23 0.00116 0.00097 -0.00179
O24 -0.00027 0.00143 -0.00094
O25 0.00037 -0.00045 -0.00054
O26 -0.00075 -0.00012 0.00443
O27 -0.00093 0.00040 0.00038
O28 0.00028 -0.00028 -0.00004
O29 0.00051 -0.00046 0.00663
O30 0.00006 0.00060 0.00154
O31 0.00106 0.00245 0.00163
O32 0.00024 -0.00013 0.00101
O33 0.00009 0.00027 0.00115
O34 -0.00128 0.00011 0.00212
O35 -0.00065 0.00094 0.00034
O36 -0.00025 -0.00130 0.00188
Se1 0.00135 -0.00383 0.00160
Se2 0.00040 0.00099 -0.00017
Se3 -0.00164 0.00300 0.00175
Se4 0.00003 0.00004 -0.00440
Se5 -0.00137 -0.00148 0.00606
Se6 -0.02350 -0.21006 0.12995
Se7 -0.00135 0.00044 0.00032
Se8 0.00456 0.00754 0.00383
Se9 0.00162 0.00054 -0.00097
Se10 -0.00067 0.00035 -0.00139
Se11 0.00219 0.00284 -0.00694
Se12 -0.00047 0.00239 -0.00237
Pb1 -0.00036 -0.00149 -0.00108
Pb2 0.00698 0.00372 -0.00996
Ba1 0.00092 -0.00039 0.00304
Ba2 0.00099 0.00080 0.00260
Ba3 0.00088 0.00131 -0.00239
Ba4 -0.00092 0.00697 0.00266
Ba5 -0.00037 0.00110 -0.00320
Ba6 0.00005 -0.00342 0.00613
Sr1 0.00853 -0.00615 0.00266
Sr2 -0.00034 -0.00042 -0.00175
Sr3 -0.00636 -0.00009 -0.00587
Sr4 -0.00007 -0.00598 0.00756

O15 moved by 0.00066 0.00456 -0.01427; energy -160025.018710
O1 0.00086 -0.00037 -0.00559
O2 -0.00162 0.00132 0.00063
O3 0.00031 -0.00058 -0.00013
O4 0.00354 0.00346 -0.00905
O5 -0.00087 0.00306 0.00063
O6 0.00076 0.00061 0.00031
O7 -0.00061 -0.00092 -0.00090
O8 -0.00290 -0.00029 -0.00361
O9 0.00005 -0.00002 0.00234
O10 0.00327 0.00751 -0.00094
O11 0.00067 -0.00370 -0.00027
O12 -0.00047 -0.00112 0.00156
O13 0.00340 0.00335 0.00032
O14 -0.00046 0.00153 -0.00161
O15 -0.00269 -0.27973 0.19417
O16 -0.00207 0.00275 0.00254
O17 -0.00038 0.00134 0.00037
O18 -0.02139 0.01062 0.00598
O19 -0.00069 -0.00071 0.00570
O20 0.00089 0.00378 0.00568
O21 0.00805 0.03054 -0.04275
O22 0.00127 0.00521 -0.00176
O23 0.00001 -0.00147 0.00180
O24 0.00107 -0.00083 0.00176
O25 -0.00132 -0.00026 -0.00012
O26 -0.00125 0.00155 -0.00508
O27 0.00071 -0.00061 0.00045
O28 -0.00004 0.00166 -0.00116
O29 -0.00123 0.00049 -0.00815
O30 0.00461 -0.00248 -0.00165
O31 -0.00173 -0.00267 -0.00230
O32 0.00019 0.00170 -0.00210
O33 0.00051 -0.00096 -0.00313
O34 0.00013 0.00326 -0.00352
O35 -0.00026 0.00019 -0.00190
O36 -0.00029 0.00019 -0.00227
Se1 -0.00051 0.00477 -0.00037
Se2 -0.00049 0.00001 -0.00186
Se3 0.00179 -0.00366 -0.00091
Se4 -0.00065 -0.00139 0.00551
Se5 -0.00087 0.00002 -0.00680
Se6 0.02810 0.22929 -0.13831
Se7 0.00015 -0.00298 0.00047
Se8 -0.00481 -0.00728 -0.00539
Se9 0.00096 0.00076 0.00325
Se10 -0.00407 0.00362 0.00167
Se11 0.00014 -0.00486 0.01040
Se12 0.00022 -0.00199 0.00117
Pb1 0.00006 -0.00013 0.00359
Pb2 -0.00739 -0.00814 0.01287
Ba1 -0.00096 0.00011 -0.00386
Ba2 -0.00205 -0.00201 -0.00295
Ba3 -0.00045 -0.00170 0.00302
Ba4 0.00180 -0.00626 -0.00235
Ba5 0.00048 -0.00116 0.00318
Ba6 -0.00141 0.00297 -0.00580
Sr1 -0.00683 0.00707 -0.00346
Sr2 -0.00026 0.00042 0.00227
Sr3 0.00675 0.00001 0.00536
Sr4 0.00027 0.00510 -0.00694

O16 moved by 0.01500 0.00000 0.00000; energy -160025.020208
O1 -0.00046 -0.00014 -0.00065
O2 -0.01158 -0.04027 0.01495
O3 0.00036 -0.00005 0.00019
O4 0.00078 0.00054 -0.00140
O5 -0.01073 -0.00458 -0.00482
O6 0.00152 -0.00037 0.00076
O7 -0.00064 -0.00023 -0.00055
O8 -0.00008 0.00084 0.00130
O9 0.00094 0.00011 0.00023
O10 0.00148 0.00068 -0.00077
O11 -0.00117 -0.00016 -0.00007
O12 -0.00015 0.00306 -0.00218
O13 0.00565 -0.00057 0.00154
O14 0.00186 -0.00010 -0.00047
O15 0.00121 -0.00694 0.00169
O16 -0.07019 -0.02087 0.00864
O17 0.00070 -0.00111 -0.00078
O18 0.00022 -0.00018 0.00092
O19 -0.00035 0.00190 0.00095
O20 0.00722 0.00112 -0.00039
O21 -0.00028 -0.00013 0.00165
O22 -0.00136 0.00053 0.00036
O23 0.00071 0.00287 -0.00145
O24 0.00032 0.00213 -0.00058
O25 -0.00200 0.00169 0.00148
O26 -0.00077 0.00055 -0.00098
O27 -0.00111 0.00145 -0.00322
O28 0.00046 -0.00008 -0.00171
O29 -0.00028 -0.00004 -0.00117
O30 0.00065 -0.00081 -0.00005
O31 0.00224 0.00056 -0.00160
O32 -0.00067 0.00065 -0.00040
O33 -0.00004 -0.00019 -0.00244
O34 -0.00069 0.00169 -0.00075
O35 0.00101 0.00082 0.00035
O36 0.00016 -0.00059 -0.00037
Se1 0.00110 -0.00046 0.00190
Se2 -0.00099 0.00049 -0.00096
Se3 0.07422 0.06089 -0.02099
Se4 0.00037 -0.00082 0.00023
Se5 0.00099 -0.00446 0.00114
Se6 0.00231 0.00432 -0.00353
Se7 -0.00134 -0.00047 0.00122
Se8 -0.00595 0.00080 0.00251
Se9 -0.00010 0.00116 0.00191
Se10 -0.00158 -0.00028 0.00222
Se11 0.00070 -0.00093 0.00236
Se12 0.00423 0.00022 -0.00171
Pb1 0.00052 -0.00046 0.00204
Pb2 0.00097 -0.00216 0.00189
Ba1 -0.00645 0.00021 0.00252
Ba2 0.00058 0.00050 -0.00049
Ba3 -0.00045 0.00014 -0.00218
Ba4 -0.00228 -0.00151 -0.00105
Ba5 -0.00033 -0.00038 0.00164
Ba6 0.00407 0.00096 -0.00052
Sr1 -0.00157 -0.00062 -0.00144
Sr2 -0.00088 -0.00035 0.00016
Sr3 -0.00111 -0.00041 0.00017
Sr4 0.00801 -0.00017 0.00275

O16 moved by -0.01500 0.00000 0.00000; energy -160025.020211
O1 0.00113 0.00003 0.00037
O2 0.01139 0.03921 -0.01449
O3 -0.00031 -0.00012 0.00003
O4 0.00003 0.00023 -0.00086
O5 0.01092 0.00427 0.00419
O6 -0.00014 0.00042 -0.00027
O7 -0.00028 -0.00029 0.00134
O8 0.00032 0.00007 -0.00121
O9 -0.00055 -0.00047 0.00038
O10 -0.00148 -0.00118 0.00079
O11 0.00112 0.00022 0.00019
O12 -0.00001 -0.00348 0.00152
O13 -0.00679 0.00144 -0.00108
O14 -0.00034 0.00011 -0.00086
O15 -0.00206 0.00386 0.00046
O16 0.06931 0.01929 -0.00683
O17 -0.00141 0.00181 0.00013
O18 -0.00247 0.00087 0.00003
O19 0.00101 -0.00119 -0.00026
O20 -0.00748 -0.00143 0.00173
O21 -0.00010 0.00138 -0.00029
O22 0.00154 0.00020 -0.00088
O23 0.00046 -0.00334 0.00145
O24 0.00050 -0.00142 0.00135
O25 0.00106 -0.00243 -0.00214
O26 -0.00121 0.00088 0.00029
O27 0.00088 -0.00164 0.00401
O28 -0.00023 0.00144 0.00047
O29 -0.00042 0.00005 -0.00038
O30 0.00401 -0.00104 -0.00010
O31 -0.00292 -0.00079 0.00084
O32 0.00111 0.00091 -0.00071
O33 0.00064 -0.00050 0.00040
O34 -0.00047 0.00169 -0.00067
O35 -0.00192 0.00030 -0.00195
O36 -0.00070 -0.00048 -0.00006
Se1 -0.00026 0.00141 -0.00066
Se2 0.00091 0.00049 -0.00108
Se3 -0.07305 -0.05953 0.02077
Se4 -0.00097 -0.00053 0.00093
Se5 -0.00333 0.00290 -0.00189
Se6 0.00176 -0.00130 0.00056
Se7 0.00014 -0.00206 -0.00041
Se8 0.00561 -0.00056 -0.00427
Se9 0.00267 0.00013 0.00046
Se10 -0.00316 0.00424 -0.00186
Se11 0.00162 -0.00112 0.00114
Se12 -0.00448 0.00017 0.00053
Pb1 -0.00080 -0.00114 0.00051
Pb2 -0.00126 -0.00222 0.00106
Ba1 0.00679 -0.00053 -0.00349
Ba2 -0.00164 -0.00180 0.00008
Ba3 0.00096 -0.00052 0.00283
Ba4 0.00313 0.00217 0.00130
Ba5 0.00039 0.00026 -0.00157
Ba6 -0.00596 -0.00119 0.00014
Sr1 0.00329 0.00154 0.00048
Sr2 0.00027 0.00037 0.00039
Sr3 0.00148 0.00030 -0.00058
Sr4 -0.00822 -0.00038 -0.00234

O16 moved by -0.00212 0.01485 -0.00001; energy -160025.018335
O1 0.00148 0.00079 0.00127
O2 -0.02845 0.02170 -0.01200
O3 0.00002 0.00133 -0.00020
O4 -0.00047 0.00054 -0.00041
O5 -0.00308 -0.02335 -0.02253
O6 -0.00117 0.00176 -0.00108
O7 -0.00059 0.00031 -0.00114
O8 0.00088 -0.00098 0.00157
O9 0.00021 0.00148 0.00064
O10 0.00004 -0.00365 0.00053
O11 -0.00263 0.00324 -0.00028
O12 0.00150 0.00846 -0.00439
O13 -0.00087 -0.00225 0.00081
O14 0.00057 0.00138 0.00006
O15 -0.00583 0.00711 0.00044
O16 -0.00872 -0.32058 0.15473
O17 -0.00079 0.00157 0.00270
O18 -0.00354 0.00382 0.00027
O19 0.00205 0.00771 0.00161
O20 -0.00077 -0.00312 0.00272
O21 -0.00071 0.00229 -0.00116
O22 0.00027 0.00274 0.00179
O23 0.00495 0.00030 -0.00071
O24 0.00333 0.01041 -0.00180
O25 0.00069 -0.00133 0.00166
O26 -0.00104 -0.00126 -0.00046
O27 0.00190 -0.00114 -0.00325
O28 0.00018 0.00095 -0.00027
O29 -0.00050 0.00022 -0.00139
O30 0.00299 -0.00083 -0.00275
O31 -0.00231 -0.00131 -0.00183
O32 0.00058 0.00215 0.00148
O33 -0.00007 -0.00053 -0.00561
O34 -0.00058 0.00101 -0.00161
O35 -0.00073 -0.00007 -0.00337
O36 -0.00044 0.00014 -0.00210
Se1 0.00262 -0.00460 0.00356
Se2 0.00147 -0.00124 -0.00077
Se3 0.04279 0.30035 -0.11421
Se4 -0.00070 -0.00026 0.00002
Se5 -0.00805 -0.00877 0.00071
Se6 0.00376 -0.00614 0.00186
Se7 -0.00077 -0.00350 -0.00168
Se8 0.00081 0.00634 -0.00350
Se9 0.00146 0.00018 0.00353
Se10 -0.00363 0.00205 0.00567
Se11 0.00144 0.00015 0.00157
Se12 -0.00117 0.00014 -0.00410
Pb1 0.00046 -0.00140 0.00191
Pb2 0.00089 -0.00478 0.00402
Ba1 -0.00232 0.01022 -0.00269
Ba2 0.00222 -0.01235 -0.00236
Ba3 0.00554 0.00312 0.00696
Ba4 -0.00351 -0.00338 -0.00268
Ba5 -0.00288 -0.00141 0.00570
Ba6 0.00066 0.00071 -0.01124
Sr1 -0.00115 -0.00072 -0.00360
Sr2 -0.00104 -0.00026 0.00003
Sr3 -0.00054 -0.00114 0.00215
Sr4 0.00331 0.00563 0.00519

O16 moved by 0.00212 -0.01485 0.00001; energy -160025.018228
O1 -0.00079 -0.00089 -0.00153
O2 0.02873 -0.02306 0.01273
O3 0.00004 -0.00150 0.00044
O4 0.00126 0.00022 -0.00185
O5 0.00334 0.02363 0.02241
O6 0.00257 -0.00173 0.00161
O7 -0.00032 -0.00083 0.00198
O8 -0.00061 0.00190 -0.00149
O9 0.00019 -0.00185 -0.00003
O10 -0.00005 0.00326 -0.00056
O11 0.00259 -0.00319 0.00042
O12 -0.00170 -0.00900 0.00379
O13 -0.00026 0.00312 -0.00042
O14 0.00093 -0.00137 -0.00140
O15 0.00488 -0.01019 0.00170
O16 0.01161 0.34263 -0.17013
O17 0.00008 -0.00082 -0.00338
O18 0.00128 -0.00312 0.00067
O19 -0.00134 -0.00692 -0.00097
O20 0.00071 0.00288 -0.00151
O21 0.00033 -0.00107 0.00250
O22 -0.00008 -0.00197 -0.00236
O23 -0.00373 -0.00083 0.00071
O24 -0.00248 -0.00963 0.00253
O25 -0.00164 0.00068 -0.00227
O26 -0.00098 0.00269 -0.00021
O27 -0.00215 0.00086 0.00417
O28 0.00005 0.00046 -0.00094
O29 -0.00020 -0.00021 -0.00015
O30 0.00168 -0.00106 0.00263
O31 0.00164 0.00105 0.00116
O32 -0.00015 -0.00057 -0.00255
O33 0.00067 -0.00017 0.00365
O34 -0.00058 0.00237 0.00020
O35 -0.00017 0.00120 0.00180
O36 -0.00010 -0.00124 0.00171
Se1 -0.00179 0.00558 -0.00237
Se2 -0.00158 0.00224 -0.00129
Se3 -0.04606 -0.32319 0.12960
Se4 0.00009 -0.00110 0.00113
Se5 0.00567 0.00721 -0.00136
Se6 0.00031 0.00916 -0.00480
Se7 -0.00042 0.00093 0.00250
Se8 -0.00117 -0.00621 0.00197
Se9 0.00112 0.00111 -0.00124
Se10 -0.00110 0.00200 -0.00540
Se11 0.00090 -0.00221 0.00192
Se12 0.00097 0.00011 0.00289
Pb1 -0.00076 -0.00021 0.00058
Pb2 -0.00117 0.00042 -0.00109
Ba1 0.00245 -0.01048 0.00182
Ba2 -0.00332 0.01116 0.00199
Ba3 -0.00512 -0.00357 -0.00635
Ba4 0.00442 0.00401 0.00302
Ba5 0.00301 0.00132 -0.00573
Ba6 -0.00260 -0.00084 0.01102
Sr1 0.00288 0.00170 0.00266
Sr2 0.00043 0.00027 0.00049
Sr3 0.00091 0.00105 -0.00256
Sr4 -0.00333 -0.00617 -0.00449

O16 moved by -0.00066 -0.00456 0.01427; energy -160025.018605
O1 0.00003 0.00052 0.00115
O2 0.02236 -0.01483 -0.00241
O3 0.00005 -0.00075 0.00072
O4 -0.00033 0.00037 -0.00083
O5 -0.00725 -0.02272 0.03994
O6 0.00174 -0.00150 0.00141
O7 -0.00037 -0.00072 0.00237
O8 0.00108 0.00247 0.00174
O9 0.00026 -0.00103 -0.00018
O10 -0.00043 0.00123 -0.00152
O11 0.00087 0.00059 0.00071
O12 -0.00140 -0.00537 0.00128
O13 -0.00085 0.00139 -0.00204
O14 0.00066 -0.00044 -0.00085
O15 0.00177 -0.00468 -0.00161
O16 0.01789 0.26988 -0.21333
O17 -0.00028 0.00064 -0.00261
O18 0.00003 -0.00118 0.00002
O19 -0.00023 -0.00262 -0.00479
O20 0.00041 0.00096 -0.00507
O21 0.00033 -0.00161 0.00067
O22 0.00067 0.00155 -0.00303
O23 -0.00196 -0.00208 -0.00060
O24 -0.00198 -0.00747 0.00138
O25 -0.00092 0.00473 0.00017
O26 -0.00246 0.00199 0.00187
O27 -0.00480 -0.00395 0.01128
O28 0.00003 0.00132 -0.00003
O29 -0.00028 0.00053 0.00121
O30 0.00259 -0.00248 0.00336
O31 0.00218 0.00007 0.00278
O32 0.00015 0.00148 0.00115
O33 0.00093 -0.00084 0.00709
O34 -0.00069 0.00115 0.00124
O35 0.00003 0.00093 0.00330
O36 -0.00048 -0.00246 0.00277
Se1 0.00028 0.00292 -0.00169
Se2 -0.00092 0.00175 -0.00130
Se3 -0.03751 -0.22476 0.15591
Se4 0.00003 -0.00094 -0.00160
Se5 0.00357 0.00618 0.00458
Se6 0.00056 0.00458 -0.00108
Se7 0.00007 -0.00075 0.00133
Se8 0.00055 -0.00128 0.00581
Se9 0.00109 0.00178 -0.00325
Se10 -0.00124 0.00702 -0.00914
Se11 0.00245 -0.00183 0.00017
Se12 0.00113 -0.00595 0.00080
Pb1 -0.00012 -0.00152 -0.00188
Pb2 -0.00104 -0.00047 -0.00222
Ba1 0.00592 -0.00577 0.00480
Ba2 -0.00223 0.00641 0.00242
Ba3 -0.00705 -0.00046 -0.00638
Ba4 0.00242 0.00178 0.00338
Ba5 0.00430 0.00356 -0.00759
Ba6 -0.00133 -0.00684 0.00624
Sr1 0.00162 0.00029 0.00242
Sr2 -0.00057 -0.00077 -0.00155
Sr3 0.00080 0.00138 -0.00224
Sr4 -0.00214 -0.00138 0.00338

O16 moved by 0.00066 0.00456 -0.01427; energy -160025.018674
O1 0.00065 -0.00063 -0.00144
O2 -0.02257 0.01416 0.00248
O3 0.00000 0.00058 -0.00049
O4 0.00114 0.00041 -0.00145
O5 0.00708 0.02126 -0.03875
O6 -0.00035 0.00154 -0.00092
O7 -0.00055 0.00019 -0.00159
O8 -0.00083 -0.00156 -0.00168
O9 0.00013 0.00065 0.00077
O10 0.00043 -0.00163 0.00148
O11 -0.00091 -0.00053 -0.00059
O12 0.00123 0.00491 -0.00194
O13 -0.00028 -0.00051 0.00246
O14 0.00084 0.00045 -0.00047
O15 -0.00261 0.00149 0.00380
O16 -0.01525 -0.25140 0.20511
O17 -0.00043 0.00010 0.00196
O18 -0.00227 0.00186 0.00094
O19 0.00090 0.00327 0.00551
O20 -0.00043 -0.00123 0.00635
O21 -0.00071 0.00287 0.00072
O22 -0.00048 -0.00083 0.00251
O23 0.00315 0.00158 0.00064
O24 0.00283 0.00823 -0.00061
O25 -0.00004 -0.00547 -0.00082
O26 0.00044 -0.00052 -0.00256
O27 0.00466 0.00376 -0.01062
O28 0.00020 0.00007 -0.00118
O29 -0.00042 -0.00052 -0.00276
O30 0.00206 0.00064 -0.00349
O31 -0.00292 -0.00032 -0.00348
O32 0.00028 0.00008 -0.00226
O33 -0.00031 0.00014 -0.00911
O34 -0.00047 0.00226 -0.00266
O35 -0.00096 0.00017 -0.00489
O36 -0.00006 0.00139 -0.00319
Se1 0.00055 -0.00195 0.00293
Se2 0.00083 -0.00075 -0.00073
Se3 0.03594 0.20665 -0.14749
Se4 -0.00064 -0.00043 0.00277
Se5 -0.00594 -0.00776 -0.00539
Se6 0.00352 -0.00153 -0.00194
Se7 -0.00126 -0.00181 -0.00053
Se8 -0.00095 0.00142 -0.00738
Se9 0.00151 -0.00050 0.00559
Se10 -0.00349 -0.00310 0.00948
Se11 -0.00011 -0.00025 0.00335
Se12 -0.00138 0.00636 -0.00197
Pb1 -0.00019 -0.00005 0.00443
Pb2 0.00075 -0.00392 0.00515
Ba1 -0.00590 0.00554 -0.00573
Ba2 0.00116 -0.00768 -0.00282
Ba3 0.00743 0.00004 0.00707
Ba4 -0.00154 -0.00116 -0.00311
Ba5 -0.00413 -0.00362 0.00760
Ba6 -0.00062 0.00667 -0.00640
Sr1 0.00012 0.00069 -0.00335
Sr2 -0.00003 0.00080 0.00210
Sr3 -0.00044 -0.00149 0.00181
Sr4 0.00165 0.00090 -0.00322

O17 moved by 0.01500 0.00000 0.00000; energy -160025.020071
O1 -0.00013 0.00021 0.00190
O2 0.00503 -0.00410 -0.00345
O3 -0.00037 -0.00052 0.00079
O4 0.00057 0.00049 -0.00122
O5 0.00129 -0.00053 -0.00112
O6 -0.00127 0.00008 -0.00057
O7 -0.00033 -0.00058 0.00064
O8 -0.00036 0.00042 0.00021
O9 -0.00197 -0.00117 0.00401
O10 -0.00038 0.00077 0.00152
O11 0.00292 0.00041 -0.00207
O12 0.00289 -0.00235 0.00305
O13 -0.00241 0.00102 -0.00005
O14 -0.00338 -0.02035 -0.04043
O15 0.00033 -0.00154 0.00114
O16 0.00115 -0.00027 0.00001
O17 -0.08800 0.01045 0.02762
O18 0.00102 -0.00219 0.00045
O19 -0.00017 0.00154 0.00017
O20 0.00105 0.00471 0.00328
O21 0.00072 0.00064 -0.00018
O22 0.00528 0.00082 -0.00065
O23 -0.00015 -0.00095 0.00002
O24 -0.00025 0.00229 0.00041
O25 0.00619 0.00038 -0.00080
O26 0.00003 0.00063 0.00006
O27 -0.00013 -0.00088 0.00097
O28 -0.01124 -0.00442 -0.01124
O29 0.00104 -0.00080 -0.00220
O30 0.00248 -0.00062 0.00013
O31 -0.00078 -0.00046 -0.00010
O32 0.00099 0.00175 0.00126
O33 0.00036 -0.00021 -0.00049
O34 -0.00137 0.00192 -0.00064
O35 -0.00051 0.00072 -0.00066
O36 -0.00043 -0.00072 -0.00017
Se1 -0.00128 0.00322 -0.00028
Se2 0.00180 -0.00033 -0.00322
Se3 -0.00458 0.00090 0.00071
Se4 0.00224 -0.00128 -0.00063
Se5 -0.00071 -0.00181 -0.00024
Se6 -0.00073 0.00222 -0.00083
Se7 0.06003 0.01368 0.02681
Se8 0.00135 -0.00184 -0.00303
Se9 0.00162 0.00079 0.00100
Se10 -0.00222 0.00224 -0.00054
Se11 0.00081 -0.00075 0.00239
Se12 -0.00451 -0.00173 -0.00370
Pb1 0.00064 0.00027 0.00109
Pb2 -0.00259 -0.00407 0.00053
Ba1 0.00587 -0.00340 0.00027
Ba2 0.01014 0.00532 -0.00563
Ba3 0.00126 -0.00002 0.00053
Ba4 0.01423 -0.00117 0.00209
Ba5 -0.00060 -0.00032 -0.00069
Ba6 -0.00174 -0.00049 -0.00025
Sr1 0.00167 0.00097 -0.00049
Sr2 -0.00187 -0.00157 0.00153
Sr3 0.00066 0.00314 -0.00006
Sr4 -0.00117 -0.00058 0.00103

O17 moved by -0.01500 0.00000 0.00000; energy -160025.020088
O1 0.00081 -0.00030 -0.00214
O2 -0.00540 0.00366 0.00377
O3 0.00041 0.00031 -0.00051
O4 0.00023 0.00027 -0.00102
O5 -0.00110 0.00023 0.00089
O6 0.00267 -0.00004 0.00110
O7 -0.00057 0.00005 0.00021
O8 0.00061 0.00051 -0.00008
O9 0.00235 0.00077 -0.00334
O10 0.00036 -0.00118 -0.00151
O11 -0.00295 -0.00037 0.00225
O12 -0.00303 0.00180 -0.00358
O13 0.00125 -0.00013 0.00047
O14 0.00505 0.01989 0.03846
O15 -0.00117 -0.00160 0.00101
O16 -0.00096 0.00031 -0.00007
O17 0.08606 -0.00949 -0.03123
O18 -0.00326 0.00282 0.00049
O19 0.00084 -0.00088 0.00047
O20 -0.00118 -0.00491 -0.00198
O21 -0.00109 0.00059 0.00150
O22 -0.00513 -0.00009 0.00005
O23 0.00131 0.00043 -0.00002
O24 0.00109 -0.00160 0.00035
O25 -0.00721 -0.00109 0.00008
O26 -0.00204 0.00083 -0.00072
O27 -0.00006 0.00069 -0.00017
O28 0.01133 0.00555 0.01031
O29 -0.00175 0.00082 0.00069
O30 0.00217 -0.00123 -0.00026
O31 0.00009 0.00020 -0.00062
O32 -0.00051 -0.00024 -0.00246
O33 0.00025 -0.00049 -0.00150
O34 0.00021 0.00148 -0.00076
O35 -0.00043 0.00039 -0.00091
O36 -0.00012 -0.00039 -0.00023
Se1 0.00211 -0.00217 0.00142
Se2 -0.00190 0.00136 0.00111
Se3 0.00473 -0.00160 0.00004
Se4 -0.00281 -0.00011 0.00173
Se5 -0.00160 0.00030 -0.00045
Se6 0.00477 0.00086 -0.00212
Se7 -0.06114 -0.01533 -0.02377
Se8 -0.00167 0.00197 0.00138
Se9 0.00099 0.00055 0.00130
Se10 -0.00251 0.00172 0.00084
Se11 0.00153 -0.00131 0.00108
Se12 0.00420 0.00215 0.00269
Pb1 -0.00105 -0.00184 0.00134
Pb2 0.00225 -0.00032 0.00242
Ba1 -0.00586 0.00316 -0.00102
Ba2 -0.01147 -0.00688 0.00566
Ba3 -0.00084 -0.00040 0.00007
Ba4 -0.01189 0.00167 -0.00130
Ba5 0.00072 0.00023 0.00066
Ba6 -0.00015 0.00017 -0.00015
Sr1 0.00008 -0.00001 -0.00046
Sr2 0.00135 0.00161 -0.00101
Sr3 -0.00027 -0.00328 -0.00035
Sr4 0.00129 -0.00011 -0.00014

O17 moved by -0.00212 0.01485 -0.00001; energy -160025.019831
O1 0.00091 -0.00020 0.00222
O2 -0.00669 -0.00009 0.00458
O3 0.00027 -0.00033 -0.00060
O4 0.00033 0.00040 -0.00031
O5 -0.00074 0.00093 0.00208
O6 0.00106 -0.00085 -0.00022
O7 -0.00089 -0.00067 0.00012
O8 0.00021 0.00161 0.00202
O9 -0.00044 -0.00085 -0.00283
O10 0.00060 -0.00166 0.00173
O11 0.00077 0.00061 -0.00124
O12 0.00022 -0.00085 -0.00086
O13 0.00005 0.00201 0.00273
O14 -0.01398 0.00303 0.01792
O15 -0.00025 0.00032 0.00066
O16 -0.00153 0.00103 0.00051
O17 0.02195 -0.11917 -0.09342
O18 -0.00235 0.00117 -0.00018
O19 -0.00009 0.00143 0.00002
O20 0.00438 0.00281 0.00441
O21 -0.00016 0.00142 0.00009
O22 -0.00022 -0.00212 0.00013
O23 -0.00305 0.00687 0.00008
O24 0.00236 0.00849 -0.00005
O25 -0.00249 -0.00220 -0.00128
O26 -0.00145 0.00160 0.00096
O27 -0.00152 0.00205 -0.00261
O28 -0.00321 -0.02175 -0.03107
O29 -0.00114 0.00123 0.00184
O30 0.00131 0.00085 -0.00011
O31 0.00100 0.00137 -0.00346
O32 0.00081 -0.00144 -0.00224
O33 0.00038 -0.00035 -0.00149
O34 -0.00048 0.00292 0.00057
O35 -0.00021 -0.00016 -0.00129
O36 -0.00028 -0.00002 -0.00056
Se1 -0.00022 0.00065 0.00102
Se2 -0.00074 0.00170 0.00032
Se3 0.00357 -0.00108 -0.00095
Se4 0.00010 -0.00163 -0.00299
Se5 0.00329 -0.00661 0.00205
Se6 0.00288 0.00015 -0.00075
Se7 -0.00027 0.09824 0.10837
Se8 -0.00074 -0.00058 -0.00491
Se9 0.00107 0.00139 0.00387
Se10 -0.00192 -0.00108 0.00188
Se11 0.00142 -0.00182 -0.00065
Se12 0.00109 0.00594 0.00208
Pb1 0.00047 0.00116 0.00240
Pb2 -0.00249 -0.00442 0.00063
Ba1 -0.00314 0.00921 -0.00062
Ba2 0.00456 0.00983 -0.00575
Ba3 0.00032 -0.00071 -0.00206
Ba4 -0.00662 0.00742 -0.00004
Ba5 0.00010 0.00035 -0.00059
Ba6 -0.00141 -0.00181 -0.00127
Sr1 0.00129 -0.00144 -0.00088
Sr2 0.00112 0.00330 -0.00133
Sr3 0.00125 -0.00574 -0.00014
Sr4 -0.00044 -0.00185 0.00145

O17 moved by 0.00212 -0.01485 0.00001; energy -160025.019832
O1 -0.00024 0.00010 -0.00248
O2 0.00626 -0.00043 -0.00425
O3 -0.00022 0.00015 0.00085
O4 0.00047 0.00037 -0.00194
O5 0.00091 -0.00123 -0.00231
O6 0.00034 0.00087 0.00073
O7 -0.00001 0.00014 0.00069
O8 0.00004 -0.00067 -0.00190
O9 0.00084 0.00049 0.00344
O10 -0.00060 0.00120 -0.00172
O11 -0.00080 -0.00054 0.00139
O12 -0.00041 0.00036 0.00022
O13 -0.00116 -0.00111 -0.00226
O14 0.01551 -0.00292 -0.01969
O15 -0.00059 -0.00343 0.00148
O16 0.00166 -0.00103 -0.00054
O17 -0.02224 0.11728 0.09481
O18 0.00009 -0.00047 0.00112
O19 0.00075 -0.00071 0.00068
O20 -0.00443 -0.00306 -0.00310
O21 -0.00022 -0.00017 0.00125
O22 0.00040 0.00283 -0.00066
O23 0.00419 -0.00724 -0.00007
O24 -0.00160 -0.00794 0.00077
O25 0.00151 0.00146 0.00061
O26 -0.00057 -0.00014 -0.00162
O27 0.00128 -0.00223 0.00337
O28 0.00360 0.02314 0.02976
O29 0.00043 -0.00120 -0.00335
O30 0.00333 -0.00268 -0.00002
O31 -0.00165 -0.00160 0.00269
O32 -0.00038 0.00299 0.00110
O33 0.00022 -0.00036 -0.00052
O34 -0.00067 0.00049 -0.00197
O35 -0.00070 0.00126 -0.00030
O36 -0.00026 -0.00107 0.00015
Se1 0.00104 0.00033 0.00019
Se2 0.00064 -0.00068 -0.00237
Se3 -0.00338 0.00044 0.00170
Se4 -0.00069 0.00025 0.00409
Se5 -0.00555 0.00505 -0.00281
Se6 0.00120 0.00287 -0.00221
Se7 -0.00091 -0.09989 -0.10926
Se8 0.00038 0.00075 0.00323
Se9 0.00151 -0.00006 -0.00150
Se10 -0.00281 0.00501 -0.00153
Se11 0.00092 -0.00025 0.00412
Se12 -0.00133 -0.00550 -0.00324
Pb1 -0.00083 -0.00272 0.00009
Pb2 0.00218 0.00001 0.00231
Ba1 0.00274 -0.00799 -0.00022
Ba2 -0.00581 -0.01108 0.00555
Ba3 0.00011 0.00029 0.00266
Ba4 0.00755 -0.00663 0.00042
Ba5 0.00002 -0.00042 0.00058
Ba6 -0.00047 0.00148 0.00086
Sr1 0.00043 0.00237 -0.00008
Sr2 -0.00166 -0.00326 0.00183
Sr3 -0.00089 0.00556 -0.00026
Sr4 0.00055 0.00120 -0.00055

O17 moved by -0.00066 -0.00456 0.01427; energy -160025.018368
O1 0.00106 0.00129 0.00339
O2 -0.00854 0.00680 0.00268
O3 -0.00098 -0.00439 0.00653
O4 0.00002 -0.00067 0.00061
O5 -0.00103 0.00166 0.00308
O6 0.00065 -0.00012 0.00495
O7 0.00099 -0.00036 0.00469
O8 0.00041 0.00196 0.00394
O9 0.00389 -0.00245 0.01161
O10 0.00150 0.00243 0.00217
O11 -0.00156 -0.00193 0.00737
O12 -0.00191 -0.00214 0.00318
O13 -0.00172 0.00154 0.00027
O14 -0.02308 0.01161 -0.00303
O15 -0.00057 -0.00164 0.00066
O16 0.00005 0.00258 -0.00160
O17 0.02807 -0.04627 -0.34125
O18 -0.00117 -0.00098 -0.00131
O19 0.00080 -0.00309 -0.00129
O20 0.00083 0.00254 -0.00077
O21 -0.00042 0.00036 -0.00254
O22 -0.00008 0.00310 -0.00580
O23 0.00195 -0.00114 -0.00098
O24 0.00059 -0.00105 -0.00466
O25 -0.00109 0.00011 -0.00287
O26 -0.00183 0.00143 0.00114
O27 0.00038 -0.00078 -0.00026
O28 -0.00206 -0.01626 0.04390
O29 -0.00159 0.00173 0.00248
O30 0.00246 -0.00047 -0.00013
O31 -0.00068 -0.00068 -0.00148
O32 0.00128 0.00013 -0.00328
O33 0.00058 -0.00115 -0.00016
O34 -0.00030 0.00331 0.00084
O35 -0.00162 -0.00115 0.00002
O36 -0.00119 -0.00224 0.00130
Se1 0.00181 0.00263 -0.00449
Se2 0.00005 0.00243 -0.01161
Se3 0.00472 -0.00469 0.00056
Se4 0.00066 -0.00314 -0.00519
Se5 -0.00222 0.00126 0.00177
Se6 0.00239 0.00287 0.00103
Se7 0.00642 0.06756 0.27876
Se8 -0.00023 -0.00361 -0.00139
Se9 0.00307 0.00537 0.00000
Se10 -0.00272 0.00226 -0.00002
Se11 0.00195 -0.00131 -0.00163
Se12 -0.00014 -0.00377 0.00591
Pb1 -0.00800 0.00215 -0.00958
Pb2 -0.00242 -0.00525 0.00347
Ba1 0.00112 -0.01092 0.00853
Ba2 -0.00437 -0.00394 0.00493
Ba3 0.00014 -0.00248 -0.00394
Ba4 -0.00392 0.00051 0.00681
Ba5 0.00022 -0.00024 -0.00293
Ba6 -0.00128 -0.00034 -0.00273
Sr1 0.00045 0.00244 -0.00187
Sr2 0.00658 0.00194 -0.00485
Sr3 0.00098 -0.00527 0.00216
Sr4 0.00069 -0.00010 0.00289

O17 moved by 0.00066 0.00456 -0.01427; energy -160025.018288
O1 -0.00039 -0.00143 -0.00367
O2 0.00813 -0.00724 -0.00245
O3 0.00104 0.00419 -0.00628
O4 0.00078 0.00143 -0.00287
O5 0.00120 -0.00197 -0.00335
O6 0.00074 0.00016 -0.00442
O7 -0.00193 -0.00015 -0.00388
O8 -0.00016 -0.00104 -0.00385
O9 -0.00342 0.00203 -0.01089
O10 -0.00149 -0.00282 -0.00219
O11 0.00148 0.00195 -0.00721
O12 0.00170 0.00169 -0.00384
O13 0.00058 -0.00066 0.00013
O14 0.02475 -0.01177 0.00185
O15 -0.00028 -0.00151 0.00148
O16 0.00012 -0.00256 0.00152
O17 -0.02937 0.05643 0.36286
O18 -0.00108 0.00167 0.00226
O19 -0.00012 0.00373 0.00191
O20 -0.00098 -0.00284 0.00197
O21 0.00004 0.00087 0.00389
O22 0.00030 -0.00234 0.00524
O23 -0.00077 0.00058 0.00098
O24 0.00024 0.00175 0.00540
O25 0.00018 -0.00082 0.00222
O26 -0.00018 0.00002 -0.00181
O27 -0.00059 0.00056 0.00111
O28 0.00236 0.01790 -0.04697
O29 0.00089 -0.00171 -0.00400
O30 0.00220 -0.00138 0.00002
O31 -0.00001 0.00043 0.00082
O32 -0.00084 0.00144 0.00222
O33 0.00002 0.00047 -0.00181
O34 -0.00086 0.00007 -0.00224
O35 0.00071 0.00228 -0.00158
O36 0.00066 0.00117 -0.00170
Se1 -0.00095 -0.00167 0.00569
Se2 -0.00014 -0.00144 0.00952
Se3 -0.00455 0.00402 0.00026
Se4 -0.00126 0.00181 0.00634
Se5 -0.00011 -0.00276 -0.00241
Se6 0.00168 0.00017 -0.00399
Se7 -0.00654 -0.07920 -0.29936
Se8 -0.00012 0.00374 -0.00019
Se9 -0.00051 -0.00413 0.00226
Se10 -0.00200 0.00172 0.00030
Se11 0.00038 -0.00075 0.00511
Se12 -0.00020 0.00412 -0.00713
Pb1 0.00780 -0.00373 0.01211
Pb2 0.00212 0.00087 -0.00056
Ba1 -0.00120 0.01088 -0.00923
Ba2 0.00264 0.00215 -0.00469
Ba3 0.00029 0.00205 0.00456
Ba4 0.00481 0.00011 -0.00644
Ba5 -0.00011 0.00013 0.00293
Ba6 -0.00060 0.00006 0.00236
Sr1 0.00127 -0.00146 0.00095
Sr2 -0.00722 -0.00189 0.00534
Sr3 -0.00059 0.00515 -0.00259
Sr4 -0.00058 -0.00054 -0.00203

O18 moved by 0.01500 0.00000 0.00000; energy -160025.017646
O1 0.00297 0.00053 -0.00063
O2 0.00049 -0.00062 0.00029
O3 0.00030 0.00071 -0.00214
O4 -0.00125 0.00146 -0.00169
O5 0.00036 -0.00093 0.00000
O6 0.00440 -0.00153 -0.00103
O7 -0.00098 -0.00022 0.00053
O8 0.00265 0.00171 -0.00216
O9 0.00521 -0.00664 -0.01088
O10 -0.00116 -0.00318 -0.00024
O11 -0.00121 0.00154 0.00239
O12 -0.00160 0.00052 -0.00100
O13 -0.00293 0.00150 0.00046
O14 0.00583 -0.00488 0.00447
O15 -0.00902 -0.03331 0.01205
O16 0.00143 -0.00225 0.00054
O17 0.00180 -0.00056 -0.00058
O18 -0.41577 0.12587 0.03555
O19 0.00681 -0.00053 -0.00067
O20 -0.00088 -0.00414 0.00087
O21 -0.00109 -0.01107 -0.03184
O22 -0.00010 0.00492 -0.00165
O23 0.01644 0.00775 0.00280
O24 0.00648 -0.00071 0.00141
O25 -0.00243 -0.00122 0.00010
O26 -0.00253 0.00085 -0.00074
O27 0.00088 -0.00040 0.00051
O28 0.00111 -0.00164 0.00042
O29 -0.00208 0.00040 -0.00080
O30 0.00618 -0.00242 -0.00154
O31 -0.00242 -0.00037 -0.00121
O32 0.00019 0.00151 -0.00148
O33 0.00110 -0.00085 -0.00199
O34 0.00130 0.00146 -0.00016
O35 -0.00118 -0.00005 -0.00163
O36 -0.00107 -0.00015 -0.00033
Se1 0.00421 -0.00094 0.00113
Se2 -0.00142 0.00229 0.00548
Se3 -0.00003 0.00175 -0.00039
Se4 -0.00219 0.00031 0.00149
Se5 -0.01360 0.00317 0.00120
Se6 0.40705 -0.08307 -0.01139
Se7 -0.00614 0.00193 -0.00051
Se8 0.00355 0.00482 -0.00201
Se9 0.00170 0.00099 0.00205
Se10 -0.00530 0.00302 0.00032
Se11 0.00239 -0.00215 0.00205
Se12 0.00086 -0.00103 0.00081
Pb1 -0.00195 -0.00122 0.00130
Pb2 -0.00653 -0.00812 0.00897
Ba1 -0.00026 -0.00046 -0.00027
Ba2 -0.00724 -0.00406 -0.00236
Ba3 -0.00013 0.00001 0.00013
Ba4 0.00409 0.01075 0.00034
Ba5 0.00066 0.00095 0.00081
Ba6 -0.00505 0.00091 -0.00564
Sr1 0.00224 -0.00656 0.00495
Sr2 0.00143 0.00047 0.00014
Sr3 0.00480 -0.00415 -0.01035
Sr4 -0.00136 0.00733 0.00372

O18 moved by -0.01500 0.00000 0.00000; energy -160025.017838
O1 -0.00229 -0.00063 0.00035
O2 -0.00083 0.00011 -0.00004
O3 -0.00024 -0.00088 0.00237
O4 0.00206 -0.00066 -0.00058
O5 -0.00018 0.00059 -0.00027
O6 -0.00301 0.00157 0.00155
O7 0.00004 -0.00033 0.00020
O8 -0.00241 -0.00079 0.00226
O9 -0.00479 0.00633 0.01154
O10 0.00114 0.00269 0.00021
O11 0.00109 -0.00146 -0.00224
O12 0.00139 -0.00102 0.00031
O13 0.00179 -0.00063 -0.00004
O14 -0.00425 0.00491 -0.00582
O15 0.00782 0.02961 -0.00964
O16 -0.00126 0.00223 -0.00058
O17 -0.00248 0.00129 -0.00009
O18 0.38191 -0.11206 -0.03179
O19 -0.00606 0.00119 0.00137
O20 0.00076 0.00380 0.00039
O21 0.00059 0.01210 0.03256
O22 0.00022 -0.00424 0.00115
O23 -0.01530 -0.00840 -0.00283
O24 -0.00563 0.00137 -0.00068
O25 0.00147 0.00048 -0.00075
O26 0.00051 0.00060 0.00005
O27 -0.00109 0.00019 0.00030
O28 -0.00088 0.00301 -0.00163
O29 0.00136 -0.00037 -0.00074
O30 -0.00150 0.00055 0.00140
O31 0.00173 0.00012 0.00051
O32 0.00023 0.00006 0.00039
O33 -0.00050 0.00014 -0.00002
O34 -0.00245 0.00192 -0.00124
O35 0.00027 0.00116 0.00005
O36 0.00052 -0.00095 -0.00009
Se1 -0.00326 0.00191 0.00017
Se2 0.00130 -0.00126 -0.00747
Se3 0.00021 -0.00237 0.00116
Se4 0.00159 -0.00167 -0.00035
Se5 0.01117 -0.00460 -0.00190
Se6 -0.37038 0.07416 0.00580
Se7 0.00493 -0.00450 0.00133
Se8 -0.00387 -0.00458 0.00038
Se9 0.00088 0.00031 0.00027
Se10 0.00056 0.00096 0.00000
Se11 -0.00005 0.00007 0.00146
Se12 -0.00111 0.00144 -0.00201
Pb1 0.00167 -0.00038 0.00124
Pb2 0.00622 0.00368 -0.00597
Ba1 0.00021 0.00024 -0.00055
Ba2 0.00619 0.00271 0.00192
Ba3 0.00055 -0.00041 0.00050
Ba4 -0.00331 -0.01001 -0.00004
Ba5 -0.00055 -0.00101 -0.00078
Ba6 0.00317 -0.00121 0.00520
Sr1 -0.00075 0.00728 -0.00559
Sr2 -0.00204 -0.00045 0.00040
Sr3 -0.00455 0.00398 0.00972
Sr4 0.00147 -0.00791 -0.00283

O18 moved by -0.00212 0.01485 -0.00001; energy -160025.019498
O1 -0.00043 -0.00165 -0.00031
O2 -0.00054 0.00109 0.00022
O3 -0.00014 -0.00190 0.00123
O4 0.00058 0.00007 -0.00218
O5 0.00019 0.00125 0.00035
O6 -0.00102 0.00112 0.00149
O7 -0.00011 -0.00012 0.00173
O8 -0.00005 0.00069 -0.00156
O9 -0.00409 0.00081 0.00846
O10 -0.00004 0.00357 0.00130
O11 0.00174 -0.00192 -0.00013
O12 0.00146 -0.00154 0.00335
O13 -0.00139 0.00277 -0.00002
O14 -0.00463 0.00186 -0.00601
O15 -0.04065 0.01842 -0.00783
O16 -0.00062 0.00373 -0.00063
O17 -0.00317 0.00095 -0.00165
O18 0.16947 -0.14257 -0.01243
O19 -0.00017 -0.00137 -0.00006
O20 -0.00041 0.00690 0.00172
O21 -0.01814 -0.00191 0.01737
O22 0.00397 0.00134 -0.00216
O23 0.00609 0.00007 0.00079
O24 -0.00118 -0.00259 0.00041
O25 0.00090 0.00164 -0.00191
O26 -0.00034 0.00119 -0.00034
O27 -0.00026 0.00116 0.00035
O28 -0.00052 0.00287 -0.00178
O29 0.00013 -0.00087 -0.00107
O30 0.00039 -0.00003 0.00103
O31 0.00047 0.00159 0.00166
O32 0.00057 -0.00034 -0.00217
O33 0.00018 0.00045 0.00012
O34 -0.00082 0.00123 -0.00048
O35 -0.00098 0.00162 -0.00010
O36 -0.00018 -0.00023 0.00044
Se1 -0.00188 0.00458 -0.00266
Se2 0.00065 0.00007 -0.00610
Se3 -0.00025 -0.00403 0.00082
Se4 0.00050 0.00058 0.00180
Se5 -0.00019 0.00344 -0.00015
Se6 -0.11366 0.09075 0.00146
Se7 0.00332 -0.00287 0.00229
Se8 -0.00004 -0.00627 -0.00150
Se9 0.00176 -0.00064 -0.00046
Se10 -0.00127 0.00057 -0.00044
Se11 0.00061 -0.00151 0.00219
Se12 -0.00102 -0.00170 0.00222
Pb1 -0.00013 -0.00050 0.00134
Pb2 0.00266 0.00301 -0.00184
Ba1 0.00015 -0.00327 -0.00065
Ba2 0.00026 0.00081 -0.00032
Ba3 0.00039 -0.00137 -0.00013
Ba4 0.00066 0.01098 0.00084
Ba5 -0.00009 -0.00155 -0.00146
Ba6 0.00160 -0.00010 0.00407
Sr1 0.00042 0.00830 -0.00198
Sr2 -0.00068 -0.00002 0.00162
Sr3 -0.00122 0.00809 0.00250
Sr4 0.00114 -0.00675 -0.00265

O18 moved by 0.00212 -0.01485 0.00001; energy -160025.019484
O1 0.00110 0.00152 0.00004
O2 0.00021 -0.00160 0.00004
O3 0.00020 0.00171 -0.00098
O4 0.00023 0.00070 -0.00009
O5 0.00000 -0.00156 -0.00060
O6 0.00239 -0.00108 -0.00098
O7 -0.00082 -0.00042 -0.00094
O8 0.00030 0.00024 0.00164
O9 0.00442 -0.00119 -0.00774
O10 0.00002 -0.00396 -0.00127
O11 -0.00178 0.00196 0.00024
O12 -0.00161 0.00101 -0.00391
O13 0.00023 -0.00186 0.00044
O14 0.00607 -0.00184 0.00457
O15 0.04111 -0.02223 0.01032
O16 0.00080 -0.00370 0.00057
O17 0.00240 -0.00023 0.00096
O18 -0.17810 0.14217 0.01331
O19 0.00082 0.00206 0.00071
O20 0.00028 -0.00703 -0.00043
O21 0.01801 0.00338 -0.01601
O22 -0.00371 -0.00062 0.00159
O23 -0.00493 -0.00054 -0.00078
O24 0.00195 0.00322 0.00038
O25 -0.00181 -0.00234 0.00122
O26 -0.00167 0.00026 -0.00033
O27 0.00005 -0.00134 0.00046
O28 0.00074 -0.00146 0.00054
O29 -0.00083 0.00087 -0.00045
O30 0.00424 -0.00182 -0.00114
O31 -0.00115 -0.00181 -0.00236
O32 -0.00013 0.00188 0.00103
O33 0.00042 -0.00114 -0.00210
O34 -0.00034 0.00214 -0.00092
O35 0.00006 -0.00049 -0.00147
O36 -0.00036 -0.00084 -0.00083
Se1 0.00272 -0.00351 0.00383
Se2 -0.00073 0.00093 0.00402
Se3 0.00040 0.00334 -0.00005
Se4 -0.00110 -0.00191 -0.00065
Se5 -0.00211 -0.00495 -0.00058
Se6 0.12290 -0.08786 -0.00496
Se7 -0.00447 0.00032 -0.00144
Se8 -0.00027 0.00635 -0.00017
Se9 0.00082 0.00190 0.00276
Se10 -0.00344 0.00337 0.00074
Se11 0.00172 -0.00057 0.00129
Se12 0.00074 0.00209 -0.00335
Pb1 -0.00016 -0.00110 0.00121
Pb2 -0.00292 -0.00731 0.00470
Ba1 -0.00016 0.00298 -0.00016
Ba2 -0.00129 -0.00199 -0.00006
Ba3 0.00004 0.00096 0.00075
Ba4 0.00011 -0.00889 -0.00043
Ba5 0.00020 0.00145 0.00144
Ba6 -0.00348 -0.00024 -0.00443
Sr1 0.00116 -0.00737 0.00122
Sr2 0.00007 0.00004 -0.00105
Sr3 0.00154 -0.00809 -0.00292
Sr4 -0.00103 0.00600 0.00354

O18 moved by -0.00066 -0.00456 0.01427; energy -160025.020134
O1 -0.00001 -0.00064 0.00141
O2 0.00013 -0.00045 -0.00017
O3 -0.00047 0.00003 0.00175
O4 0.00064 -0.00248 0.00221
O5 0.00017 -0.00056 -0.00020
O6 -0.00085 0.00075 0.00117
O7 0.00143 0.00178 0.00417
O8 -0.00140 -0.00060 0.00484
O9 -0.00296 0.00441 0.00353
O10 0.00018 -0.00116 -0.00033
O11 0.00270 0.00040 0.00017
O12 0.00080 0.00204 -0.00117
O13 0.00027 -0.00197 0.00004
O14 0.00677 -0.00497 0.00222
O15 0.02566 -0.01206 -0.00427
O16 0.00060 -0.00106 -0.00037
O17 0.00029 -0.00036 -0.00188
O18 0.01367 0.02617 -0.07537
O19 -0.00073 0.00008 -0.00223
O20 0.00007 -0.00174 -0.00050
O21 -0.03539 0.01248 0.00310
O22 -0.00253 -0.00157 -0.00039
O23 0.00013 0.00012 -0.00342
O24 0.00131 0.00190 -0.00139
O25 -0.00032 -0.00086 -0.00024
O26 -0.00066 0.00056 0.00109
O27 -0.00008 0.00025 0.00033
O28 0.00092 -0.00151 0.00065
O29 -0.00097 -0.00016 0.00312
O30 0.00068 0.00032 0.00090
O31 -0.00048 0.00158 -0.00002
O32 0.00018 0.00026 0.00076
O33 0.00022 0.00041 0.00030
O34 0.00040 -0.00048 0.00261
O35 -0.00114 0.00094 -0.00022
O36 -0.00062 0.00031 0.00101
Se1 -0.00499 -0.00209 0.00077
Se2 0.00097 -0.00091 -0.00394
Se3 -0.00006 0.00035 0.00058
Se4 0.00008 0.00061 -0.00392
Se5 -0.00163 -0.00193 0.00326
Se6 0.00281 -0.01803 0.05327
Se7 -0.00437 0.00171 0.00136
Se8 -0.00112 0.00269 -0.00034
Se9 0.00173 -0.00051 0.00009
Se10 -0.00162 0.00074 -0.00037
Se11 0.00140 0.00077 -0.00271
Se12 -0.00048 0.00171 -0.00217
Pb1 -0.00098 -0.00026 -0.00139
Pb2 0.00237 -0.00007 -0.00217
Ba1 -0.00005 0.00068 0.00095
Ba2 -0.00039 -0.00157 0.00177
Ba3 0.00024 -0.00019 -0.00077
Ba4 0.00014 -0.00217 0.00588
Ba5 0.00020 -0.00123 -0.00127
Ba6 -0.00219 0.00078 -0.00250
Sr1 0.00103 -0.00160 0.00583
Sr2 0.00025 0.00121 -0.00245
Sr3 -0.00215 -0.00164 0.00378
Sr4 0.00020 -0.00125 0.00321

O18 moved by 0.00066 0.00456 -0.01427; energy -160025.020123
O1 0.00065 0.00053 -0.00169
O2 -0.00047 -0.00006 0.00042
O3 0.00052 -0.00018 -0.00150
O4 0.00018 0.00323 -0.00446
O5 0.00001 0.00024 -0.00008
O6 0.00222 -0.00071 -0.00067
O7 -0.00230 -0.00225 -0.00331
O8 0.00161 0.00150 -0.00470
O9 0.00330 -0.00472 -0.00290
O10 -0.00019 0.00076 0.00031
O11 -0.00269 -0.00036 -0.00008
O12 -0.00095 -0.00250 0.00052
O13 -0.00137 0.00283 0.00036
O14 -0.00535 0.00503 -0.00357
O15 -0.02614 0.00880 0.00612
O16 -0.00044 0.00109 0.00032
O17 -0.00101 0.00109 0.00124
O18 -0.01289 -0.02495 0.07637
O19 0.00132 0.00062 0.00286
O20 -0.00018 0.00148 0.00176
O21 0.03554 -0.01167 -0.00177
O22 0.00277 0.00231 -0.00014
O23 0.00105 -0.00063 0.00343
O24 -0.00054 -0.00127 0.00218
O25 -0.00063 0.00015 -0.00041
O26 -0.00132 0.00088 -0.00176
O27 -0.00013 -0.00045 0.00049
O28 -0.00070 0.00291 -0.00187
O29 0.00029 0.00017 -0.00467
O30 0.00394 -0.00217 -0.00101
O31 -0.00019 -0.00182 -0.00066
O32 0.00025 0.00128 -0.00187
O33 0.00038 -0.00109 -0.00229
O34 -0.00158 0.00388 -0.00404
O35 0.00023 0.00019 -0.00134
O36 0.00008 -0.00141 -0.00141
Se1 0.00571 0.00304 0.00052
Se2 -0.00104 0.00188 0.00189
Se3 0.00023 -0.00103 0.00021
Se4 -0.00066 -0.00199 0.00505
Se5 -0.00061 0.00043 -0.00398
Se6 -0.00180 0.02174 -0.05607
Se7 0.00321 -0.00426 -0.00058
Se8 0.00074 -0.00257 -0.00127
Se9 0.00085 0.00180 0.00221
Se10 -0.00308 0.00322 0.00067
Se11 0.00091 -0.00280 0.00621
Se12 0.00024 -0.00133 0.00100
Pb1 0.00067 -0.00134 0.00392
Pb2 -0.00262 -0.00424 0.00501
Ba1 0.00001 -0.00095 -0.00178
Ba2 -0.00064 0.00037 -0.00212
Ba3 0.00019 -0.00021 0.00141
Ba4 0.00074 0.00275 -0.00556
Ba5 -0.00008 0.00112 0.00127
Ba6 0.00035 -0.00109 0.00219
Sr1 0.00015 0.00209 -0.00604
Sr2 -0.00086 -0.00119 0.00299
Sr3 0.00220 0.00130 -0.00497
Sr4 -0.00007 0.00052 -0.00238

O19 moved by 0.01500 0.00000 0.00000; energy -160025.020068
O1 -0.00173 0.00005 -0.00086
O2 -0.00074 -0.00126 0.00012
O3 -0.00012 0.00024 0.00163
O4 0.00327 -0.00148 0.00156
O5 -0.00024 0.00119 -0.00022
O6 -0.00156 0.00049 0.00005
O7 0.00058 -0.00061 -0.00060
O8 -0.00189 -0.00074 0.00493
O9 0.00234 0.00670 0.00448
O10 0.00072 -0.00029 0.00019
O11 0.00398 -0.00323 -0.00340
O12 0.00088 -0.00060 -0.00031
O13 0.00199 -0.00234 0.00033
O14 0.00060 0.00024 -0.00054
O15 0.00356 -0.00165 0.00225
O16 -0.00059 0.00163 -0.00015
O17 -0.00087 -0.00014 -0.00003
O18 0.00528 0.00076 -0.00020
O19 -0.08925 0.00796 0.02427
O20 0.00083 -0.00014 0.00007
O21 0.00087 0.00119 0.00285
O22 0.00019 -0.00053 0.00039
O23 -0.00042 -0.02135 -0.04606
O24 -0.01025 -0.00449 -0.00627
O25 -0.00008 -0.00027 -0.00017
O26 0.00202 0.00123 -0.00244
O27 -0.00099 0.00040 0.00094
O28 -0.00018 0.00050 -0.00068
O29 -0.00004 -0.00024 -0.00072
O30 0.00176 -0.00069 0.00189
O31 0.00092 -0.00098 -0.00179
O32 0.00023 0.00081 -0.00007
O33 -0.00018 -0.00043 -0.00073
O34 -0.00112 0.00106 0.00021
O35 0.00039 0.00043 -0.00071
O36 -0.00006 -0.00031 -0.00040
Se1 -0.00378 0.00156 0.00096
Se2 0.00202 -0.00091 -0.00391
Se3 0.00028 -0.00127 0.00038
Se4 0.00172 -0.00140 -0.00193
Se5 0.06096 0.01452 0.03166
Se6 -0.00268 0.00153 -0.00482
Se7 -0.00011 -0.00107 0.00014
Se8 -0.00315 0.00069 -0.00039
Se9 0.00116 0.00086 0.00203
Se10 0.00000 0.00160 -0.00141
Se11 -0.00062 0.00127 0.00093
Se12 -0.00023 0.00053 -0.00122
Pb1 0.00120 -0.00056 0.00171
Pb2 0.00043 -0.00109 0.00107
Ba1 0.00088 0.00314 -0.00010
Ba2 0.00570 -0.00467 0.00070
Ba3 0.00106 0.00032 0.00031
Ba4 -0.00092 -0.00002 0.00080
Ba5 -0.00086 -0.00051 -0.00002
Ba6 0.01068 0.00617 -0.00609
Sr1 0.01080 0.00020 -0.00103
Sr2 -0.00101 -0.00006 -0.00032
Sr3 -0.00153 -0.00192 0.00123
Sr4 -0.00211 -0.00203 -0.00051

O19 moved by -0.01500 0.00000 0.00000; energy -160025.020065
O1 0.00240 -0.00015 0.00061
O2 0.00040 0.00074 0.00013
O3 0.00017 -0.00039 -0.00138
O4 -0.00244 0.00220 -0.00373
O5 0.00044 -0.00153 -0.00007
O6 0.00294 -0.00044 0.00045
O7 -0.00149 0.00011 0.00142
O8 0.00213 0.00164 -0.00479
O9 -0.00195 -0.00699 -0.00384
O10 -0.00073 -0.00016 -0.00020
O11 -0.00405 0.00334 0.00359
O12 -0.00103 0.00015 -0.00033
O13 -0.00313 0.00317 0.00007
O14 0.00088 -0.00025 -0.00079
O15 -0.00447 -0.00149 -0.00017
O16 0.00078 -0.00159 0.00007
O17 0.00015 0.00085 -0.00064
O18 -0.00759 -0.00008 0.00110
O19 0.08834 -0.00696 -0.02661
O20 -0.00095 -0.00013 0.00118
O21 -0.00121 0.00001 -0.00157
O22 0.00001 0.00126 -0.00093
O23 0.00185 0.02037 0.04531
O24 0.01099 0.00487 0.00733
O25 -0.00086 -0.00044 -0.00049
O26 -0.00402 0.00020 0.00183
O27 0.00078 -0.00058 -0.00011
O28 0.00039 0.00085 -0.00052
O29 -0.00065 0.00025 -0.00078
O30 0.00289 -0.00115 -0.00197
O31 -0.00161 0.00075 0.00110
O32 0.00021 0.00074 -0.00104
O33 0.00078 -0.00025 -0.00123
O34 -0.00005 0.00230 -0.00158
O35 -0.00131 0.00070 -0.00085
O36 -0.00048 -0.00078 0.00001
Se1 0.00460 -0.00062 0.00024
Se2 -0.00209 0.00188 0.00186
Se3 -0.00012 0.00060 0.00043
Se4 -0.00233 0.00006 0.00301
Se5 -0.06310 -0.01515 -0.02998
Se6 0.00669 0.00153 0.00199
Se7 -0.00104 -0.00141 0.00064
Se8 0.00280 -0.00049 -0.00123
Se9 0.00142 0.00043 0.00026
Se10 -0.00470 0.00234 0.00167
Se11 0.00295 -0.00328 0.00250
Se12 -0.00003 -0.00015 0.00006
Pb1 -0.00151 -0.00105 0.00078
Pb2 -0.00083 -0.00324 0.00175
Ba1 -0.00089 -0.00342 -0.00070
Ba2 -0.00673 0.00344 -0.00101
Ba3 -0.00062 -0.00072 0.00031
Ba4 0.00182 0.00066 -0.00048
Ba5 0.00097 0.00042 0.00001
Ba6 -0.01283 -0.00680 0.00613
Sr1 -0.00750 0.00058 0.00060
Sr2 0.00042 0.00008 0.00083
Sr3 0.00198 0.00184 -0.00167
Sr4 0.00216 0.00135 0.00139

O19 moved by -0.00212 0.01485 -0.00001; energy -160025.019872
O1 0.00095 -0.00112 -0.00062
O2 -0.00396 0.00759 0.00019
O3 0.00040 -0.00210 0.00180
O4 0.00073 -0.00027 -0.00173
O5 -0.00029 0.00114 -0.00026
O6 0.00097 0.00134 0.00278
O7 -0.00106 0.00052 0.00223
O8 -0.00059 -0.00035 -0.00445
O9 0.00600 0.00418 0.00535
O10 0.00022 0.00163 -0.00037
O11 -0.00480 -0.00024 0.00427
O12 -0.00170 0.00055 0.00042
O13 -0.00217 0.00164 -0.00042
O14 0.00115 -0.00077 -0.00121
O15 -0.00014 -0.00396 0.00127
O16 0.00169 0.00728 -0.00062
O17 0.00093 0.00168 -0.00350
O18 -0.00290 -0.00157 -0.00034
O19 0.02047 -0.11387 -0.08458
O20 -0.00019 0.00070 0.00061
O21 0.00025 -0.00148 -0.00060
O22 -0.00094 0.00204 -0.00295
O23 -0.01418 0.00018 0.02034
O24 -0.00329 -0.02148 -0.03091
O25 -0.00106 0.00098 -0.00039
O26 -0.00017 0.00131 -0.00194
O27 -0.00017 0.00125 0.00181
O28 0.00023 0.00109 -0.00075
O29 -0.00085 -0.00046 -0.00111
O30 0.00288 -0.00122 0.00221
O31 -0.00113 0.00120 0.00187
O32 0.00021 0.00071 -0.00081
O33 0.00045 0.00082 0.00091
O34 -0.00032 0.00153 -0.00143
O35 -0.00102 0.00146 0.00016
O36 -0.00037 -0.00036 0.00045
Se1 0.00328 0.00039 -0.00066
Se2 -0.00028 0.00036 -0.00560
Se3 0.00438 -0.00619 0.00264
Se4 -0.00124 0.00084 0.00208
Se5 -0.00126 0.09329 0.09994
Se6 0.00291 0.00688 0.00065
Se7 -0.00090 -0.00035 0.00278
Se8 0.00069 -0.00163 -0.00042
Se9 0.00165 -0.00047 -0.00104
Se10 -0.00203 0.00101 -0.00328
Se11 0.00053 -0.00096 0.00229
Se12 0.00008 -0.00261 0.00073
Pb1 -0.00017 -0.00082 -0.00137
Pb2 0.00076 -0.00023 0.00292
Ba1 0.00102 -0.00579 -0.00063
Ba2 -0.00439 0.00999 -0.00066
Ba3 0.00057 -0.00231 -0.00004
Ba4 -0.00012 -0.00118 0.00120
Ba5 -0.00045 -0.00163 -0.00098
Ba6 0.00434 0.00994 -0.00560
Sr1 -0.00465 0.00869 0.00006
Sr2 -0.00028 0.00042 -0.00026
Sr3 0.00163 0.00304 -0.00202
Sr4 -0.00230 -0.00226 -0.00039

O19 moved by 0.00212 -0.01485 0.00001; energy -160025.019878
O1 -0.00027 0.00100 0.00035
O2 0.00359 -0.00796 0.00007
O3 -0.00034 0.00191 -0.00156
O4 0.00005 0.00103 -0.00053
O5 0.00047 -0.00144 0.00003
O6 0.00046 -0.00130 -0.00223
O7 0.00014 -0.00103 -0.00140
O8 0.00085 0.00127 0.00455
O9 -0.00553 -0.00454 -0.00471
O10 -0.00023 -0.00204 0.00036
O11 0.00470 0.00029 -0.00408
O12 0.00149 -0.00104 -0.00103
O13 0.00103 -0.00074 0.00083
O14 0.00036 0.00075 -0.00013
O15 -0.00070 0.00082 0.00087
O16 -0.00157 -0.00733 0.00051
O17 -0.00161 -0.00094 0.00277
O18 0.00062 0.00222 0.00129
O19 -0.01925 0.11158 0.08641
O20 0.00006 -0.00095 0.00066
O21 -0.00063 0.00271 0.00194
O22 0.00111 -0.00131 0.00236
O23 0.01537 -0.00052 -0.02069
O24 0.00424 0.02214 0.03152
O25 0.00010 -0.00169 -0.00028
O26 -0.00183 0.00014 0.00128
O27 -0.00005 -0.00142 -0.00098
O28 -0.00001 0.00028 -0.00047
O29 0.00016 0.00047 -0.00042
O30 0.00177 -0.00063 -0.00231
O31 0.00044 -0.00142 -0.00255
O32 0.00022 0.00084 -0.00032
O33 0.00015 -0.00150 -0.00287
O34 -0.00084 0.00183 0.00004
O35 0.00009 -0.00033 -0.00172
O36 -0.00018 -0.00073 -0.00084
Se1 -0.00242 0.00062 0.00184
Se2 0.00017 0.00065 0.00353
Se3 -0.00416 0.00549 -0.00190
Se4 0.00063 -0.00217 -0.00093
Se5 -0.00113 -0.09370 -0.10150
Se6 0.00117 -0.00380 -0.00361
Se7 -0.00028 -0.00214 -0.00193
Se8 -0.00101 0.00177 -0.00121
Se9 0.00094 0.00175 0.00332
Se10 -0.00269 0.00294 0.00354
Se11 0.00180 -0.00110 0.00120
Se12 -0.00033 0.00296 -0.00186
Pb1 -0.00014 -0.00078 0.00386
Pb2 -0.00111 -0.00410 -0.00005
Ba1 -0.00107 0.00546 -0.00016
Ba2 0.00286 -0.00970 0.00024
Ba3 -0.00016 0.00188 0.00064
Ba4 0.00102 0.00184 -0.00089
Ba5 0.00057 0.00153 0.00096
Ba6 -0.00640 -0.01025 0.00541
Sr1 0.00645 -0.00765 -0.00088
Sr2 -0.00032 -0.00039 0.00079
Sr3 -0.00121 -0.00311 0.00155
Sr4 0.00239 0.00156 0.00126

O19 moved by -0.00066 -0.00456 0.01427; energy -160025.018285
O1 -0.00055 0.00060 0.00429
O2 0.00134 -0.00128 -0.00087
O3 0.00112 0.00194 0.00209
O4 -0.00125 -0.00145 0.00211
O5 0.00040 -0.00395 -0.00193
O6 -0.00051 0.00107 0.00046
O7 -0.00135 0.00115 0.00309
O8 0.00447 -0.00253 0.01469
O9 0.00212 0.00367 -0.00115
O10 -0.00013 -0.00058 -0.00025
O11 -0.00717 0.00646 0.00313
O12 -0.00006 0.00207 -0.00170
O13 -0.00059 -0.00095 -0.00170
O14 -0.00035 -0.00161 0.00032
O15 -0.00152 0.00117 -0.00389
O16 0.00023 -0.00103 -0.00456
O17 -0.00085 -0.00034 -0.00108
O18 -0.00210 0.00038 -0.00196
O19 0.02601 -0.04024 -0.35139
O20 -0.00059 -0.00072 -0.00179
O21 0.00110 -0.00004 -0.00164
O22 0.00073 -0.00082 -0.00059
O23 -0.02336 0.01212 0.00284
O24 0.00155 -0.01768 0.04138
O25 0.00000 -0.00027 -0.00040
O26 -0.00244 -0.00118 0.00718
O27 -0.00014 0.00170 0.00220
O28 -0.00059 -0.00151 0.00123
O29 0.00111 -0.00004 0.00343
O30 0.00279 0.00019 0.00353
O31 -0.00157 0.00188 0.00279
O32 0.00024 -0.00023 0.00074
O33 0.00054 0.00139 0.00292
O34 -0.00179 -0.00288 0.00566
O35 -0.00134 0.00137 0.00056
O36 -0.00059 -0.00147 0.00159
Se1 0.00462 -0.00351 0.00097
Se2 -0.00022 -0.00307 -0.00231
Se3 -0.00103 0.00196 0.00274
Se4 0.00103 0.00083 -0.01093
Se5 0.00693 0.06427 0.28457
Se6 0.00174 -0.00207 0.00415
Se7 0.00168 0.00387 -0.00152
Se8 0.00014 0.00125 0.00123
Se9 0.00201 0.00016 -0.00224
Se10 -0.00142 -0.00043 -0.00557
Se11 0.00226 0.00080 -0.00336
Se12 -0.00070 0.00065 -0.00132
Pb1 -0.00020 -0.00328 -0.00383
Pb2 -0.00764 0.00092 -0.00992
Ba1 0.00067 -0.00529 0.00222
Ba2 0.00128 -0.01178 0.00918
Ba3 -0.00026 0.00206 -0.00108
Ba4 0.00105 0.00089 0.00262
Ba5 -0.00034 -0.00009 -0.00251
Ba6 -0.00445 -0.00371 0.00539
Sr1 -0.00540 0.00033 0.00692
Sr2 -0.00032 -0.00023 -0.00236
Sr3 0.00614 0.00225 -0.00597
Sr4 -0.00250 -0.00313 0.00160

O19 moved by 0.00066 0.00456 -0.01427; energy -160025.018180
O1 0.00122 -0.00070 -0.00454
O2 -0.00166 0.00071 0.00111
O3 -0.00105 -0.00206 -0.00187
O4 0.00201 0.00225 -0.00439
O5 -0.00021 0.00358 0.00162
O6 0.00191 -0.00104 0.00002
O7 0.00042 -0.00167 -0.00229
O8 -0.00414 0.00339 -0.01446
O9 -0.00177 -0.00410 0.00165
O10 0.00011 0.00013 0.00023
O11 0.00706 -0.00634 -0.00302
O12 -0.00010 -0.00254 0.00104
O13 -0.00056 0.00184 0.00212
O14 0.00186 0.00163 -0.00164
O15 0.00072 -0.00429 0.00602
O16 -0.00004 0.00110 0.00448
O17 0.00013 0.00106 0.00048
O18 -0.00012 0.00030 0.00293
O19 -0.02550 0.04995 0.37580
O20 0.00047 0.00045 0.00305
O21 -0.00148 0.00129 0.00307
O22 -0.00054 0.00154 0.00009
O23 0.02480 -0.01290 -0.00274
O24 -0.00080 0.01863 -0.04234
O25 -0.00095 -0.00045 -0.00025
O26 0.00040 0.00260 -0.00782
O27 -0.00007 -0.00191 -0.00137
O28 0.00083 0.00292 -0.00244
O29 -0.00183 0.00006 -0.00496
O30 0.00186 -0.00207 -0.00366
O31 0.00088 -0.00212 -0.00349
O32 0.00019 0.00180 -0.00184
O33 0.00006 -0.00209 -0.00491
O34 0.00063 0.00624 -0.00706
O35 0.00043 -0.00025 -0.00213
O36 0.00005 0.00038 -0.00199
Se1 -0.00380 0.00448 0.00027
Se2 0.00010 0.00403 0.00033
Se3 0.00117 -0.00261 -0.00189
Se4 -0.00162 -0.00220 0.01205
Se5 -0.00866 -0.07433 -0.30825
Se6 0.00225 0.00509 -0.00719
Se7 -0.00289 -0.00646 0.00226
Se8 -0.00046 -0.00108 -0.00286
Se9 0.00056 0.00112 0.00454
Se10 -0.00332 0.00442 0.00589
Se11 0.00010 -0.00288 0.00686
Se12 0.00045 -0.00026 0.00012
Pb1 -0.00009 0.00165 0.00636
Pb2 0.00744 -0.00526 0.01287
Ba1 -0.00069 0.00503 -0.00305
Ba2 -0.00241 0.01074 -0.00944
Ba3 0.00068 -0.00244 0.00173
Ba4 -0.00016 -0.00021 -0.00234
Ba5 0.00046 0.00002 0.00252
Ba6 0.00189 0.00286 -0.00517
Sr1 0.00722 0.00058 -0.00776
Sr2 -0.00028 0.00024 0.00290
Sr3 -0.00580 -0.00232 0.00551
Sr4 0.00260 0.00246 -0.00075

O20 moved by 0.01500 0.00000 0.00000; energy -160025.020083
O1 0.00125 -0.00014 -0.00006
O2 0.00775 0.00035 0.00007
O3 -0.00004 -0.00007 0.00006
O4 -0.00061 0.00068 -0.00088
O5 0.00050 0.00102 0.00230
O6 0.00083 0.00028 0.00038
O7 -0.00039 -0.00013 0.00085
O8 0.00133 -0.00018 -0.00145
O9 -0.00008 -0.00057 0.00068
O10 -0.01030 -0.00356 -0.01443
O11 0.00028 0.00026 0.00038
O12 -0.00026 -0.00116 0.00040
O13 -0.00236 -0.01879 -0.03771
O14 -0.00085 0.00041 -0.00086
O15 -0.00134 0.00128 0.00097
O16 0.00750 0.00031 0.00088
O17 0.00077 0.00494 0.00213
O18 -0.00194 -0.00012 0.00042
O19 0.00122 0.00035 -0.00017
O20 -0.08637 0.01064 0.04772
O21 -0.00053 0.00134 0.00007
O22 0.00093 -0.00021 -0.00033
O23 0.00257 -0.00242 0.00015
O24 0.00116 0.00027 0.00059
O25 0.00464 -0.00466 -0.00477
O26 -0.00153 0.00092 0.00114
O27 0.00318 -0.00186 0.00325
O28 -0.00005 0.00136 0.00070
O29 -0.00076 -0.00009 -0.00061
O30 0.00457 -0.00081 -0.00130
O31 -0.00206 -0.00112 0.00365
O32 0.00137 0.00026 -0.00201
O33 0.00050 -0.00050 -0.00088
O34 -0.00038 0.00182 -0.00091
O35 -0.00233 0.00077 -0.00164
O36 -0.00066 -0.00091 0.00034
Se1 0.00042 0.00079 -0.00003
Se2 -0.00007 0.00025 -0.00124
Se3 -0.00468 -0.00114 -0.00505
Se4 -0.00059 -0.00053 0.00134
Se5 -0.00374 -0.00040 0.00009
Se6 0.00258 0.00038 -0.00072
Se7 0.00066 -0.00274 -0.00170
Se8 0.06164 0.00983 0.00919
Se9 0.00303 -0.00052 -0.00088
Se10 -0.00353 0.00418 -0.00047
Se11 0.00315 -0.00120 0.00071
Se12 -0.00436 0.00172 0.00016
Pb1 -0.00115 -0.00114 0.00080
Pb2 -0.00100 -0.00236 0.00147
Ba1 0.00731 -0.00085 -0.00063
Ba2 -0.00188 -0.00048 0.00017
Ba3 -0.00223 -0.00175 0.00149
Ba4 0.00615 -0.00172 0.00033
Ba5 0.00096 0.00075 -0.00047
Ba6 -0.00295 -0.00199 -0.00134
Sr1 0.00120 0.00399 -0.00038
Sr2 0.00077 0.00013 0.00071
Sr3 0.00083 0.00052 -0.00015
Sr4 0.00996 0.00428 -0.00254

O20 moved by -0.01500 0.00000 0.00000; energy -160025.020082
O1 -0.00057 0.00002 -0.00023
O2 -0.00801 -0.00088 0.00025
O3 0.00010 -0.00008 0.00016
O4 0.00142 0.00008 -0.00140
O5 -0.00037 -0.00129 -0.00248
O6 0.00059 -0.00024 0.00012
O7 -0.00053 -0.00039 -0.00005
O8 -0.00107 0.00110 0.00151
O9 0.00048 0.00021 -0.00007
O10 0.01050 0.00333 0.01420
O11 -0.00033 -0.00021 -0.00026
O12 0.00007 0.00067 -0.00102
O13 0.00105 0.02014 0.03882
O14 0.00237 -0.00041 -0.00047
O15 0.00046 -0.00446 0.00121
O16 -0.00720 -0.00029 -0.00087
O17 -0.00146 -0.00428 -0.00282
O18 -0.00030 0.00081 0.00054
O19 -0.00055 0.00035 0.00086
O20 0.08684 -0.01119 -0.04374
O21 0.00015 -0.00009 0.00131
O22 -0.00076 0.00091 -0.00020
O23 -0.00141 0.00196 -0.00013
O24 -0.00035 0.00039 0.00019
O25 -0.00556 0.00388 0.00404
O26 -0.00048 0.00051 -0.00186
O27 -0.00343 0.00172 -0.00254
O28 0.00028 0.00000 -0.00193
O29 0.00006 0.00009 -0.00096
O30 0.00008 -0.00102 0.00114
O31 0.00140 0.00090 -0.00440
O32 -0.00094 0.00128 0.00086
O33 0.00010 -0.00019 -0.00116
O34 -0.00077 0.00157 -0.00051
O35 0.00141 0.00035 0.00004
O36 0.00013 -0.00014 -0.00079
Se1 0.00041 0.00019 0.00124
Se2 -0.00005 0.00070 -0.00079
Se3 0.00489 0.00046 0.00566
Se4 -0.00002 -0.00082 -0.00017
Se5 0.00145 -0.00115 -0.00082
Se6 0.00148 0.00267 -0.00228
Se7 -0.00187 0.00022 0.00252
Se8 -0.06183 -0.01047 -0.01303
Se9 -0.00045 0.00178 0.00326
Se10 -0.00121 -0.00028 0.00085
Se11 -0.00084 -0.00085 0.00284
Se12 0.00413 -0.00130 -0.00130
Pb1 0.00084 -0.00045 0.00177
Pb2 0.00072 -0.00200 0.00148
Ba1 -0.00858 0.00070 -0.00056
Ba2 0.00079 -0.00074 -0.00057
Ba3 0.00256 0.00133 -0.00083
Ba4 -0.00529 0.00239 -0.00011
Ba5 -0.00076 -0.00086 0.00054
Ba6 0.00112 0.00169 0.00094
Sr1 0.00051 -0.00300 -0.00057
Sr2 -0.00137 -0.00009 -0.00014
Sr3 -0.00047 -0.00063 -0.00027
Sr4 -0.00956 -0.00460 0.00297

O20 moved by -0.00212 0.01485 -0.00001; energy -160025.019856
O1 -0.00023 0.00086 0.00078
O2 -0.00288 -0.00214 -0.00088
O3 0.00001 0.00059 -0.00016
O4 0.00036 0.00150 0.00042
O5 0.00127 -0.00293 -0.00203
O6 0.00092 -0.00061 -0.00014
O7 -0.00030 -0.00007 0.00001
O8 -0.00052 0.00151 0.00254
O9 0.00132 0.00113 -0.00237
O10 -0.00161 -0.02144 -0.03123
O11 -0.00066 0.00137 0.00007
O12 -0.00106 0.00177 -0.00289
O13 -0.01523 0.00322 0.01812
O14 0.00125 0.00140 0.00159
O15 0.00186 0.00903 0.00065
O16 0.00031 -0.00285 0.00015
O17 0.00421 0.00332 0.00347
O18 -0.00492 0.00675 0.00068
O19 0.00021 0.00116 0.00007
O20 0.02275 -0.11431 -0.09233
O21 -0.00049 0.00133 -0.00027
O22 -0.00168 0.00174 0.00047
O23 -0.00062 0.00044 -0.00064
O24 0.00064 0.00188 0.00016
O25 -0.00697 0.00080 0.00431
O26 -0.00045 0.00079 0.00167
O27 0.00001 -0.00069 0.00008
O28 0.00066 -0.00080 0.00101
O29 -0.00029 0.00099 0.00089
O30 0.00285 -0.00040 -0.00066
O31 -0.00149 -0.00085 -0.00486
O32 -0.00072 0.00196 0.00181
O33 -0.00008 -0.00082 -0.00114
O34 -0.00065 0.00181 -0.00011
O35 0.00026 -0.00051 -0.00106
O36 0.00006 -0.00069 -0.00110
Se1 0.00064 -0.00245 0.00195
Se2 -0.00038 0.00093 0.00101
Se3 0.00152 0.00631 0.00369
Se4 0.00008 -0.00161 -0.00164
Se5 -0.00037 -0.00195 0.00018
Se6 0.00659 -0.00419 0.00183
Se7 -0.00111 -0.00183 -0.00373
Se8 -0.00373 0.09633 0.10675
Se9 0.00025 0.00238 0.00274
Se10 -0.00274 0.00224 0.00044
Se11 0.00146 -0.00136 -0.00160
Se12 0.00330 -0.00093 -0.00206
Pb1 -0.00003 -0.00049 0.00037
Pb2 -0.00086 -0.00397 0.00051
Ba1 -0.00486 0.00661 -0.00015
Ba2 -0.00096 -0.00234 0.00068
Ba3 0.00139 0.00274 -0.00108
Ba4 -0.00140 0.00528 -0.00032
Ba5 0.00034 0.00138 0.00083
Ba6 -0.00334 -0.00180 -0.00102
Sr1 0.00210 -0.00508 -0.00066
Sr2 -0.00027 -0.00046 -0.00185
Sr3 0.00065 -0.00182 -0.00040
Sr4 0.00365 0.00984 -0.00356

O20 moved by 0.00212 -0.01485 0.00001; energy -160025.019847
O1 0.00091 -0.00098 -0.00107
O2 0.00258 0.00166 0.00114
O3 0.00004 -0.00076 0.00040
O4 0.00044 -0.00075 -0.00270
O5 -0.00109 0.00262 0.00178
O6 0.00047 0.00067 0.00065
O7 -0.00062 -0.00044 0.00081
O8 0.00078 -0.00060 -0.00248
O9 -0.00094 -0.00151 0.00303
O10 0.00144 0.02097 0.03137
O11 0.00062 -0.00133 0.00006
O12 0.00090 -0.00227 0.00231
O13 0.01406 -0.00245 -0.01729
O14 0.00023 -0.00140 -0.00296
O15 -0.00264 -0.01201 0.00155
O16 -0.00015 0.00288 -0.00020
O17 -0.00500 -0.00261 -0.00417
O18 0.00270 -0.00619 0.00028
O19 0.00046 -0.00049 0.00060
O20 -0.02318 0.11661 0.09187
O21 0.00012 -0.00012 0.00159
O22 0.00191 -0.00101 -0.00103
O23 0.00180 -0.00097 0.00067
O24 0.00017 -0.00125 0.00062
O25 0.00610 -0.00152 -0.00504
O26 -0.00156 0.00065 -0.00238
O27 -0.00020 0.00050 0.00076
O28 -0.00044 0.00221 -0.00225
O29 -0.00041 -0.00099 -0.00247
O30 0.00180 -0.00147 0.00053
O31 0.00080 0.00059 0.00414
O32 0.00116 -0.00042 -0.00296
O33 0.00068 0.00013 -0.00086
O34 -0.00050 0.00157 -0.00131
O35 -0.00118 0.00165 -0.00052
O36 -0.00060 -0.00038 0.00067
Se1 0.00018 0.00347 -0.00077
Se2 0.00029 0.00003 -0.00310
Se3 -0.00136 -0.00704 -0.00292
Se4 -0.00069 0.00026 0.00282
Se5 -0.00195 0.00047 -0.00091
Se6 -0.00256 0.00728 -0.00476
Se7 -0.00005 -0.00073 0.00458
Se8 0.00332 -0.09722 -0.10701
Se9 0.00233 -0.00113 -0.00042
Se10 -0.00199 0.00173 -0.00013
Se11 0.00087 -0.00069 0.00514
Se12 -0.00357 0.00130 0.00092
Pb1 -0.00028 -0.00111 0.00217
Pb2 0.00056 -0.00038 0.00245
Ba1 0.00480 -0.00696 -0.00075
Ba2 -0.00013 0.00109 -0.00108
Ba3 -0.00102 -0.00317 0.00176
Ba4 0.00258 -0.00593 0.00065
Ba5 -0.00019 -0.00149 -0.00080
Ba6 0.00148 0.00153 0.00065
Sr1 -0.00037 0.00612 -0.00030
Sr2 -0.00033 0.00049 0.00243
Sr3 -0.00027 0.00175 0.00001
Sr4 -0.00336 -0.01049 0.00422

O20 moved by -0.00066 -0.00456 0.01427; energy -160025.018172
O1 -0.00088 0.00090 0.00119
O2 -0.00076 0.00031 -0.00251
O3 -0.00070 -0.00158 0.00151
O4 0.00055 0.00173 0.00091
O5 0.00153 -0.00105 -0.00330
O6 -0.00056 -0.00153 0.00118
O7 0.00003 -0.00066 0.00159
O8 -0.00089 0.00209 0.00330
O9 -0.00011 -0.00063 -0.00048
O10 -0.00651 -0.01710 0.04409
O11 0.00056 0.00038 0.00054
O12 0.00059 -0.00148 -0.00073
O13 -0.02465 0.01197 -0.00475
O14 -0.00007 0.00097 -0.00049
O15 -0.00056 -0.00480 -0.00373
O16 -0.00167 0.00273 -0.00530
O17 0.00065 0.00304 -0.00167
O18 0.00034 -0.00052 -0.00035
O19 -0.00024 -0.00001 -0.00202
O20 0.04483 -0.05301 -0.37778
O21 -0.00017 -0.00175 0.00009
O22 0.00013 0.00298 -0.00178
O23 0.00058 -0.00134 -0.00175
O24 0.00048 0.00013 0.00030
O25 -0.00996 0.00728 0.00328
O26 0.00007 0.00184 0.00327
O27 -0.00195 -0.00161 0.00343
O28 0.00161 0.00274 0.00132
O29 0.00010 0.00139 0.00284
O30 0.00073 -0.00302 0.00369
O31 0.00490 -0.00348 0.01301
O32 -0.00125 0.00247 0.00311
O33 0.00062 -0.00032 0.00286
O34 -0.00102 0.00100 0.00104
O35 -0.00048 0.00061 0.00382
O36 -0.00165 -0.00509 0.00663
Se1 -0.00020 0.00096 -0.00006
Se2 0.00163 0.00434 -0.00231
Se3 0.00104 -0.00480 0.00780
Se4 0.00084 -0.00118 -0.00273
Se5 -0.00079 0.00050 0.00163
Se6 0.00084 0.00343 -0.00084
Se7 -0.00073 -0.00429 -0.00037
Se8 -0.00748 0.07567 0.31770
Se9 0.00169 0.00224 -0.01021
Se10 -0.00110 0.00322 -0.00435
Se11 0.00144 -0.00247 -0.00394
Se12 0.00466 -0.00469 -0.00057
Pb1 0.00008 -0.00103 -0.00214
Pb2 -0.00077 -0.00168 -0.00173
Ba1 -0.00608 -0.00004 0.00585
Ba2 0.00024 -0.00018 0.00210
Ba3 0.00724 0.00161 -0.00562
Ba4 0.00085 -0.00939 0.00938
Ba5 -0.00479 0.00259 -0.00786
Ba6 -0.00360 -0.00275 0.00109
Sr1 0.00174 -0.00502 0.00165
Sr2 -0.00044 -0.00234 -0.00359
Sr3 -0.00028 0.00207 -0.00141
Sr4 -0.00024 -0.00235 0.00416

O20 moved by 0.00066 0.00456 -0.01427; energy -160025.018249
O1 0.00155 -0.00101 -0.00147
O2 0.00036 -0.00082 0.00275
O3 0.00074 0.00139 -0.00129
O4 0.00026 -0.00095 -0.00317
O5 -0.00137 0.00072 0.00297
O6 0.00194 0.00155 -0.00069
O7 -0.00094 0.00013 -0.00081
O8 0.00114 -0.00117 -0.00323
O9 0.00051 0.00027 0.00103
O10 0.00626 0.01631 -0.04229
O11 -0.00060 -0.00032 -0.00042
O12 -0.00076 0.00102 0.00006
O13 0.02332 -0.01097 0.00496
O14 0.00157 -0.00096 -0.00081
O15 -0.00030 0.00158 0.00591
O16 0.00177 -0.00275 0.00527
O17 -0.00133 -0.00227 0.00109
O18 -0.00260 0.00124 0.00132
O19 0.00090 0.00070 0.00269
O20 -0.04307 0.04328 0.35578
O21 -0.00021 0.00302 0.00131
O22 0.00004 -0.00226 0.00128
O23 0.00059 0.00083 0.00178
O24 0.00034 0.00052 0.00049
O25 0.00910 -0.00808 -0.00393
O26 -0.00207 -0.00038 -0.00394
O27 0.00178 0.00138 -0.00259
O28 -0.00141 -0.00139 -0.00253
O29 -0.00080 -0.00137 -0.00437
O30 0.00397 0.00119 -0.00385
O31 -0.00568 0.00332 -0.01385
O32 0.00169 -0.00092 -0.00423
O33 0.00000 -0.00038 -0.00486
O34 -0.00014 0.00239 -0.00245
O35 -0.00043 0.00050 -0.00541
O36 0.00111 0.00403 -0.00705
Se1 0.00103 0.00001 0.00130
Se2 -0.00170 -0.00330 0.00032
Se3 -0.00076 0.00416 -0.00696
Se4 -0.00144 -0.00018 0.00389
Se5 -0.00152 -0.00200 -0.00236
Se6 0.00323 -0.00039 -0.00221
Se7 -0.00044 0.00177 0.00111
Se8 0.00485 -0.06634 -0.29663
Se9 0.00089 -0.00094 0.01256
Se10 -0.00366 0.00076 0.00465
Se11 0.00089 0.00038 0.00742
Se12 -0.00490 0.00508 -0.00064
Pb1 -0.00038 -0.00055 0.00468
Pb2 0.00047 -0.00270 0.00464
Ba1 0.00605 -0.00016 -0.00675
Ba2 -0.00131 -0.00109 -0.00247
Ba3 -0.00675 -0.00204 0.00629
Ba4 0.00008 0.00984 -0.00918
Ba5 0.00484 -0.00268 0.00787
Ba6 0.00171 0.00247 -0.00143
Sr1 -0.00002 0.00598 -0.00258
Sr2 -0.00016 0.00238 0.00414
Sr3 0.00065 -0.00219 0.00097
Sr4 0.00113 0.00236 -0.00409

O21 moved by 0.01500 0.00000 0.00000; energy -160025.020064
O1 0.00555 0.00225 -0.00395
O2 0.00008 -0.00005 0.00015
O3 0.00036 0.00042 -0.00025
O4 -0.00016 0.00032 -0.00060
O5 0.00008 -0.00021 -0.00008
O6 0.00167 -0.00002 0.00023
O7 -0.00099 -0.00038 0.00031
O8 0.00071 -0.00006 -0.00070
O9 0.00138 -0.00103 -0.00134
O10 -0.00004 -0.00021 -0.00019
O11 -0.00073 0.00034 0.00112
O12 -0.00080 0.00000 -0.00028
O13 -0.00048 0.00069 0.00014
O14 0.00347 -0.00252 -0.00024
O15 -0.01082 -0.00425 -0.00895
O16 -0.00002 -0.00053 0.00035
O17 0.00055 0.00053 -0.00047
O18 -0.00208 -0.01785 -0.04233
O19 0.00135 0.00096 0.00196
O20 -0.00039 -0.00047 0.00053
O21 -0.08876 -0.00064 0.02893
O22 -0.00097 0.00075 -0.00020
O23 0.00660 0.00030 -0.00055
O24 0.00413 0.00020 0.00124
O25 -0.00150 -0.00058 -0.00006
O26 -0.00531 -0.00016 -0.00348
O27 0.00066 -0.00091 0.00081
O28 0.00101 0.00089 -0.00025
O29 -0.00212 -0.00118 0.00493
O30 0.00937 -0.00565 -0.00536
O31 0.00306 0.00782 0.00404
O32 -0.00047 0.00336 0.00035
O33 0.00156 -0.00104 -0.00230
O34 0.00318 -0.00045 0.00148
O35 -0.00255 0.00130 -0.00072
O36 -0.00049 -0.00039 0.00166
Se1 0.00239 0.00028 0.00007
Se2 -0.00038 0.00047 -0.00002
Se3 0.00008 -0.00015 0.00016
Se4 -0.00369 0.00222 0.00071
Se5 -0.00503 -0.00062 -0.00371
Se6 0.06112 0.01690 0.03074
Se7 -0.00361 -0.00107 0.00029
Se8 -0.00004 -0.00007 -0.00064
Se9 0.00302 -0.00103 -0.00224
Se10 -0.00716 0.00408 -0.00009
Se11 0.00419 -0.00284 -0.00095
Se12 0.00051 -0.00037 -0.00214
Pb1 -0.00085 -0.00210 0.00136
Pb2 0.01470 0.00363 -0.00006
Ba1 -0.00152 -0.00062 0.00008
Ba2 -0.00221 -0.00192 -0.00090
Ba3 -0.00073 -0.00003 0.00006
Ba4 0.00096 0.00365 0.00041
Ba5 0.00146 0.00051 0.00030
Ba6 -0.00030 0.00054 0.00043
Sr1 -0.00133 -0.00146 0.00160
Sr2 0.00037 0.00014 0.00012
Sr3 0.00602 -0.00013 -0.00236
Sr4 0.00595 -0.00155 0.00084

O21 moved by -0.01500 0.00000 0.00000; energy -160025.020062
O1 -0.00487 -0.00232 0.00363
O2 -0.00043 -0.00046 0.00011
O3 -0.00031 -0.00058 0.00047
O4 0.00097 0.00049 -0.00170
O5 0.00010 -0.00011 -0.00020
O6 -0.00028 0.00004 0.00026
O7 0.00007 -0.00015 0.00047
O8 -0.00046 0.00099 0.00075
O9 -0.00098 0.00065 0.00192
O10 0.00004 -0.00020 0.00017
O11 0.00069 -0.00030 -0.00103
O12 0.00063 -0.00050 -0.00037
O13 -0.00063 0.00020 0.00028
O14 -0.00197 0.00257 -0.00108
O15 0.01008 0.00137 0.01080
O16 0.00017 0.00055 -0.00039
O17 -0.00126 0.00021 -0.00016
O18 -0.00040 0.01895 0.04406
O19 -0.00072 -0.00023 -0.00123
O20 0.00029 0.00023 0.00074
O21 0.08980 0.00149 -0.02455
O22 0.00113 -0.00006 -0.00030
O23 -0.00538 -0.00082 0.00062
O24 -0.00323 0.00045 -0.00040
O25 0.00055 -0.00013 -0.00059
O26 0.00328 0.00159 0.00274
O27 -0.00088 0.00069 0.00002
O28 -0.00078 0.00051 -0.00097
O29 0.00141 0.00122 -0.00651
O30 -0.00464 0.00370 0.00511
O31 -0.00375 -0.00816 -0.00478
O32 0.00089 -0.00177 -0.00144
O33 -0.00095 0.00033 0.00028
O34 -0.00436 0.00388 -0.00297
O35 0.00166 -0.00019 -0.00085
O36 -0.00005 -0.00071 -0.00208
Se1 -0.00158 0.00072 0.00119
Se2 0.00028 0.00053 -0.00199
Se3 0.00009 -0.00051 0.00062
Se4 0.00308 -0.00363 0.00049
Se5 0.00278 -0.00089 0.00285
Se6 -0.05738 -0.01457 -0.03605
Se7 0.00244 -0.00152 0.00050
Se8 -0.00033 0.00017 -0.00098
Se9 -0.00046 0.00234 0.00456
Se10 0.00245 -0.00008 0.00041
Se11 -0.00185 0.00075 0.00452
Se12 -0.00076 0.00077 0.00093
Pb1 0.00056 0.00049 0.00120
Pb2 -0.01464 -0.00760 0.00250
Ba1 0.00148 0.00040 -0.00092
Ba2 0.00118 0.00069 0.00050
Ba3 0.00115 -0.00037 0.00060
Ba4 -0.00009 -0.00295 -0.00014
Ba5 -0.00134 -0.00059 -0.00026
Ba6 -0.00151 -0.00088 -0.00072
Sr1 0.00298 0.00240 -0.00251
Sr2 -0.00098 -0.00014 0.00042
Sr3 -0.00717 0.00021 0.00151
Sr4 -0.00583 0.00083 -0.00005

O21 moved by -0.00212 0.01485 -0.00001; energy -160025.020010
O1 0.00211 0.00163 -0.00211
O2 -0.00065 0.00090 0.00004
O3 0.00006 0.00027 0.00052
O4 0.00072 0.00050 -0.00225
O5 0.00011 -0.00007 -0.00041
O6 0.00035 0.00075 0.00110
O7 -0.00043 0.00057 0.00167
O8 -0.00011 -0.00011 -0.00058
O9 -0.00029 0.00073 0.00215
O10 0.00015 0.00046 -0.00018
O11 0.00027 0.00005 0.00156
O12 -0.00017 0.00064 0.00069
O13 -0.00023 -0.00001 -0.00025
O14 -0.00048 0.00085 -0.00105
O15 -0.00292 -0.02008 -0.03403
O16 -0.00064 0.00165 -0.00192
O17 -0.00045 0.00114 -0.00031
O18 -0.01245 -0.00142 0.01738
O19 0.00077 -0.00174 -0.00120
O20 0.00069 0.00074 -0.00151
O21 0.01108 -0.09594 -0.07731
O22 0.00209 0.00711 -0.00077
O23 -0.00106 -0.00196 -0.00081
O24 0.00014 -0.00199 0.00068
O25 -0.00321 0.00438 -0.00026
O26 -0.00189 -0.00058 -0.00189
O27 -0.00114 0.00120 0.00064
O28 0.00041 0.00234 -0.00086
O29 -0.00049 -0.00072 -0.00448
O30 -0.00655 -0.00017 0.00607
O31 0.00646 0.00606 0.00461
O32 -0.00003 0.00123 -0.00105
O33 -0.00062 0.00110 0.00122
O34 0.00035 0.00085 -0.00140
O35 -0.00088 0.00220 0.00093
O36 0.00015 -0.00223 0.00180
Se1 0.00066 0.00002 -0.00166
Se2 0.00024 -0.00044 -0.00275
Se3 0.00035 -0.00256 0.00131
Se4 -0.00152 -0.00025 0.00142
Se5 -0.00014 0.00421 0.00224
Se6 0.00196 0.09000 0.09612
Se7 0.00009 -0.00261 0.00056
Se8 -0.00063 0.00014 0.00064
Se9 0.00157 -0.00024 -0.00350
Se10 0.00058 0.00044 -0.00053
Se11 0.00071 0.00009 0.00287
Se12 0.00251 -0.00438 0.00210
Pb1 -0.00059 -0.00296 0.00056
Pb2 0.00722 0.01251 -0.00362
Ba1 -0.00063 -0.00181 0.00061
Ba2 -0.00248 -0.00199 -0.00090
Ba3 0.00010 0.00047 -0.00022
Ba4 0.00150 -0.00389 -0.00037
Ba5 0.00026 -0.00034 -0.00215
Ba6 -0.00017 0.00103 0.00138
Sr1 0.00165 0.00298 -0.00143
Sr2 0.00004 -0.00185 0.00020
Sr3 -0.00560 0.00752 -0.00036
Sr4 0.00110 -0.00642 0.00098

O21 moved by 0.00212 -0.01485 0.00001; energy -160025.019978
O1 -0.00145 -0.00175 0.00183
O2 0.00031 -0.00142 0.00022
O3 -0.00001 -0.00043 -0.00031
O4 0.00009 0.00029 -0.00003
O5 0.00007 -0.00025 0.00015
O6 0.00105 -0.00073 -0.00061
O7 -0.00049 -0.00110 -0.00089
O8 0.00036 0.00104 0.00067
O9 0.00069 -0.00112 -0.00157
O10 -0.00016 -0.00089 0.00017
O11 -0.00032 0.00000 -0.00145
O12 -0.00001 -0.00113 -0.00134
O13 -0.00091 0.00091 0.00067
O14 0.00199 -0.00086 -0.00027
O15 0.00195 0.01687 0.03648
O16 0.00082 -0.00165 0.00191
O17 -0.00025 -0.00042 -0.00034
O18 0.01022 0.00195 -0.01614
O19 -0.00010 0.00245 0.00187
O20 -0.00082 -0.00101 0.00283
O21 -0.01192 0.09969 0.07793
O22 -0.00186 -0.00625 0.00028
O23 0.00226 0.00148 0.00084
O24 0.00067 0.00264 0.00010
O25 0.00228 -0.00518 -0.00041
O26 -0.00012 0.00204 0.00120
O27 0.00096 -0.00140 0.00016
O28 -0.00018 -0.00097 -0.00036
O29 -0.00022 0.00074 0.00291
O30 0.01131 -0.00171 -0.00628
O31 -0.00724 -0.00635 -0.00535
O32 0.00047 0.00030 -0.00011
O33 0.00123 -0.00180 -0.00325
O34 -0.00149 0.00254 0.00000
O35 -0.00005 -0.00109 -0.00253
O36 -0.00070 0.00116 -0.00222
Se1 0.00017 0.00097 0.00290
Se2 -0.00034 0.00145 0.00074
Se3 -0.00018 0.00192 -0.00056
Se4 0.00092 -0.00110 -0.00027
Se5 -0.00219 -0.00576 -0.00298
Se6 0.00221 -0.08821 -0.09872
Se7 -0.00129 0.00008 0.00024
Se8 0.00029 -0.00002 -0.00231
Se9 0.00102 0.00151 0.00583
Se10 -0.00533 0.00352 0.00086
Se11 0.00163 -0.00219 0.00064
Se12 -0.00279 0.00478 -0.00321
Pb1 0.00029 0.00137 0.00200
Pb2 -0.00732 -0.01693 0.00634
Ba1 0.00058 0.00156 -0.00145
Ba2 0.00142 0.00078 0.00051
Ba3 0.00033 -0.00089 0.00085
Ba4 -0.00060 0.00463 0.00063
Ba5 -0.00014 0.00026 0.00218
Ba6 -0.00169 -0.00136 -0.00173
Sr1 0.00004 -0.00205 0.00054
Sr2 -0.00063 0.00189 0.00036
Sr3 0.00592 -0.00771 -0.00016
Sr4 -0.00076 0.00490 -0.00005

O21 moved by -0.00066 -0.00456 0.01427; energy -160025.018282
O1 -0.00607 -0.00568 0.00854
O2 0.00054 -0.00019 0.00036
O3 -0.00061 -0.00183 0.00223
O4 -0.00105 -0.00452 0.00611
O5 0.00059 -0.00062 0.00159
O6 -0.00042 0.00063 0.00197
O7 0.00019 0.00103 0.00444
O8 0.00008 0.00109 0.00546
O9 -0.00098 0.00184 0.00437
O10 -0.00130 -0.00269 0.00185
O11 0.00110 0.00114 0.00415
O12 -0.00004 0.00086 0.00177
O13 -0.00228 -0.00126 0.00141
O14 -0.00021 -0.00093 -0.00311
O15 -0.00012 -0.02261 0.04779
O16 0.00124 -0.00208 0.00001
O17 -0.00120 -0.00056 -0.00378
O18 -0.02833 0.01425 0.00381
O19 0.00221 0.00000 -0.00192
O20 -0.00085 -0.00134 0.00034
O21 0.02960 -0.04458 -0.36029
O22 0.00094 0.00052 -0.00541
O23 -0.00059 -0.00010 -0.00251
O24 -0.00033 0.00460 -0.00609
O25 0.00130 -0.00140 -0.00195
O26 0.00133 0.00166 0.00547
O27 0.00007 0.00265 -0.00188
O28 -0.00012 -0.00016 -0.00093
O29 0.00316 -0.00300 0.01157
O30 -0.00797 0.00685 0.00252
O31 0.00053 0.00200 -0.00393
O32 0.00122 -0.00449 -0.00327
O33 -0.00084 0.00129 0.00184
O34 -0.00445 0.00125 0.00254
O35 -0.00126 0.00143 -0.00095
O36 0.00118 0.00238 0.00147
Se1 0.00061 -0.00086 -0.00536
Se2 0.00085 0.00044 -0.00516
Se3 -0.00058 0.00090 -0.00096
Se4 0.00419 -0.00052 -0.00530
Se5 -0.00203 -0.00580 0.00577
Se6 0.00782 0.06169 0.29091
Se7 0.00075 0.00055 0.00372
Se8 0.00265 0.00582 -0.00334
Se9 0.00076 -0.00284 0.00164
Se10 0.00218 -0.00320 0.00145
Se11 0.00131 0.00113 -0.00933
Se12 -0.00173 0.00174 0.00345
Pb1 -0.00124 0.00161 -0.00211
Pb2 0.00239 -0.00038 -0.00092
Ba1 0.00098 0.00085 0.00231
Ba2 -0.00346 -0.00380 0.00055
Ba3 0.00055 -0.00117 -0.00320
Ba4 0.00144 -0.00561 0.00264
Ba5 -0.00017 -0.00264 -0.00422
Ba6 -0.00652 0.00216 -0.01083
Sr1 0.00768 0.00312 -0.00797
Sr2 -0.00061 0.00246 -0.00055
Sr3 -0.00303 -0.00104 0.00978
Sr4 -0.00107 -0.00208 0.01140

O21 moved by 0.00066 0.00456 -0.01427; energy -160025.018368
O1 0.00680 0.00563 -0.00889
O2 -0.00088 -0.00032 -0.00011
O3 0.00067 0.00167 -0.00200
O4 0.00185 0.00531 -0.00839
O5 -0.00040 0.00028 -0.00188
O6 0.00181 -0.00059 -0.00147
O7 -0.00110 -0.00154 -0.00364
O8 0.00019 -0.00017 -0.00539
O9 0.00137 -0.00222 -0.00378
O10 0.00127 0.00222 -0.00187
O11 -0.00114 -0.00107 -0.00402
O12 -0.00013 -0.00133 -0.00241
O13 0.00113 0.00213 -0.00100
O14 0.00173 0.00091 0.00179
O15 -0.00073 0.01903 -0.04372
O16 -0.00107 0.00210 -0.00009
O17 0.00050 0.00130 0.00314
O18 0.02583 -0.01333 -0.00293
O19 -0.00155 0.00067 0.00253
O20 0.00074 0.00109 0.00088
O21 -0.02964 0.03775 0.33806
O22 -0.00077 0.00015 0.00491
O23 0.00174 -0.00041 0.00251
O24 0.00110 -0.00399 0.00691
O25 -0.00226 0.00071 0.00130
O26 -0.00332 -0.00022 -0.00613
O27 -0.00029 -0.00287 0.00272
O28 0.00036 0.00156 -0.00029
O29 -0.00396 0.00312 -0.01328
O30 0.01271 -0.00878 -0.00261
O31 -0.00114 -0.00213 0.00333
O32 -0.00080 0.00609 0.00219
O33 0.00146 -0.00198 -0.00383
O34 0.00336 0.00210 -0.00394
O35 0.00033 -0.00030 -0.00060
O36 -0.00175 -0.00352 -0.00186
Se1 0.00021 0.00181 0.00656
Se2 -0.00093 0.00055 0.00313
Se3 0.00074 -0.00156 0.00177
Se4 -0.00483 -0.00083 0.00647
Se5 -0.00021 0.00432 -0.00642
Se6 -0.00461 -0.05088 -0.27128
Se7 -0.00197 -0.00310 -0.00293
Se8 -0.00296 -0.00559 0.00176
Se9 0.00184 0.00415 0.00059
Se10 -0.00689 0.00716 -0.00118
Se11 0.00100 -0.00318 0.01286
Se12 0.00149 -0.00135 -0.00468
Pb1 0.00094 -0.00324 0.00464
Pb2 -0.00201 -0.00344 0.00313
Ba1 -0.00102 -0.00112 -0.00311
Ba2 0.00239 0.00258 -0.00091
Ba3 -0.00012 0.00078 0.00383
Ba4 -0.00056 0.00630 -0.00234
Ba5 0.00029 0.00258 0.00422
Ba6 0.00458 -0.00248 0.01046
Sr1 -0.00591 -0.00220 0.00707
Sr2 0.00001 -0.00247 0.00108
Sr3 0.00331 0.00099 -0.01032
Sr4 0.00123 0.00118 -0.01055

O22 moved by 0.01500 0.00000 0.00000; energy -160025.020183
O1 0.00075 -0.00024 -0.00054
O2 -0.00177 0.00140 0.00150
O3 0.00044 -0.00008 -0.00016
O4 0.00023 0.00039 -0.00127
O5 -0.00074 -0.00042 -0.00027
O6 0.00255 0.00040 0.00164
O7 -0.00097 0.00000 -0.00110
O8 0.00031 0.00043 -0.00036
O9 0.00299 0.00066 -0.00162
O10 0.00047 -0.00145 -0.00139
O11 -0.00188 -0.00003 0.00009
O12 -0.00124 0.00131 -0.00333
O13 0.00065 0.00022 0.00037
O14 0.00703 -0.00081 0.00106
O15 -0.00058 0.00018 0.00040
O16 -0.00137 -0.00002 0.00050
O17 0.00486 0.00081 -0.00019
O18 -0.00128 0.00418 -0.00108
O19 0.00043 -0.00068 0.00067
O20 0.00079 -0.00181 0.00017
O21 -0.00124 0.00245 0.00210
O22 -0.07316 -0.03348 0.01766
O23 0.00181 -0.00050 0.00037
O24 0.00140 -0.00313 0.00053
O25 -0.01574 -0.03920 0.01318
O26 -0.00242 0.00069 -0.00167
O27 0.00009 0.00387 -0.00171
O28 0.00145 0.00077 -0.00086
O29 -0.00098 0.00061 0.00072
O30 0.00159 -0.00165 -0.00014
O31 0.00040 0.00016 -0.00033
O32 -0.00976 -0.00461 -0.00663
O33 0.00024 -0.00056 -0.00218
O34 -0.00005 0.00191 -0.00086
O35 0.00054 0.00003 -0.00010
O36 0.00004 -0.00061 -0.00008
Se1 0.00141 -0.00167 0.00273
Se2 -0.00171 0.00111 0.00014
Se3 0.00440 -0.00014 -0.00060
Se4 -0.00095 -0.00061 0.00104
Se5 -0.00105 0.00141 -0.00170
Se6 0.00459 -0.00293 -0.00057
Se7 -0.00575 -0.00030 0.00167
Se8 -0.00097 0.00126 0.00002
Se9 0.00032 0.00072 0.00118
Se10 -0.00239 0.00128 0.00193
Se11 0.00233 -0.00140 0.00137
Se12 0.07969 0.07500 -0.03007
Pb1 -0.00103 -0.00105 0.00315
Pb2 0.00478 -0.00010 0.00140
Ba1 -0.00309 -0.00173 -0.00186
Ba2 0.00779 -0.00184 0.00511
Ba3 -0.00047 -0.00060 0.00046
Ba4 -0.00236 0.00008 0.00214
Ba5 0.00070 0.00023 0.00088
Ba6 -0.00019 -0.00001 0.00034
Sr1 -0.00043 0.00013 0.00011
Sr2 -0.00056 0.00069 -0.00253
Sr3 -0.00228 -0.00162 -0.00148
Sr4 0.00135 0.00091 0.00004

O22 moved by -0.01500 0.00000 0.00000; energy -160025.020172
O1 -0.00010 0.00015 0.00026
O2 0.00142 -0.00190 -0.00125
O3 -0.00039 -0.00010 0.00042
O4 0.00058 0.00038 -0.00097
O5 0.00093 0.00010 0.00000
O6 -0.00117 -0.00038 -0.00109
O7 0.00007 -0.00053 0.00196
O8 -0.00006 0.00050 0.00047
O9 -0.00261 -0.00104 0.00228
O10 -0.00049 0.00105 0.00141
O11 0.00183 0.00008 0.00008
O12 0.00108 -0.00181 0.00274
O13 -0.00180 0.00066 0.00005
O14 -0.00555 0.00083 -0.00242
O15 -0.00028 -0.00339 0.00176
O16 0.00153 0.00003 -0.00056
O17 -0.00554 -0.00005 -0.00054
O18 -0.00096 -0.00354 0.00204
O19 0.00025 0.00136 -0.00002
O20 -0.00090 0.00157 0.00108
O21 0.00086 -0.00123 -0.00079
O22 0.07486 0.03522 -0.01977
O23 -0.00063 -0.00002 -0.00036
O24 -0.00059 0.00374 0.00024
O25 0.01467 0.03889 -0.01398
O26 0.00042 0.00075 0.00100
O27 -0.00032 -0.00413 0.00255
O28 -0.00123 0.00068 -0.00039
O29 0.00029 -0.00058 -0.00227
O30 0.00308 -0.00021 0.00001
O31 -0.00108 -0.00042 -0.00038
O32 0.01013 0.00616 0.00590
O33 0.00036 -0.00014 0.00020
O34 -0.00112 0.00147 -0.00055
O35 -0.00143 0.00107 -0.00146
O36 -0.00058 -0.00048 -0.00032
Se1 -0.00057 0.00267 -0.00158
Se2 0.00163 -0.00012 -0.00225
Se3 -0.00422 -0.00052 0.00139
Se4 0.00036 -0.00075 0.00011
Se5 -0.00127 -0.00290 0.00099
Se6 -0.00047 0.00605 -0.00235
Se7 0.00458 -0.00233 -0.00078
Se8 0.00064 -0.00112 -0.00166
Se9 0.00224 0.00058 0.00115
Se10 -0.00234 0.00272 -0.00165
Se11 -0.00001 -0.00066 0.00212
Se12 -0.08112 -0.07597 0.02949
Pb1 0.00081 -0.00050 -0.00073
Pb2 -0.00506 -0.00435 0.00154
Ba1 0.00310 0.00149 0.00107
Ba2 -0.00859 0.00048 -0.00509
Ba3 0.00091 0.00019 0.00016
Ba4 0.00270 0.00072 -0.00158
Ba5 -0.00059 -0.00032 -0.00090
Ba6 -0.00170 -0.00030 -0.00074
Sr1 0.00217 0.00084 -0.00106
Sr2 -0.00012 -0.00071 0.00307
Sr3 0.00267 0.00156 0.00109
Sr4 -0.00126 -0.00149 0.00086

O22 moved by -0.00212 0.01485 -0.00001; energy -160025.018331
O1 0.00029 -0.00313 0.00070
O2 0.00114 -0.00173 0.00186
O3 -0.00006 0.00036 -0.00166
O4 0.00040 -0.00039 -0.00155
O5 0.00058 0.00133 0.00208
O6 0.00084 -0.00010 -0.00334
O7 -0.00084 -0.00026 -0.00402
O8 0.00023 0.00063 -0.00047
O9 -0.00187 -0.00132 -0.00135
O10 0.00008 -0.00001 0.00044
O11 0.00041 -0.00026 -0.00314
O12 0.00141 -0.00078 -0.00316
O13 -0.00083 0.00189 0.00095
O14 0.00079 -0.00281 -0.00009
O15 0.00242 0.00812 -0.00054
O16 0.00045 0.00236 0.00192
O17 -0.00064 -0.00211 0.00176
O18 0.00340 0.00142 -0.00058
O19 -0.00056 0.00205 -0.00048
O20 -0.00073 0.00139 0.00383
O21 0.00034 0.00702 0.00285
O22 -0.02559 -0.33087 0.16656
O23 -0.00120 0.00261 0.00002
O24 -0.00276 0.00587 0.00063
O25 -0.02646 0.02756 -0.01376
O26 0.00215 0.00165 0.00362
O27 0.00185 0.00983 -0.00430
O28 0.00029 -0.00232 -0.00035
O29 0.00010 -0.00215 -0.00012
O30 -0.00172 0.00515 -0.00026
O31 -0.00030 0.00183 0.00032
O32 -0.00270 -0.02073 -0.02553
O33 -0.00006 0.00031 -0.00206
O34 -0.00167 0.00177 0.00020
O35 -0.00357 0.00324 -0.00298
O36 -0.00022 0.00146 -0.00067
Se1 -0.00061 0.00045 0.00555
Se2 -0.00002 0.00024 0.00146
Se3 -0.00177 -0.00038 -0.00295
Se4 -0.00021 0.00062 0.00027
Se5 0.00042 -0.00678 0.00142
Se6 -0.00441 -0.00649 -0.00094
Se7 -0.00042 0.00444 -0.00182
Se8 -0.00019 -0.00216 -0.00284
Se9 0.00337 -0.00199 0.00119
Se10 0.00108 -0.00337 0.00325
Se11 -0.00055 0.00021 0.00159
Se12 0.05914 0.30699 -0.12227
Pb1 -0.00473 -0.00285 0.00951
Pb2 0.00311 -0.00593 -0.01507
Ba1 -0.00364 -0.00379 -0.00316
Ba2 0.00248 0.00471 0.00357
Ba3 -0.00046 -0.00066 0.00007
Ba4 -0.00361 0.01120 -0.00113
Ba5 0.00035 -0.00101 0.00051
Ba6 0.00006 -0.00195 0.00120
Sr1 0.00005 -0.00057 0.00176
Sr2 0.00501 0.00381 0.00677
Sr3 -0.00216 -0.00143 -0.00316
Sr4 0.00235 -0.01218 -0.00211

O22 moved by 0.00212 -0.01485 0.00001; energy -160025.018421
O1 0.00040 0.00305 -0.00099
O2 -0.00148 0.00116 -0.00165
O3 0.00011 -0.00051 0.00188
O4 0.00040 0.00117 -0.00072
O5 -0.00040 -0.00168 -0.00239
O6 0.00054 0.00012 0.00384
O7 -0.00007 -0.00025 0.00479
O8 0.00003 0.00029 0.00056
O9 0.00225 0.00097 0.00192
O10 -0.00010 -0.00047 -0.00046
O11 -0.00045 0.00034 0.00326
O12 -0.00156 0.00036 0.00245
O13 -0.00030 -0.00102 -0.00052
O14 0.00074 0.00282 -0.00121
O15 -0.00331 -0.01140 0.00274
O16 -0.00028 -0.00240 -0.00194
O17 -0.00008 0.00283 -0.00235
O18 -0.00572 -0.00074 0.00156
O19 0.00124 -0.00133 0.00117
O20 0.00061 -0.00168 -0.00253
O21 -0.00076 -0.00593 -0.00148
O22 0.02184 0.31069 -0.15253
O23 0.00237 -0.00313 0.00001
O24 0.00364 -0.00526 0.00017
O25 0.02496 -0.02728 0.01256
O26 -0.00419 -0.00021 -0.00435
O27 -0.00203 -0.00999 0.00511
O28 -0.00005 0.00367 -0.00086
O29 -0.00082 0.00217 -0.00141
O30 0.00638 -0.00704 0.00013
O31 -0.00039 -0.00209 -0.00103
O32 0.00303 0.02177 0.02430
O33 0.00067 -0.00101 0.00003
O34 0.00053 0.00162 -0.00162
O35 0.00263 -0.00211 0.00137
O36 -0.00033 -0.00254 0.00025
Se1 0.00144 0.00046 -0.00431
Se2 -0.00007 0.00075 -0.00347
Se3 0.00190 -0.00014 0.00379
Se4 -0.00040 -0.00199 0.00089
Se5 -0.00273 0.00530 -0.00219
Se6 0.00854 0.00958 -0.00209
Se7 -0.00077 -0.00695 0.00254
Se8 -0.00015 0.00237 0.00119
Se9 -0.00078 0.00327 0.00115
Se10 -0.00583 0.00737 -0.00292
Se11 0.00290 -0.00229 0.00191
Se12 -0.05465 -0.28589 0.10710
Pb1 0.00443 0.00125 -0.00697
Pb2 -0.00341 0.00154 0.01808
Ba1 0.00360 0.00359 0.00229
Ba2 -0.00346 -0.00605 -0.00384
Ba3 0.00089 0.00027 0.00059
Ba4 0.00430 -0.01056 0.00149
Ba5 -0.00024 0.00094 -0.00047
Ba6 -0.00195 0.00165 -0.00158
Sr1 0.00170 0.00151 -0.00272
Sr2 -0.00561 -0.00375 -0.00622
Sr3 0.00255 0.00131 0.00275
Sr4 -0.00225 0.01150 0.00296

O22 moved by -0.00066 -0.00456 0.01427; energy -160025.018732
O1 -0.00145 0.00136 0.00100
O2 -0.00063 0.00401 -0.00006
O3 -0.00048 -0.00179 0.00309
O4 0.00039 -0.00056 0.00074
O5 0.00040 0.00093 0.00175
O6 -0.00019 -0.00027 0.00627
O7 0.00044 -0.00092 0.00817
O8 -0.00001 0.00092 0.00213
O9 0.00299 0.00002 0.00470
O10 -0.00030 0.00072 0.00078
O11 0.00035 -0.00086 0.00465
O12 -0.00311 -0.00364 0.00788
O13 -0.00083 -0.00001 0.00007
O14 0.00090 0.00104 -0.00298
O15 -0.00293 -0.00948 0.00159
O16 0.00069 0.00136 -0.00275
O17 -0.00108 0.00142 -0.00642
O18 -0.00386 -0.00234 0.00011
O19 0.00124 -0.00256 -0.00056
O20 0.00001 0.00026 -0.00161
O21 -0.00022 -0.00201 -0.00547
O22 0.02992 0.24849 -0.19675
O23 0.00159 -0.00162 -0.00072
O24 0.00173 -0.00165 -0.00276
O25 0.02054 -0.01688 -0.00246
O26 -0.00062 0.00090 0.00117
O27 -0.00196 -0.00525 0.00202
O28 -0.00022 0.00257 -0.00218
O29 0.00025 0.00205 0.00060
O30 0.00261 0.00065 -0.00008
O31 -0.00033 -0.00120 -0.00131
O32 -0.01131 -0.01864 0.04102
O33 0.00038 -0.00094 0.00088
O34 -0.00137 0.00173 -0.00046
O35 0.00143 -0.00128 0.00070
O36 -0.00024 -0.00153 0.00042
Se1 0.00159 0.00511 -0.00815
Se2 0.00042 0.00099 -0.00638
Se3 0.00050 -0.00582 0.00178
Se4 0.00121 -0.00159 -0.00096
Se5 -0.00267 0.00173 0.00138
Se6 0.00661 0.00948 0.00412
Se7 0.00007 -0.00284 0.00673
Se8 0.00056 0.00029 -0.00023
Se9 0.00014 0.00247 0.00129
Se10 -0.00164 0.00395 -0.00205
Se11 0.00110 -0.00082 -0.00019
Se12 -0.04801 -0.20315 0.14011
Pb1 0.00722 0.00457 -0.01037
Pb2 -0.00036 -0.01070 0.00747
Ba1 0.00201 0.00114 0.00298
Ba2 -0.00138 -0.00259 0.00330
Ba3 0.00001 -0.00077 -0.00189
Ba4 0.00533 -0.00498 0.00557
Ba5 -0.00006 -0.00040 -0.00294
Ba6 -0.00136 0.00067 -0.00326
Sr1 0.00143 0.00198 -0.00281
Sr2 -0.00700 -0.00058 -0.00552
Sr3 0.00120 0.00015 0.00301
Sr4 -0.00161 0.00671 0.00384

O22 moved by 0.00066 0.00456 -0.01427; energy -160025.018675
O1 0.00214 -0.00150 -0.00126
O2 0.00030 -0.00450 0.00031
O3 0.00054 0.00160 -0.00284
O4 0.00041 0.00130 -0.00298
O5 -0.00021 -0.00125 -0.00202
O6 0.00161 0.00033 -0.00575
O7 -0.00137 0.00041 -0.00735
O8 0.00027 0.00000 -0.00203
O9 -0.00254 -0.00039 -0.00409
O10 0.00028 -0.00115 -0.00079
O11 -0.00038 0.00091 -0.00451
O12 0.00289 0.00315 -0.00842
O13 -0.00031 0.00089 0.00035
O14 0.00062 -0.00104 0.00165
O15 0.00203 0.00621 0.00057
O16 -0.00052 -0.00134 0.00268
O17 0.00031 -0.00069 0.00573
O18 0.00157 0.00299 0.00083
O19 -0.00056 0.00322 0.00119
O20 -0.00013 -0.00053 0.00287
O21 -0.00016 0.00329 0.00675
O22 -0.03321 -0.26610 0.20451
O23 -0.00043 0.00111 0.00072
O24 -0.00093 0.00234 0.00350
O25 -0.02160 0.01639 0.00197
O26 -0.00136 0.00055 -0.00181
O27 0.00174 0.00502 -0.00117
O28 0.00045 -0.00122 0.00099
O29 -0.00095 -0.00202 -0.00211
O30 0.00204 -0.00248 -0.00004
O31 -0.00036 0.00095 0.00060
O32 0.01223 0.02130 -0.04352
O33 0.00023 0.00027 -0.00284
O34 0.00020 0.00164 -0.00094
O35 -0.00233 0.00240 -0.00226
O36 -0.00030 0.00045 -0.00081
Se1 -0.00076 -0.00407 0.00932
Se2 -0.00053 0.00001 0.00431
Se3 -0.00033 0.00513 -0.00100
Se4 -0.00182 0.00025 0.00208
Se5 0.00034 -0.00325 -0.00205
Se6 -0.00249 -0.00634 -0.00697
Se7 -0.00120 0.00033 -0.00596
Se8 -0.00089 -0.00011 -0.00140
Se9 0.00243 -0.00119 0.00102
Se10 -0.00307 0.00002 0.00232
Se11 0.00122 -0.00123 0.00366
Se12 0.05052 0.22078 -0.14892
Pb1 -0.00763 -0.00622 0.01291
Pb2 0.00011 0.00619 -0.00472
Ba1 -0.00202 -0.00135 -0.00377
Ba2 0.00074 0.00121 -0.00315
Ba3 0.00041 0.00034 0.00251
Ba4 -0.00451 0.00562 -0.00516
Ba5 0.00018 0.00028 0.00292
Ba6 -0.00053 -0.00095 0.00286
Sr1 0.00031 -0.00101 0.00187
Sr2 0.00642 0.00062 0.00599
Sr3 -0.00083 -0.00027 -0.00342
Sr4 0.00170 -0.00734 -0.00295

O23 moved by 0.01500 0.00000 0.00000; energy -160025.017793
O1 -0.00083 0.00006 -0.00021
O2 -0.00211 -0.00163 0.00064
O3 -0.00065 0.00040 0.00009
O4 0.00183 0.00012 -0.00052
O5 0.00015 0.00030 -0.00103
O6 -0.00027 -0.00056 -0.00076
O7 0.00032 -0.00057 -0.00043
O8 -0.00159 0.00082 -0.00013
O9 -0.00176 -0.00032 -0.00053
O10 0.00079 -0.00261 0.00093
O11 0.00285 -0.00104 -0.00141
O12 0.00092 -0.00039 -0.00036
O13 0.00453 -0.00460 0.00572
O14 -0.00150 0.00107 -0.00049
O15 0.00583 -0.00254 0.00168
O16 0.00024 0.00442 -0.00131
O17 -0.00109 -0.00336 -0.00013
O18 0.01476 0.00824 0.00324
O19 -0.00073 -0.01462 -0.02952
O20 0.00192 -0.00107 0.00042
O21 0.00577 -0.00019 -0.00056
O22 0.00132 -0.00125 0.00032
O23 -0.38742 0.11518 0.03193
O24 -0.00752 -0.03122 0.01345
O25 0.00034 -0.00084 -0.00016
O26 0.00157 0.00121 0.00097
O27 -0.00170 0.00108 0.00001
O28 -0.00121 -0.00225 -0.00081
O29 0.00277 0.00107 -0.00243
O30 0.00108 0.00078 0.00302
O31 0.00567 -0.00786 -0.01253
O32 0.00042 0.00001 -0.00055
O33 -0.00022 -0.00024 -0.00047
O34 -0.00228 0.00275 -0.00132
O35 0.00321 -0.00154 -0.00245
O36 0.00024 0.00037 -0.00275
Se1 -0.00219 0.00097 0.00082
Se2 0.00063 0.00075 -0.00003
Se3 0.00085 -0.00146 0.00181
Se4 0.00064 -0.00181 0.00084
Se5 0.37359 -0.07422 -0.00871
Se6 -0.01058 0.00561 0.00025
Se7 0.00302 0.00323 -0.00046
Se8 -0.00566 0.00340 -0.00156
Se9 0.00052 0.00302 0.00846
Se10 0.00189 0.00037 0.00041
Se11 -0.00073 0.00000 0.00210
Se12 -0.00036 0.00196 -0.00109
Pb1 0.00045 -0.00003 0.00204
Pb2 -0.00615 -0.00103 -0.00554
Ba1 0.00390 0.01037 -0.00041
Ba2 -0.00207 0.00759 0.00275
Ba3 0.00211 0.00027 0.00019
Ba4 0.00025 0.00007 0.00025
Ba5 -0.00162 -0.00032 0.00015
Ba6 -0.00521 -0.00402 0.00440
Sr1 0.00608 -0.00398 -0.01091
Sr2 -0.00061 0.00054 0.00016
Sr3 0.00254 -0.00650 0.00415
Sr4 -0.00694 -0.00394 -0.00167

O23 moved by -0.01500 0.00000 0.00000; energy -160025.017616
O1 0.00151 -0.00017 -0.00007
O2 0.00179 0.00114 -0.00040
O3 0.00071 -0.00056 0.00015
O4 -0.00104 0.00066 -0.00174
O5 0.00004 -0.00063 0.00075
O6 0.00166 0.00060 0.00127
O7 -0.00123 0.00007 0.00124
O8 0.00185 0.00009 0.00022
O9 0.00217 -0.00004 0.00113
O10 -0.00081 0.00218 -0.00095
O11 -0.00291 0.00111 0.00156
O12 -0.00109 -0.00007 -0.00027
O13 -0.00575 0.00546 -0.00528
O14 0.00300 -0.00105 -0.00084
O15 -0.00672 -0.00061 0.00051
O16 -0.00001 -0.00437 0.00123
O17 0.00037 0.00417 -0.00051
O18 -0.01698 -0.00742 -0.00225
O19 0.00154 0.01559 0.03086
O20 -0.00206 0.00080 0.00085
O21 -0.00621 0.00146 0.00187
O22 -0.00112 0.00201 -0.00087
O23 0.42040 -0.12890 -0.03425
O24 0.00868 0.03242 -0.01296
O25 -0.00129 0.00013 -0.00050
O26 -0.00358 0.00023 -0.00165
O27 0.00153 -0.00125 0.00086
O28 0.00145 0.00369 -0.00039
O29 -0.00346 -0.00105 0.00088
O30 0.00366 -0.00267 -0.00318
O31 -0.00635 0.00753 0.01173
O32 0.00002 0.00155 -0.00057
O33 0.00086 -0.00041 -0.00144
O34 0.00112 0.00061 -0.00009
O35 -0.00412 0.00266 0.00086
O36 -0.00079 -0.00146 0.00234
Se1 0.00303 -0.00001 0.00038
Se2 -0.00072 0.00023 -0.00201
Se3 -0.00069 0.00077 -0.00100
Se4 -0.00125 0.00046 0.00030
Se5 -0.40873 0.08471 0.01018
Se6 0.01476 -0.00265 -0.00323
Se7 -0.00423 -0.00585 0.00125
Se8 0.00534 -0.00322 -0.00009
Se9 0.00209 -0.00177 -0.00619
Se10 -0.00676 0.00360 -0.00020
Se11 0.00306 -0.00206 0.00141
Se12 0.00010 -0.00161 -0.00006
Pb1 -0.00075 -0.00161 0.00047
Pb2 0.00585 -0.00335 0.00855
Ba1 -0.00383 -0.01068 -0.00042
Ba2 0.00099 -0.00892 -0.00315
Ba3 -0.00167 -0.00068 0.00044
Ba4 0.00065 0.00057 0.00004
Ba5 0.00172 0.00023 -0.00016
Ba6 0.00333 0.00377 -0.00483
Sr1 -0.00424 0.00501 0.01016
Sr2 0.00001 -0.00052 0.00038
Sr3 -0.00193 0.00666 -0.00489
Sr4 0.00704 0.00338 0.00259

O23 moved by -0.00212 0.01485 -0.00001; energy -160025.019460
O1 0.00078 0.00075 -0.00028
O2 0.00146 0.00218 -0.00168
O3 0.00013 0.00021 0.00068
O4 0.00034 0.00017 -0.00137
O5 0.00030 -0.00092 -0.00159
O6 0.00040 0.00090 0.00106
O7 -0.00057 0.00040 0.00136
O8 0.00051 -0.00038 -0.00019
O9 0.00089 0.00130 0.00213
O10 -0.00054 0.00202 -0.00116
O11 -0.00142 0.00089 0.00131
O12 -0.00033 0.00090 -0.00028
O13 -0.00614 0.00235 -0.00539
O14 -0.00019 0.00228 -0.00072
O15 -0.00185 -0.00468 0.00119
O16 0.00311 0.00040 -0.00128
O17 -0.00093 0.00778 0.00093
O18 0.00464 0.00066 0.00131
O19 -0.02028 -0.00024 0.01585
O20 -0.00249 0.00040 -0.00042
O21 -0.00048 -0.00091 0.00053
O22 -0.00032 0.00342 -0.00087
O23 0.18131 -0.14514 -0.01147
O24 -0.04180 0.02201 -0.01157
O25 -0.00090 0.00100 -0.00019
O26 -0.00214 -0.00069 -0.00233
O27 0.00192 -0.00156 0.00425
O28 0.00023 0.00422 0.00076
O29 -0.00122 0.00056 -0.00261
O30 0.00471 -0.00362 -0.00035
O31 -0.00551 0.00133 0.00812
O32 0.00040 0.00213 0.00011
O33 0.00078 0.00011 0.00052
O34 -0.00055 0.00137 -0.00184
O35 -0.00215 0.00185 0.00057
O36 -0.00062 -0.00253 0.00103
Se1 0.00137 -0.00063 0.00005
Se2 0.00031 -0.00055 -0.00250
Se3 -0.00105 -0.00213 0.00267
Se4 -0.00056 -0.00124 0.00101
Se5 -0.12173 0.08812 0.00416
Se6 0.00274 0.00581 -0.00138
Se7 -0.00038 -0.00726 -0.00086
Se8 0.00366 -0.00169 0.00078
Se9 0.00188 0.00005 -0.00439
Se10 -0.00519 0.00614 -0.00316
Se11 0.00218 -0.00022 0.00347
Se12 -0.00042 -0.00329 -0.00038
Pb1 -0.00038 -0.00247 -0.00029
Pb2 0.00398 -0.00167 0.00792
Ba1 0.00003 0.01099 0.00045
Ba2 0.00062 -0.00761 -0.00287
Ba3 -0.00014 -0.00010 0.00176
Ba4 0.00068 -0.00280 -0.00011
Ba5 0.00014 0.00008 -0.00007
Ba6 0.00049 0.00327 -0.00124
Sr1 -0.00086 0.00836 0.00145
Sr2 -0.00012 -0.00133 -0.00017
Sr3 0.00044 0.00823 -0.00277
Sr4 0.00082 0.00098 0.00033

O23 moved by 0.00212 -0.01485 0.00001; energy -160025.019468
O1 -0.00010 -0.00087 -0.00001
O2 -0.00185 -0.00272 0.00197
O3 -0.00008 -0.00039 -0.00047
O4 0.00046 0.00062 -0.00091
O5 -0.00012 0.00061 0.00134
O6 0.00100 -0.00087 -0.00057
O7 -0.00035 -0.00093 -0.00057
O8 -0.00026 0.00132 0.00026
O9 -0.00051 -0.00170 -0.00153
O10 0.00053 -0.00248 0.00117
O11 0.00139 -0.00085 -0.00120
O12 0.00016 -0.00140 -0.00035
O13 0.00508 -0.00148 0.00592
O14 0.00172 -0.00230 -0.00061
O15 0.00104 0.00157 0.00095
O16 -0.00300 -0.00037 0.00125
O17 0.00023 -0.00720 -0.00161
O18 -0.00687 -0.00002 -0.00035
O19 0.02065 0.00069 -0.01515
O20 0.00241 -0.00066 0.00172
O21 0.00011 0.00214 0.00085
O22 0.00050 -0.00271 0.00035
O23 -0.17379 0.14593 0.01165
O24 0.04135 -0.02073 0.01194
O25 -0.00005 -0.00172 -0.00048
O26 0.00013 0.00215 0.00164
O27 -0.00216 0.00140 -0.00352
O28 0.00001 -0.00287 -0.00202
O29 0.00051 -0.00055 0.00108
O30 -0.00005 0.00178 0.00026
O31 0.00491 -0.00157 -0.00894
O32 0.00003 -0.00059 -0.00125
O33 -0.00017 -0.00078 -0.00250
O34 -0.00061 0.00201 0.00044
O35 0.00126 -0.00074 -0.00216
O36 0.00008 0.00147 -0.00145
Se1 -0.00055 0.00163 0.00117
Se2 -0.00041 0.00157 0.00047
Se3 0.00125 0.00147 -0.00192
Se4 -0.00005 -0.00011 0.00016
Se5 0.11423 -0.08956 -0.00444
Se6 0.00131 -0.00276 -0.00159
Se7 -0.00083 0.00479 0.00171
Se8 -0.00404 0.00186 -0.00245
Se9 0.00069 0.00123 0.00675
Se10 0.00045 -0.00227 0.00352
Se11 0.00015 -0.00187 0.00002
Se12 0.00019 0.00370 -0.00077
Pb1 0.00009 0.00087 0.00286
Pb2 -0.00427 -0.00265 -0.00500
Ba1 0.00004 -0.01279 -0.00137
Ba2 -0.00171 0.00646 0.00247
Ba3 0.00058 -0.00030 -0.00116
Ba4 0.00020 0.00350 0.00039
Ba5 -0.00003 -0.00017 0.00006
Ba6 -0.00240 -0.00363 0.00091
Sr1 0.00265 -0.00749 -0.00236
Sr2 -0.00048 0.00136 0.00073
Sr3 0.00011 -0.00829 0.00213
Sr4 -0.00076 -0.00171 0.00053

O23 moved by -0.00066 -0.00456 0.01427; energy -160025.020113
O1 0.00011 -0.00016 0.00097
O2 -0.00026 -0.00070 0.00043
O3 -0.00026 0.00062 0.00142
O4 0.00129 -0.00170 0.00209
O5 0.00016 -0.00058 0.00101
O6 -0.00006 0.00035 0.00085
O7 -0.00042 0.00035 0.00158
O8 -0.00049 0.00021 0.00442
O9 0.00012 0.00165 0.00096
O10 0.00060 -0.00246 0.00112
O11 -0.00087 0.00095 0.00114
O12 -0.00007 -0.00006 -0.00014
O13 0.00608 -0.00497 0.00358
O14 0.00171 -0.00239 -0.00090
O15 0.00032 -0.00001 -0.00061
O16 -0.00227 -0.00138 -0.00050
O17 -0.00010 -0.00154 -0.00169
O18 -0.00160 0.00069 -0.00295
O19 -0.03701 0.01554 0.00333
O20 0.00066 -0.00083 -0.00098
O21 -0.00115 0.00028 -0.00197
O22 0.00046 -0.00039 -0.00082
O23 0.01111 0.02688 -0.07767
O24 0.02802 -0.01126 -0.00342
O25 -0.00024 -0.00051 -0.00078
O26 -0.00069 0.00054 0.00171
O27 0.00083 0.00226 -0.00107
O28 0.00040 -0.00025 -0.00101
O29 -0.00144 -0.00109 0.00350
O30 0.00505 -0.00078 -0.00100
O31 -0.00384 0.00468 0.00212
O32 0.00019 0.00022 -0.00074
O33 0.00228 0.00230 0.00310
O34 -0.00023 -0.00105 0.00249
O35 -0.00176 0.00142 0.00001
O36 -0.00070 -0.00019 0.00131
Se1 0.00086 -0.00032 -0.00010
Se2 0.00049 -0.00059 -0.00234
Se3 0.00020 0.00133 -0.00094
Se4 0.00015 0.00113 -0.00383
Se5 0.00504 -0.02160 0.05476
Se6 0.00173 0.00041 0.00217
Se7 -0.00153 0.00144 0.00129
Se8 -0.00420 0.00310 0.00020
Se9 0.00215 -0.00094 -0.00134
Se10 -0.00821 -0.00093 0.00203
Se11 0.00123 0.00022 -0.00274
Se12 -0.00025 0.00067 -0.00020
Pb1 0.00001 -0.00197 -0.00005
Pb2 -0.00205 -0.00114 -0.00160
Ba1 -0.00022 -0.00282 0.00504
Ba2 -0.00019 -0.00213 0.00223
Ba3 0.00085 0.00099 -0.00287
Ba4 0.00028 0.00123 0.00149
Ba5 -0.00060 0.00004 -0.00210
Ba6 0.00102 0.00108 -0.00288
Sr1 -0.00205 -0.00184 0.00126
Sr2 -0.00034 0.00013 -0.00057
Sr3 -0.00046 -0.00290 0.00759
Sr4 0.00017 -0.00121 0.00257

O23 moved by 0.00066 0.00456 -0.01427; energy -160025.020109
O1 0.00055 0.00006 -0.00125
O2 -0.00008 0.00018 -0.00018
O3 0.00031 -0.00077 -0.00118
O4 -0.00047 0.00246 -0.00434
O5 0.00002 0.00026 -0.00128
O6 0.00145 -0.00032 -0.00035
O7 -0.00049 -0.00088 -0.00079
O8 0.00072 0.00072 -0.00432
O9 0.00026 -0.00202 -0.00039
O10 -0.00061 0.00201 -0.00113
O11 0.00085 -0.00090 -0.00102
O12 -0.00010 -0.00043 -0.00050
O13 -0.00713 0.00579 -0.00313
O14 -0.00023 0.00241 -0.00042
O15 -0.00111 -0.00311 0.00275
O16 0.00239 0.00139 0.00044
O17 -0.00062 0.00226 0.00104
O18 -0.00066 -0.00001 0.00391
O19 0.03715 -0.01441 -0.00264
O20 -0.00077 0.00056 0.00223
O21 0.00083 0.00095 0.00336
O22 -0.00027 0.00110 0.00029
O23 -0.01293 -0.02802 0.07785
O24 -0.02762 0.01208 0.00448
O25 -0.00070 -0.00021 0.00012
O26 -0.00128 0.00091 -0.00237
O27 -0.00106 -0.00248 0.00192
O28 -0.00019 0.00160 -0.00020
O29 0.00079 0.00113 -0.00508
O30 -0.00045 -0.00106 0.00094
O31 0.00321 -0.00498 -0.00286
O32 0.00025 0.00133 -0.00037
O33 -0.00172 -0.00304 -0.00515
O34 -0.00094 0.00446 -0.00390
O35 0.00087 -0.00031 -0.00158
O36 0.00016 -0.00091 -0.00173
Se1 -0.00005 0.00130 0.00132
Se2 -0.00058 0.00158 0.00031
Se3 -0.00003 -0.00198 0.00172
Se4 -0.00074 -0.00251 0.00498
Se5 -0.00430 0.01940 -0.05564
Se6 0.00226 0.00264 -0.00515
Se7 0.00038 -0.00395 -0.00051
Se8 0.00384 -0.00292 -0.00182
Se9 0.00041 0.00225 0.00366
Se10 0.00360 0.00491 -0.00184
Se11 0.00108 -0.00226 0.00625
Se12 0.00000 -0.00027 -0.00097
Pb1 -0.00031 0.00039 0.00259
Pb2 0.00170 -0.00321 0.00444
Ba1 0.00020 0.00265 -0.00589
Ba2 -0.00091 0.00096 -0.00259
Ba3 -0.00042 -0.00139 0.00351
Ba4 0.00062 -0.00055 -0.00119
Ba5 0.00072 -0.00012 0.00211
Ba6 -0.00293 -0.00143 0.00255
Sr1 0.00405 0.00298 -0.00154
Sr2 -0.00027 -0.00011 0.00110
Sr3 0.00146 0.00336 -0.00881
Sr4 -0.00011 0.00051 -0.00173

O24 moved by 0.01500 0.00000 0.00000; energy -160025.020300
O1 -0.00236 -0.00068 0.00054
O2 -0.00134 -0.00044 0.00034
O3 -0.00003 -0.00020 0.00019
O4 0.00084 -0.00052 -0.00047
O5 -0.00010 -0.00013 -0.00066
O6 -0.00026 0.00004 -0.00025
O7 -0.00044 -0.00027 0.00008
O8 -0.00020 0.00069 -0.00101
O9 0.00005 0.00041 0.00198
O10 0.00035 -0.00022 0.00031
O11 0.00007 -0.00017 -0.00047
O12 0.00023 -0.00022 -0.00037
O13 0.00063 -0.00015 0.00115
O14 0.00216 0.00503 -0.00334
O15 0.00072 -0.00057 0.00076
O16 0.00000 0.00296 -0.00164
O17 -0.00103 0.00228 0.00045
O18 0.00492 -0.00039 0.00151
O19 -0.01030 -0.00494 -0.00081
O20 0.00069 0.00021 0.00086
O21 0.00345 0.00086 0.00020
O22 0.00109 -0.00271 0.00019
O23 -0.00742 -0.04372 0.01520
O24 -0.05824 -0.01481 0.00252
O25 0.00067 -0.00076 -0.00013
O26 0.00236 0.00215 0.00488
O27 -0.00164 0.00022 0.00084
O28 0.00017 0.00294 -0.00184
O29 0.00387 -0.00033 -0.00111
O30 0.00048 0.00082 0.00107
O31 0.00062 -0.00109 -0.00119
O32 0.00001 -0.00109 -0.00067
O33 -0.00055 -0.00060 -0.00118
O34 -0.00097 0.00329 -0.00434
O35 0.00043 0.00056 -0.00086
O36 0.00028 -0.00038 -0.00098
Se1 0.00009 0.00076 0.00100
Se2 0.00078 0.00026 -0.00170
Se3 0.00093 -0.00084 0.00123
Se4 0.00099 -0.00341 0.00257
Se5 0.06624 0.05614 -0.01902
Se6 -0.00250 0.00072 0.00017
Se7 0.00231 -0.00612 0.00223
Se8 -0.00140 0.00009 -0.00112
Se9 0.00070 0.00085 0.00231
Se10 0.00188 0.00215 -0.00062
Se11 -0.00152 0.00042 0.00109
Se12 0.00017 0.00228 -0.00127
Pb1 0.00101 -0.00048 0.00181
Pb2 0.00464 -0.00147 -0.00059
Ba1 0.00118 0.00143 -0.00066
Ba2 0.00507 -0.00073 -0.00201
Ba3 0.00047 -0.00009 0.00070
Ba4 -0.00245 -0.00100 -0.00116
Ba5 -0.00031 -0.00105 -0.00011
Ba6 -0.00058 0.00004 0.00022
Sr1 -0.00021 0.00077 -0.00343
Sr2 -0.00194 0.00012 0.00108
Sr3 -0.01266 0.00297 0.00595
Sr4 -0.00212 -0.00188 -0.00041

O24 moved by -0.01500 0.00000 0.00000; energy -160025.020291
O1 0.00305 0.00059 -0.00085
O2 0.00098 -0.00007 -0.00009
O3 0.00008 0.00003 0.00003
O4 -0.00003 0.00130 -0.00182
O5 0.00029 -0.00019 0.00038
O6 0.00165 -0.00001 0.00074
O7 -0.00047 -0.00025 0.00071
O8 0.00044 0.00024 0.00104
O9 0.00033 -0.00079 -0.00137
O10 -0.00036 -0.00021 -0.00033
O11 -0.00010 0.00021 0.00059
O12 -0.00039 -0.00025 -0.00026
O13 -0.00179 0.00105 -0.00074
O14 -0.00063 -0.00497 0.00199
O15 -0.00153 -0.00264 0.00141
O16 0.00018 -0.00288 0.00156
O17 0.00031 -0.00154 -0.00108
O18 -0.00719 0.00104 -0.00053
O19 0.01093 0.00567 0.00110
O20 -0.00081 -0.00047 0.00042
O21 -0.00391 0.00035 0.00119
O22 -0.00091 0.00347 -0.00072
O23 0.00878 0.04257 -0.01496
O24 0.05836 0.01371 -0.00018
O25 -0.00163 0.00006 -0.00053
O26 -0.00439 -0.00072 -0.00562
O27 0.00142 -0.00042 -0.00001
O28 0.00008 -0.00149 0.00061
O29 -0.00459 0.00035 -0.00046
O30 0.00420 -0.00270 -0.00119
O31 -0.00131 0.00082 0.00049
O32 0.00043 0.00266 -0.00044
O33 0.00116 -0.00009 -0.00081
O34 -0.00019 0.00010 0.00290
O35 -0.00134 0.00057 -0.00072
O36 -0.00082 -0.00071 0.00056
Se1 0.00072 0.00023 0.00021
Se2 -0.00086 0.00074 -0.00033
Se3 -0.00075 0.00016 -0.00042
Se4 -0.00161 0.00205 -0.00136
Se5 -0.06776 -0.05546 0.01724
Se6 0.00654 0.00243 -0.00322
Se7 -0.00354 0.00352 -0.00147
Se8 0.00107 0.00006 -0.00052
Se9 0.00187 0.00044 0.00001
Se10 -0.00662 0.00183 0.00090
Se11 0.00386 -0.00249 0.00245
Se12 -0.00042 -0.00191 0.00011
Pb1 -0.00131 -0.00113 0.00075
Pb2 -0.00513 -0.00286 0.00330
Ba1 -0.00119 -0.00173 -0.00019
Ba2 -0.00615 -0.00043 0.00162
Ba3 -0.00004 -0.00032 -0.00005
Ba4 0.00333 0.00163 0.00142
Ba5 0.00042 0.00097 0.00012
Ba6 -0.00136 -0.00039 -0.00053
Sr1 0.00203 0.00021 0.00251
Sr2 0.00134 -0.00011 -0.00052
Sr3 0.01311 -0.00304 -0.00636
Sr4 0.00218 0.00121 0.00126

O24 moved by -0.00212 0.01485 -0.00001; energy -160025.018284
O1 0.00153 0.00003 -0.00272
O2 -0.00307 0.00328 -0.00022
O3 -0.00005 -0.00053 -0.00088
O4 0.00021 0.00194 -0.00368
O5 0.00003 0.00034 -0.00208
O6 0.00232 0.00052 0.00181
O7 -0.00058 -0.00006 -0.00036
O8 -0.00050 0.00026 -0.00487
O9 0.00057 -0.00246 0.00104
O10 0.00000 0.00162 -0.00046
O11 0.00022 -0.00210 -0.00017
O12 -0.00093 -0.00003 0.00041
O13 -0.00327 0.00282 -0.00174
O14 0.00563 0.00122 -0.00158
O15 0.00110 -0.00492 0.00134
O16 0.00184 0.00984 -0.00459
O17 0.00170 0.00865 0.00091
O18 -0.00301 -0.00261 0.00095
O19 -0.00278 -0.02109 -0.02572
O20 -0.00022 0.00138 0.00090
O21 -0.00081 -0.00174 0.00445
O22 -0.00348 0.00591 -0.00095
O23 -0.02944 0.02230 -0.01011
O24 -0.00482 -0.32694 0.14430
O25 -0.00216 0.00261 -0.00033
O26 -0.00364 -0.00090 -0.00801
O27 0.00037 0.00202 0.00305
O28 0.00376 0.01071 -0.00308
O29 -0.00456 -0.00029 -0.00300
O30 0.00515 -0.00362 0.00261
O31 -0.00128 0.00156 0.00313
O32 0.00013 0.00243 -0.00121
O33 0.00101 0.00117 0.00139
O34 0.00048 0.00049 -0.00281
O35 -0.00092 0.00214 -0.00015
O36 -0.00039 -0.00073 0.00043
Se1 0.00051 0.00158 0.00068
Se2 -0.00076 0.00097 -0.00095
Se3 0.00298 -0.00526 0.00377
Se4 -0.00136 0.00039 0.00582
Se5 0.03203 0.30341 -0.10668
Se6 0.00249 0.00730 -0.00486
Se7 -0.00742 -0.00871 0.00188
Se8 0.00178 -0.00229 -0.00017
Se9 0.00138 -0.00163 -0.00155
Se10 -0.00463 0.00195 -0.00432
Se11 0.00311 -0.00267 0.00537
Se12 0.00118 -0.00616 0.00163
Pb1 0.00108 -0.00323 0.00371
Pb2 0.00817 0.00569 0.01195
Ba1 0.00267 -0.01246 -0.00249
Ba2 0.00013 0.00230 -0.00909
Ba3 0.00085 -0.00061 0.00115
Ba4 -0.00182 -0.00080 -0.00304
Ba5 -0.00082 0.00023 -0.00005
Ba6 -0.00498 -0.00207 0.00675
Sr1 0.00717 0.00333 0.00742
Sr2 -0.00125 -0.00163 0.00239
Sr3 0.00147 0.00939 -0.00481
Sr4 -0.00411 -0.00428 -0.00251

O24 moved by 0.00212 -0.01485 0.00001; energy -160025.018161
O1 -0.00087 -0.00017 0.00247
O2 0.00273 -0.00379 0.00049
O3 0.00010 0.00035 0.00112
O4 0.00060 -0.00119 0.00144
O5 0.00015 -0.00066 0.00185
O6 -0.00091 -0.00048 -0.00129
O7 -0.00034 -0.00046 0.00117
O8 0.00075 0.00065 0.00500
O9 -0.00017 0.00208 -0.00045
O10 -0.00001 -0.00206 0.00046
O11 -0.00028 0.00215 0.00030
O12 0.00075 -0.00046 -0.00104
O13 0.00216 -0.00195 0.00219
O14 -0.00406 -0.00124 0.00024
O15 -0.00196 0.00184 0.00081
O16 -0.00171 -0.00989 0.00456
O17 -0.00235 -0.00779 -0.00157
O18 0.00076 0.00329 -0.00001
O19 0.00350 0.02234 0.02661
O20 0.00011 -0.00164 0.00038
O21 0.00047 0.00299 -0.00313
O22 0.00360 -0.00513 0.00040
O23 0.03129 -0.02363 0.01054
O24 0.00717 0.35097 -0.15882
O25 0.00121 -0.00332 -0.00035
O26 0.00164 0.00237 0.00736
O27 -0.00058 -0.00218 -0.00228
O28 -0.00346 -0.00917 0.00180
O29 0.00390 0.00030 0.00149
O30 -0.00049 0.00180 -0.00268
O31 0.00060 -0.00179 -0.00386
O32 0.00030 -0.00094 0.00006
O33 -0.00041 -0.00185 -0.00336
O34 -0.00166 0.00284 0.00148
O35 0.00001 -0.00101 -0.00143
O36 -0.00015 -0.00033 -0.00084
Se1 0.00033 -0.00059 0.00052
Se2 0.00066 0.00003 -0.00110
Se3 -0.00280 0.00458 -0.00302
Se4 0.00076 -0.00168 -0.00470
Se5 -0.03668 -0.32849 0.12038
Se6 0.00156 -0.00433 0.00196
Se7 0.00614 0.00612 -0.00101
Se8 -0.00213 0.00246 -0.00148
Se9 0.00120 0.00289 0.00389
Se10 -0.00007 0.00189 0.00460
Se11 -0.00078 0.00061 -0.00192
Se12 -0.00143 0.00652 -0.00273
Pb1 -0.00137 0.00163 -0.00117
Pb2 -0.00858 -0.00986 -0.00916
Ba1 -0.00272 0.01226 0.00168
Ba2 -0.00129 -0.00333 0.00892
Ba3 -0.00042 0.00019 -0.00055
Ba4 0.00270 0.00149 0.00333
Ba5 0.00094 -0.00033 0.00003
Ba6 0.00312 0.00176 -0.00718
Sr1 -0.00545 -0.00242 -0.00838
Sr2 0.00063 0.00167 -0.00183
Sr3 -0.00092 -0.00955 0.00434
Sr4 0.00423 0.00360 0.00343

O24 moved by -0.00066 -0.00456 0.01427; energy -160025.018800
O1 -0.00074 -0.00152 0.00315
O2 0.00045 0.00043 0.00028
O3 0.00011 -0.00121 0.00236
O4 0.00030 -0.00281 0.00274
O5 -0.00009 -0.00047 0.00221
O6 0.00059 0.00033 0.00193
O7 -0.00050 0.00013 0.00262
O8 0.00111 -0.00012 0.00802
O9 0.00166 0.00237 0.00282
O10 0.00009 -0.00105 0.00075
O11 -0.00179 0.00112 0.00251
O12 -0.00114 -0.00033 0.00028
O13 0.00121 -0.00132 0.00171
O14 -0.00215 -0.00299 -0.00119
O15 -0.00166 -0.00047 -0.00032
O16 -0.00137 -0.00547 0.00175
O17 -0.00089 -0.00274 -0.00589
O18 -0.00008 0.00147 -0.00145
O19 -0.00436 -0.02404 0.04082
O20 0.00011 -0.00082 0.00039
O21 0.00048 0.00170 -0.00675
O22 0.00123 -0.00084 -0.00312
O23 0.02324 -0.01309 -0.00465
O24 0.00919 0.26012 -0.18970
O25 0.00049 -0.00162 -0.00118
O26 0.00250 0.00307 0.01083
O27 0.00017 0.00092 -0.00268
O28 -0.00265 -0.00690 0.00048
O29 0.00669 -0.00056 0.00362
O30 0.00044 0.00389 -0.00073
O31 0.00015 -0.00055 -0.00316
O32 0.00037 -0.00328 -0.00189
O33 0.00018 0.00020 -0.00022
O34 -0.00301 -0.00084 0.00650
O35 -0.00030 -0.00009 -0.00101
O36 -0.00017 0.00056 -0.00029
Se1 0.00200 0.00013 -0.00140
Se2 0.00007 0.00042 -0.00384
Se3 0.00004 0.00176 -0.00216
Se4 0.00051 0.00262 -0.00764
Se5 -0.02909 -0.21444 0.14015
Se6 0.00264 0.00136 0.00578
Se7 0.00334 0.00547 0.00553
Se8 -0.00141 0.00162 -0.00164
Se9 0.00161 0.00122 0.00292
Se10 -0.00043 -0.00300 0.00253
Se11 -0.00140 0.00157 -0.00469
Se12 -0.00151 0.00241 0.00170
Pb1 -0.00084 0.00119 -0.00260
Pb2 -0.00968 -0.00415 -0.00464
Ba1 -0.00161 0.00707 0.00207
Ba2 -0.00097 -0.00699 0.00698
Ba3 -0.00018 -0.00111 -0.00233
Ba4 0.00112 -0.00013 0.00322
Ba5 0.00015 -0.00185 -0.00192
Ba6 0.00457 0.00404 -0.00880
Sr1 -0.00733 0.00077 -0.00793
Sr2 0.00011 0.00236 -0.00160
Sr3 0.00627 -0.00698 0.00517
Sr4 0.00217 0.00145 0.00360

O24 moved by 0.00066 0.00456 -0.01427; energy -160025.018854
O1 0.00140 0.00142 -0.00341
O2 -0.00079 -0.00095 -0.00003
O3 -0.00005 0.00107 -0.00214
O4 0.00049 0.00361 -0.00503
O5 0.00027 0.00013 -0.00251
O6 0.00080 -0.00029 -0.00145
O7 -0.00042 -0.00065 -0.00183
O8 -0.00085 0.00104 -0.00794
O9 -0.00128 -0.00275 -0.00225
O10 -0.00010 0.00061 -0.00077
O11 0.00174 -0.00105 -0.00240
O12 0.00097 -0.00014 -0.00093
O13 -0.00235 0.00220 -0.00130
O14 0.00369 0.00302 -0.00010
O15 0.00083 -0.00264 0.00245
O16 0.00154 0.00552 -0.00184
O17 0.00018 0.00342 0.00530
O18 -0.00217 -0.00078 0.00240
O19 0.00481 0.02353 -0.03877
O20 -0.00023 0.00056 0.00088
O21 -0.00082 -0.00048 0.00818
O22 -0.00105 0.00154 0.00263
O23 -0.02195 0.01252 0.00445
O24 -0.00724 -0.24199 0.18304
O25 -0.00143 0.00090 0.00053
O26 -0.00453 -0.00167 -0.01162
O27 -0.00038 -0.00112 0.00352
O28 0.00293 0.00841 -0.00172
O29 -0.00751 0.00058 -0.00520
O30 0.00422 -0.00579 0.00061
O31 -0.00084 0.00032 0.00247
O32 0.00007 0.00486 0.00080
O33 0.00042 -0.00089 -0.00177
O34 0.00190 0.00423 -0.00802
O35 -0.00061 0.00121 -0.00056
O36 -0.00038 -0.00165 -0.00011
Se1 -0.00116 0.00083 0.00264
Se2 -0.00017 0.00056 0.00183
Se3 0.00013 -0.00242 0.00298
Se4 -0.00109 -0.00402 0.00882
Se5 0.02597 0.19648 -0.13429
Se6 0.00136 0.00164 -0.00875
Se7 -0.00459 -0.00808 -0.00482
Se8 0.00107 -0.00146 0.00002
Se9 0.00097 0.00006 -0.00062
Se10 -0.00430 0.00699 -0.00224
Se11 0.00376 -0.00364 0.00825
Se12 0.00128 -0.00201 -0.00291
Pb1 0.00054 -0.00281 0.00515
Pb2 0.00922 -0.00011 0.00723
Ba1 0.00158 -0.00735 -0.00290
Ba2 -0.00021 0.00594 -0.00709
Ba3 0.00061 0.00072 0.00298
Ba4 -0.00021 0.00082 -0.00293
Ba5 -0.00003 0.00178 0.00194
Ba6 -0.00642 -0.00433 0.00844
Sr1 0.00903 0.00016 0.00706
Sr2 -0.00072 -0.00237 0.00214
Sr3 -0.00582 0.00689 -0.00574
Sr4 -0.00208 -0.00214 -0.00275

O25 moved by 0.01500 0.00000 0.00000; energy -160025.017897
O1 0.00363 -0.00124 -0.00120
O2 -0.00143 0.00138 0.00281
O3 0.00200 -0.00063 0.00112
O4 -0.00029 0.00077 -0.00140
O5 -0.00058 -0.00009 0.00033
O6 0.00365 0.00049 -0.00039
O7 -0.00243 0.00012 0.00039
O8 0.00093 0.00013 -0.00089
O9 0.00296 0.00109 -0.00184
O10 0.00058 0.00046 -0.00216
O11 -0.00151 0.00021 -0.00026
O12 -0.00187 0.00078 -0.00101
O13 0.00302 -0.00131 -0.00085
O14 0.01127 0.00512 0.00080
O15 -0.00145 -0.00480 0.00089
O16 -0.00147 0.00095 -0.00029
O17 0.00638 -0.00072 -0.00101
O18 -0.00307 0.00142 0.00090
O19 0.00072 -0.00019 0.00067
O20 0.00505 -0.00598 -0.01099
O21 -0.00122 -0.00232 0.00157
O22 -0.01534 -0.02797 0.01231
O23 0.00139 -0.00057 0.00018
O24 0.00155 -0.00123 0.00096
O25 -0.38233 0.14612 0.01420
O26 -0.00230 0.00016 -0.00177
O27 0.00102 0.00504 -0.00135
O28 0.00644 0.00100 0.00015
O29 -0.00212 0.00017 -0.00150
O30 0.00110 -0.00322 0.00013
O31 0.00175 -0.00152 -0.00114
O32 -0.00125 -0.01428 -0.03272
O33 0.00030 -0.00002 -0.00220
O34 0.00049 0.00167 -0.00077
O35 0.00662 -0.00642 0.00663
O36 0.00077 -0.00354 0.00103
Se1 0.00157 -0.00072 0.00081
Se2 -0.00203 0.00198 -0.00026
Se3 0.00440 -0.00197 0.00051
Se4 -0.00308 -0.00015 0.00088
Se5 -0.00149 0.00094 -0.00116
Se6 0.00510 0.00568 -0.00277
Se7 -0.01196 0.00083 0.00251
Se8 -0.00157 0.00188 0.00522
Se9 -0.00530 0.00480 0.00078
Se10 -0.00220 0.00086 0.00215
Se11 0.00211 -0.00095 0.00260
Se12 0.37807 -0.10340 0.00484
Pb1 -0.00641 -0.00607 0.00872
Pb2 -0.00089 0.00692 0.00397
Ba1 -0.00709 -0.00382 -0.00239
Ba2 -0.00444 0.00081 -0.00512
Ba3 -0.00145 -0.00031 0.00039
Ba4 0.00234 -0.00591 0.00407
Ba5 0.00229 0.00075 -0.00023
Ba6 -0.00039 0.00059 0.00051
Sr1 0.00051 0.00066 -0.00069
Sr2 0.00397 -0.00381 -0.00800
Sr3 -0.00001 0.00004 0.00000
Sr4 0.00498 0.00931 0.00128

O25 moved by -0.01500 0.00000 0.00000; energy -160025.018050
O1 -0.00294 0.00112 0.00090
O2 0.00102 -0.00186 -0.00253
O3 -0.00194 0.00045 -0.00088
O4 0.00110 -0.00001 -0.00087
O5 0.00074 -0.00027 -0.00066
O6 -0.00225 -0.00045 0.00089
O7 0.00151 -0.00062 0.00041
O8 -0.00068 0.00079 0.00096
O9 -0.00257 -0.00146 0.00244
O10 -0.00059 -0.00090 0.00215
O11 0.00146 -0.00016 0.00039
O12 0.00170 -0.00124 0.00038
O13 -0.00416 0.00219 0.00128
O14 -0.00976 -0.00519 -0.00214
O15 0.00060 0.00161 0.00125
O16 0.00159 -0.00096 0.00017
O17 -0.00701 0.00142 0.00039
O18 0.00083 -0.00076 0.00005
O19 -0.00005 0.00087 -0.00001
O20 -0.00515 0.00577 0.01233
O21 0.00083 0.00351 -0.00022
O22 0.01507 0.02829 -0.01260
O23 -0.00023 0.00006 -0.00017
O24 -0.00075 0.00184 -0.00017
O25 0.35359 -0.13217 -0.01385
O26 0.00030 0.00127 0.00108
O27 -0.00130 -0.00528 0.00219
O28 -0.00621 0.00039 -0.00141
O29 0.00141 -0.00016 -0.00005
O30 0.00356 0.00132 -0.00025
O31 -0.00241 0.00128 0.00042
O32 0.00155 0.01556 0.03100
O33 0.00030 -0.00067 0.00023
O34 -0.00164 0.00170 -0.00065
O35 -0.00744 0.00757 -0.00825
O36 -0.00131 0.00245 -0.00143
Se1 -0.00073 0.00169 0.00040
Se2 0.00194 -0.00099 -0.00179
Se3 -0.00412 0.00129 0.00038
Se4 0.00247 -0.00119 0.00029
Se5 -0.00081 -0.00241 0.00043
Se6 -0.00103 -0.00258 -0.00020
Se7 0.01069 -0.00330 -0.00167
Se8 0.00120 -0.00168 -0.00680
Se9 0.00786 -0.00352 0.00155
Se10 -0.00253 0.00315 -0.00188
Se11 0.00022 -0.00109 0.00090
Se12 -0.34954 0.09002 -0.00672
Pb1 0.00611 0.00441 -0.00613
Pb2 0.00059 -0.01119 -0.00103
Ba1 0.00709 0.00348 0.00153
Ba2 0.00335 -0.00204 0.00468
Ba3 0.00190 -0.00009 0.00024
Ba4 -0.00161 0.00639 -0.00360
Ba5 -0.00218 -0.00083 0.00023
Ba6 -0.00150 -0.00087 -0.00087
Sr1 0.00123 0.00029 -0.00025
Sr2 -0.00471 0.00371 0.00831
Sr3 0.00038 -0.00011 -0.00041
Sr4 -0.00500 -0.00985 -0.00039

O25 moved by -0.00212 0.01485 -0.00001; energy -160025.019235
O1 -0.00157 0.00083 0.00078
O2 0.00179 -0.00270 -0.00030
O3 -0.00003 -0.00052 0.00047
O4 0.00052 0.00083 -0.00047
O5 0.00045 -0.00001 0.00141
O6 -0.00034 -0.00158 0.00017
O7 0.00000 -0.00125 0.00020
O8 -0.00004 0.00132 0.00118
O9 0.00017 0.00035 -0.00141
O10 -0.00037 -0.00256 0.00110
O11 0.00056 0.00058 0.00005
O12 0.00002 -0.00069 -0.00144
O13 -0.00247 0.00181 0.00159
O14 0.00439 0.00041 -0.00017
O15 -0.00035 0.00292 0.00230
O16 0.00236 -0.00086 0.00522
O17 -0.00058 -0.00121 -0.00026
O18 -0.00170 0.00207 0.00045
O19 0.00037 0.00177 0.00081
O20 -0.00504 0.00125 0.01031
O21 -0.00027 0.00583 0.00096
O22 -0.03581 0.02584 -0.01386
O23 -0.00001 0.00108 0.00022
O24 -0.00016 0.00346 -0.00009
O25 0.18451 -0.17480 -0.00540
O26 -0.00099 0.00171 0.00088
O27 0.00584 0.00327 -0.00248
O28 -0.00159 -0.00206 -0.00073
O29 0.00022 0.00146 0.00081
O30 0.00222 0.00284 -0.00142
O31 -0.00283 0.00089 -0.00107
O32 -0.02198 0.00338 0.01801
O33 0.00043 -0.00144 -0.00294
O34 -0.00080 0.00318 -0.00077
O35 -0.00819 0.00410 -0.00842
O36 -0.00089 0.00227 -0.00169
Se1 -0.00004 0.00000 0.00103
Se2 0.00091 0.00179 0.00039
Se3 -0.00288 0.00506 -0.00382
Se4 0.00086 -0.00217 0.00001
Se5 -0.00115 -0.00445 -0.00010
Se6 0.00178 -0.00458 -0.00173
Se7 -0.00017 0.00206 0.00014
Se8 0.00076 -0.00023 -0.00645
Se9 0.00573 -0.00180 0.00253
Se10 -0.00163 -0.00103 0.00368
Se11 0.00128 -0.00217 0.00036
Se12 -0.13146 0.10642 -0.00125
Pb1 0.00300 0.00463 -0.00235
Pb2 0.00098 -0.01085 -0.00119
Ba1 0.00093 0.00161 -0.00067
Ba2 0.00233 -0.00065 0.00364
Ba3 0.00033 -0.00018 0.00033
Ba4 0.00036 0.00962 -0.00324
Ba5 -0.00049 -0.00006 0.00170
Ba6 -0.00099 -0.00191 -0.00172
Sr1 0.00100 -0.00094 -0.00093
Sr2 -0.00076 0.00948 0.00523
Sr3 0.00021 -0.00311 -0.00058
Sr4 0.00126 0.00965 0.00097

O25 moved by 0.00212 -0.01485 0.00001; energy -160025.019238
O1 0.00224 -0.00093 -0.00105
O2 -0.00213 0.00217 0.00053
O3 0.00009 0.00033 -0.00022
O4 0.00029 -0.00005 -0.00178
O5 -0.00028 -0.00033 -0.00169
O6 0.00173 0.00160 0.00034
O7 -0.00092 0.00072 0.00062
O8 0.00029 -0.00039 -0.00107
O9 0.00023 -0.00072 0.00201
O10 0.00035 0.00209 -0.00110
O11 -0.00060 -0.00051 0.00010
O12 -0.00020 0.00021 0.00080
O13 0.00131 -0.00092 -0.00116
O14 -0.00289 -0.00037 -0.00116
O15 -0.00051 -0.00602 -0.00011
O16 -0.00216 0.00084 -0.00519
O17 -0.00015 0.00194 -0.00040
O18 -0.00057 -0.00136 0.00050
O19 0.00031 -0.00107 -0.00014
O20 0.00485 -0.00152 -0.00892
O21 -0.00012 -0.00449 0.00039
O22 0.03722 -0.02592 0.01382
O23 0.00118 -0.00159 -0.00020
O24 0.00098 -0.00279 0.00086
O25 -0.19435 0.17411 0.00432
O26 -0.00103 -0.00026 -0.00155
O27 -0.00597 -0.00346 0.00327
O28 0.00180 0.00342 -0.00048
O29 -0.00091 -0.00142 -0.00234
O30 0.00245 -0.00467 0.00127
O31 0.00210 -0.00114 0.00034
O32 0.02281 -0.00164 -0.01924
O33 0.00018 0.00074 0.00093
O34 -0.00036 0.00022 -0.00065
O35 0.00720 -0.00295 0.00671
O36 0.00034 -0.00333 0.00127
Se1 0.00087 0.00097 0.00016
Se2 -0.00100 -0.00077 -0.00242
Se3 0.00305 -0.00562 0.00455
Se4 -0.00145 0.00080 0.00114
Se5 -0.00118 0.00292 -0.00063
Se6 0.00231 0.00756 -0.00127
Se7 -0.00101 -0.00463 0.00065
Se8 -0.00108 0.00040 0.00478
Se9 -0.00313 0.00308 -0.00019
Se10 -0.00311 0.00500 -0.00335
Se11 0.00106 0.00009 0.00312
Se12 0.13890 -0.10752 -0.00019
Pb1 -0.00327 -0.00618 0.00483
Pb2 -0.00128 0.00639 0.00415
Ba1 -0.00092 -0.00179 -0.00015
Ba2 -0.00341 -0.00063 -0.00401
Ba3 0.00011 -0.00023 0.00031
Ba4 0.00037 -0.00901 0.00375
Ba5 0.00060 -0.00003 -0.00167
Ba6 -0.00090 0.00160 0.00132
Sr1 0.00074 0.00188 -0.00002
Sr2 0.00009 -0.00935 -0.00475
Sr3 0.00017 0.00298 0.00017
Sr4 -0.00133 -0.00845 0.00010

O25 moved by -0.00066 -0.00456 0.01427; energy -160025.020055
O1 -0.00051 0.00105 0.00041
O2 0.00239 0.00019 -0.00026
O3 0.00122 -0.00228 0.00377
O4 0.00009 0.00086 -0.00007
O5 0.00157 0.00202 0.00367
O6 0.00035 -0.00034 0.00200
O7 -0.00130 -0.00034 0.00455
O8 0.00015 0.00111 0.00137
O9 -0.00160 -0.00150 0.00557
O10 -0.00052 0.00032 0.00167
O11 0.00008 -0.00005 0.00150
O12 0.00020 -0.00300 0.00306
O13 -0.00191 0.00121 0.00092
O14 0.00033 0.00032 -0.00366
O15 -0.00032 -0.00246 0.00057
O16 0.00125 0.00233 -0.00036
O17 -0.00133 -0.00003 -0.00318
O18 -0.00036 -0.00173 0.00009
O19 0.00044 -0.00008 0.00007
O20 -0.00319 0.00387 0.00337
O21 0.00018 -0.00060 -0.00107
O22 0.02578 -0.01610 -0.00229
O23 0.00085 -0.00047 -0.00046
O24 0.00067 -0.00046 -0.00035
O25 -0.01200 0.03863 -0.08294
O26 -0.00175 0.00077 -0.00009
O27 -0.00441 -0.00308 0.00041
O28 0.00156 0.00244 -0.00244
O29 -0.00074 0.00158 -0.00035
O30 0.00272 -0.00148 0.00006
O31 0.00025 -0.00106 -0.00236
O32 -0.03194 0.01525 -0.00017
O33 0.00041 -0.00058 0.00035
O34 -0.00049 0.00172 -0.00058
O35 0.00805 -0.00609 0.00375
O36 0.00042 -0.00311 0.00117
Se1 0.00079 0.00243 -0.00381
Se2 0.00027 0.00143 -0.00592
Se3 -0.00523 -0.00303 0.00026
Se4 0.00007 -0.00151 -0.00011
Se5 -0.00143 -0.00026 0.00016
Se6 0.00145 0.00409 -0.00041
Se7 -0.00106 -0.00232 0.00458
Se8 0.00081 -0.00135 -0.00329
Se9 -0.00281 0.00402 0.00262
Se10 -0.00303 0.00382 -0.00163
Se11 0.00174 -0.00183 0.00052
Se12 0.02333 -0.02619 0.05098
Pb1 0.00205 0.00029 -0.00189
Pb2 -0.00044 -0.00293 0.00476
Ba1 -0.00004 -0.00138 0.00188
Ba2 -0.00207 0.00047 -0.00268
Ba3 -0.00039 0.00004 -0.00199
Ba4 -0.00018 -0.00374 0.00902
Ba5 0.00072 0.00141 -0.00345
Ba6 -0.00082 -0.00145 -0.00145
Sr1 0.00094 0.00056 -0.00144
Sr2 -0.00118 -0.00016 0.00719
Sr3 0.00023 0.00100 0.00118
Sr4 -0.00032 -0.00224 0.00723

O25 moved by 0.00066 0.00456 -0.01427; energy -160025.020061
O1 0.00115 -0.00115 -0.00067
O2 -0.00268 -0.00072 0.00047
O3 -0.00119 0.00212 -0.00354
O4 0.00072 -0.00010 -0.00219
O5 -0.00135 -0.00229 -0.00389
O6 0.00101 0.00037 -0.00149
O7 0.00041 -0.00019 -0.00375
O8 0.00009 -0.00018 -0.00127
O9 0.00195 0.00110 -0.00491
O10 0.00050 -0.00074 -0.00168
O11 -0.00010 0.00010 -0.00137
O12 -0.00036 0.00250 -0.00368
O13 0.00075 -0.00033 -0.00050
O14 0.00118 -0.00031 0.00232
O15 -0.00052 -0.00065 0.00158
O16 -0.00107 -0.00229 0.00029
O17 0.00055 0.00076 0.00249
O18 -0.00186 0.00240 0.00086
O19 0.00023 0.00077 0.00058
O20 0.00303 -0.00410 -0.00208
O21 -0.00055 0.00184 0.00241
O22 -0.02514 0.01651 0.00153
O23 0.00031 -0.00003 0.00047
O24 0.00014 0.00112 0.00113
O25 0.01372 -0.03876 0.08258
O26 -0.00026 0.00068 -0.00058
O27 0.00425 0.00290 0.00042
O28 -0.00137 -0.00107 0.00123
O29 0.00006 -0.00156 -0.00117
O30 0.00193 -0.00037 -0.00017
O31 -0.00094 0.00082 0.00167
O32 0.03269 -0.01405 -0.00088
O33 0.00019 -0.00012 -0.00234
O34 -0.00067 0.00167 -0.00083
O35 -0.00906 0.00730 -0.00537
O36 -0.00097 0.00204 -0.00158
Se1 0.00002 -0.00142 0.00502
Se2 -0.00034 -0.00046 0.00385
Se3 0.00530 0.00234 0.00062
Se4 -0.00064 0.00015 0.00125
Se5 -0.00088 -0.00126 -0.00087
Se6 0.00258 -0.00108 -0.00254
Se7 -0.00007 -0.00023 -0.00378
Se8 -0.00113 0.00150 0.00166
Se9 0.00539 -0.00274 -0.00032
Se10 -0.00169 0.00015 0.00193
Se11 0.00059 -0.00023 0.00296
Se12 -0.02606 0.02741 -0.05237
Pb1 -0.00231 -0.00183 0.00434
Pb2 0.00015 -0.00150 -0.00185
Ba1 0.00005 0.00117 -0.00268
Ba2 0.00102 -0.00172 0.00235
Ba3 0.00081 -0.00045 0.00262
Ba4 0.00057 0.00389 -0.00802
Ba5 -0.00060 -0.00150 0.00344
Ba6 -0.00106 0.00112 0.00107
Sr1 0.00080 0.00040 0.00051
Sr2 0.00020 -0.00017 -0.00739
Sr3 0.00014 -0.00111 -0.00161
Sr4 0.00040 0.00155 -0.00632

O26 moved by 0.01500 0.00000 0.00000; energy -160025.018071
O1 0.01111 0.00382 0.00158
O2 0.00297 -0.00139 -0.00040
O3 0.00142 -0.00258 0.00071
O4 -0.01170 -0.02924 0.01527
O5 0.00372 -0.00482 -0.00875
O6 0.00146 -0.00012 0.00052
O7 -0.00137 -0.00367 0.00043
O8 0.00754 -0.00110 -0.00060
O9 0.00064 -0.00072 0.00098
O10 -0.00140 0.00105 -0.00012
O11 -0.00240 0.00104 0.00058
O12 -0.00141 -0.00359 -0.00025
O13 -0.00157 0.00227 0.00359
O14 0.00508 -0.00145 -0.00258
O15 -0.00236 -0.00148 0.00128
O16 0.00030 0.00001 -0.00154
O17 0.00068 0.00007 -0.00124
O18 -0.00264 0.00079 0.00090
O19 0.00336 0.00161 -0.00062
O20 -0.00057 0.00037 0.00192
O21 -0.00449 -0.00091 0.00245
O22 -0.00132 0.00337 0.00102
O23 0.00315 -0.00104 0.00019
O24 0.00377 -0.00185 0.00352
O25 -0.00178 -0.00052 -0.00122
O26 -0.34927 0.11648 0.00653
O27 0.00089 -0.00224 0.00115
O28 0.00126 0.00090 -0.00075
O29 0.00065 -0.01766 -0.03358
O30 0.00808 -0.00518 0.00518
O31 -0.00038 -0.00015 -0.00182
O32 -0.00197 0.00183 -0.00253
O33 0.00219 -0.00133 -0.00200
O34 0.00471 0.00192 -0.00062
O35 -0.00248 -0.00017 -0.00059
O36 0.00034 0.00533 -0.00225
Se1 0.00439 0.00583 -0.00032
Se2 -0.00037 0.00243 -0.00219
Se3 -0.00099 0.00127 0.00499
Se4 -0.01214 0.00288 0.00313
Se5 -0.00236 0.00223 -0.00080
Se6 0.00359 0.00069 -0.00358
Se7 -0.00413 -0.00086 0.00079
Se8 0.00370 -0.00228 -0.00222
Se9 0.00233 -0.00123 0.00356
Se10 -0.00789 0.00507 0.00041
Se11 0.33836 -0.07140 0.02086
Se12 0.00063 -0.00152 0.00097
Pb1 -0.00034 -0.00116 0.00196
Pb2 0.00769 -0.00739 -0.01291
Ba1 -0.00183 -0.00003 -0.00072
Ba2 -0.00100 -0.00104 -0.00135
Ba3 -0.00689 -0.00466 -0.00177
Ba4 0.00132 0.00062 0.00032
Ba5 0.00403 0.00769 0.00046
Ba6 0.00247 -0.00389 -0.00002
Sr1 -0.00392 0.00248 -0.00694
Sr2 -0.00122 0.00807 0.00313
Sr3 -0.00363 -0.00412 0.00567
Sr4 0.00197 0.00064 0.00021

O26 moved by -0.01500 0.00000 0.00000; energy -160025.017957
O1 -0.01041 -0.00382 -0.00183
O2 -0.00331 0.00088 0.00065
O3 -0.00137 0.00244 -0.00049
O4 0.01288 0.03045 -0.01780
O5 -0.00357 0.00445 0.00843
O6 -0.00006 0.00015 -0.00002
O7 0.00045 0.00322 0.00039
O8 -0.00738 0.00206 0.00065
O9 -0.00025 0.00036 -0.00038
O10 0.00142 -0.00147 0.00016
O11 0.00236 -0.00097 -0.00044
O12 0.00125 0.00316 -0.00037
O13 0.00049 -0.00141 -0.00320
O14 -0.00360 0.00147 0.00126
O15 0.00150 -0.00167 0.00087
O16 -0.00014 0.00001 0.00149
O17 -0.00139 0.00066 0.00059
O18 0.00040 -0.00011 0.00006
O19 -0.00269 -0.00092 0.00127
O20 0.00048 -0.00061 -0.00059
O21 0.00410 0.00211 -0.00108
O22 0.00151 -0.00263 -0.00154
O23 -0.00199 0.00053 -0.00017
O24 -0.00297 0.00252 -0.00277
O25 0.00082 -0.00019 0.00057
O26 0.37595 -0.12826 -0.00631
O27 -0.00111 0.00204 -0.00034
O28 -0.00103 0.00050 -0.00046
O29 -0.00137 0.01803 0.03263
O30 -0.00347 0.00327 -0.00525
O31 -0.00030 -0.00010 0.00109
O32 0.00241 -0.00026 0.00141
O33 -0.00161 0.00064 0.00001
O34 -0.00589 0.00145 -0.00074
O35 0.00158 0.00132 -0.00100
O36 -0.00082 -0.00636 0.00181
Se1 -0.00358 -0.00493 0.00151
Se2 0.00027 -0.00147 0.00016
Se3 0.00118 -0.00195 -0.00426
Se4 0.01163 -0.00431 -0.00201
Se5 0.00004 -0.00376 0.00009
Se6 0.00047 0.00235 0.00060
Se7 0.00296 -0.00170 0.00000
Se8 -0.00414 0.00246 0.00051
Se9 0.00024 0.00248 -0.00121
Se10 0.00317 -0.00109 -0.00012
Se11 -0.36542 0.08146 -0.01847
Se12 -0.00088 0.00189 -0.00214
Pb1 0.00005 -0.00048 0.00058
Pb2 -0.00780 0.00312 0.01597
Ba1 0.00177 -0.00023 -0.00010
Ba2 -0.00009 -0.00020 0.00097
Ba3 0.00728 0.00434 0.00243
Ba4 -0.00042 0.00002 -0.00004
Ba5 -0.00381 -0.00783 -0.00045
Ba6 -0.00420 0.00378 -0.00059
Sr1 0.00566 -0.00154 0.00605
Sr2 0.00062 -0.00812 -0.00259
Sr3 0.00400 0.00406 -0.00612
Sr4 -0.00184 -0.00129 0.00067

O26 moved by -0.00212 0.01485 -0.00001; energy -160025.019442
O1 0.00230 0.00030 0.00052
O2 -0.00172 0.00079 0.00128
O3 -0.00066 0.00333 -0.00027
O4 -0.03486 0.01911 -0.01744
O5 -0.00351 0.00010 0.00755
O6 0.00051 0.00130 0.00037
O7 -0.00107 0.00660 0.00147
O8 -0.00042 -0.00106 0.00027
O9 0.00030 0.00122 0.00087
O10 0.00148 -0.00187 0.00337
O11 -0.00063 0.00199 0.00024
O12 -0.00009 0.00388 0.00119
O13 0.00108 -0.00196 -0.00038
O14 -0.00163 0.00138 0.00063
O15 -0.00032 -0.00198 0.00004
O16 -0.00011 -0.00198 0.00084
O17 -0.00060 0.00126 0.00080
O18 -0.00078 0.00075 0.00041
O19 0.00042 0.00082 -0.00127
O20 0.00022 -0.00009 0.00166
O21 -0.00044 -0.00059 0.00090
O22 0.00027 0.00085 0.00001
O23 0.00070 -0.00148 -0.00062
O24 0.00133 -0.00076 0.00198
O25 -0.00084 0.00056 0.00011
O26 0.17467 -0.14976 0.00228
O27 -0.00055 0.00199 -0.00071
O28 0.00004 0.00221 -0.00080
O29 -0.02404 0.00229 0.01547
O30 -0.00345 -0.00038 -0.00628
O31 -0.00018 -0.00096 -0.00207
O32 0.00109 0.00138 0.00070
O33 -0.00225 0.00043 -0.00223
O34 -0.00205 -0.00075 -0.00098
O35 0.00086 0.00264 -0.00247
O36 0.00434 0.00104 -0.00208
Se1 0.00023 -0.00599 -0.00033
Se2 -0.00026 -0.00293 -0.00084
Se3 0.00079 -0.00049 -0.00457
Se4 0.00144 0.00222 0.00063
Se5 -0.00077 0.00155 0.00071
Se6 0.00162 0.00087 -0.00126
Se7 0.00081 -0.00296 -0.00002
Se8 -0.00250 0.00459 -0.00324
Se9 0.00041 -0.00146 0.00398
Se10 0.00072 0.00034 0.00163
Se11 -0.11760 0.09069 -0.00386
Se12 0.00025 -0.00090 -0.00145
Pb1 0.00013 -0.00428 0.00104
Pb2 -0.00202 0.01021 0.00659
Ba1 0.00007 -0.00022 -0.00023
Ba2 -0.00024 -0.00197 -0.00072
Ba3 0.00097 0.00127 -0.00013
Ba4 0.00017 -0.00107 -0.00121
Ba5 0.00045 0.01164 0.00096
Ba6 0.00013 0.00882 -0.00529
Sr1 0.00389 0.00012 0.00354
Sr2 0.00053 -0.00650 -0.00166
Sr3 0.00156 0.00400 -0.00166
Sr4 -0.00017 -0.00015 0.00205

O26 moved by 0.00212 -0.01485 0.00001; energy -160025.019418
O1 -0.00161 -0.00045 -0.00079
O2 0.00141 -0.00132 -0.00103
O3 0.00070 -0.00353 0.00051
O4 0.03456 -0.01781 0.01467
O5 0.00375 -0.00042 -0.00794
O6 0.00087 -0.00127 0.00013
O7 0.00018 -0.00725 -0.00068
O8 0.00070 0.00197 -0.00017
O9 0.00009 -0.00160 -0.00028
O10 -0.00152 0.00148 -0.00344
O11 0.00062 -0.00196 -0.00011
O12 -0.00007 -0.00441 -0.00187
O13 -0.00223 0.00287 0.00082
O14 0.00315 -0.00138 -0.00197
O15 -0.00052 -0.00115 0.00211
O16 0.00028 0.00202 -0.00090
O17 -0.00011 -0.00054 -0.00147
O18 -0.00146 -0.00008 0.00054
O19 0.00025 -0.00013 0.00193
O20 -0.00033 -0.00015 -0.00038
O21 0.00008 0.00185 0.00044
O22 -0.00007 -0.00015 -0.00057
O23 0.00046 0.00100 0.00064
O24 -0.00056 0.00147 -0.00127
O25 -0.00011 -0.00129 -0.00077
O26 -0.16947 0.15202 -0.00221
O27 0.00034 -0.00222 0.00155
O28 0.00019 -0.00086 -0.00040
O29 0.02284 -0.00244 -0.01685
O30 0.00819 -0.00151 0.00629
O31 -0.00050 0.00073 0.00139
O32 -0.00066 0.00015 -0.00180
O33 0.00290 -0.00113 0.00027
O34 0.00092 0.00415 -0.00043
O35 -0.00181 -0.00154 0.00093
O36 -0.00496 -0.00212 0.00171
Se1 0.00058 0.00704 0.00158
Se2 0.00019 0.00396 -0.00119
Se3 -0.00063 -0.00017 0.00539
Se4 -0.00207 -0.00356 0.00053
Se5 -0.00155 -0.00312 -0.00141
Se6 0.00243 0.00217 -0.00168
Se7 -0.00200 0.00045 0.00084
Se8 0.00217 -0.00451 0.00163
Se9 0.00220 0.00275 -0.00169
Se10 -0.00548 0.00364 -0.00136
Se11 0.11396 -0.09203 0.00722
Se12 -0.00051 0.00132 0.00029
Pb1 -0.00045 0.00273 0.00148
Pb2 0.00179 -0.01475 -0.00362
Ba1 -0.00012 -0.00002 -0.00060
Ba2 -0.00085 0.00074 0.00036
Ba3 -0.00059 -0.00174 0.00076
Ba4 0.00073 0.00174 0.00153
Ba5 -0.00021 -0.01327 -0.00113
Ba6 -0.00187 -0.00915 0.00475
Sr1 -0.00215 0.00085 -0.00449
Sr2 -0.00113 0.00660 0.00219
Sr3 -0.00121 -0.00414 0.00126
Sr4 0.00029 -0.00051 -0.00121

O26 moved by -0.00066 -0.00456 0.01427; energy -160025.020066
O1 0.00011 -0.00029 -0.00390
O2 -0.00158 0.00068 0.00113
O3 0.00082 -0.00157 -0.00037
O4 0.02695 -0.01540 0.00111
O5 -0.00219 0.00404 0.00265
O6 0.00118 -0.00009 0.00001
O7 -0.00051 -0.00192 -0.00089
O8 0.00003 -0.00022 -0.00306
O9 0.00043 -0.00067 0.00057
O10 0.00081 0.00199 -0.00055
O11 0.00025 -0.00275 -0.00050
O12 -0.00014 -0.00173 -0.00038
O13 0.00179 0.00113 0.00069
O14 0.00076 0.00082 -0.00001
O15 -0.00008 -0.00486 0.00504
O16 -0.00048 0.00040 0.00196
O17 0.00001 0.00140 0.00130
O18 -0.00148 0.00012 0.00185
O19 -0.00196 -0.00173 0.00771
O20 0.00131 0.00195 0.00456
O21 -0.00270 -0.00077 0.00550
O22 -0.00111 0.00362 0.00214
O23 0.00159 -0.00154 0.00173
O24 0.00484 -0.00584 0.00897
O25 -0.00161 0.00034 0.00010
O26 -0.01738 0.03903 -0.08112
O27 0.00061 -0.00204 0.00135
O28 0.00045 0.00182 -0.00102
O29 -0.03136 0.01227 -0.00735
O30 0.00913 -0.00571 0.00235
O31 -0.00028 -0.00047 0.00043
O32 -0.00067 0.00354 -0.00163
O33 0.00085 -0.00120 -0.00308
O34 0.00092 0.00317 -0.00328
O35 -0.00029 0.00020 -0.00094
O36 -0.00342 -0.00213 -0.00086
Se1 0.00013 0.00419 0.00085
Se2 -0.00038 0.00147 -0.00115
Se3 0.00113 -0.00207 -0.00272
Se4 -0.00165 -0.00124 0.00582
Se5 -0.00079 0.00442 -0.00766
Se6 0.00289 0.00398 -0.00752
Se7 -0.00137 -0.00315 -0.00022
Se8 -0.00477 -0.00293 -0.00173
Se9 0.00084 0.00186 0.00011
Se10 -0.00646 0.00513 0.00209
Se11 0.02909 -0.02387 0.05779
Se12 0.00068 -0.00275 -0.00079
Pb1 -0.00013 0.00002 0.00388
Pb2 -0.00180 -0.00180 0.00340
Ba1 -0.00075 -0.00003 -0.00273
Ba2 -0.00046 -0.00088 -0.00244
Ba3 -0.00021 -0.00197 0.00213
Ba4 0.00069 -0.00090 -0.00156
Ba5 -0.00006 -0.00389 0.00518
Ba6 -0.00181 -0.00436 0.00941
Sr1 -0.00151 0.00193 -0.00432
Sr2 -0.00048 -0.00012 0.00334
Sr3 0.00082 0.00042 -0.00093
Sr4 0.00079 0.00095 -0.00242

O26 moved by 0.00066 0.00456 -0.01427; energy -160025.020081
O1 0.00059 0.00019 0.00361
O2 0.00126 -0.00119 -0.00086
O3 -0.00076 0.00138 0.00061
O4 -0.02672 0.01645 -0.00314
O5 0.00241 -0.00440 -0.00292
O6 0.00022 0.00012 0.00050
O7 -0.00041 0.00140 0.00171
O8 0.00031 0.00113 0.00317
O9 -0.00004 0.00030 0.00005
O10 -0.00084 -0.00244 0.00057
O11 -0.00033 0.00282 0.00065
O12 -0.00005 0.00122 -0.00024
O13 -0.00297 -0.00023 -0.00021
O14 0.00080 -0.00083 -0.00134
O15 -0.00078 0.00174 -0.00290
O16 0.00065 -0.00042 -0.00201
O17 -0.00070 -0.00068 -0.00197
O18 -0.00078 0.00057 -0.00089
O19 0.00268 0.00245 -0.00708
O20 -0.00146 -0.00225 -0.00332
O21 0.00231 0.00202 -0.00416
O22 0.00128 -0.00285 -0.00265
O23 -0.00039 0.00102 -0.00172
O24 -0.00397 0.00644 -0.00813
O25 0.00065 -0.00106 -0.00078
O26 0.01302 -0.03839 0.08018
O27 -0.00082 0.00183 -0.00054
O28 -0.00021 -0.00043 -0.00020
O29 0.03033 -0.01194 0.00566
O30 -0.00438 0.00379 -0.00243
O31 -0.00040 0.00022 -0.00115
O32 0.00107 -0.00196 0.00047
O33 -0.00025 0.00050 0.00106
O34 -0.00202 0.00022 0.00186
O35 -0.00062 0.00092 -0.00065
O36 0.00284 0.00104 0.00044
Se1 0.00073 -0.00317 0.00033
Se2 0.00028 -0.00046 -0.00090
Se3 -0.00098 0.00143 0.00348
Se4 0.00095 -0.00010 -0.00465
Se5 -0.00153 -0.00588 0.00695
Se6 0.00119 -0.00095 0.00455
Se7 0.00014 0.00060 0.00103
Se8 0.00454 0.00311 -0.00001
Se9 0.00173 -0.00059 0.00222
Se10 0.00172 -0.00115 -0.00176
Se11 -0.02456 0.02127 -0.05390
Se12 -0.00093 0.00310 -0.00035
Pb1 -0.00017 -0.00161 -0.00133
Pb2 0.00182 -0.00234 0.00023
Ba1 0.00071 -0.00022 0.00191
Ba2 -0.00062 -0.00038 0.00204
Ba3 0.00057 0.00151 -0.00153
Ba4 0.00021 0.00157 0.00185
Ba5 0.00021 0.00385 -0.00521
Ba6 0.00055 0.00458 -0.01062
Sr1 0.00320 -0.00096 0.00332
Sr2 -0.00013 0.00022 -0.00277
Sr3 -0.00048 -0.00057 0.00057
Sr4 -0.00067 -0.00160 0.00331

O27 moved by 0.01500 0.00000 0.00000; energy -160025.020162
O1 -0.00074 -0.00083 0.00009
O2 -0.00258 -0.00045 0.00033
O3 0.00048 0.00015 0.00002
O4 0.00076 0.00031 -0.00090
O5 -0.00037 0.00011 -0.00185
O6 0.00104 -0.00025 -0.00011
O7 -0.00104 0.00011 0.00171
O8 0.00004 0.00052 -0.00105
O9 0.00039 -0.00018 -0.00017
O10 0.00050 -0.00041 -0.00017
O11 -0.00113 0.00001 -0.00093
O12 -0.00027 -0.00025 -0.00051
O13 0.00149 0.00112 0.00202
O14 0.00181 -0.00019 -0.00033
O15 0.00002 -0.00242 -0.00003
O16 -0.00090 0.00190 -0.00442
O17 -0.00039 -0.00107 -0.00029
O18 -0.00014 0.00032 0.00054
O19 -0.00055 0.00015 0.00019
O20 0.00324 0.00044 -0.00096
O21 0.00059 -0.00032 0.00059
O22 0.00028 0.00231 -0.00156
O23 -0.00104 0.00159 0.00150
O24 -0.00112 0.00058 0.00069
O25 0.00068 0.00574 -0.00286
O26 0.00000 0.00041 0.00037
O27 -0.07567 -0.04419 0.02103
O28 0.00091 -0.00217 -0.00073
O29 0.00049 0.00043 -0.00051
O30 -0.01140 -0.04309 0.01493
O31 0.00354 0.00002 -0.00084
O32 -0.00061 0.00170 0.00106
O33 -0.01048 -0.00636 -0.00829
O34 -0.00054 0.00590 -0.00284
O35 0.00590 -0.00045 0.00098
O36 0.00119 -0.00050 -0.00043
Se1 0.00131 0.00026 0.00024
Se2 -0.00056 0.00071 -0.00058
Se3 0.00141 -0.00305 0.00283
Se4 0.00035 -0.00185 0.00197
Se5 0.00333 -0.00095 -0.00159
Se6 0.00127 0.00224 -0.00082
Se7 -0.00033 0.00086 -0.00049
Se8 -0.00214 0.00074 -0.00020
Se9 -0.00371 0.00209 0.00201
Se10 0.07919 0.08732 -0.03737
Se11 0.00013 -0.00107 0.00155
Se12 0.00300 -0.00527 0.00077
Pb1 0.00405 0.00161 0.00114
Pb2 0.00059 0.00069 0.00115
Ba1 0.01307 -0.00303 0.00977
Ba2 0.00027 -0.00056 0.00039
Ba3 -0.00054 -0.00054 0.00204
Ba4 -0.00121 0.00002 0.00103
Ba5 0.00003 0.00074 -0.00260
Ba6 -0.00042 0.00016 0.00053
Sr1 0.00035 -0.00009 -0.00049
Sr2 -0.00288 -0.00136 -0.00121
Sr3 -0.00283 -0.00194 -0.00148
Sr4 -0.00809 0.00156 0.00513

O27 moved by -0.01500 0.00000 0.00000; energy -160025.020158
O1 0.00142 0.00073 -0.00037
O2 0.00222 -0.00007 -0.00004
O3 -0.00043 -0.00032 0.00021
O4 0.00004 0.00045 -0.00136
O5 0.00057 -0.00043 0.00164
O6 0.00033 0.00029 0.00061
O7 0.00014 -0.00062 -0.00091
O8 0.00020 0.00041 0.00116
O9 0.00000 -0.00019 0.00079
O10 -0.00052 -0.00004 0.00019
O11 0.00109 0.00004 0.00106
O12 0.00010 -0.00023 -0.00011
O13 -0.00263 -0.00023 -0.00156
O14 -0.00030 0.00019 -0.00100
O15 -0.00087 -0.00068 0.00220
O16 0.00109 -0.00190 0.00440
O17 -0.00031 0.00177 -0.00039
O18 -0.00211 0.00036 0.00041
O19 0.00122 0.00053 0.00046
O20 -0.00336 -0.00071 0.00229
O21 -0.00096 0.00158 0.00074
O22 -0.00013 -0.00167 0.00103
O23 0.00219 -0.00207 -0.00150
O24 0.00193 0.00006 0.00008
O25 -0.00164 -0.00651 0.00222
O26 -0.00200 0.00102 -0.00104
O27 0.07696 0.04480 -0.02180
O28 -0.00069 0.00352 -0.00051
O29 -0.00118 -0.00042 -0.00103
O30 0.01594 0.04159 -0.01517
O31 -0.00422 -0.00024 0.00007
O32 0.00105 -0.00018 -0.00223
O33 0.01105 0.00565 0.00666
O34 -0.00063 -0.00258 0.00145
O35 -0.00685 0.00158 -0.00259
O36 -0.00173 -0.00052 -0.00001
Se1 -0.00049 0.00072 0.00096
Se2 0.00049 0.00028 -0.00146
Se3 -0.00123 0.00239 -0.00211
Se4 -0.00095 0.00052 -0.00085
Se5 -0.00562 -0.00056 0.00088
Se6 0.00279 0.00078 -0.00214
Se7 -0.00086 -0.00338 0.00131
Se8 0.00181 -0.00058 -0.00149
Se9 0.00630 -0.00088 0.00039
Se10 -0.08523 -0.08437 0.03814
Se11 0.00218 -0.00099 0.00195
Se12 -0.00316 0.00575 -0.00188
Pb1 -0.00434 -0.00330 0.00140
Pb2 -0.00091 -0.00497 0.00181
Ba1 -0.01265 0.00259 -0.00998
Ba2 -0.00136 -0.00068 -0.00079
Ba3 0.00102 0.00016 -0.00148
Ba4 0.00211 0.00066 -0.00076
Ba5 0.00000 -0.00086 0.00260
Ba6 -0.00148 -0.00047 -0.00093
Sr1 0.00139 0.00104 -0.00046
Sr2 0.00228 0.00141 0.00178
Sr3 0.00325 0.00186 0.00109
Sr4 0.00768 -0.00210 -0.00406

O27 moved by -0.00212 0.01485 -0.00001; energy -160025.018339
O1 -0.00259 0.00441 -0.00070
O2 0.00079 -0.00005 -0.00269
O3 -0.00055 0.00041 0.00063
O4 0.00038 0.00198 -0.00187
O5 -0.00019 -0.00045 -0.00459
O6 0.00013 -0.00214 0.00098
O7 0.00007 -0.00190 0.00116
O8 -0.00002 0.00092 -0.00151
O9 0.00036 0.00016 -0.00027
O10 -0.00008 0.00053 -0.00190
O11 0.00214 0.00083 0.00302
O12 -0.00014 -0.00107 -0.00120
O13 -0.00124 -0.00060 -0.00297
O14 -0.00057 0.00264 -0.00043
O15 -0.00051 -0.00176 0.00166
O16 0.00177 -0.00100 -0.00365
O17 -0.00112 0.00261 -0.00041
O18 -0.00155 0.00155 0.00121
O19 0.00094 0.00176 0.00268
O20 -0.00230 -0.00106 -0.00106
O21 -0.00109 0.00193 0.00392
O22 0.00399 0.01049 -0.00186
O23 0.00197 -0.00186 0.00186
O24 0.00094 0.00240 0.00213
O25 0.00442 0.00286 -0.00153
O26 -0.00327 0.00257 -0.00200
O27 -0.03580 -0.33067 0.17879
O28 -0.00203 0.00529 0.00014
O29 -0.00096 0.00128 -0.00079
O30 -0.02530 0.03466 -0.01479
O31 -0.00032 -0.00253 0.00188
O32 0.00042 0.00860 0.00302
O33 -0.00434 -0.02385 -0.02207
O34 0.00063 0.01068 -0.00496
O35 -0.00013 -0.00198 -0.00010
O36 -0.00016 -0.00333 0.00030
Se1 -0.00075 0.00142 0.00043
Se2 0.00038 0.00110 -0.00099
Se3 -0.00122 -0.00049 0.00569
Se4 0.00281 -0.00540 0.00330
Se5 -0.00317 -0.00046 -0.00342
Se6 0.00226 -0.00022 -0.00418
Se7 0.00057 -0.00718 0.00102
Se8 0.00025 -0.00037 0.00186
Se9 0.00117 0.00573 -0.00096
Se10 0.06492 0.30705 -0.13117
Se11 0.00292 -0.00284 0.00258
Se12 -0.00593 -0.00857 -0.00208
Pb1 0.00296 -0.00368 -0.01298
Pb2 0.00355 -0.01904 -0.00083
Ba1 0.00179 0.00543 0.00131
Ba2 0.00042 -0.00282 0.00099
Ba3 -0.00250 -0.00142 0.00589
Ba4 -0.00065 -0.00103 0.00236
Ba5 0.00483 0.00341 0.00569
Ba6 -0.00055 -0.00045 0.00056
Sr1 0.00008 0.00042 -0.00067
Sr2 -0.00229 -0.00139 -0.00257
Sr3 -0.00339 -0.00353 -0.00261
Sr4 -0.00315 0.01001 -0.00129

O27 moved by 0.00212 -0.01485 0.00001; energy -160025.018437
O1 0.00328 -0.00455 0.00042
O2 -0.00114 -0.00044 0.00294
O3 0.00062 -0.00057 -0.00041
O4 0.00041 -0.00120 -0.00040
O5 0.00038 0.00014 0.00429
O6 0.00129 0.00220 -0.00049
O7 -0.00100 0.00139 -0.00035
O8 0.00027 -0.00001 0.00157
O9 0.00003 -0.00053 0.00086
O10 0.00007 -0.00095 0.00187
O11 -0.00221 -0.00078 -0.00294
O12 -0.00003 0.00060 0.00056
O13 0.00010 0.00147 0.00339
O14 0.00208 -0.00264 -0.00089
O15 -0.00034 -0.00141 0.00048
O16 -0.00157 0.00109 0.00350
O17 0.00042 -0.00186 -0.00023
O18 -0.00069 -0.00088 -0.00024
O19 -0.00027 -0.00110 -0.00206
O20 0.00217 0.00080 0.00230
O21 0.00071 -0.00071 -0.00253
O22 -0.00388 -0.00991 0.00139
O23 -0.00080 0.00129 -0.00190
O24 -0.00013 -0.00181 -0.00131
O25 -0.00547 -0.00359 0.00090
O26 0.00124 -0.00111 0.00128
O27 0.03107 0.31039 -0.16322
O28 0.00231 -0.00395 -0.00135
O29 0.00025 -0.00128 -0.00076
O30 0.02939 -0.03536 0.01407
O31 -0.00037 0.00227 -0.00254
O32 -0.00003 -0.00716 -0.00413
O33 0.00481 0.02263 0.02003
O34 -0.00176 -0.00727 0.00354
O35 -0.00076 0.00311 -0.00145
O36 -0.00038 0.00221 -0.00070
Se1 0.00160 -0.00045 0.00078
Se2 -0.00048 -0.00012 -0.00104
Se3 0.00139 -0.00024 -0.00489
Se4 -0.00343 0.00407 -0.00214
Se5 0.00082 -0.00089 0.00276
Se6 0.00179 0.00330 0.00119
Se7 -0.00176 0.00466 -0.00026
Se8 -0.00058 0.00053 -0.00347
Se9 0.00140 -0.00441 0.00322
Se10 -0.06418 -0.28339 0.11727
Se11 -0.00058 0.00077 0.00093
Se12 0.00575 0.00901 0.00085
Pb1 -0.00328 0.00208 0.01563
Pb2 -0.00385 0.01461 0.00371
Ba1 -0.00172 -0.00574 -0.00204
Ba2 -0.00151 0.00158 -0.00137
Ba3 0.00293 0.00102 -0.00524
Ba4 0.00156 0.00168 -0.00209
Ba5 -0.00472 -0.00347 -0.00570
Ba6 -0.00134 0.00016 -0.00091
Sr1 0.00167 0.00054 -0.00024
Sr2 0.00170 0.00138 0.00312
Sr3 0.00376 0.00346 0.00214
Sr4 0.00302 -0.01068 0.00226

O27 moved by -0.00066 -0.00456 0.01427; energy -160025.018571
O1 0.00018 0.00150 0.00018
O2 -0.00037 -0.00185 0.00404
O3 -0.00062 -0.00015 0.00037
O4 0.00043 -0.00035 -0.00024
O5 0.00071 -0.00061 0.00818
O6 -0.00086 0.00112 0.00161
O7 0.00008 0.00156 0.00169
O8 0.00000 0.00021 0.00246
O9 0.00005 0.00030 0.00246
O10 -0.00031 -0.00231 0.00308
O11 0.00018 0.00027 0.00143
O12 -0.00006 -0.00095 0.00175
O13 0.00007 0.00141 0.00492
O14 0.00157 -0.00126 -0.00156
O15 -0.00068 -0.00027 0.00132
O16 -0.00382 -0.00389 0.01103
O17 0.00043 -0.00301 -0.00188
O18 -0.00098 -0.00007 0.00016
O19 0.00073 0.00133 0.00187
O20 0.00312 0.00017 0.00446
O21 0.00040 0.00057 -0.00250
O22 -0.00319 -0.00782 0.00032
O23 -0.00010 0.00376 -0.00105
O24 0.00078 0.00227 -0.00242
O25 -0.00381 -0.00491 -0.00079
O26 0.00031 -0.00080 0.00077
O27 0.03499 0.25976 -0.21616
O28 0.00086 -0.00065 -0.00371
O29 0.00004 -0.00064 -0.00100
O30 0.02555 -0.02287 -0.00155
O31 -0.00078 0.00102 -0.00582
O32 0.00040 -0.00319 -0.00728
O33 -0.00891 -0.01939 0.03947
O34 -0.00196 -0.00354 0.00101
O35 -0.00044 0.00157 -0.00289
O36 -0.00066 0.00096 -0.00165
Se1 0.00042 0.00063 -0.00122
Se2 0.00120 -0.00031 -0.00272
Se3 0.00108 0.00505 -0.00896
Se4 0.00020 0.00147 -0.00179
Se5 -0.00112 -0.00632 0.00138
Se6 0.00252 0.00161 0.00060
Se7 -0.00195 0.00113 0.00308
Se8 -0.00036 0.00118 -0.00597
Se9 0.00236 -0.00061 0.00697
Se10 -0.05936 -0.20717 0.15413
Se11 0.00014 0.00027 0.00099
Se12 0.00389 0.00865 0.00595
Pb1 0.00029 -0.00933 0.00544
Pb2 -0.00281 0.00875 0.00484
Ba1 0.00314 -0.00374 0.00780
Ba2 -0.00096 0.00073 -0.00294
Ba3 0.00443 0.00318 -0.00735
Ba4 0.00120 0.00221 -0.00204
Ba5 -0.00724 -0.00028 -0.00640
Ba6 -0.00097 -0.00119 -0.00328
Sr1 0.00071 -0.00049 -0.00240
Sr2 0.00051 0.00013 0.00332
Sr3 0.00216 0.00154 0.00288
Sr4 0.00722 -0.00637 0.00560

O27 moved by 0.00066 0.00456 -0.01427; energy -160025.018484
O1 0.00049 -0.00158 -0.00045
O2 0.00003 0.00133 -0.00378
O3 0.00066 -0.00003 -0.00013
O4 0.00037 0.00112 -0.00201
O5 -0.00054 0.00029 -0.00841
O6 0.00227 -0.00111 -0.00110
O7 -0.00098 -0.00208 -0.00086
O8 0.00024 0.00074 -0.00235
O9 0.00034 -0.00067 -0.00185
O10 0.00030 0.00186 -0.00308
O11 -0.00020 -0.00021 -0.00127
O12 -0.00012 0.00044 -0.00237
O13 -0.00120 -0.00051 -0.00447
O14 -0.00007 0.00127 0.00022
O15 -0.00017 -0.00287 0.00082
O16 0.00392 0.00390 -0.01092
O17 -0.00113 0.00370 0.00119
O18 -0.00127 0.00075 0.00080
O19 -0.00006 -0.00065 -0.00122
O20 -0.00318 -0.00043 -0.00317
O21 -0.00078 0.00066 0.00385
O22 0.00332 0.00842 -0.00083
O23 0.00128 -0.00425 0.00105
O24 0.00003 -0.00162 0.00319
O25 0.00281 0.00415 0.00010
O26 -0.00232 0.00225 -0.00144
O27 -0.03969 -0.27925 0.22623
O28 -0.00064 0.00207 0.00246
O29 -0.00074 0.00065 -0.00053
O30 -0.02103 0.02131 0.00159
O31 0.00006 -0.00126 0.00509
O32 0.00003 0.00478 0.00609
O33 0.00999 0.01979 -0.04296
O34 0.00080 0.00690 -0.00238
O35 -0.00047 -0.00045 0.00132
O36 0.00012 -0.00208 0.00127
Se1 0.00040 0.00037 0.00240
Se2 -0.00130 0.00132 0.00065
Se3 -0.00091 -0.00566 0.00971
Se4 -0.00080 -0.00283 0.00291
Se5 -0.00119 0.00479 -0.00210
Se6 0.00154 0.00144 -0.00356
Se7 0.00075 -0.00369 -0.00222
Se8 0.00002 -0.00102 0.00431
Se9 0.00025 0.00193 -0.00467
Se10 0.05833 0.22928 -0.16247
Se11 0.00219 -0.00234 0.00250
Se12 -0.00407 -0.00819 -0.00700
Pb1 -0.00055 0.00765 -0.00305
Pb2 0.00249 -0.01311 -0.00190
Ba1 -0.00258 0.00334 -0.00807
Ba2 -0.00013 -0.00195 0.00254
Ba3 -0.00406 -0.00361 0.00797
Ba4 -0.00030 -0.00152 0.00233
Ba5 0.00740 0.00021 0.00634
Ba6 -0.00091 0.00085 0.00288
Sr1 0.00103 0.00143 0.00146
Sr2 -0.00112 -0.00013 -0.00277
Sr3 -0.00177 -0.00161 -0.00328
Sr4 -0.00721 0.00570 -0.00460

O28 moved by 0.01500 0.00000 0.00000; energy -160025.020247
O1 -0.00165 0.00177 0.00096
O2 0.00015 -0.00053 -0.00026
O3 -0.00036 0.00181 -0.00452
O4 0.00096 0.00050 -0.00189
O5 0.00025 -0.00011 -0.00048
O6 -0.00259 -0.00061 0.00106
O7 0.00472 -0.00021 -0.00061
O8 -0.00082 0.00011 -0.00035
O9 -0.00025 0.00010 -0.00108
O10 -0.00015 -0.00037 0.00001
O11 0.00347 0.00146 0.00527
O12 0.00043 -0.00124 0.00011
O13 -0.00143 0.00051 -0.00029
O14 -0.01222 -0.04163 0.01384
O15 -0.00005 -0.00145 0.00129
O16 0.00043 0.00012 -0.00006
O17 -0.01163 -0.00466 -0.00497
O18 -0.00013 -0.00015 0.00121
O19 0.00005 0.00043 -0.00041
O20 -0.00023 0.00040 0.00239
O21 0.00071 0.00105 0.00061
O22 0.00144 0.00070 -0.00043
O23 -0.00075 -0.00033 0.00023
O24 0.00045 0.00401 -0.00138
O25 0.00586 -0.00118 0.00126
O26 0.00015 0.00081 0.00010
O27 0.00069 -0.00216 0.00057
O28 -0.06500 -0.03620 0.01763
O29 0.00086 -0.00138 -0.00141
O30 0.00309 -0.00088 0.00012
O31 -0.00099 0.00139 0.00091
O32 0.00364 0.00075 -0.00097
O33 0.00014 -0.00207 -0.00126
O34 -0.00207 0.00163 -0.00052
O35 0.00101 0.00638 -0.00346
O36 0.00003 0.00193 -0.00148
Se1 -0.00241 0.00204 0.00040
Se2 0.00157 -0.00283 0.00160
Se3 -0.00042 -0.00001 0.00071
Se4 0.00445 -0.00025 -0.00004
Se5 -0.00003 -0.00147 0.00059
Se6 0.00097 0.00153 -0.00164
Se7 0.07725 0.07381 -0.02863
Se8 0.00061 -0.00015 -0.00148
Se9 0.00421 -0.00488 0.00245
Se10 -0.00196 0.00360 -0.00033
Se11 0.00026 -0.00065 0.00286
Se12 -0.00482 0.00102 0.00047
Pb1 0.00441 -0.00041 -0.00081
Pb2 -0.00297 -0.00406 0.00029
Ba1 0.00523 0.00036 -0.00175
Ba2 -0.00062 -0.00055 0.00057
Ba3 0.00111 0.00001 0.00087
Ba4 -0.00034 0.00117 -0.00315
Ba5 -0.00172 -0.00002 0.00098
Ba6 -0.00122 -0.00123 -0.00027
Sr1 0.00111 0.00055 0.00009
Sr2 -0.01136 0.00216 0.00599
Sr3 0.00100 0.00131 -0.00056
Sr4 -0.00250 -0.00177 -0.00094

O28 moved by -0.01500 0.00000 0.00000; energy -160025.020250
O1 0.00234 -0.00190 -0.00123
O2 -0.00046 0.00000 0.00050
O3 0.00040 -0.00198 0.00472
O4 -0.00015 0.00026 -0.00038
O5 -0.00006 -0.00022 0.00020
O6 0.00400 0.00066 -0.00059
O7 -0.00564 -0.00030 0.00137
O8 0.00107 0.00082 0.00045
O9 0.00064 -0.00047 0.00163
O10 0.00013 -0.00006 -0.00003
O11 -0.00352 -0.00142 -0.00520
O12 -0.00060 0.00078 -0.00078
O13 0.00029 0.00037 0.00071
O14 0.01387 0.04117 -0.01501
O15 -0.00080 -0.00168 0.00085
O16 -0.00026 -0.00011 0.00001
O17 0.01094 0.00542 0.00393
O18 -0.00213 0.00084 -0.00027
O19 0.00062 0.00026 0.00106
O20 0.00010 -0.00067 -0.00111
O21 -0.00109 0.00020 0.00075
O22 -0.00124 -0.00003 -0.00008
O23 0.00191 -0.00018 -0.00022
O24 0.00037 -0.00330 0.00214
O25 -0.00679 0.00045 -0.00189
O26 -0.00215 0.00064 -0.00077
O27 -0.00090 0.00199 0.00025
O28 0.06395 0.03649 -0.01745
O29 -0.00157 0.00136 -0.00011
O30 0.00156 -0.00096 -0.00024
O31 0.00030 -0.00161 -0.00157
O32 -0.00324 0.00078 -0.00011
O33 0.00046 0.00139 -0.00072
O34 0.00092 0.00176 -0.00088
O35 -0.00191 -0.00521 0.00187
O36 -0.00054 -0.00293 0.00105
Se1 0.00324 -0.00107 0.00086
Se2 -0.00168 0.00382 -0.00359
Se3 0.00057 -0.00064 0.00007
Se4 -0.00506 -0.00110 0.00117
Se5 -0.00227 -0.00006 -0.00128
Se6 0.00310 0.00150 -0.00133
Se7 -0.07731 -0.07494 0.02873
Se8 -0.00094 0.00031 -0.00015
Se9 -0.00170 0.00611 -0.00018
Se10 -0.00277 0.00035 0.00063
Se11 0.00206 -0.00141 0.00064
Se12 0.00455 -0.00054 -0.00171
Pb1 -0.00495 -0.00114 0.00310
Pb2 0.00263 -0.00031 0.00261
Ba1 -0.00527 -0.00051 0.00094
Ba2 -0.00052 -0.00073 -0.00089
Ba3 -0.00068 -0.00043 -0.00022
Ba4 0.00132 -0.00047 0.00345
Ba5 0.00183 -0.00009 -0.00096
Ba6 -0.00067 0.00092 -0.00010
Sr1 0.00063 0.00040 -0.00101
Sr2 0.01108 -0.00220 -0.00556
Sr3 -0.00061 -0.00147 0.00011
Sr4 0.00259 0.00108 0.00179

O28 moved by -0.00212 0.01485 -0.00001; energy -160025.018473
O1 0.00340 -0.00273 0.00223
O2 0.00015 -0.00235 0.00023
O3 0.00117 -0.00163 -0.00228
O4 0.00030 -0.00012 -0.00035
O5 0.00029 0.00001 -0.00093
O6 0.00210 0.00002 -0.00234
O7 -0.00528 -0.00057 -0.00173
O8 0.00088 0.00181 0.00230
O9 -0.00026 -0.00053 -0.00413
O10 -0.00017 -0.00096 -0.00106
O11 -0.00254 -0.00162 -0.00751
O12 -0.00034 0.00142 -0.00290
O13 0.00071 0.00110 0.00183
O14 -0.02649 0.02687 -0.01255
O15 -0.00048 0.00017 0.00060
O16 -0.00072 0.00012 0.00064
O17 -0.00366 -0.02180 -0.02504
O18 -0.00356 0.00224 -0.00143
O19 0.00020 0.00072 -0.00174
O20 0.00064 -0.00162 0.00211
O21 -0.00012 0.00224 0.00034
O22 -0.00005 -0.00266 0.00077
O23 -0.00217 0.00288 -0.00012
O24 0.00258 0.01004 -0.00394
O25 -0.00107 -0.00294 0.00041
O26 -0.00097 0.00228 0.00127
O27 -0.00306 0.00443 0.00019
O28 -0.02520 -0.30524 0.13894
O29 -0.00098 0.00139 0.00282
O30 0.00015 0.00267 0.00012
O31 0.00094 0.00562 0.00183
O32 -0.00038 -0.00125 0.00289
O33 -0.00016 0.00136 -0.00092
O34 0.00017 0.00381 0.00150
O35 0.00479 0.00295 -0.00200
O36 0.00374 0.00895 -0.00286
Se1 0.00221 -0.00119 0.00415
Se2 -0.00117 0.00136 0.00402
Se3 0.00011 0.00079 0.00046
Se4 -0.00317 -0.00058 -0.00342
Se5 0.00186 -0.00556 0.00289
Se6 0.00401 -0.00038 -0.00075
Se7 0.04803 0.27992 -0.10082
Se8 -0.00065 0.00058 -0.00126
Se9 -0.00477 -0.00703 0.00093
Se10 -0.00026 -0.00389 0.00132
Se11 0.00108 -0.00278 -0.00098
Se12 0.00007 0.00527 -0.00371
Pb1 0.00868 0.00694 0.01144
Pb2 -0.00402 -0.00672 -0.00155
Ba1 0.00144 0.00121 -0.01006
Ba2 -0.00415 -0.00241 0.00650
Ba3 0.00126 -0.00237 0.00205
Ba4 0.00647 0.00370 0.00727
Ba5 -0.00116 -0.00197 0.00230
Ba6 -0.00184 0.00040 -0.00016
Sr1 0.00153 0.00032 0.00045
Sr2 -0.00075 0.01079 -0.00333
Sr3 0.00282 -0.01187 -0.00232
Sr4 -0.00216 -0.00164 -0.00264

O28 moved by 0.00212 -0.01485 0.00001; energy -160025.018351
O1 -0.00271 0.00266 -0.00246
O2 -0.00050 0.00183 0.00003
O3 -0.00114 0.00140 0.00260
O4 0.00050 0.00092 -0.00191
O5 -0.00010 -0.00033 0.00067
O6 -0.00072 -0.00001 0.00286
O7 0.00441 0.00004 0.00257
O8 -0.00063 -0.00087 -0.00219
O9 0.00065 0.00015 0.00477
O10 0.00016 0.00052 0.00106
O11 0.00250 0.00170 0.00766
O12 0.00017 -0.00193 0.00228
O13 -0.00183 -0.00022 -0.00139
O14 0.02858 -0.02787 0.01174
O15 -0.00036 -0.00332 0.00155
O16 0.00088 -0.00012 -0.00069
O17 0.00303 0.02307 0.02452
O18 0.00133 -0.00157 0.00242
O19 0.00047 -0.00002 0.00244
O20 -0.00075 0.00135 -0.00085
O21 -0.00025 -0.00100 0.00102
O22 0.00024 0.00342 -0.00132
O23 0.00333 -0.00339 0.00014
O24 -0.00180 -0.00944 0.00474
O25 0.00010 0.00222 -0.00110
O26 -0.00104 -0.00083 -0.00197
O27 0.00279 -0.00459 0.00061
O28 0.02885 0.32767 -0.15441
O29 0.00027 -0.00135 -0.00438
O30 0.00450 -0.00451 -0.00026
O31 -0.00160 -0.00579 -0.00255
O32 0.00082 0.00282 -0.00405
O33 0.00076 -0.00211 -0.00111
O34 -0.00132 -0.00039 -0.00294
O35 -0.00562 -0.00183 0.00040
O36 -0.00421 -0.00989 0.00240
Se1 -0.00138 0.00218 -0.00298
Se2 0.00108 -0.00030 -0.00610
Se3 0.00007 -0.00143 0.00031
Se4 0.00261 -0.00091 0.00453
Se5 -0.00416 0.00403 -0.00363
Se6 0.00004 0.00342 -0.00224
Se7 -0.05343 -0.30343 0.11505
Se8 0.00029 -0.00041 -0.00039
Se9 0.00726 0.00827 0.00145
Se10 -0.00447 0.00782 -0.00095
Se11 0.00126 0.00068 0.00450
Se12 -0.00031 -0.00492 0.00261
Pb1 -0.00909 -0.00836 -0.00901
Pb2 0.00375 0.00235 0.00453
Ba1 -0.00154 -0.00127 0.00938
Ba2 0.00307 0.00117 -0.00693
Ba3 -0.00082 0.00196 -0.00141
Ba4 -0.00558 -0.00308 -0.00699
Ba5 0.00126 0.00190 -0.00228
Ba6 -0.00005 -0.00072 -0.00024
Sr1 0.00020 0.00061 -0.00141
Sr2 0.00036 -0.01080 0.00381
Sr3 -0.00245 0.01182 0.00192
Sr4 0.00226 0.00100 0.00351

O28 moved by -0.00066 -0.00456 0.01427; energy -160025.018769
O1 -0.00140 0.00482 -0.00092
O2 -0.00242 0.00093 0.00198
O3 -0.00264 -0.00242 0.00848
O4 0.00040 0.00178 -0.00127
O5 -0.00021 0.00046 0.00227
O6 -0.00040 -0.00131 0.00364
O7 0.00708 -0.00074 0.00499
O8 0.00009 0.00131 0.00117
O9 0.00105 -0.00062 0.00791
O10 0.00005 -0.00084 0.00221
O11 0.00294 0.00228 0.01081
O12 -0.00012 -0.00367 0.00362
O13 -0.00054 0.00092 0.00157
O14 0.02285 -0.01662 -0.00341
O15 -0.00024 -0.00227 0.00172
O16 -0.00074 0.00014 0.00035
O17 -0.00880 -0.02358 0.04359
O18 0.00051 -0.00118 0.00199
O19 0.00033 0.00007 0.00281
O20 0.00099 0.00202 0.00255
O21 0.00005 -0.00011 0.00042
O22 -0.00020 0.00150 -0.00211
O23 0.00135 0.00009 0.00003
O24 -0.00144 -0.00548 0.00210
O25 -0.00011 0.00050 -0.00251
O26 -0.00125 0.00003 -0.00135
O27 0.00062 -0.00062 -0.00239
O28 0.03209 0.25292 -0.19425
O29 -0.00025 -0.00002 -0.00365
O30 0.00354 -0.00261 -0.00096
O31 -0.00064 -0.00254 -0.00568
O32 0.00039 0.00169 -0.00767
O33 0.00079 -0.00413 -0.00306
O34 -0.00044 0.00308 -0.00348
O35 -0.00353 -0.00306 -0.00130
O36 -0.00315 -0.00723 0.00096
Se1 -0.00162 0.00323 -0.00590
Se2 0.00041 0.00417 -0.00940
Se3 0.00182 -0.00122 -0.00160
Se4 0.00157 -0.00599 0.00299
Se5 -0.00167 0.00143 -0.00303
Se6 0.00073 0.00287 -0.00200
Se7 -0.04365 -0.20434 0.14024
Se8 0.00007 -0.00011 -0.00314
Se9 0.00465 0.00701 0.00634
Se10 -0.00424 0.00388 0.00321
Se11 0.00176 -0.00095 0.00337
Se12 0.00098 -0.00016 0.00630
Pb1 -0.01058 -0.00314 -0.00472
Pb2 0.00184 -0.00028 0.00516
Ba1 -0.00006 -0.00712 0.00516
Ba2 0.00451 0.00369 -0.00901
Ba3 -0.00021 0.00112 -0.00264
Ba4 -0.00793 0.00045 -0.00738
Ba5 0.00060 0.00263 -0.00200
Ba6 -0.00088 -0.00221 -0.00220
Sr1 0.00055 -0.00060 -0.00321
Sr2 0.00543 -0.00661 0.00670
Sr3 -0.00146 0.00733 0.00225
Sr4 0.00081 -0.00059 0.00340

O28 moved by 0.00066 0.00456 -0.01427; energy -160025.018856
O1 0.00208 -0.00496 0.00065
O2 0.00207 -0.00143 -0.00174
O3 0.00275 0.00224 -0.00838
O4 0.00040 -0.00102 -0.00098
O5 0.00039 -0.00079 -0.00254
O6 0.00178 0.00134 -0.00312
O7 -0.00812 0.00022 -0.00422
O8 0.00017 -0.00038 -0.00108
O9 -0.00065 0.00025 -0.00733
O10 -0.00006 0.00042 -0.00224
O11 -0.00301 -0.00226 -0.01076
O12 -0.00006 0.00320 -0.00427
O13 -0.00060 -0.00004 -0.00116
O14 -0.02123 0.01645 0.00191
O15 -0.00061 -0.00087 0.00042
O16 0.00091 -0.00012 -0.00041
O17 0.00769 0.02314 -0.04272
O18 -0.00276 0.00186 -0.00105
O19 0.00035 0.00060 -0.00217
O20 -0.00112 -0.00229 -0.00131
O21 -0.00043 0.00135 0.00093
O22 0.00039 -0.00074 0.00155
O23 -0.00018 -0.00061 -0.00002
O24 0.00225 0.00616 -0.00136
O25 -0.00085 -0.00121 0.00184
O26 -0.00075 0.00142 0.00069
O27 -0.00083 0.00039 0.00324
O28 -0.02918 -0.23428 0.18530
O29 -0.00045 0.00004 0.00212
O30 0.00111 0.00076 0.00084
O31 -0.00004 0.00226 0.00503
O32 0.00007 -0.00014 0.00662
O33 -0.00018 0.00346 0.00110
O34 -0.00071 0.00029 0.00209
O35 0.00266 0.00421 -0.00023
O36 0.00266 0.00625 -0.00139
Se1 0.00247 -0.00226 0.00716
Se2 -0.00048 -0.00322 0.00739
Se3 -0.00164 0.00055 0.00240
Se4 -0.00218 0.00466 -0.00186
Se5 -0.00064 -0.00294 0.00235
Se6 0.00333 0.00017 -0.00095
Se7 0.04018 0.18568 -0.13266
Se8 -0.00042 0.00026 0.00153
Se9 -0.00213 -0.00576 -0.00412
Se10 -0.00047 0.00010 -0.00295
Se11 0.00057 -0.00112 0.00011
Se12 -0.00127 0.00050 -0.00746
Pb1 0.01014 0.00165 0.00696
Pb2 -0.00215 -0.00411 -0.00225
Ba1 -0.00004 0.00700 -0.00579
Ba2 -0.00556 -0.00491 0.00864
Ba3 0.00064 -0.00154 0.00328
Ba4 0.00879 0.00019 0.00773
Ba5 -0.00048 -0.00274 0.00201
Ba6 -0.00101 0.00192 0.00183
Sr1 0.00119 0.00157 0.00230
Sr2 -0.00592 0.00664 -0.00631
Sr3 0.00184 -0.00745 -0.00268
Sr4 -0.00069 -0.00005 -0.00252

O29 moved by 0.01500 0.00000 0.00000; energy -160025.020159
O1 0.00879 0.00070 -0.00068
O2 0.00068 -0.00029 0.00034
O3 0.00006 -0.00146 0.00103
O4 -0.00929 -0.00506 -0.01045
O5 0.00104 -0.00067 -0.00121
O6 0.00121 0.00023 0.00035
O7 -0.00076 -0.00072 0.00068
O8 0.00067 0.00186 0.00250
O9 0.00031 -0.00002 0.00098
O10 -0.00079 0.00020 0.00047
O11 -0.00011 0.00021 0.00033
O12 -0.00028 -0.00050 -0.00034
O13 -0.00110 0.00059 0.00196
O14 0.00816 -0.00474 -0.00630
O15 -0.00081 -0.00213 0.00182
O16 0.00015 -0.00014 0.00001
O17 0.00104 -0.00022 -0.00175
O18 -0.00284 0.00058 -0.00017
O19 0.00064 -0.00012 0.00177
O20 -0.00047 -0.00013 0.00111
O21 -0.00196 0.00023 0.00423
O22 -0.00055 0.00074 0.00045
O23 0.00371 -0.00069 -0.00114
O24 0.00467 -0.00338 0.00694
O25 -0.00225 -0.00004 -0.00073
O26 0.00015 -0.02313 -0.04065
O27 0.00073 -0.00060 0.00070
O28 0.00134 0.00025 -0.00060
O29 -0.07614 0.01763 0.04940
O30 0.00420 -0.00591 -0.00067
O31 -0.00062 0.00068 -0.00088
O32 0.00227 0.00542 0.00212
O33 0.00127 -0.00066 -0.00205
O34 0.00714 0.00298 -0.00063
O35 -0.00122 0.00004 -0.00088
O36 -0.00091 0.00176 -0.00059
Se1 0.00082 0.00078 0.00038
Se2 -0.00028 0.00102 -0.00188
Se3 -0.00015 -0.00011 0.00078
Se4 -0.00498 -0.00328 -0.00439
Se5 -0.00236 0.00426 -0.00248
Se6 0.00393 0.00066 -0.00369
Se7 -0.00590 0.00002 0.00096
Se8 0.00184 -0.00027 -0.00248
Se9 0.00149 -0.00056 0.00171
Se10 -0.00611 0.00329 0.00092
Se11 0.06138 0.00870 0.00823
Se12 0.00170 -0.00073 -0.00223
Pb1 -0.00198 -0.00033 0.00206
Pb2 -0.00673 0.00241 -0.00465
Ba1 -0.00096 -0.00002 -0.00053
Ba2 -0.00103 -0.00135 -0.00107
Ba3 -0.00211 -0.00215 -0.00064
Ba4 0.00149 0.00035 0.00054
Ba5 0.00122 0.00265 0.00047
Ba6 -0.00278 -0.00164 0.00060
Sr1 0.00103 0.00126 -0.00165
Sr2 0.00496 -0.00044 0.00081
Sr3 0.00640 0.00156 0.00046
Sr4 0.00101 0.00040 0.00032

O29 moved by -0.01500 0.00000 0.00000; energy -160025.020170
O1 -0.00825 -0.00079 0.00033
O2 -0.00102 -0.00022 -0.00007
O3 0.00002 0.00129 -0.00081
O4 0.00993 0.00561 0.00846
O5 -0.00086 0.00035 0.00095
O6 0.00019 -0.00020 0.00015
O7 -0.00017 0.00018 0.00011
O8 -0.00036 -0.00099 -0.00250
O9 0.00009 -0.00036 -0.00037
O10 0.00077 -0.00062 -0.00047
O11 0.00003 -0.00016 -0.00020
O12 0.00009 -0.00001 -0.00028
O13 -0.00003 0.00031 -0.00149
O14 -0.00668 0.00482 0.00506
O15 -0.00004 -0.00103 0.00037
O16 0.00001 0.00014 -0.00005
O17 -0.00174 0.00097 0.00112
O18 0.00060 0.00010 0.00115
O19 0.00003 0.00080 -0.00105
O20 0.00035 -0.00012 0.00020
O21 0.00156 0.00100 -0.00284
O22 0.00073 0.00000 -0.00098
O23 -0.00252 0.00016 0.00118
O24 -0.00379 0.00396 -0.00601
O25 0.00129 -0.00067 0.00007
O26 -0.00187 0.02399 0.03916
O27 -0.00094 0.00038 0.00012
O28 -0.00109 0.00117 -0.00063
O29 0.07535 -0.01744 -0.05309
O30 0.00044 0.00397 0.00052
O31 -0.00006 -0.00095 0.00015
O32 -0.00184 -0.00381 -0.00321
O33 -0.00067 -0.00004 0.00003
O34 -0.00839 0.00039 -0.00085
O35 0.00031 0.00108 -0.00070
O36 0.00039 -0.00280 0.00016
Se1 0.00005 0.00026 0.00082
Se2 0.00018 -0.00002 -0.00016
Se3 0.00033 -0.00055 -0.00002
Se4 0.00432 0.00194 0.00572
Se5 0.00005 -0.00568 0.00169
Se6 0.00012 0.00240 0.00066
Se7 0.00467 -0.00261 -0.00018
Se8 -0.00215 0.00040 0.00079
Se9 0.00109 0.00183 0.00064
Se10 0.00135 0.00073 -0.00060
Se11 -0.05921 -0.00992 -0.00266
Se12 -0.00193 0.00111 0.00107
Pb1 0.00170 -0.00130 0.00050
Pb2 0.00701 -0.00679 0.00766
Ba1 0.00091 -0.00023 -0.00031
Ba2 -0.00003 0.00009 0.00065
Ba3 0.00247 0.00173 0.00129
Ba4 -0.00060 0.00030 -0.00027
Ba5 -0.00107 -0.00276 -0.00044
Ba6 0.00099 0.00134 -0.00100
Sr1 0.00061 -0.00028 0.00064
Sr2 -0.00555 0.00050 -0.00020
Sr3 -0.00627 -0.00192 -0.00056
Sr4 -0.00088 -0.00104 0.00055

O29 moved by -0.00212 0.01485 -0.00001; energy -160025.019782
O1 -0.00322 -0.00206 -0.00089
O2 -0.00062 0.00048 0.00109
O3 -0.00091 0.00180 -0.00256
O4 -0.00211 -0.02422 -0.02862
O5 -0.00036 0.00080 0.00198
O6 0.00028 0.00138 -0.00007
O7 0.00052 0.00094 -0.00247
O8 0.00114 -0.00236 -0.00197
O9 0.00026 -0.00017 -0.00035
O10 -0.00015 0.00093 0.00130
O11 0.00007 -0.00077 -0.00068
O12 -0.00013 0.00017 -0.00057
O13 -0.00037 0.00042 0.00211
O14 -0.00781 0.00127 0.00496
O15 -0.00017 -0.00167 0.00043
O16 0.00003 0.00024 0.00059
O17 -0.00136 0.00156 0.00199
O18 -0.00050 -0.00052 0.00016
O19 0.00006 -0.00009 -0.00010
O20 -0.00009 0.00085 0.00233
O21 -0.00113 -0.00023 -0.00335
O22 0.00078 -0.00177 0.00112
O23 0.00119 0.00052 -0.00071
O24 -0.00054 0.00050 -0.00126
O25 -0.00005 0.00107 0.00186
O26 -0.01874 0.00393 0.01679
O27 0.00020 0.00132 0.00014
O28 -0.00143 0.00193 -0.00032
O29 0.02771 -0.12453 -0.11559
O30 0.00155 -0.00073 -0.00054
O31 -0.00067 0.00093 -0.00073
O32 0.00652 0.00478 0.00355
O33 0.00021 0.00048 -0.00129
O34 -0.00041 -0.00146 -0.00033
O35 -0.00367 0.00668 -0.00086
O36 0.00125 0.00674 -0.00076
Se1 0.00030 0.00110 0.00307
Se2 0.00021 -0.00212 0.00043
Se3 0.00044 -0.00118 -0.00162
Se4 0.00124 0.00652 0.00408
Se5 -0.00188 -0.00138 0.00017
Se6 0.00083 0.00293 -0.00001
Se7 0.00331 -0.00242 -0.00063
Se8 0.00057 -0.00060 -0.00391
Se9 0.00443 -0.00484 0.00360
Se10 -0.00196 0.00064 0.00058
Se11 -0.00439 0.11232 0.12279
Se12 -0.00036 0.00036 -0.00465
Pb1 -0.00086 -0.00263 0.00311
Pb2 -0.00111 0.00656 0.00480
Ba1 -0.00052 -0.00180 -0.00135
Ba2 -0.00044 0.00002 -0.00055
Ba3 -0.00233 -0.00211 -0.00036
Ba4 0.00045 -0.00013 -0.00219
Ba5 0.00119 -0.00520 0.00002
Ba6 0.00041 0.00261 -0.00161
Sr1 0.00118 0.00170 0.00042
Sr2 -0.00150 0.00329 0.00054
Sr3 0.00297 0.00925 -0.00315
Sr4 0.00049 -0.00206 0.00003

O29 moved by 0.00212 -0.01485 0.00001; energy -160025.019793
O1 0.00386 0.00193 0.00060
O2 0.00028 -0.00098 -0.00083
O3 0.00094 -0.00197 0.00274
O4 0.00304 0.02506 0.02626
O5 0.00054 -0.00111 -0.00222
O6 0.00111 -0.00134 0.00057
O7 -0.00141 -0.00145 0.00321
O8 -0.00089 0.00327 0.00204
O9 0.00014 -0.00020 0.00094
O10 0.00013 -0.00135 -0.00131
O11 -0.00011 0.00081 0.00080
O12 -0.00004 -0.00065 -0.00007
O13 -0.00077 0.00047 -0.00166
O14 0.00922 -0.00127 -0.00621
O15 -0.00068 -0.00148 0.00173
O16 0.00014 -0.00022 -0.00063
O17 0.00064 -0.00082 -0.00262
O18 -0.00174 0.00118 0.00080
O19 0.00062 0.00078 0.00076
O20 -0.00003 -0.00110 -0.00103
O21 0.00076 0.00147 0.00472
O22 -0.00057 0.00248 -0.00164
O23 -0.00003 -0.00101 0.00073
O24 0.00132 0.00015 0.00200
O25 -0.00087 -0.00177 -0.00248
O26 0.01683 -0.00241 -0.01794
O27 -0.00041 -0.00150 0.00067
O28 0.00162 -0.00055 -0.00089
O29 -0.02824 0.12211 0.11689
O30 0.00309 -0.00109 0.00041
O31 -0.00002 -0.00115 0.00005
O32 -0.00600 -0.00319 -0.00463
O33 0.00039 -0.00117 -0.00070
O34 -0.00074 0.00483 -0.00108
O35 0.00272 -0.00545 -0.00071
O36 -0.00182 -0.00790 0.00031
Se1 0.00054 -0.00008 -0.00182
Se2 -0.00030 0.00309 -0.00244
Se3 -0.00027 0.00051 0.00237
Se4 -0.00183 -0.00782 -0.00292
Se5 -0.00044 -0.00015 -0.00088
Se6 0.00322 0.00014 -0.00296
Se7 -0.00448 -0.00011 0.00142
Se8 -0.00089 0.00074 0.00224
Se9 -0.00181 0.00609 -0.00132
Se10 -0.00275 0.00330 -0.00027
Se11 0.00684 -0.11359 -0.12187
Se12 0.00009 0.00004 0.00346
Pb1 0.00056 0.00103 -0.00055
Pb2 0.00088 -0.01089 -0.00176
Ba1 0.00049 0.00153 0.00050
Ba2 -0.00064 -0.00126 0.00016
Ba3 0.00273 0.00166 0.00099
Ba4 0.00044 0.00079 0.00245
Ba5 -0.00108 0.00505 0.00000
Ba6 -0.00225 -0.00290 0.00120
Sr1 0.00051 -0.00073 -0.00138
Sr2 0.00057 -0.00185 0.00003
Sr3 -0.00277 -0.00939 0.00293
Sr4 -0.00039 0.00138 0.00082

O29 moved by -0.00066 -0.00456 0.01427; energy -160025.018487
O1 0.00111 0.00111 -0.00322
O2 -0.00098 0.00041 0.00133
O3 0.00111 -0.00164 -0.00030
O4 -0.00289 -0.01029 0.04061
O5 -0.00066 0.00132 0.00246
O6 0.00141 0.00011 0.00024
O7 -0.00137 -0.00140 -0.00055
O8 0.00166 -0.00003 -0.00318
O9 0.00063 -0.00063 0.00155
O10 0.00006 0.00133 0.00143
O11 -0.00163 -0.00151 0.00021
O12 -0.00105 -0.00232 0.00110
O13 -0.00001 0.00201 0.00357
O14 -0.01006 0.00769 0.00344
O15 -0.00148 -0.00593 0.00714
O16 -0.00028 -0.00071 0.00155
O17 -0.00155 0.00235 0.00300
O18 -0.00119 0.00028 0.00444
O19 0.00042 0.00020 0.00443
O20 0.00015 0.00121 0.00422
O21 0.00575 -0.00190 0.01348
O22 0.00138 0.00183 0.00093
O23 -0.00147 -0.00245 0.00393
O24 0.00000 -0.00159 0.00399
O25 -0.00113 0.00059 -0.00014
O26 -0.02702 0.01277 -0.00653
O27 -0.00003 -0.00047 0.00024
O28 -0.00013 0.00372 -0.00255
O29 0.04555 -0.06371 -0.32936
O30 0.00217 -0.00379 -0.00194
O31 -0.00008 -0.00311 -0.00169
O32 0.00181 0.00321 -0.00266
O33 -0.00008 -0.00095 -0.00336
O34 -0.00114 0.00458 -0.00608
O35 0.00066 -0.00006 -0.00175
O36 0.00020 -0.00142 -0.00471
Se1 0.00290 0.00566 -0.00107
Se2 -0.00075 0.00145 -0.00190
Se3 0.00093 -0.00068 -0.00248
Se4 0.00015 -0.00586 0.00778
Se5 0.00027 0.00094 -0.00458
Se6 0.00279 0.00335 -0.01169
Se7 0.00372 -0.00611 0.00094
Se8 0.00088 -0.00239 -0.00591
Se9 0.00056 0.00235 0.00293
Se10 -0.00287 0.00364 0.00211
Se11 -0.00432 0.07046 0.27367
Se12 -0.00050 -0.00250 -0.00103
Pb1 0.00087 -0.00064 0.00465
Pb2 -0.01377 0.00090 0.01023
Ba1 -0.00046 -0.00017 -0.00265
Ba2 -0.00022 -0.00107 -0.00296
Ba3 -0.00228 -0.00251 0.00164
Ba4 0.00019 -0.00188 -0.00386
Ba5 0.00072 -0.00428 0.00220
Ba6 0.00598 0.00144 -0.00553
Sr1 -0.00469 0.00320 -0.00791
Sr2 -0.00012 -0.00748 0.00904
Sr3 0.00028 -0.00024 0.00182
Sr4 -0.00009 0.00159 -0.00073

O29 moved by 0.00066 0.00456 -0.01427; energy -160025.018426
O1 -0.00035 -0.00121 0.00295
O2 0.00064 -0.00092 -0.00107
O3 -0.00106 0.00145 0.00056
O4 0.00385 0.01117 -0.04465
O5 0.00085 -0.00164 -0.00271
O6 -0.00001 -0.00008 0.00027
O7 0.00045 0.00088 0.00139
O8 -0.00138 0.00097 0.00333
O9 -0.00024 0.00027 -0.00093
O10 -0.00009 -0.00178 -0.00143
O11 0.00160 0.00157 -0.00006
O12 0.00089 0.00185 -0.00173
O13 -0.00114 -0.00115 -0.00315
O14 0.01147 -0.00761 -0.00479
O15 0.00065 0.00276 -0.00498
O16 0.00045 0.00071 -0.00160
O17 0.00083 -0.00162 -0.00365
O18 -0.00105 0.00041 -0.00347
O19 0.00024 0.00050 -0.00377
O20 -0.00027 -0.00148 -0.00295
O21 -0.00602 0.00305 -0.01195
O22 -0.00116 -0.00106 -0.00147
O23 0.00259 0.00193 -0.00388
O24 0.00078 0.00228 -0.00326
O25 0.00019 -0.00131 -0.00054
O26 0.02521 -0.01145 0.00605
O27 -0.00019 0.00027 0.00057
O28 0.00037 -0.00233 0.00131
O29 -0.04785 0.07378 0.34828
O30 0.00249 0.00194 0.00181
O31 -0.00060 0.00283 0.00095
O32 -0.00142 -0.00169 0.00147
O33 0.00068 0.00025 0.00136
O34 0.00006 -0.00117 0.00465
O35 -0.00156 0.00115 0.00017
O36 -0.00074 0.00038 0.00428
Se1 -0.00210 -0.00473 0.00223
Se2 0.00066 -0.00045 -0.00017
Se3 -0.00076 0.00002 0.00325
Se4 -0.00088 0.00450 -0.00670
Se5 -0.00256 -0.00250 0.00387
Se6 0.00128 -0.00033 0.00869
Se7 -0.00494 0.00357 -0.00010
Se8 -0.00121 0.00259 0.00428
Se9 0.00200 -0.00106 -0.00056
Se10 -0.00186 0.00033 -0.00179
Se11 0.00860 -0.08195 -0.29006
Se12 0.00022 0.00286 -0.00008
Pb1 -0.00117 -0.00094 -0.00213
Pb2 0.01345 -0.00537 -0.00715
Ba1 0.00043 -0.00007 0.00184
Ba2 -0.00087 -0.00019 0.00258
Ba3 0.00271 0.00208 -0.00104
Ba4 0.00071 0.00252 0.00415
Ba5 -0.00060 0.00418 -0.00221
Ba6 -0.00793 -0.00172 0.00512
Sr1 0.00649 -0.00225 0.00697
Sr2 -0.00050 0.00766 -0.00839
Sr3 -0.00051 -0.00045 -0.00158
Sr4 0.00019 -0.00222 0.00162

O30 moved by 0.01500 0.00000 0.00000; energy -160025.018198
O1 -0.00238 -0.00293 0.00150
O2 -0.00127 -0.00034 0.00004
O3 0.00097 -0.00023 0.00008
O4 0.00146 -0.00201 0.00018
O5 -0.00169 0.00004 0.00003
O6 0.00371 -0.00128 -0.00094
O7 -0.00203 -0.00037 -0.00053
O8 0.00019 0.00104 -0.00102
O9 0.00097 -0.00059 -0.00076
O10 0.00158 -0.00052 0.00045
O11 -0.00125 -0.00045 -0.00141
O12 -0.00111 0.00075 -0.00019
O13 0.00142 0.00070 0.00051
O14 0.00116 -0.00040 -0.00052
O15 -0.00021 -0.00027 -0.00089
O16 -0.00159 0.00044 0.00031
O17 -0.00020 -0.00064 -0.00050
O18 0.00271 -0.00105 -0.00150
O19 -0.00025 0.00081 0.00091
O20 0.00219 0.00072 -0.00069
O21 0.00679 -0.00734 -0.01236
O22 -0.00065 -0.00387 -0.00136
O23 -0.00074 0.00198 0.00356
O24 -0.00147 0.00290 -0.00088
O25 -0.00170 -0.00067 -0.00006
O26 0.00480 -0.00430 0.00538
O27 -0.01399 -0.02991 0.01496
O28 0.00088 -0.00142 0.00004
O29 0.00157 -0.00049 -0.00099
O30 -0.34452 0.12970 0.01103
O31 0.00650 -0.00112 -0.00101
O32 -0.00011 -0.00608 -0.00047
O33 -0.00387 -0.01626 -0.03254
O34 0.00018 0.00740 -0.00237
O35 0.00931 0.00510 0.00066
O36 0.00572 0.00033 0.00026
Se1 0.00127 0.00037 0.00180
Se2 -0.00263 0.00125 -0.00055
Se3 0.00112 -0.00059 0.00015
Se4 0.00086 -0.00314 0.00230
Se5 0.00292 -0.00396 -0.00034
Se6 0.00114 0.00216 0.00622
Se7 -0.00019 0.00099 0.00003
Se8 -0.00156 0.00069 -0.00053
Se9 -0.01015 0.00242 0.00319
Se10 0.34153 -0.09021 0.00627
Se11 -0.00489 0.00189 0.00096
Se12 0.00211 0.00658 -0.00014
Pb1 -0.00060 0.00959 0.00303
Pb2 0.00449 0.01860 0.00159
Ba1 -0.00463 0.00213 -0.00620
Ba2 0.00020 0.00003 0.00089
Ba3 -0.00437 -0.00416 0.00555
Ba4 -0.00005 0.00085 0.00011
Ba5 0.00540 -0.00381 -0.00497
Ba6 0.00110 0.00031 -0.00062
Sr1 -0.00075 0.00029 -0.00048
Sr2 -0.00090 0.00050 0.00020
Sr3 -0.00714 -0.00465 -0.00253
Sr4 0.00266 -0.00750 0.00516

O30 moved by -0.01500 0.00000 0.00000; energy -160025.018252
O1 0.00304 0.00278 -0.00176
O2 0.00091 -0.00018 0.00021
O3 -0.00092 0.00005 0.00015
O4 -0.00065 0.00277 -0.00242
O5 0.00186 -0.00035 -0.00030
O6 -0.00229 0.00130 0.00142
O7 0.00111 -0.00016 0.00133
O8 0.00005 -0.00010 0.00112
O9 -0.00058 0.00021 0.00134
O10 -0.00159 0.00008 -0.00045
O11 0.00121 0.00050 0.00154
O12 0.00094 -0.00125 -0.00046
O13 -0.00255 0.00019 -0.00009
O14 0.00035 0.00040 -0.00081
O15 -0.00062 -0.00287 0.00304
O16 0.00176 -0.00041 -0.00036
O17 -0.00051 0.00135 -0.00016
O18 -0.00497 0.00174 0.00247
O19 0.00089 -0.00015 -0.00031
O20 -0.00230 -0.00098 0.00197
O21 -0.00721 0.00871 0.01387
O22 0.00084 0.00453 0.00079
O23 0.00184 -0.00247 -0.00351
O24 0.00225 -0.00227 0.00162
O25 0.00077 -0.00008 -0.00060
O26 -0.00675 0.00580 -0.00611
O27 0.01335 0.02922 -0.01385
O28 -0.00065 0.00276 -0.00125
O29 -0.00219 0.00053 -0.00051
O30 0.32434 -0.11814 -0.01020
O31 -0.00711 0.00085 0.00034
O32 0.00054 0.00749 -0.00067
O33 0.00438 0.01526 0.02992
O34 -0.00137 -0.00403 0.00097
O35 -0.01020 -0.00406 -0.00225
O36 -0.00625 -0.00141 -0.00071
Se1 -0.00044 0.00063 -0.00059
Se2 0.00252 -0.00024 -0.00147
Se3 -0.00094 -0.00007 0.00062
Se4 -0.00146 0.00180 -0.00116
Se5 -0.00511 0.00244 -0.00030
Se6 0.00289 0.00091 -0.00913
Se7 -0.00098 -0.00350 0.00076
Se8 0.00122 -0.00053 -0.00112
Se9 0.01263 -0.00105 -0.00084
Se10 -0.32034 0.08170 -0.00685
Se11 0.00722 -0.00399 0.00252
Se12 -0.00235 -0.00608 -0.00098
Pb1 0.00031 -0.01105 -0.00050
Pb2 -0.00510 -0.02282 0.00132
Ba1 0.00458 -0.00235 0.00530
Ba2 -0.00128 -0.00125 -0.00125
Ba3 0.00479 0.00369 -0.00487
Ba4 0.00094 -0.00018 0.00019
Ba5 -0.00533 0.00365 0.00488
Ba6 -0.00300 -0.00062 0.00024
Sr1 0.00250 0.00066 -0.00045
Sr2 0.00029 -0.00044 0.00034
Sr3 0.00751 0.00445 0.00208
Sr4 -0.00275 0.00664 -0.00408

O30 moved by -0.00212 0.01485 -0.00001; energy -160025.019293
O1 0.00297 0.00384 -0.00309
O2 0.00020 0.00063 0.00021
O3 -0.00016 0.00156 -0.00010
O4 -0.00021 0.00290 -0.00316
O5 0.00044 -0.00118 0.00022
O6 -0.00108 0.00147 0.00126
O7 0.00005 0.00160 0.00165
O8 0.00031 -0.00068 -0.00147
O9 0.00004 0.00072 0.00172
O10 0.00028 -0.00106 0.00085
O11 -0.00012 0.00098 0.00122
O12 0.00007 0.00067 0.00059
O13 -0.00103 -0.00111 -0.00065
O14 0.00065 0.00126 -0.00035
O15 -0.00052 -0.00437 0.00213
O16 0.00043 0.00009 -0.00166
O17 -0.00007 0.00232 0.00077
O18 -0.00315 0.00123 0.00221
O19 0.00063 0.00000 0.00133
O20 -0.00027 0.00030 -0.00120
O21 -0.00586 0.00186 0.01057
O22 -0.00052 0.00699 0.00344
O23 0.00247 -0.00304 -0.00108
O24 0.00243 -0.00253 0.00494
O25 -0.00257 0.00315 0.00005
O26 -0.00604 0.00143 -0.00637
O27 -0.03944 0.03263 -0.01698
O28 0.00005 0.00460 -0.00131
O29 -0.00555 -0.00045 -0.00413
O30 0.16786 -0.16840 -0.00747
O31 -0.00100 -0.00174 -0.00070
O32 -0.00083 0.01513 0.00113
O33 -0.02034 0.00506 0.01765
O34 0.00238 0.00112 -0.00174
O35 0.00345 0.00182 -0.00013
O36 -0.00183 -0.00351 -0.00005
Se1 0.00048 -0.00100 -0.00059
Se2 0.00117 -0.00126 -0.00180
Se3 -0.00030 -0.00167 0.00044
Se4 -0.00134 -0.00122 0.00264
Se5 -0.00365 0.00579 -0.00318
Se6 0.00259 0.00221 -0.00823
Se7 -0.00164 -0.00564 0.00028
Se8 0.00055 0.00205 0.00044
Se9 0.00193 0.00366 0.00103
Se10 -0.10708 0.09496 -0.00187
Se11 0.00478 -0.00172 0.00532
Se12 0.00063 -0.00977 -0.00437
Pb1 0.00018 -0.01179 0.00027
Pb2 0.00388 0.00689 0.00407
Ba1 0.00378 -0.00105 0.00427
Ba2 -0.00094 -0.00204 -0.00254
Ba3 0.00262 0.00421 -0.00203
Ba4 0.00101 -0.00115 -0.00106
Ba5 -0.00196 0.00759 0.00238
Ba6 -0.00168 0.00017 0.00164
Sr1 0.00122 0.00054 -0.00030
Sr2 0.00084 -0.00384 0.00066
Sr3 0.00227 0.00300 -0.00005
Sr4 -0.00346 0.00582 0.00226

O30 moved by 0.00212 -0.01485 0.00001; energy -160025.019324
O1 -0.00225 -0.00391 0.00277
O2 -0.00055 -0.00113 0.00006
O3 0.00021 -0.00170 0.00033
O4 0.00101 -0.00210 0.00087
O5 -0.00025 0.00085 -0.00047
O6 0.00246 -0.00142 -0.00075
O7 -0.00096 -0.00209 -0.00084
O8 -0.00006 0.00159 0.00154
O9 0.00035 -0.00108 -0.00110
O10 -0.00029 0.00060 -0.00085
O11 0.00008 -0.00091 -0.00108
O12 -0.00024 -0.00112 -0.00121
O13 -0.00011 0.00198 0.00107
O14 0.00087 -0.00125 -0.00098
O15 -0.00032 0.00119 0.00003
O16 -0.00027 -0.00006 0.00160
O17 -0.00063 -0.00158 -0.00141
O18 0.00087 -0.00054 -0.00124
O19 0.00002 0.00065 -0.00070
O20 0.00016 -0.00056 0.00246
O21 0.00537 -0.00062 -0.00904
O22 0.00068 -0.00618 -0.00389
O23 -0.00130 0.00250 0.00105
O24 -0.00158 0.00312 -0.00407
O25 0.00157 -0.00381 -0.00071
O26 0.00396 0.00006 0.00554
O27 0.04055 -0.03377 0.01835
O28 0.00019 -0.00318 0.00008
O29 0.00476 0.00045 0.00254
O30 -0.17144 0.16674 0.00690
O31 0.00028 0.00151 -0.00002
O32 0.00124 -0.01334 -0.00225
O33 0.02136 -0.00557 -0.01965
O34 -0.00347 0.00223 0.00032
O35 -0.00437 -0.00065 -0.00144
O36 0.00127 0.00240 -0.00034
Se1 0.00035 0.00195 0.00179
Se2 -0.00126 0.00223 -0.00025
Se3 0.00047 0.00099 0.00032
Se4 0.00073 -0.00012 -0.00148
Se5 0.00134 -0.00717 0.00243
Se6 0.00147 0.00085 0.00521
Se7 0.00043 0.00306 0.00051
Se8 -0.00088 -0.00186 -0.00208
Se9 0.00067 -0.00240 0.00126
Se10 0.10940 -0.09270 0.00176
Se11 -0.00241 -0.00036 -0.00177
Se12 -0.00083 0.01005 0.00315
Pb1 -0.00050 0.01006 0.00232
Pb2 -0.00438 -0.00926 -0.00098
Ba1 -0.00381 0.00075 -0.00506
Ba2 -0.00015 0.00080 0.00212
Ba3 -0.00216 -0.00456 0.00260
Ba4 -0.00011 0.00180 0.00133
Ba5 0.00201 -0.00757 -0.00244
Ba6 -0.00022 -0.00047 -0.00198
Sr1 0.00054 0.00041 -0.00062
Sr2 -0.00142 0.00380 -0.00010
Sr3 -0.00183 -0.00300 -0.00036
Sr4 0.00339 -0.00658 -0.00115

O30 moved by -0.00066 -0.00456 0.01427; energy -160025.020133
O1 0.00059 -0.00016 0.00004
O2 -0.00027 -0.00055 0.00120
O3 0.00019 0.00005 0.00021
O4 0.00107 -0.00154 0.00025
O5 -0.00061 -0.00037 0.00372
O6 0.00040 0.00073 0.00076
O7 -0.00083 0.00108 0.00064
O8 0.00023 0.00023 0.00127
O9 0.00040 0.00062 0.00161
O10 0.00089 -0.00242 0.00300
O11 -0.00084 0.00026 0.00033
O12 -0.00068 0.00100 0.00106
O13 -0.00037 0.00018 0.00163
O14 0.00090 -0.00008 -0.00111
O15 -0.00098 -0.00099 0.00244
O16 0.00015 -0.00264 0.00305
O17 -0.00027 -0.00017 -0.00073
O18 -0.00225 0.00104 0.00128
O19 0.00215 0.00286 0.00445
O20 -0.00137 -0.00108 0.00481
O21 -0.00408 0.00618 0.00284
O22 0.00028 -0.00148 -0.00139
O23 0.00309 0.00052 -0.00080
O24 0.00104 0.00367 -0.00065
O25 0.00046 -0.00267 -0.00076
O26 0.00494 -0.00434 0.00188
O27 0.02793 -0.01974 -0.00021
O28 0.00024 -0.00011 -0.00128
O29 0.00050 -0.00034 -0.00179
O30 -0.00942 0.03463 -0.07358
O31 -0.00095 -0.00058 -0.00269
O32 0.00074 -0.00240 -0.00219
O33 -0.02732 0.01213 -0.00477
O34 -0.00344 0.00006 -0.00099
O35 -0.00113 0.00041 -0.00375
O36 0.00121 0.00101 -0.00213
Se1 0.00102 -0.00069 -0.00015
Se2 0.00003 -0.00020 -0.00179
Se3 0.00051 0.00138 -0.00368
Se4 -0.00060 0.00108 -0.00088
Se5 -0.00653 -0.00444 0.00065
Se6 0.00299 0.00027 -0.00349
Se7 -0.00067 -0.00085 0.00111
Se8 0.00009 0.00136 -0.00483
Se9 0.00097 -0.00027 0.00490
Se10 0.01268 -0.02132 0.05032
Se11 -0.00252 0.00114 0.00225
Se12 -0.00062 0.00388 0.00090
Pb1 -0.00016 -0.00132 0.00372
Pb2 -0.00133 -0.00562 0.00979
Ba1 -0.00200 0.00114 -0.00292
Ba2 -0.00017 -0.00189 -0.00119
Ba3 0.00155 0.00033 -0.00151
Ba4 0.00032 0.00037 -0.00072
Ba5 0.00035 0.00066 0.00836
Ba6 -0.00017 0.00106 -0.00332
Sr1 0.00005 0.00059 -0.00252
Sr2 -0.00054 0.00095 0.00135
Sr3 0.00002 -0.00138 0.00179
Sr4 0.00215 -0.00122 0.00421

O30 moved by 0.00066 0.00456 -0.01427; energy -160025.020130
O1 0.00007 0.00008 -0.00032
O2 -0.00005 0.00003 -0.00094
O3 -0.00015 -0.00022 0.00003
O4 -0.00028 0.00233 -0.00252
O5 0.00081 0.00004 -0.00400
O6 0.00097 -0.00069 -0.00024
O7 -0.00007 -0.00159 0.00018
O8 0.00003 0.00069 -0.00117
O9 -0.00001 -0.00098 -0.00100
O10 -0.00092 0.00199 -0.00301
O11 0.00080 -0.00019 -0.00018
O12 0.00052 -0.00150 -0.00170
O13 -0.00079 0.00070 -0.00120
O14 0.00060 0.00009 -0.00022
O15 0.00012 -0.00214 -0.00029
O16 0.00003 0.00264 -0.00310
O17 -0.00044 0.00090 0.00006
O18 -0.00001 -0.00035 -0.00033
O19 -0.00144 -0.00213 -0.00373
O20 0.00121 0.00080 -0.00350
O21 0.00364 -0.00491 -0.00144
O22 -0.00008 0.00223 0.00085
O23 -0.00187 -0.00104 0.00075
O24 -0.00020 -0.00301 0.00142
O25 -0.00139 0.00195 0.00008
O26 -0.00705 0.00586 -0.00261
O27 -0.02766 0.01916 0.00082
O28 -0.00001 0.00151 0.00006
O29 -0.00120 0.00036 0.00027
O30 0.01647 -0.03577 0.07349
O31 0.00021 0.00034 0.00196
O32 -0.00030 0.00396 0.00107
O33 0.02818 -0.01310 0.00290
O34 0.00234 0.00334 -0.00041
O35 0.00021 0.00072 0.00218
O36 -0.00179 -0.00211 0.00174
Se1 -0.00019 0.00168 0.00134
Se2 -0.00009 0.00119 -0.00026
Se3 -0.00036 -0.00202 0.00446
Se4 0.00001 -0.00244 0.00203
Se5 0.00412 0.00291 -0.00126
Se6 0.00109 0.00275 0.00052
Se7 -0.00052 -0.00171 -0.00030
Se8 -0.00042 -0.00122 0.00318
Se9 0.00167 0.00156 -0.00259
Se10 -0.01974 0.02603 -0.05013
Se11 0.00487 -0.00322 0.00123
Se12 0.00035 -0.00353 -0.00204
Pb1 -0.00013 -0.00035 -0.00120
Pb2 0.00099 0.00109 -0.00681
Ba1 0.00200 -0.00140 0.00216
Ba2 -0.00091 0.00063 0.00081
Ba3 -0.00110 -0.00069 0.00209
Ba4 0.00058 0.00030 0.00102
Ba5 -0.00055 -0.00102 -0.00896
Ba6 -0.00171 -0.00138 0.00293
Sr1 0.00168 0.00036 0.00158
Sr2 -0.00006 -0.00094 -0.00082
Sr3 0.00040 0.00134 -0.00219
Sr4 -0.00248 0.00011 -0.00274

O31 moved by 0.01500 0.00000 0.00000; energy -160025.020116
O1 0.00058 0.00042 -0.00014
O2 0.00309 0.00053 -0.00192
O3 -0.00070 0.00012 -0.00002
O4 0.00024 0.00027 -0.00108
O5 0.00051 -0.00047 -0.00026
O6 0.00008 0.00055 0.00205
O7 0.00080 -0.00088 -0.00078
O8 0.00013 0.00052 0.00041
O9 -0.00034 -0.00021 0.00054
O10 -0.00059 -0.00083 0.00083
O11 0.00094 0.00001 0.00046
O12 0.00015 -0.00009 -0.00042
O13 -0.00275 0.00053 -0.00065
O14 0.00008 -0.00044 -0.00066
O15 -0.00033 -0.00082 0.00278
O16 0.00267 -0.00164 0.00229
O17 -0.00079 0.00163 -0.00031
O18 -0.00320 0.00087 0.00039
O19 0.00160 -0.00026 -0.00109
O20 -0.00179 -0.00154 0.00569
O21 0.00322 0.00806 0.00409
O22 0.00083 0.00051 -0.00017
O23 0.00658 -0.00463 -0.00479
O24 0.00137 -0.00047 0.00070
O25 0.00160 -0.00257 -0.00032
O26 -0.00106 0.00087 -0.00023
O27 0.00377 0.00048 0.00031
O28 -0.00052 0.00190 -0.00058
O29 -0.00064 -0.00037 -0.00063
O30 0.00909 -0.00060 -0.00028
O31 -0.08208 0.00630 0.02291
O32 0.00109 0.00076 -0.00129
O33 0.00128 0.00075 0.00059
O34 -0.00053 0.00089 -0.00019
O35 -0.00473 -0.02404 -0.04244
O36 -0.01236 -0.00614 -0.01188
Se1 0.00005 0.00061 0.00111
Se2 0.00238 -0.00022 -0.00199
Se3 -0.00188 0.00196 -0.00012
Se4 -0.00029 -0.00030 0.00007
Se5 -0.00577 0.00083 -0.00002
Se6 0.00376 0.00005 -0.00411
Se7 -0.00027 -0.00213 0.00011
Se8 0.00201 -0.00079 -0.00337
Se9 0.06357 0.01948 0.03891
Se10 -0.00641 -0.00031 -0.00262
Se11 0.00145 -0.00091 0.00159
Se12 -0.00260 0.00076 -0.00019
Pb1 -0.00238 -0.00275 0.00050
Pb2 -0.00210 -0.00252 0.00256
Ba1 0.01165 0.00657 -0.00653
Ba2 -0.00133 -0.00096 -0.00027
Ba3 0.00063 0.00073 -0.00035
Ba4 0.00117 0.00077 0.00009
Ba5 -0.00189 -0.00153 0.00148
Ba6 -0.00178 -0.00033 -0.00071
Sr1 0.00202 0.00062 -0.00021
Sr2 0.00024 0.00303 0.00041
Sr3 0.00658 -0.00239 0.00069
Sr4 0.00387 -0.00027 -0.00096

O31 moved by -0.01500 0.00000 0.00000; energy -160025.020132
O1 0.00010 -0.00052 -0.00013
O2 -0.00344 -0.00107 0.00221
O3 0.00075 -0.00028 0.00026
O4 0.00055 0.00048 -0.00117
O5 -0.00033 0.00015 0.00003
O6 0.00132 -0.00050 -0.00152
O7 -0.00172 0.00037 0.00160
O8 0.00013 0.00040 -0.00031
O9 0.00074 -0.00015 0.00009
O10 0.00056 0.00036 -0.00079
O11 -0.00099 0.00006 -0.00032
O12 -0.00033 -0.00040 -0.00020
O13 0.00162 0.00035 0.00111
O14 0.00142 0.00044 -0.00068
O15 -0.00051 -0.00229 -0.00062
O16 -0.00248 0.00161 -0.00226
O17 0.00009 -0.00093 -0.00038
O18 0.00094 -0.00018 0.00056
O19 -0.00093 0.00096 0.00177
O20 0.00166 0.00126 -0.00437
O21 -0.00359 -0.00675 -0.00271
O22 -0.00064 0.00021 -0.00037
O23 -0.00545 0.00419 0.00489
O24 -0.00055 0.00115 0.00008
O25 -0.00255 0.00182 -0.00036
O26 -0.00098 0.00056 -0.00045
O27 -0.00399 -0.00068 0.00046
O28 0.00078 -0.00048 -0.00066
O29 -0.00007 0.00037 -0.00092
O30 -0.00452 -0.00125 0.00010
O31 0.08017 -0.00643 -0.02672
O32 -0.00066 0.00080 0.00015
O33 -0.00063 -0.00149 -0.00266
O34 -0.00061 0.00249 -0.00123
O35 0.00400 0.02464 0.04024
O36 0.01166 0.00486 0.01179
Se1 0.00078 0.00037 0.00007
Se2 -0.00245 0.00119 -0.00009
Se3 0.00205 -0.00257 0.00084
Se4 -0.00032 -0.00105 0.00108
Se5 0.00344 -0.00238 -0.00073
Se6 0.00031 0.00297 0.00114
Se7 -0.00092 -0.00042 0.00073
Se8 -0.00235 0.00098 0.00167
Se9 -0.06074 -0.01721 -0.03415
Se10 0.00164 0.00433 0.00306
Se11 0.00091 -0.00110 0.00190
Se12 0.00234 -0.00034 -0.00095
Pb1 0.00204 0.00113 0.00205
Pb2 0.00181 -0.00188 0.00040
Ba1 -0.01196 -0.00719 0.00612
Ba2 0.00024 -0.00029 -0.00013
Ba3 -0.00027 -0.00111 0.00091
Ba4 -0.00027 -0.00009 0.00019
Ba5 0.00210 0.00146 -0.00150
Ba6 -0.00010 0.00001 0.00030
Sr1 -0.00028 0.00032 -0.00075
Sr2 -0.00083 -0.00306 0.00015
Sr3 -0.00618 0.00234 -0.00104
Sr4 -0.00249 -0.00058 0.00220

O31 moved by -0.00212 0.01485 -0.00001; energy -160025.019759
O1 -0.00025 0.00163 -0.00039
O2 0.00093 0.00062 -0.00100
O3 0.00019 0.00107 0.00121
O4 0.00034 0.00070 -0.00144
O5 -0.00023 -0.00077 -0.00022
O6 0.00099 0.00041 0.00225
O7 -0.00117 0.00084 0.00285
O8 0.00025 0.00055 -0.00039
O9 0.00026 0.00103 0.00224
O10 0.00030 -0.00037 -0.00068
O11 -0.00056 0.00087 0.00131
O12 -0.00021 -0.00009 0.00039
O13 -0.00003 -0.00075 -0.00008
O14 -0.00243 0.00620 -0.00068
O15 0.00037 -0.00354 0.00295
O16 0.00038 -0.00085 -0.00047
O17 -0.00063 0.00163 -0.00046
O18 -0.00106 0.00194 0.00280
O19 -0.00070 0.00163 0.00297
O20 -0.00082 -0.00079 -0.00394
O21 0.00729 0.00692 0.00507
O22 0.00028 0.00235 -0.00075
O23 -0.00793 0.00073 0.00552
O24 -0.00069 0.00198 0.00035
O25 -0.00216 0.00078 -0.00112
O26 -0.00102 -0.00015 -0.00099
O27 -0.00053 -0.00257 0.00085
O28 0.00168 0.00643 -0.00117
O29 0.00051 0.00121 -0.00350
O30 0.00038 -0.00276 -0.00113
O31 0.01752 -0.12904 -0.11059
O32 0.00008 0.00178 -0.00087
O33 0.00114 -0.00271 -0.00284
O34 -0.00153 0.00360 -0.00330
O35 -0.01630 0.00660 0.02111
O36 -0.00369 -0.02452 -0.03119
Se1 0.00079 -0.00034 -0.00163
Se2 0.00046 -0.00061 -0.00421
Se3 -0.00069 -0.00001 0.00063
Se4 0.00000 -0.00347 0.00195
Se5 0.00273 -0.00215 -0.00137
Se6 0.00168 0.00116 -0.00622
Se7 0.00252 -0.00655 0.00208
Se8 -0.00121 0.00190 0.00043
Se9 0.00267 0.11216 0.12316
Se10 -0.00136 0.00778 0.00315
Se11 0.00102 -0.00023 0.00399
Se12 0.00092 -0.00145 0.00000
Pb1 -0.00215 -0.00305 0.00060
Pb2 -0.00111 -0.00425 0.00383
Ba1 0.00592 0.01115 -0.00657
Ba2 -0.00094 -0.00241 -0.00133
Ba3 0.00037 0.00132 0.00092
Ba4 0.00079 -0.00179 -0.00023
Ba5 0.00174 0.00314 -0.00197
Ba6 -0.00086 0.00045 -0.00097
Sr1 0.00089 0.00009 -0.00293
Sr2 0.00061 -0.00588 0.00034
Sr3 -0.00101 0.00233 0.00029
Sr4 -0.00474 0.00806 0.00138

O31 moved by 0.00212 -0.01485 0.00001; energy -160025.019773
O1 0.00092 -0.00172 0.00010
O2 -0.00126 -0.00113 0.00126
O3 -0.00014 -0.00123 -0.00097
O4 0.00046 0.00006 -0.00083
O5 0.00042 0.00044 -0.00004
O6 0.00040 -0.00036 -0.00174
O7 0.00025 -0.00135 -0.00203
O8 0.00000 0.00037 0.00047
O9 0.00013 -0.00139 -0.00161
O10 -0.00032 -0.00008 0.00069
O11 0.00051 -0.00080 -0.00117
O12 0.00004 -0.00039 -0.00101
O13 -0.00110 0.00161 0.00051
O14 0.00390 -0.00607 -0.00064
O15 -0.00120 0.00038 -0.00078
O16 -0.00023 0.00085 0.00041
O17 -0.00009 -0.00089 -0.00018
O18 -0.00116 -0.00125 -0.00181
O19 0.00136 -0.00093 -0.00228
O20 0.00070 0.00054 0.00522
O21 -0.00757 -0.00565 -0.00368
O22 -0.00009 -0.00161 0.00021
O23 0.00899 -0.00123 -0.00543
O24 0.00147 -0.00133 0.00044
O25 0.00120 -0.00147 0.00044
O26 -0.00099 0.00158 0.00030
O27 0.00031 0.00236 -0.00004
O28 -0.00147 -0.00507 -0.00009
O29 -0.00119 -0.00119 0.00190
O30 0.00424 0.00087 0.00100
O31 -0.01786 0.12645 0.11299
O32 0.00035 -0.00021 -0.00025
O33 -0.00054 0.00201 0.00083
O34 0.00036 -0.00021 0.00184
O35 0.01553 -0.00544 -0.02322
O36 0.00332 0.02346 0.03074
Se1 0.00004 0.00131 0.00282
Se2 -0.00054 0.00158 0.00214
Se3 0.00086 -0.00064 0.00014
Se4 -0.00060 0.00208 -0.00077
Se5 -0.00502 0.00065 0.00063
Se6 0.00235 0.00189 0.00323
Se7 -0.00365 0.00397 -0.00129
Se8 0.00086 -0.00171 -0.00206
Se9 -0.00023 -0.11021 -0.12358
Se10 -0.00336 -0.00377 -0.00283
Se11 0.00132 -0.00179 -0.00045
Se12 -0.00116 0.00181 -0.00115
Pb1 0.00184 0.00141 0.00194
Pb2 0.00082 -0.00011 -0.00087
Ba1 -0.00617 -0.01142 0.00596
Ba2 -0.00014 0.00115 0.00092
Ba3 0.00001 -0.00171 -0.00032
Ba4 0.00009 0.00243 0.00050
Ba5 -0.00157 -0.00322 0.00193
Ba6 -0.00102 -0.00075 0.00058
Sr1 0.00084 0.00086 0.00197
Sr2 -0.00122 0.00584 0.00022
Sr3 0.00100 -0.00101 -0.00078
Sr4 0.00497 -0.00864 -0.00040

O31 moved by -0.00066 -0.00456 0.01427; energy -160025.018379
O1 0.00078 0.00033 -0.00015
O2 -0.00297 -0.00280 0.00534
O3 0.00034 0.00114 0.00132
O4 -0.00051 -0.00131 0.00053
O5 0.00027 -0.00005 0.00393
O6 0.00128 0.00157 0.00313
O7 -0.00145 0.00118 0.00313
O8 0.00049 0.00004 0.00137
O9 0.00045 0.00127 0.00377
O10 -0.00150 -0.00475 0.00634
O11 -0.00082 0.00070 0.00140
O12 -0.00053 -0.00099 0.00145
O13 -0.00051 0.00055 0.00461
O14 0.00184 -0.00070 -0.00172
O15 0.00137 0.00137 0.00317
O16 -0.00141 -0.00118 0.00247
O17 0.00001 -0.00308 -0.00238
O18 -0.00177 0.00162 0.00063
O19 -0.00083 0.00194 0.00334
O20 0.00420 -0.00362 0.01407
O21 0.00140 0.00339 -0.00272
O22 0.00000 0.00039 -0.00088
O23 -0.00890 0.00641 0.00278
O24 -0.00014 0.00313 -0.00144
O25 -0.00089 -0.00129 -0.00239
O26 -0.00238 -0.00088 -0.00001
O27 -0.00074 0.00268 -0.00456
O28 0.00087 0.00110 -0.00503
O29 -0.00108 -0.00078 -0.00142
O30 0.00170 -0.00082 -0.00220
O31 0.02484 -0.06077 -0.34495
O32 -0.00001 0.00041 -0.00327
O33 0.00142 -0.00091 -0.00366
O34 0.00034 0.00026 -0.00096
O35 -0.02192 0.01325 -0.00379
O36 -0.00312 -0.01257 0.04800
Se1 0.00126 0.00033 -0.00227
Se2 0.00062 -0.00181 -0.00576
Se3 0.00192 0.00052 -0.00402
Se4 -0.00078 0.00013 -0.00023
Se5 0.00334 -0.00487 0.00001
Se6 0.00127 -0.00256 -0.00131
Se7 -0.00150 0.00021 0.00327
Se8 0.00101 0.00209 -0.01166
Se9 0.01072 0.07469 0.27662
Se10 -0.00248 -0.00138 0.00636
Se11 0.00315 0.00349 -0.00012
Se12 0.00049 0.00123 0.00175
Pb1 -0.00203 -0.00354 0.00261
Pb2 0.00053 -0.00190 0.00487
Ba1 -0.00351 -0.00373 0.00535
Ba2 -0.00084 -0.00042 -0.00240
Ba3 -0.00498 0.00215 -0.00785
Ba4 0.00004 0.00241 -0.00084
Ba5 0.00722 0.00166 -0.00592
Ba6 -0.00088 -0.00066 -0.00305
Sr1 0.00087 -0.00174 -0.00428
Sr2 0.00032 -0.00489 0.00219
Sr3 0.00081 -0.00773 0.00958
Sr4 -0.00668 0.00006 0.00782

O31 moved by 0.00066 0.00456 -0.01427; energy -160025.018304
O1 -0.00010 -0.00043 -0.00013
O2 0.00260 0.00226 -0.00505
O3 -0.00029 -0.00132 -0.00108
O4 0.00133 0.00210 -0.00279
O5 -0.00009 -0.00027 -0.00419
O6 0.00010 -0.00155 -0.00263
O7 0.00054 -0.00170 -0.00232
O8 -0.00024 0.00089 -0.00126
O9 -0.00006 -0.00164 -0.00316
O10 0.00149 0.00429 -0.00634
O11 0.00078 -0.00064 -0.00126
O12 0.00036 0.00049 -0.00208
O13 -0.00063 0.00034 -0.00417
O14 -0.00031 0.00066 0.00038
O15 -0.00219 -0.00446 -0.00103
O16 0.00155 0.00121 -0.00253
O17 -0.00072 0.00376 0.00169
O18 -0.00047 -0.00094 0.00031
O19 0.00150 -0.00125 -0.00268
O20 -0.00423 0.00328 -0.01266
O21 -0.00184 -0.00222 0.00399
O22 0.00019 0.00033 0.00034
O23 0.01002 -0.00686 -0.00280
O24 0.00096 -0.00248 0.00221
O25 -0.00007 0.00058 0.00172
O26 0.00038 0.00233 -0.00065
O27 0.00054 -0.00284 0.00534
O28 -0.00063 0.00030 0.00379
O29 0.00037 0.00079 -0.00008
O30 0.00299 -0.00104 0.00209
O31 -0.02546 0.07067 0.36496
O32 0.00044 0.00114 0.00215
O33 -0.00080 0.00024 0.00171
O34 -0.00150 0.00311 -0.00041
O35 0.02116 -0.01225 0.00240
O36 0.00270 0.01172 -0.05044
Se1 -0.00043 0.00066 0.00347
Se2 -0.00071 0.00282 0.00372
Se3 -0.00173 -0.00120 0.00479
Se4 0.00018 -0.00148 0.00135
Se5 -0.00567 0.00337 -0.00071
Se6 0.00276 0.00556 -0.00160
Se7 0.00029 -0.00274 -0.00242
Se8 -0.00134 -0.00194 0.00999
Se9 -0.00781 -0.08316 -0.29392
Se10 -0.00233 0.00530 -0.00609
Se11 -0.00084 -0.00559 0.00357
Se12 -0.00074 -0.00085 -0.00290
Pb1 0.00174 0.00192 -0.00009
Pb2 -0.00082 -0.00243 -0.00196
Ba1 0.00284 0.00293 -0.00567
Ba2 -0.00023 -0.00081 0.00202
Ba3 0.00546 -0.00255 0.00847
Ba4 0.00085 -0.00172 0.00115
Ba5 -0.00715 -0.00171 0.00588
Ba6 -0.00100 0.00034 0.00267
Sr1 0.00087 0.00267 0.00334
Sr2 -0.00091 0.00489 -0.00165
Sr3 -0.00048 0.00786 -0.00991
Sr4 0.00686 -0.00076 -0.00684

O32 moved by 0.01500 0.00000 0.00000; energy -160025.020123
O1 0.00527 -0.00373 -0.00268
O2 -0.00094 0.00003 0.00147
O3 0.00352 -0.00239 0.00258
O4 0.00033 0.00036 0.00025
O5 -0.00045 -0.00030 -0.00024
O6 0.00692 0.00239 -0.00442
O7 -0.00227 -0.00168 0.00703
O8 0.00118 0.00001 -0.00092
O9 0.00088 -0.00082 -0.00067
O10 0.00038 0.00030 -0.00042
O11 -0.00433 -0.00080 -0.00310
O12 -0.00063 -0.00045 0.00013
O13 0.00033 0.00031 0.00022
O14 0.00697 0.00061 -0.00092
O15 -0.00049 -0.00166 0.00106
O16 -0.00080 0.00024 -0.00006
O17 0.00037 0.00110 0.00108
O18 -0.00113 0.00070 0.00055
O19 0.00034 0.00034 0.00035
O20 0.00110 -0.00092 -0.00112
O21 -0.00087 0.00028 0.00161
O22 -0.00975 -0.00383 -0.01459
O23 0.00078 -0.00005 0.00005
O24 0.00019 0.00020 0.00050
O25 -0.00198 -0.02295 -0.04133
O26 -0.00318 0.00128 -0.00117
O27 -0.00095 -0.00002 0.00062
O28 0.00358 0.00058 -0.00029
O29 0.00170 0.00658 0.00311
O30 0.00200 -0.00201 0.00013
O31 0.00053 -0.00013 -0.00054
O32 -0.08121 0.00403 0.02660
O33 -0.00028 0.00187 -0.00014
O34 0.00016 0.00124 -0.00039
O35 0.00193 -0.00179 -0.00039
O36 0.00045 -0.00042 0.00011
Se1 0.00353 -0.00124 -0.00209
Se2 -0.00401 0.00393 -0.00090
Se3 0.00249 -0.00068 -0.00026
Se4 -0.00446 0.00076 0.00034
Se5 -0.00127 -0.00085 -0.00052
Se6 0.00203 0.00112 -0.00184
Se7 -0.00398 -0.00214 -0.00276
Se8 -0.00049 0.00009 0.00022
Se9 -0.00150 0.00106 0.00095
Se10 -0.00228 0.00166 -0.00129
Se11 0.00300 -0.00250 -0.00129
Se12 0.05954 0.01973 0.03273
Pb1 0.01299 0.00472 0.00064
Pb2 0.00546 -0.00418 0.00179
Ba1 -0.00196 -0.00143 -0.00107
Ba2 0.00051 -0.00007 0.00083
Ba3 -0.00049 -0.00124 0.00041
Ba4 -0.00213 -0.00149 0.00239
Ba5 0.00077 0.00032 -0.00005
Ba6 0.00011 0.00031 0.00008
Sr1 0.00011 0.00072 -0.00062
Sr2 0.00281 0.00001 -0.00255
Sr3 -0.00093 -0.00049 0.00025
Sr4 0.00050 0.00337 0.00052

O32 moved by -0.01500 0.00000 0.00000; energy -160025.020111
O1 -0.00453 0.00356 0.00232
O2 0.00060 -0.00056 -0.00126
O3 -0.00348 0.00226 -0.00244
O4 0.00048 0.00040 -0.00253
O5 0.00063 -0.00004 -0.00006
O6 -0.00551 -0.00232 0.00487
O7 0.00135 0.00119 -0.00627
O8 -0.00093 0.00089 0.00098
O9 -0.00048 0.00045 0.00122
O10 -0.00039 -0.00073 0.00040
O11 0.00426 0.00084 0.00317
O12 0.00047 0.00000 -0.00082
O13 -0.00147 0.00057 0.00018
O14 -0.00540 -0.00061 -0.00036
O15 -0.00035 -0.00145 0.00108
O16 0.00097 -0.00024 0.00000
O17 -0.00113 -0.00032 -0.00167
O18 -0.00109 -0.00001 0.00040
O19 0.00032 0.00035 0.00030
O20 -0.00121 0.00065 0.00237
O21 0.00050 0.00097 -0.00024
O22 0.01014 0.00479 0.01382
O23 0.00038 -0.00047 -0.00004
O24 0.00061 0.00044 0.00028
O25 0.00084 0.02275 0.04134
O26 0.00120 0.00015 0.00050
O27 0.00071 -0.00023 0.00023
O28 -0.00330 0.00081 -0.00087
O29 -0.00241 -0.00665 -0.00469
O30 0.00264 0.00018 -0.00024
O31 -0.00122 -0.00011 -0.00015
O32 0.08291 -0.00277 -0.02477
O33 0.00088 -0.00253 -0.00181
O34 -0.00134 0.00212 -0.00101
O35 -0.00284 0.00295 -0.00116
O36 -0.00099 -0.00066 -0.00051
Se1 -0.00269 0.00219 0.00336
Se2 0.00391 -0.00298 -0.00108
Se3 -0.00234 0.00005 0.00109
Se4 0.00387 -0.00208 0.00082
Se5 -0.00104 -0.00066 -0.00019
Se6 0.00200 0.00187 -0.00112
Se7 0.00286 -0.00043 0.00341
Se8 0.00014 0.00007 -0.00183
Se9 0.00409 0.00019 0.00135
Se10 -0.00243 0.00232 0.00155
Se11 -0.00069 0.00046 0.00481
Se12 -0.06016 -0.02025 -0.03624
Pb1 -0.01295 -0.00598 0.00144
Pb2 -0.00578 -0.00019 0.00104
Ba1 0.00198 0.00120 0.00024
Ba2 -0.00152 -0.00120 -0.00114
Ba3 0.00093 0.00083 0.00025
Ba4 0.00293 0.00214 -0.00207
Ba5 -0.00066 -0.00043 0.00006
Ba6 -0.00199 -0.00060 -0.00042
Sr1 0.00162 0.00024 -0.00029
Sr2 -0.00479 0.00017 0.00274
Sr3 0.00129 0.00041 -0.00070
Sr4 -0.00041 -0.00399 0.00034

O32 moved by -0.00212 0.01485 -0.00001; energy -160025.019978
O1 -0.00466 -0.00046 0.00311
O2 0.00003 0.00000 0.00204
O3 0.00080 -0.00106 -0.00043
O4 0.00077 -0.00162 0.00069
O5 0.00011 0.00090 0.00175
O6 0.00290 0.00162 -0.00179
O7 -0.00063 -0.00072 -0.00416
O8 -0.00048 0.00115 0.00188
O9 0.00002 -0.00089 -0.00018
O10 0.00000 0.00011 0.00067
O11 -0.00083 -0.00124 -0.00145
O12 0.00016 -0.00001 -0.00105
O13 -0.00112 0.00127 0.00114
O14 -0.00082 -0.00183 -0.00154
O15 -0.00052 -0.00083 0.00035
O16 0.00008 0.00130 0.00112
O17 0.00052 -0.00181 -0.00181
O18 -0.00041 -0.00071 -0.00035
O19 0.00037 0.00029 -0.00074
O20 -0.00072 0.00109 0.00296
O21 0.00242 0.00149 -0.00453
O22 -0.00391 -0.02104 -0.02626
O23 -0.00020 0.00096 -0.00020
O24 -0.00140 0.00177 -0.00346
O25 -0.01506 0.00322 0.02041
O26 0.00032 0.00141 0.00290
O27 0.00097 0.00791 -0.00112
O28 -0.00038 -0.00133 -0.00035
O29 0.00389 0.00370 0.00291
O30 -0.00429 0.01235 0.00053
O31 -0.00048 0.00087 -0.00039
O32 0.01501 -0.10000 -0.09606
O33 -0.00059 0.00078 -0.00014
O34 -0.00229 0.00176 0.00027
O35 -0.00185 0.00190 -0.00139
O36 -0.00003 0.00123 -0.00050
Se1 -0.00006 0.00160 0.00135
Se2 -0.00156 0.00104 -0.00044
Se3 0.00067 -0.00136 -0.00283
Se4 0.00161 0.00002 -0.00060
Se5 -0.00072 -0.00384 0.00156
Se6 0.00189 0.00279 0.00200
Se7 0.00027 0.00395 0.00325
Se8 0.00022 -0.00095 -0.00287
Se9 0.00222 -0.00108 0.00144
Se10 0.00466 -0.00446 0.00229
Se11 0.00046 -0.00063 -0.00200
Se12 0.00219 0.09438 0.10420
Pb1 0.00557 0.01101 -0.00266
Pb2 -0.00058 -0.01447 0.00408
Ba1 -0.00203 -0.00224 -0.00075
Ba2 -0.00037 0.00101 0.00081
Ba3 -0.00005 -0.00184 -0.00094
Ba4 0.00179 0.00318 -0.00148
Ba5 -0.00007 -0.00239 -0.00119
Ba6 -0.00069 -0.00028 -0.00204
Sr1 0.00089 0.00116 -0.00069
Sr2 -0.00439 0.00713 0.00112
Sr3 -0.00020 -0.00109 0.00071
Sr4 0.00062 -0.00620 0.00087

O32 moved by 0.00212 -0.01485 0.00001; energy -160025.019946
O1 0.00541 0.00031 -0.00345
O2 -0.00036 -0.00052 -0.00180
O3 -0.00074 0.00090 0.00068
O4 0.00002 0.00241 -0.00296
O5 0.00008 -0.00123 -0.00205
O6 -0.00152 -0.00160 0.00230
O7 -0.00029 0.00020 0.00494
O8 0.00074 -0.00023 -0.00182
O9 0.00037 0.00053 0.00078
O10 -0.00001 -0.00055 -0.00070
O11 0.00078 0.00132 0.00158
O12 -0.00033 -0.00046 0.00040
O13 -0.00001 -0.00040 -0.00073
O14 0.00236 0.00187 0.00022
O15 -0.00032 -0.00231 0.00181
O16 0.00009 -0.00131 -0.00118
O17 -0.00123 0.00255 0.00117
O18 -0.00185 0.00141 0.00132
O19 0.00030 0.00041 0.00142
O20 0.00061 -0.00137 -0.00172
O21 -0.00285 -0.00025 0.00598
O22 0.00396 0.02176 0.02587
O23 0.00138 -0.00148 0.00023
O24 0.00225 -0.00111 0.00431
O25 0.01404 -0.00404 -0.02064
O26 -0.00237 0.00004 -0.00364
O27 -0.00113 -0.00808 0.00202
O28 0.00062 0.00272 -0.00087
O29 -0.00467 -0.00371 -0.00447
O30 0.00905 -0.01451 -0.00068
O31 -0.00020 -0.00113 -0.00031
O32 -0.01476 0.10336 0.09304
O33 0.00121 -0.00151 -0.00191
O34 0.00119 0.00163 -0.00170
O35 0.00095 -0.00081 -0.00017
O36 -0.00051 -0.00234 0.00010
Se1 0.00090 -0.00065 -0.00014
Se2 0.00148 -0.00004 -0.00160
Se3 -0.00051 0.00072 0.00366
Se4 -0.00223 -0.00140 0.00178
Se5 -0.00160 0.00236 -0.00232
Se6 0.00217 0.00020 -0.00502
Se7 -0.00146 -0.00654 -0.00246
Se8 -0.00056 0.00112 0.00126
Se9 0.00034 0.00239 0.00087
Se10 -0.00952 0.00849 -0.00193
Se11 0.00190 -0.00147 0.00551
Se12 -0.00238 -0.09502 -0.10380
Pb1 -0.00568 -0.01265 0.00499
Pb2 0.00043 0.00982 -0.00117
Ba1 0.00201 0.00204 -0.00008
Ba2 -0.00068 -0.00229 -0.00116
Ba3 0.00047 0.00145 0.00160
Ba4 -0.00095 -0.00254 0.00183
Ba5 0.00020 0.00233 0.00124
Ba6 -0.00119 -0.00002 0.00169
Sr1 0.00084 -0.00022 -0.00024
Sr2 0.00370 -0.00719 -0.00068
Sr3 0.00056 0.00098 -0.00115
Sr4 -0.00049 0.00563 -0.00002

O32 moved by -0.00066 -0.00456 0.01427; energy -160025.018395
O1 -0.00780 0.00722 0.00098
O2 0.00073 0.00082 0.00394
O3 -0.00332 0.00029 0.00253
O4 0.00136 0.00302 0.00004
O5 0.00046 0.00144 0.00399
O6 -0.00745 -0.00550 0.01014
O7 0.00377 -0.00439 0.01499
O8 -0.00088 0.00205 0.00258
O9 -0.00022 0.00053 0.00586
O10 -0.00073 -0.00154 0.00213
O11 0.00189 0.00110 0.00551
O12 -0.00142 -0.00565 0.00674
O13 -0.00156 0.00132 0.00173
O14 -0.00041 0.00040 -0.00294
O15 -0.00113 -0.00320 0.00236
O16 0.00031 0.00155 0.00196
O17 0.00106 -0.00039 -0.00312
O18 -0.00223 -0.00104 0.00146
O19 0.00079 0.00019 0.00191
O20 -0.00132 0.00166 0.00434
O21 -0.00008 0.00005 -0.00062
O22 -0.00385 -0.01758 0.04395
O23 0.00082 0.00001 0.00009
O24 0.00087 -0.00073 0.00000
O25 -0.02628 0.01418 0.00017
O26 -0.00310 0.00139 -0.00209
O27 0.00120 0.00108 -0.00456
O28 -0.00045 0.00458 -0.00681
O29 0.00071 0.00262 -0.00277
O30 0.00447 -0.00326 -0.00136
O31 -0.00106 -0.00082 -0.00319
O32 0.02740 -0.06053 -0.34796
O33 0.00140 -0.00540 -0.00449
O34 -0.00017 0.00428 -0.00264
O35 -0.00169 -0.00002 -0.00333
O36 -0.00067 -0.00088 -0.00078
Se1 0.00125 0.00306 -0.00996
Se2 0.00526 -0.00074 -0.00649
Se3 0.00060 -0.00247 -0.00589
Se4 0.00425 -0.00549 0.00176
Se5 -0.00168 -0.00046 -0.00143
Se6 0.00394 0.00624 -0.00263
Se7 -0.00114 -0.00570 0.00679
Se8 0.00095 -0.00012 -0.00461
Se9 0.00280 0.00193 0.00398
Se10 -0.00463 0.00354 0.00490
Se11 0.00150 -0.00489 0.00149
Se12 0.00562 0.07420 0.28465
Pb1 0.00425 0.00142 -0.00311
Pb2 -0.00111 -0.00562 0.01234
Ba1 -0.00294 -0.00316 0.00052
Ba2 -0.00604 0.00235 -0.00981
Ba3 -0.00036 0.00125 -0.00210
Ba4 0.00835 0.00288 -0.00723
Ba5 -0.00020 0.00299 -0.00069
Ba6 -0.00107 -0.00329 -0.00397
Sr1 0.00105 -0.00073 -0.00346
Sr2 -0.00405 -0.00044 0.00992
Sr3 0.00091 0.00070 0.00195
Sr4 0.00111 -0.00636 0.00234

O32 moved by 0.00066 0.00456 -0.01427; energy -160025.018508
O1 0.00858 -0.00739 -0.00124
O2 -0.00107 -0.00131 -0.00367
O3 0.00344 -0.00050 -0.00229
O4 -0.00057 -0.00230 -0.00228
O5 -0.00027 -0.00176 -0.00426
O6 0.00891 0.00559 -0.00972
O7 -0.00481 0.00401 -0.01442
O8 0.00114 -0.00113 -0.00249
O9 0.00062 -0.00091 -0.00528
O10 0.00071 0.00112 -0.00214
O11 -0.00191 -0.00104 -0.00536
O12 0.00125 0.00519 -0.00739
O13 0.00042 -0.00044 -0.00131
O14 0.00189 -0.00040 0.00159
O15 0.00028 0.00004 -0.00023
O16 -0.00014 -0.00153 -0.00202
O17 -0.00180 0.00111 0.00241
O18 -0.00001 0.00170 -0.00052
O19 -0.00011 0.00049 -0.00127
O20 0.00120 -0.00192 -0.00308
O21 -0.00028 0.00119 0.00191
O22 0.00393 0.01809 -0.04269
O23 0.00034 -0.00052 -0.00009
O24 -0.00006 0.00139 0.00073
O25 0.02514 -0.01472 -0.00102
O26 0.00109 0.00005 0.00144
O27 -0.00144 -0.00131 0.00540
O28 0.00066 -0.00324 0.00564
O29 -0.00137 -0.00254 0.00132
O30 0.00013 0.00152 0.00125
O31 0.00038 0.00058 0.00249
O32 -0.02648 0.05301 0.32515
O33 -0.00082 0.00476 0.00255
O34 -0.00099 -0.00092 0.00126
O35 0.00079 0.00113 0.00176
O36 0.00013 -0.00020 0.00038
Se1 -0.00046 -0.00207 0.01119
Se2 -0.00540 0.00176 0.00446
Se3 -0.00043 0.00178 0.00666
Se4 -0.00485 0.00415 -0.00065
Se5 -0.00063 -0.00106 0.00075
Se6 0.00014 -0.00315 -0.00028
Se7 0.00003 0.00318 -0.00595
Se8 -0.00129 0.00028 0.00298
Se9 -0.00025 -0.00065 -0.00168
Se10 -0.00003 0.00041 -0.00466
Se11 0.00085 0.00286 0.00193
Se12 -0.00669 -0.06519 -0.26481
Pb1 -0.00396 -0.00258 0.00504
Pb2 0.00084 0.00097 -0.00943
Ba1 0.00292 0.00294 -0.00132
Ba2 0.00491 -0.00360 0.00944
Ba3 0.00078 -0.00168 0.00272
Ba4 -0.00740 -0.00224 0.00757
Ba5 0.00032 -0.00311 0.00067
Ba6 -0.00081 0.00301 0.00360
Sr1 0.00069 0.00170 0.00253
Sr2 0.00336 0.00050 -0.00949
Sr3 -0.00054 -0.00081 -0.00236
Sr4 -0.00102 0.00572 -0.00145

O33 moved by 0.01500 0.00000 0.00000; energy -160025.020112
O1 0.00001 -0.00151 0.00000
O2 -0.00213 -0.00022 -0.00082
O3 0.00096 -0.00010 0.00018
O4 0.00108 0.00046 -0.00088
O5 -0.00208 -0.00114 0.00348
O6 0.00500 -0.00345 -0.00220
O7 0.00016 0.00442 0.00287
O8 -0.00014 0.00162 -0.00019
O9 0.00125 -0.00043 -0.00053
O10 0.00305 -0.00236 0.00298
O11 -0.00217 0.00049 -0.00097
O12 -0.00039 0.00083 0.00106
O13 0.00232 0.00081 -0.00139
O14 0.00096 0.00021 -0.00048
O15 -0.00028 -0.00135 0.00092
O16 -0.00025 -0.00040 0.00045
O17 -0.00030 0.00045 -0.00001
O18 -0.00032 0.00033 0.00042
O19 -0.00015 0.00042 0.00057
O20 0.00014 -0.00049 0.00083
O21 0.00107 -0.00014 -0.00073
O22 0.00004 0.00000 -0.00032
O23 0.00004 0.00014 0.00219
O24 -0.00044 0.00091 0.00041
O25 -0.00046 -0.00022 -0.00017
O26 0.00090 -0.00158 -0.00041
O27 -0.01077 -0.00614 -0.01211
O28 -0.00006 0.00020 -0.00026
O29 0.00062 0.00006 -0.00109
O30 -0.00186 -0.02238 -0.03606
O31 0.00059 0.00089 0.00121
O32 -0.00036 -0.00021 0.00028
O33 -0.08282 0.00628 0.03106
O34 -0.00113 0.00367 -0.00082
O35 0.00649 0.00117 -0.00138
O36 0.00477 -0.00028 -0.00063
Se1 0.00206 -0.00143 -0.00139
Se2 -0.00401 0.00145 -0.00075
Se3 0.00187 -0.00115 -0.00153
Se4 -0.00033 -0.00195 0.00072
Se5 0.00116 -0.00155 -0.00172
Se6 0.00185 0.00150 -0.00049
Se7 -0.00061 -0.00120 -0.00015
Se8 -0.00179 0.00271 -0.00150
Se9 -0.00314 -0.00116 -0.00168
Se10 0.05756 0.01752 0.02072
Se11 -0.00148 -0.00057 0.00181
Se12 -0.00010 0.00030 -0.00076
Pb1 0.00502 -0.00015 0.00156
Pb2 0.00015 0.00286 0.00138
Ba1 0.00053 0.00089 -0.00094
Ba2 0.00035 -0.00059 0.00011
Ba3 0.01017 0.00564 -0.00493
Ba4 -0.00018 0.00017 -0.00040
Ba5 0.01273 -0.00130 0.00207
Ba6 -0.00010 0.00048 -0.00022
Sr1 0.00011 0.00006 -0.00056
Sr2 -0.00146 -0.00011 0.00070
Sr3 -0.00211 -0.00182 -0.00105
Sr4 -0.00160 -0.00159 0.00149

O33 moved by -0.01500 0.00000 0.00000; energy -160025.020098
O1 0.00066 0.00141 -0.00027
O2 0.00178 -0.00029 0.00104
O3 -0.00093 -0.00010 0.00006
O4 -0.00027 0.00031 -0.00138
O5 0.00228 0.00085 -0.00382
O6 -0.00358 0.00342 0.00266
O7 -0.00107 -0.00500 -0.00209
O8 0.00038 -0.00068 0.00030
O9 -0.00087 0.00004 0.00110
O10 -0.00310 0.00198 -0.00310
O11 0.00216 -0.00044 0.00111
O12 0.00022 -0.00134 -0.00172
O13 -0.00346 0.00010 0.00178
O14 0.00054 -0.00021 -0.00085
O15 -0.00056 -0.00177 0.00122
O16 0.00043 0.00044 -0.00056
O17 -0.00042 0.00027 -0.00066
O18 -0.00192 0.00034 0.00052
O19 0.00082 0.00025 0.00006
O20 -0.00026 0.00023 0.00039
O21 -0.00144 0.00137 0.00206
O22 0.00016 0.00075 -0.00023
O23 0.00112 -0.00067 -0.00222
O24 0.00126 -0.00028 0.00036
O25 -0.00046 -0.00048 -0.00049
O26 -0.00290 0.00307 -0.00025
O27 0.01076 0.00617 0.01267
O28 0.00027 0.00117 -0.00095
O29 -0.00132 -0.00003 -0.00042
O30 0.00639 0.02096 0.03650
O31 -0.00132 -0.00108 -0.00184
O32 0.00080 0.00177 -0.00138
O33 0.08449 -0.00707 -0.02992
O34 -0.00006 -0.00033 -0.00056
O35 -0.00733 -0.00006 -0.00013
O36 -0.00528 -0.00080 0.00028
Se1 -0.00125 0.00245 0.00262
Se2 0.00394 -0.00041 -0.00127
Se3 -0.00170 0.00047 0.00238
Se4 -0.00026 0.00060 0.00039
Se5 -0.00350 0.00008 0.00105
Se6 0.00221 0.00154 -0.00245
Se7 -0.00057 -0.00135 0.00095
Se8 0.00144 -0.00261 -0.00008
Se9 0.00577 0.00241 0.00385
Se10 -0.06237 -0.01455 -0.02281
Se11 0.00383 -0.00153 0.00167
Se12 -0.00018 0.00002 -0.00039
Pb1 -0.00532 -0.00145 0.00089
Pb2 -0.00048 -0.00717 0.00152
Ba1 -0.00048 -0.00117 0.00019
Ba2 -0.00143 -0.00064 -0.00046
Ba3 -0.00948 -0.00576 0.00516
Ba4 0.00107 0.00050 0.00072
Ba5 -0.01406 0.00136 -0.00258
Ba6 -0.00180 -0.00081 -0.00015
Sr1 0.00164 0.00089 -0.00035
Sr2 0.00086 0.00016 -0.00018
Sr3 0.00254 0.00174 0.00062
Sr4 0.00161 0.00092 -0.00059

O33 moved by -0.00212 0.01485 -0.00001; energy -160025.019948
O1 -0.00665 0.01304 0.00003
O2 0.00013 -0.00110 -0.00030
O3 -0.00167 0.00045 0.00074
O4 0.00057 0.00210 -0.00157
O5 -0.00050 -0.00068 -0.00340
O6 -0.00385 0.00034 0.00305
O7 0.00305 0.00211 0.00348
O8 -0.00071 0.00189 0.00075
O9 -0.00040 0.00060 0.00217
O10 0.00051 -0.00074 -0.00055
O11 0.00158 0.00080 0.00362
O12 0.00052 -0.00210 0.00117
O13 0.00018 0.00102 -0.00043
O14 0.00006 0.00136 -0.00081
O15 -0.00047 -0.00151 0.00176
O16 0.00029 -0.00008 -0.00066
O17 -0.00023 0.00038 -0.00119
O18 -0.00172 0.00106 0.00147
O19 0.00032 0.00147 0.00244
O20 -0.00025 -0.00058 0.00046
O21 -0.00104 0.00207 0.00297
O22 -0.00010 0.00105 -0.00070
O23 0.00075 0.00014 0.00261
O24 0.00027 0.00170 0.00141
O25 -0.00015 -0.00141 -0.00091
O26 -0.00224 0.00168 -0.00104
O27 -0.00462 -0.02333 -0.02618
O28 -0.00156 0.00226 -0.00417
O29 -0.00079 0.00078 -0.00110
O30 -0.01268 0.00517 0.01868
O31 0.00063 -0.00246 -0.00181
O32 0.00245 0.00236 -0.00535
O33 0.01861 -0.10242 -0.10828
O34 0.00025 0.01032 -0.00218
O35 -0.00217 -0.00127 -0.00162
O36 -0.00032 -0.00261 0.00009
Se1 -0.00063 0.00096 -0.00275
Se2 0.00263 0.00055 -0.00228
Se3 -0.00061 0.00075 0.00153
Se4 0.00727 -0.00722 0.00268
Se5 -0.00018 -0.00205 -0.00385
Se6 0.00244 0.00081 -0.00375
Se7 -0.00039 -0.00454 0.00233
Se8 -0.00080 0.00016 -0.00049
Se9 0.00208 0.00620 0.00367
Se10 0.00004 0.10506 0.11889
Se11 0.00204 -0.00250 0.00247
Se12 0.00001 0.00140 0.00242
Pb1 0.00028 -0.01488 0.00330
Pb2 0.00113 -0.01088 0.00241
Ba1 -0.00004 0.00173 -0.00007
Ba2 -0.00035 -0.00096 -0.00233
Ba3 0.00455 0.00845 -0.00461
Ba4 0.00054 0.00077 -0.00029
Ba5 -0.00636 0.00628 -0.00021
Ba6 -0.00089 -0.00239 -0.00127
Sr1 0.00047 -0.00088 -0.00182
Sr2 -0.00057 -0.00107 0.00129
Sr3 -0.00207 -0.00222 -0.00060
Sr4 0.00137 0.00259 -0.00130

O33 moved by 0.00212 -0.01485 0.00001; energy -160025.019952
O1 0.00743 -0.01344 -0.00031
O2 -0.00048 0.00060 0.00055
O3 0.00176 -0.00060 -0.00053
O4 0.00024 -0.00135 -0.00069
O5 0.00068 0.00035 0.00313
O6 0.00531 -0.00032 -0.00260
O7 -0.00403 -0.00264 -0.00270
O8 0.00098 -0.00099 -0.00071
O9 0.00080 -0.00098 -0.00159
O10 -0.00051 0.00031 0.00056
O11 -0.00167 -0.00074 -0.00357
O12 -0.00070 0.00165 -0.00182
O13 -0.00132 -0.00015 0.00085
O14 0.00145 -0.00136 -0.00051
O15 -0.00038 -0.00163 0.00038
O16 -0.00011 0.00011 0.00059
O17 -0.00048 0.00035 0.00055
O18 -0.00052 -0.00039 -0.00052
O19 0.00035 -0.00080 -0.00182
O20 0.00012 0.00032 0.00080
O21 0.00067 -0.00085 -0.00163
O22 0.00029 -0.00032 0.00016
O23 0.00043 -0.00066 -0.00262
O24 0.00054 -0.00108 -0.00064
O25 -0.00080 0.00072 0.00026
O26 0.00024 -0.00026 0.00038
O27 0.00425 0.02311 0.02705
O28 0.00182 -0.00086 0.00302
O29 0.00010 -0.00077 -0.00043
O30 0.01732 -0.00713 -0.01836
O31 -0.00132 0.00222 0.00112
O32 -0.00206 -0.00081 0.00432
O33 -0.01810 0.10319 0.10368
O34 -0.00135 -0.00692 0.00084
O35 0.00129 0.00242 0.00006
O36 -0.00022 0.00153 -0.00050
Se1 0.00149 -0.00001 0.00399
Se2 -0.00273 0.00042 0.00027
Se3 0.00078 -0.00144 -0.00074
Se4 -0.00799 0.00592 -0.00150
Se5 -0.00215 0.00057 0.00317
Se6 0.00161 0.00224 0.00081
Se7 -0.00080 0.00202 -0.00156
Se8 0.00047 0.00001 -0.00114
Se9 0.00049 -0.00496 -0.00136
Se10 -0.00482 -0.10196 -0.11628
Se11 0.00027 0.00046 0.00101
Se12 -0.00027 -0.00106 -0.00362
Pb1 -0.00048 0.01309 -0.00079
Pb2 -0.00142 0.00664 0.00047
Ba1 0.00005 -0.00201 -0.00072
Ba2 -0.00073 -0.00028 0.00198
Ba3 -0.00396 -0.00884 0.00507
Ba4 0.00035 -0.00012 0.00059
Ba5 0.00643 -0.00648 0.00014
Ba6 -0.00098 0.00212 0.00094
Sr1 0.00126 0.00184 0.00091
Sr2 -0.00004 0.00108 -0.00077
Sr3 0.00246 0.00217 0.00018
Sr4 -0.00132 -0.00326 0.00222

O33 moved by -0.00066 -0.00456 0.01427; energy -160025.018250
O1 0.00228 -0.00106 -0.00119
O2 0.00009 -0.00017 0.00459
O3 0.00012 0.00211 -0.00134
O4 0.00018 0.00042 -0.00150
O5 0.00376 -0.00251 0.01172
O6 -0.00582 0.00631 0.00183
O7 0.00042 0.00264 -0.00063
O8 0.00055 -0.00271 -0.00176
O9 -0.00063 0.00148 0.00312
O10 -0.00208 -0.00165 0.00321
O11 -0.00196 0.00081 -0.00107
O12 0.00122 0.00231 0.00159
O13 -0.00260 -0.00190 0.00475
O14 0.00109 0.00026 -0.00072
O15 -0.00086 -0.00248 0.00271
O16 -0.00130 -0.00456 0.00668
O17 0.00009 -0.00005 0.00062
O18 -0.00194 0.00105 0.00172
O19 0.00063 0.00184 0.00417
O20 0.00012 -0.00007 0.00449
O21 -0.00126 0.00221 0.00350
O22 -0.00098 -0.00099 0.00129
O23 0.00105 0.00111 0.00364
O24 0.00035 0.00211 0.00156
O25 -0.00173 -0.00208 0.00047
O26 -0.00174 -0.00071 -0.00265
O27 -0.00500 -0.01374 0.04468
O28 0.00039 0.00032 -0.00163
O29 -0.00129 -0.00066 -0.00317
O30 -0.02249 0.01283 -0.00351
O31 0.00081 -0.00104 -0.00317
O32 0.00037 0.00133 -0.00235
O33 0.03136 -0.07251 -0.37192
O34 -0.00021 0.00082 -0.00523
O35 -0.00111 0.00106 -0.00338
O36 -0.00063 0.00208 -0.00564
Se1 0.00080 -0.00335 -0.00007
Se2 0.00370 -0.00319 -0.00094
Se3 0.00053 0.00198 -0.01020
Se4 -0.00174 0.00132 0.00273
Se5 -0.00024 -0.00351 -0.00570
Se6 0.00287 0.00143 -0.00452
Se7 -0.00133 -0.00143 0.00020
Se8 0.00167 0.00173 -0.00531
Se9 0.00172 -0.00304 0.00771
Se10 0.00275 0.08839 0.31138
Se11 0.00183 0.00006 0.00382
Se12 0.00170 0.00504 -0.00171
Pb1 -0.00065 -0.00785 0.01112
Pb2 0.00178 -0.01045 0.00453
Ba1 -0.00567 0.00270 -0.00790
Ba2 -0.00052 -0.00304 -0.00405
Ba3 -0.00170 -0.00271 0.00508
Ba4 0.00067 -0.00017 -0.00262
Ba5 -0.00385 0.00009 0.00642
Ba6 -0.00123 0.00216 -0.00142
Sr1 0.00027 0.00066 -0.00282
Sr2 0.00042 0.00022 0.00249
Sr3 -0.00240 -0.00251 0.00106
Sr4 0.00741 0.00123 -0.00478

O33 moved by 0.00066 0.00456 -0.01427; energy -160025.018368
O1 -0.00166 0.00105 0.00093
O2 -0.00043 -0.00035 -0.00435
O3 -0.00008 -0.00230 0.00160
O4 0.00063 0.00036 -0.00075
O5 -0.00366 0.00224 -0.01211
O6 0.00728 -0.00633 -0.00132
O7 -0.00131 -0.00313 0.00150
O8 -0.00031 0.00368 0.00190
O9 0.00103 -0.00186 -0.00251
O10 0.00212 0.00118 -0.00321
O11 0.00193 -0.00076 0.00124
O12 -0.00142 -0.00284 -0.00222
O13 0.00150 0.00281 -0.00436
O14 0.00042 -0.00026 -0.00062
O15 0.00001 -0.00065 -0.00057
O16 0.00147 0.00459 -0.00673
O17 -0.00079 0.00076 -0.00131
O18 -0.00030 -0.00037 -0.00077
O19 0.00005 -0.00115 -0.00351
O20 -0.00023 -0.00019 -0.00323
O21 0.00089 -0.00097 -0.00215
O22 0.00116 0.00170 -0.00184
O23 0.00013 -0.00161 -0.00363
O24 0.00047 -0.00145 -0.00079
O25 0.00078 0.00134 -0.00115
O26 -0.00026 0.00215 0.00198
O27 0.00463 0.01338 -0.04203
O28 -0.00016 0.00108 0.00037
O29 0.00059 0.00068 0.00165
O30 0.02699 -0.01454 0.00320
O31 -0.00152 0.00078 0.00242
O32 0.00007 0.00022 0.00118
O33 -0.02981 0.06164 0.34742
O34 -0.00097 0.00253 0.00385
O35 0.00016 0.00006 0.00179
O36 0.00006 -0.00319 0.00527
Se1 0.00004 0.00437 0.00123
Se2 -0.00379 0.00420 -0.00114
Se3 -0.00037 -0.00262 0.01102
Se4 0.00120 -0.00269 -0.00165
Se5 -0.00208 0.00197 0.00498
Se6 0.00119 0.00161 0.00157
Se7 0.00015 -0.00113 0.00064
Se8 -0.00203 -0.00155 0.00368
Se9 0.00094 0.00436 -0.00536
Se10 -0.00880 -0.07463 -0.28950
Se11 0.00050 -0.00213 -0.00034
Se12 -0.00194 -0.00461 0.00060
Pb1 0.00038 0.00600 -0.00864
Pb2 -0.00209 0.00609 -0.00159
Ba1 0.00557 -0.00295 0.00709
Ba2 -0.00056 0.00182 0.00367
Ba3 0.00272 0.00278 -0.00502
Ba4 0.00023 0.00085 0.00292
Ba5 0.00398 -0.00015 -0.00648
Ba6 -0.00065 -0.00250 0.00101
Sr1 0.00146 0.00027 0.00188
Sr2 -0.00102 -0.00021 -0.00193
Sr3 0.00278 0.00244 -0.00146
Sr4 -0.00724 -0.00191 0.00570

O34 moved by 0.01500 0.00000 0.00000; energy -160025.020257
O1 -0.01082 -0.03772 0.01022
O2 -0.00108 -0.00030 -0.00050
O3 -0.00008 0.00415 -0.00219
O4 0.00172 0.00157 -0.00186
O5 -0.00011 0.00026 0.00110
O6 -0.00083 -0.00022 0.00057
O7 0.00039 0.00008 0.00051
O8 -0.01032 -0.00363 -0.00402
O9 0.00004 -0.00023 -0.00074
O10 0.00040 -0.00012 -0.00025
O11 0.00103 -0.00032 0.00067
O12 0.00029 -0.00029 -0.00020
O13 -0.00021 0.00030 -0.00038
O14 -0.00075 0.00228 0.00133
O15 -0.00009 -0.00138 0.00043
O16 -0.00002 -0.00001 -0.00014
O17 -0.00114 0.00034 -0.00008
O18 0.00075 0.00037 0.00163
O19 -0.00020 0.00053 -0.00088
O20 0.00013 -0.00018 0.00017
O21 0.00356 0.00207 -0.00274
O22 0.00063 -0.00065 -0.00138
O23 -0.00112 -0.00047 0.00025
O24 0.00003 0.00134 -0.00187
O25 0.00059 -0.00043 -0.00021
O26 0.00431 -0.00001 0.00120
O27 -0.00007 0.00109 -0.00065
O28 -0.00138 0.00123 -0.00037
O29 0.00746 0.00131 -0.00067
O30 0.00310 0.00211 -0.00208
O31 -0.00030 -0.00108 0.00031
O32 0.00097 -0.00085 -0.00063
O33 -0.00023 0.00037 -0.00041
O34 -0.06267 -0.02218 0.00522
O35 0.00074 0.00005 -0.00035
O36 0.00136 -0.00520 0.00017
Se1 -0.00070 0.00036 0.00067
Se2 0.00120 -0.00027 0.00027
Se3 0.00084 -0.00049 0.00009
Se4 0.06954 0.05625 -0.01605
Se5 0.00002 -0.00252 0.00134
Se6 0.00054 0.00250 0.00049
Se7 0.00381 -0.00162 -0.00069
Se8 -0.00078 0.00021 -0.00013
Se9 0.00165 0.00352 -0.00066
Se10 0.00037 -0.00128 0.00184
Se11 -0.00412 -0.00142 0.00368
Se12 -0.00083 0.00107 0.00012
Pb1 0.00056 0.00248 0.00099
Pb2 -0.01391 -0.00040 0.00657
Ba1 0.00089 -0.00009 -0.00001
Ba2 0.00006 -0.00037 0.00037
Ba3 0.00546 0.00068 0.00003
Ba4 -0.00029 0.00002 0.00007
Ba5 -0.00263 -0.00098 -0.00094
Ba6 -0.00151 0.00044 -0.00225
Sr1 0.00050 0.00022 0.00094
Sr2 -0.00302 -0.00202 -0.00094
Sr3 0.00757 0.00044 0.00206
Sr4 -0.00128 -0.00091 0.00094

O34 moved by -0.01500 0.00000 0.00000; energy -160025.020271
O1 0.01138 0.03812 -0.01067
O2 0.00075 -0.00021 0.00076
O3 0.00012 -0.00442 0.00247
O4 -0.00093 -0.00073 -0.00043
O5 0.00032 -0.00057 -0.00138
O6 0.00225 0.00026 -0.00006
O7 -0.00130 -0.00061 0.00029
O8 0.01057 0.00453 0.00449
O9 0.00035 -0.00014 0.00137
O10 -0.00042 -0.00032 0.00024
O11 -0.00106 0.00037 -0.00054
O12 -0.00047 -0.00020 -0.00043
O13 -0.00096 0.00060 0.00081
O14 0.00224 -0.00226 -0.00267
O15 -0.00076 -0.00178 0.00175
O16 0.00019 0.00002 0.00011
O17 0.00043 0.00038 -0.00058
O18 -0.00300 0.00032 -0.00064
O19 0.00088 0.00015 0.00159
O20 -0.00026 -0.00008 0.00111
O21 -0.00397 -0.00086 0.00418
O22 -0.00044 0.00141 0.00087
O23 0.00228 -0.00005 -0.00021
O24 0.00080 -0.00071 0.00268
O25 -0.00155 -0.00029 -0.00045
O26 -0.00629 0.00147 -0.00190
O27 -0.00016 -0.00134 0.00147
O28 0.00161 0.00015 -0.00086
O29 -0.00808 -0.00124 -0.00094
O30 0.00155 -0.00402 0.00197
O31 -0.00039 0.00082 -0.00102
O32 -0.00053 0.00245 -0.00050
O33 0.00084 -0.00108 -0.00162
O34 0.06218 0.02718 -0.00823
O35 -0.00164 0.00106 -0.00123
O36 -0.00190 0.00407 -0.00059
Se1 0.00152 0.00063 0.00053
Se2 -0.00131 0.00130 -0.00235
Se3 -0.00068 -0.00018 0.00067
Se4 -0.07117 -0.05949 0.01804
Se5 -0.00232 0.00102 -0.00212
Se6 0.00353 0.00054 -0.00353
Se7 -0.00500 -0.00092 0.00152
Se8 0.00046 -0.00005 -0.00151
Se9 0.00092 -0.00221 0.00299
Se10 -0.00508 0.00527 -0.00148
Se11 0.00647 -0.00072 -0.00007
Se12 0.00058 -0.00071 -0.00128
Pb1 -0.00089 -0.00401 0.00157
Pb2 0.01365 -0.00397 -0.00372
Ba1 -0.00093 -0.00014 -0.00083
Ba2 -0.00115 -0.00088 -0.00078
Ba3 -0.00503 -0.00117 0.00060
Ba4 0.00120 0.00063 0.00021
Ba5 0.00276 0.00093 0.00098
Ba6 -0.00045 -0.00077 0.00186
Sr1 0.00130 0.00077 -0.00195
Sr2 0.00248 0.00205 0.00152
Sr3 -0.00686 -0.00064 -0.00202
Sr4 0.00139 0.00027 -0.00008

O34 moved by -0.00212 0.01485 -0.00001; energy -160025.018281
O1 -0.03128 0.02592 -0.00859
O2 0.00118 0.00044 0.00188
O3 0.00150 0.01099 -0.00519
O4 0.00101 -0.00302 -0.00037
O5 0.00094 -0.00162 0.00143
O6 -0.00201 0.00347 -0.00028
O7 -0.00101 0.00099 0.00039
O8 -0.00332 -0.02080 -0.02423
O9 0.00008 0.00021 -0.00187
O10 -0.00120 -0.00020 0.00104
O11 -0.00216 0.00171 -0.00131
O12 -0.00005 0.00161 -0.00067
O13 -0.00005 -0.00165 0.00022
O14 0.00211 -0.00114 0.00184
O15 -0.00068 -0.00113 -0.00035
O16 0.00009 -0.00067 -0.00081
O17 -0.00002 0.00160 0.00171
O18 -0.00162 -0.00016 -0.00213
O19 -0.00020 0.00008 -0.00436
O20 0.00004 0.00001 0.00002
O21 -0.00287 -0.00073 0.00023
O22 0.00023 0.00060 -0.00002
O23 0.00188 -0.00038 -0.00290
O24 0.00206 -0.00074 -0.00220
O25 -0.00064 0.00113 0.00015
O26 -0.00153 -0.00158 0.00023
O27 0.00405 0.00924 -0.00159
O28 0.00026 0.00268 0.00149
O29 -0.00020 -0.00315 0.00135
O30 0.00784 -0.00110 -0.00113
O31 -0.00114 0.00182 -0.00138
O32 -0.00033 0.00100 0.00216
O33 0.00233 0.00839 0.00097
O34 -0.01772 -0.33831 0.15528
O35 -0.00254 0.00387 -0.00083
O36 -0.00493 0.00702 -0.00052
Se1 0.00190 -0.00141 0.00127
Se2 0.00326 -0.00425 0.00227
Se3 -0.00045 0.00007 -0.00017
Se4 0.05079 0.31744 -0.11544
Se5 -0.00273 -0.00008 0.00498
Se6 0.00232 0.00088 0.00013
Se7 -0.00124 -0.00097 -0.00352
Se8 -0.00011 0.00154 -0.00112
Se9 0.00264 -0.00726 0.00374
Se10 -0.01047 -0.00617 0.00033
Se11 0.00166 0.00536 -0.00103
Se12 -0.00012 -0.00190 -0.00254
Pb1 0.00404 -0.01650 -0.00109
Pb2 -0.00226 0.00905 -0.00149
Ba1 0.00096 -0.00231 0.00119
Ba2 0.00003 -0.00116 0.00078
Ba3 0.00177 -0.00005 -0.01059
Ba4 -0.00044 -0.00012 0.00009
Ba5 -0.00173 -0.00177 -0.00309
Ba6 0.00392 0.00351 0.00514
Sr1 -0.00214 -0.00085 0.00518
Sr2 -0.00465 -0.00383 -0.00280
Sr3 0.00389 0.00561 0.00531
Sr4 -0.00091 -0.00125 0.00278

O34 moved by 0.00212 -0.01485 0.00001; energy -160025.018339
O1 0.03143 -0.02514 0.00795
O2 -0.00154 -0.00096 -0.00165
O3 -0.00141 -0.01110 0.00540
O4 -0.00021 0.00374 -0.00187
O5 -0.00076 0.00131 -0.00169
O6 0.00340 -0.00344 0.00077
O7 0.00009 -0.00151 0.00041
O8 0.00351 0.02117 0.02412
O9 0.00031 -0.00058 0.00243
O10 0.00120 -0.00023 -0.00106
O11 0.00209 -0.00164 0.00140
O12 -0.00012 -0.00209 0.00002
O13 -0.00107 0.00254 0.00020
O14 -0.00059 0.00106 -0.00323
O15 -0.00016 -0.00198 0.00248
O16 0.00007 0.00068 0.00075
O17 -0.00068 -0.00090 -0.00240
O18 -0.00063 0.00083 0.00307
O19 0.00087 0.00061 0.00500
O20 -0.00016 -0.00028 0.00125
O21 0.00249 0.00198 0.00107
O22 -0.00004 0.00010 -0.00052
O23 -0.00071 -0.00010 0.00291
O24 -0.00121 0.00145 0.00290
O25 -0.00031 -0.00185 -0.00081
O26 -0.00050 0.00303 -0.00088
O27 -0.00434 -0.00957 0.00247
O28 -0.00003 -0.00135 -0.00267
O29 -0.00056 0.00314 -0.00282
O30 -0.00326 -0.00074 0.00103
O31 0.00046 -0.00204 0.00070
O32 0.00075 0.00053 -0.00324
O33 -0.00178 -0.00920 -0.00296
O34 0.01378 0.31880 -0.14201
O35 0.00163 -0.00276 -0.00073
O36 0.00447 -0.00815 0.00011
Se1 -0.00105 0.00239 -0.00005
Se2 -0.00335 0.00528 -0.00429
Se3 0.00063 -0.00073 0.00095
Se4 -0.04798 -0.29583 0.10267
Se5 0.00043 -0.00150 -0.00567
Se6 0.00175 0.00216 -0.00306
Se7 0.00000 -0.00142 0.00437
Se8 -0.00024 -0.00140 -0.00051
Se9 -0.00007 0.00857 -0.00146
Se10 0.00586 0.01021 -0.00009
Se11 0.00069 -0.00739 0.00442
Se12 -0.00013 0.00233 0.00136
Pb1 -0.00433 0.01482 0.00358
Pb2 0.00178 -0.01341 0.00447
Ba1 -0.00101 0.00207 -0.00202
Ba2 -0.00112 -0.00007 -0.00112
Ba3 -0.00129 -0.00056 0.01105
Ba4 0.00134 0.00079 0.00024
Ba5 0.00186 0.00166 0.00310
Ba6 -0.00580 -0.00378 -0.00551
Sr1 0.00387 0.00180 -0.00609
Sr2 0.00404 0.00389 0.00329
Sr3 -0.00339 -0.00584 -0.00557
Sr4 0.00103 0.00058 -0.00192

O34 moved by -0.00066 -0.00456 0.01427; energy -160025.018802
O1 0.02444 -0.01596 -0.00321
O2 -0.00013 0.00009 0.00142
O3 -0.00121 -0.00630 0.00202
O4 -0.00061 0.00179 -0.00286
O5 0.00116 0.00185 0.00155
O6 0.00144 0.00025 0.00047
O7 -0.00007 -0.00084 0.00012
O8 -0.00751 -0.02436 0.03911
O9 0.00016 -0.00052 0.00254
O10 -0.00093 -0.00002 0.00028
O11 0.00121 -0.00143 0.00090
O12 -0.00002 -0.00114 0.00026
O13 -0.00270 0.00179 0.00201
O14 0.00001 0.00573 -0.00069
O15 -0.00026 -0.00361 0.00379
O16 0.00005 -0.00067 0.00190
O17 -0.00033 0.00121 0.00095
O18 -0.00060 0.00079 0.00463
O19 0.00139 -0.00016 0.00810
O20 -0.00029 0.00038 0.00279
O21 0.00246 0.00054 0.00432
O22 -0.00014 0.00123 0.00026
O23 -0.00026 -0.00138 0.00367
O24 -0.00354 -0.00197 0.00771
O25 -0.00057 -0.00088 -0.00039
O26 -0.00126 0.00124 -0.00330
O27 -0.00347 -0.00753 0.00134
O28 0.00037 0.00219 -0.00337
O29 -0.00104 0.00124 -0.00667
O30 -0.00106 -0.00237 -0.00032
O31 0.00040 -0.00305 -0.00112
O32 0.00061 0.00184 -0.00301
O33 -0.00041 -0.00458 -0.00670
O34 0.01492 0.23982 -0.18983
O35 0.00064 -0.00085 -0.00147
O36 0.00148 -0.00295 -0.00305
Se1 -0.00047 0.00188 0.00008
Se2 -0.00063 0.00278 -0.00344
Se3 0.00020 -0.00041 -0.00179
Se4 -0.03736 -0.19353 0.13487
Se5 0.00003 0.00278 -0.00901
Se6 0.00151 0.00263 -0.00592
Se7 0.00096 -0.00751 0.00204
Se8 0.00149 -0.00089 -0.00247
Se9 -0.00002 0.00391 0.00257
Se10 0.00298 0.00920 0.00563
Se11 0.00225 -0.00211 0.00897
Se12 0.00037 0.00061 0.00059
Pb1 -0.00291 0.00892 0.00422
Pb2 0.00865 -0.00897 0.00600
Ba1 -0.00061 0.00112 -0.00326
Ba2 -0.00072 -0.00126 -0.00292
Ba3 -0.00014 -0.00561 0.00758
Ba4 0.00037 -0.00058 -0.00194
Ba5 0.00068 0.00007 0.00303
Ba6 -0.00804 -0.00044 -0.00597
Sr1 0.00532 0.00426 -0.00807
Sr2 0.00186 0.00141 0.00352
Sr3 -0.00087 -0.00082 0.00323
Sr4 0.00077 0.00115 -0.00170

O34 moved by 0.00066 0.00456 -0.01427; energy -160025.018777
O1 -0.02381 0.01599 0.00308
O2 -0.00020 -0.00060 -0.00115
O3 0.00127 0.00608 -0.00174
O4 0.00141 -0.00105 0.00063
O5 -0.00096 -0.00216 -0.00179
O6 -0.00004 -0.00021 0.00004
O7 -0.00085 0.00032 0.00069
O8 0.00812 0.02650 -0.04050
O9 0.00023 0.00017 -0.00191
O10 0.00091 -0.00043 -0.00028
O11 -0.00125 0.00148 -0.00076
O12 -0.00015 0.00066 -0.00089
O13 0.00158 -0.00093 -0.00158
O14 0.00152 -0.00569 -0.00065
O15 -0.00059 0.00046 -0.00163
O16 0.00011 0.00066 -0.00193
O17 -0.00038 -0.00048 -0.00161
O18 -0.00162 -0.00009 -0.00365
O19 -0.00074 0.00086 -0.00742
O20 0.00018 -0.00065 -0.00150
O21 -0.00277 0.00071 -0.00297
O22 0.00033 -0.00050 -0.00080
O23 0.00142 0.00086 -0.00365
O24 0.00428 0.00263 -0.00683
O25 -0.00038 0.00016 -0.00027
O26 -0.00076 0.00020 0.00261
O27 0.00320 0.00721 -0.00050
O28 -0.00014 -0.00080 0.00213
O29 0.00023 -0.00122 0.00511
O30 0.00567 0.00049 0.00017
O31 -0.00108 0.00277 0.00039
O32 -0.00018 -0.00028 0.00188
O33 0.00101 0.00390 0.00464
O34 -0.01846 -0.25359 0.19541
O35 -0.00155 0.00197 -0.00011
O36 -0.00202 0.00191 0.00260
Se1 0.00130 -0.00089 0.00112
Se2 0.00052 -0.00177 0.00136
Se3 -0.00003 -0.00023 0.00254
Se4 0.03821 0.20829 -0.14007
Se5 -0.00234 -0.00425 0.00825
Se6 0.00253 0.00042 0.00294
Se7 -0.00215 0.00493 -0.00122
Se8 -0.00184 0.00106 0.00081
Se9 0.00258 -0.00263 -0.00020
Se10 -0.00763 -0.00514 -0.00523
Se11 0.00015 0.00007 -0.00554
Se12 -0.00062 -0.00021 -0.00175
Pb1 0.00258 -0.01049 -0.00167
Pb2 -0.00892 0.00455 -0.00293
Ba1 0.00056 -0.00135 0.00243
Ba2 -0.00036 -0.00001 0.00252
Ba3 0.00064 0.00504 -0.00717
Ba4 0.00053 0.00123 0.00222
Ba5 -0.00057 -0.00018 -0.00301
Ba6 0.00619 0.00014 0.00553
Sr1 -0.00363 -0.00334 0.00712
Sr2 -0.00244 -0.00135 -0.00295
Sr3 0.00183 0.00056 -0.00293
Sr4 -0.00065 -0.00179 0.00257

O35 moved by 0.01500 0.00000 0.00000; energy -160025.018076
O1 0.00091 -0.00031 0.00005
O2 0.00208 -0.00014 0.00017
O3 -0.00142 0.00078 -0.00047
O4 -0.00085 -0.00224 -0.00092
O5 0.00312 0.00133 -0.00239
O6 -0.00045 0.00195 0.00270
O7 0.00519 -0.00598 -0.01006
O8 0.00043 -0.00013 0.00034
O9 -0.00046 -0.00016 0.00067
O10 -0.00193 0.00074 -0.00051
O11 0.00371 -0.00140 -0.00037
O12 0.00039 -0.00008 -0.00223
O13 -0.00184 0.00081 0.00006
O14 -0.00123 -0.00109 -0.00042
O15 -0.00139 -0.00060 0.00114
O16 0.00155 -0.00007 0.00054
O17 -0.00040 0.00060 -0.00149
O18 -0.00185 -0.00028 -0.00047
O19 0.00119 -0.00009 -0.00069
O20 -0.00192 0.00032 0.00066
O21 -0.00229 -0.00009 -0.00048
O22 0.00108 -0.00262 0.00079
O23 0.00424 -0.00145 -0.00158
O24 0.00129 -0.00001 0.00049
O25 0.00651 -0.00714 0.00684
O26 -0.00304 0.00179 0.00008
O27 0.00627 0.00113 0.00113
O28 0.00161 0.00617 -0.00206
O29 -0.00112 -0.00330 -0.00070
O30 0.01207 0.00445 0.00139
O31 -0.00460 -0.01670 -0.02825
O32 0.00259 -0.00030 -0.00209
O33 0.00717 -0.00110 -0.00161
O34 0.00062 -0.00023 -0.00012
O35 -0.34931 0.13375 0.01430
O36 -0.01629 -0.02767 0.01352
Se1 -0.00090 0.00227 0.00614
Se2 0.00400 -0.00114 -0.00070
Se3 -0.00144 0.00065 0.00125
Se4 -0.00042 0.00126 -0.00018
Se5 -0.00401 0.00002 -0.00001
Se6 0.00266 0.00174 -0.00017
Se7 0.00047 -0.00265 0.00239
Se8 0.00097 -0.00116 -0.00062
Se9 0.34733 -0.09129 0.00411
Se10 -0.01378 0.00294 0.00251
Se11 0.00441 0.00305 0.00103
Se12 -0.00644 0.00448 -0.00054
Pb1 -0.00750 -0.00420 -0.00057
Pb2 0.00001 -0.00232 0.00149
Ba1 -0.00462 -0.00439 0.00485
Ba2 -0.00199 -0.00044 -0.00015
Ba3 -0.00409 0.00125 -0.00549
Ba4 0.00244 0.00111 -0.00014
Ba5 0.00247 -0.00525 0.00235
Ba6 -0.00128 -0.00026 -0.00041
Sr1 0.00139 0.00114 0.00018
Sr2 0.00459 0.00933 0.00093
Sr3 -0.00127 0.00829 0.00214
Sr4 0.00537 -0.00510 -0.00831

O35 moved by -0.01500 0.00000 0.00000; energy -160025.017955
O1 -0.00022 0.00020 -0.00033
O2 -0.00242 -0.00038 0.00009
O3 0.00151 -0.00092 0.00076
O4 0.00166 0.00305 -0.00134
O5 -0.00294 -0.00166 0.00212
O6 0.00191 -0.00194 -0.00222
O7 -0.00612 0.00540 0.01080
O8 -0.00017 0.00107 -0.00025
O9 0.00088 -0.00018 0.00000
O10 0.00190 -0.00119 0.00049
O11 -0.00375 0.00146 0.00049
O12 -0.00057 -0.00040 0.00160
O13 0.00071 0.00007 0.00037
O14 0.00274 0.00113 -0.00092
O15 0.00055 -0.00253 0.00102
O16 -0.00138 0.00008 -0.00059
O17 -0.00031 0.00012 0.00081
O18 -0.00040 0.00098 0.00144
O19 -0.00051 0.00079 0.00137
O20 0.00181 -0.00060 0.00060
O21 0.00192 0.00134 0.00185
O22 -0.00090 0.00336 -0.00133
O23 -0.00309 0.00095 0.00161
O24 -0.00048 0.00068 0.00030
O25 -0.00755 0.00639 -0.00746
O26 0.00103 -0.00033 -0.00075
O27 -0.00648 -0.00133 -0.00027
O28 -0.00131 -0.00476 0.00082
O29 0.00041 0.00338 -0.00083
O30 -0.00743 -0.00623 -0.00150
O31 0.00411 0.01673 0.02811
O32 -0.00218 0.00186 0.00098
O33 -0.00665 0.00043 -0.00043
O34 -0.00177 0.00364 -0.00130
O35 0.37537 -0.14737 -0.01666
O36 0.01620 0.02697 -0.01419
Se1 0.00175 -0.00133 -0.00498
Se2 -0.00421 0.00215 -0.00145
Se3 0.00161 -0.00131 -0.00047
Se4 -0.00020 -0.00265 0.00134
Se5 0.00171 -0.00155 -0.00073
Se6 0.00141 0.00127 -0.00281
Se7 -0.00166 0.00006 -0.00155
Se8 -0.00132 0.00133 -0.00101
Se9 -0.37278 0.10642 -0.00125
Se10 0.00915 0.00095 -0.00222
Se11 -0.00209 -0.00518 0.00247
Se12 0.00621 -0.00408 -0.00064
Pb1 0.00719 0.00270 0.00313
Pb2 -0.00030 -0.00209 0.00143
Ba1 0.00457 0.00420 -0.00571
Ba2 0.00089 -0.00082 -0.00024
Ba3 0.00452 -0.00168 0.00618
Ba4 -0.00153 -0.00045 0.00044
Ba5 -0.00219 0.00536 -0.00255
Ba6 -0.00061 -0.00005 0.00003
Sr1 0.00036 -0.00022 -0.00113
Sr2 -0.00507 -0.00942 -0.00039
Sr3 0.00165 -0.00846 -0.00257
Sr4 -0.00513 0.00455 0.00939

O35 moved by -0.00212 0.01485 -0.00001; energy -160025.019222
O1 -0.00001 0.00133 -0.00001
O2 -0.00060 -0.00156 -0.00061
O3 0.00218 -0.00064 0.00523
O4 0.00073 0.00359 -0.00076
O5 0.00013 0.00031 -0.00218
O6 0.00257 -0.00239 -0.00024
O7 -0.00535 0.00098 0.00927
O8 0.00021 0.00197 0.00054
O9 0.00069 0.00009 0.00202
O10 0.00019 -0.00056 -0.00128
O11 -0.00188 0.00130 0.00139
O12 -0.00036 -0.00249 0.00054
O13 -0.00010 0.00080 0.00014
O14 0.00170 0.00254 -0.00212
O15 -0.00020 -0.00103 0.00167
O16 0.00013 -0.00057 0.00010
O17 -0.00018 -0.00035 -0.00215
O18 -0.00161 0.00139 0.00128
O19 0.00008 0.00128 0.00159
O20 0.00041 -0.00124 0.00035
O21 0.00084 0.00246 0.00234
O22 -0.00056 0.00337 -0.00152
O23 -0.00200 0.00091 0.00135
O24 0.00028 0.00194 0.00021
O25 -0.00835 0.00312 -0.00775
O26 -0.00144 0.00254 -0.00017
O27 -0.00201 -0.00296 0.00045
O28 0.00561 0.00313 -0.00288
O29 -0.00075 0.00641 0.00047
O30 0.00549 0.00018 0.00038
O31 -0.02405 0.00476 0.01672
O32 -0.00244 0.00195 -0.00071
O33 -0.00005 -0.00200 -0.00092
O34 -0.00125 0.00520 -0.00124
O35 0.19414 -0.17660 -0.00483
O36 -0.03489 0.02341 -0.01408
Se1 0.00124 0.00042 -0.00483
Se2 -0.00333 0.00544 -0.00506
Se3 0.00065 0.00109 0.00206
Se4 -0.00058 -0.00465 0.00085
Se5 0.00047 -0.00233 -0.00094
Se6 0.00243 0.00011 -0.00300
Se7 -0.00100 -0.00417 0.00334
Se8 -0.00071 -0.00040 -0.00032
Se9 -0.13777 0.10998 0.00251
Se10 -0.00126 0.00554 -0.00012
Se11 0.00081 -0.00662 0.00089
Se12 0.00432 -0.00259 0.00033
Pb1 0.00101 0.00073 0.00062
Pb2 -0.00020 -0.00622 0.00123
Ba1 0.00194 0.00444 -0.00190
Ba2 -0.00058 -0.00079 -0.00022
Ba3 0.00343 -0.00014 0.00467
Ba4 0.00011 0.00030 0.00189
Ba5 0.00076 0.01002 -0.00479
Ba6 -0.00089 -0.00148 -0.00064
Sr1 0.00087 -0.00123 -0.00194
Sr2 0.00065 0.00878 0.00116
Sr3 0.00163 -0.00768 -0.00263
Sr4 -0.00134 0.00886 0.00427

O35 moved by 0.00212 -0.01485 0.00001; energy -160025.019211
O1 0.00067 -0.00144 -0.00027
O2 0.00025 0.00106 0.00087
O3 -0.00216 0.00050 -0.00509
O4 0.00008 -0.00284 -0.00153
O5 0.00004 -0.00064 0.00193
O6 -0.00117 0.00245 0.00077
O7 0.00451 -0.00150 -0.00859
O8 0.00004 -0.00106 -0.00046
O9 -0.00029 -0.00044 -0.00141
O10 -0.00020 0.00012 0.00127
O11 0.00187 -0.00126 -0.00127
O12 0.00019 0.00203 -0.00119
O13 -0.00103 0.00008 0.00027
O14 -0.00024 -0.00255 0.00082
O15 -0.00065 -0.00212 0.00046
O16 0.00003 0.00060 -0.00017
O17 -0.00053 0.00109 0.00151
O18 -0.00063 -0.00073 -0.00033
O19 0.00059 -0.00060 -0.00094
O20 -0.00053 0.00099 0.00090
O21 -0.00123 -0.00125 -0.00098
O22 0.00075 -0.00268 0.00100
O23 0.00319 -0.00143 -0.00135
O24 0.00054 -0.00131 0.00058
O25 0.00749 -0.00387 0.00722
O26 -0.00054 -0.00113 -0.00051
O27 0.00181 0.00278 0.00036
O28 -0.00546 -0.00174 0.00169
O29 0.00007 -0.00652 -0.00203
O30 -0.00082 -0.00208 -0.00051
O31 0.02287 -0.00513 -0.01722
O32 0.00292 -0.00040 -0.00040
O33 0.00068 0.00130 -0.00106
O34 0.00009 -0.00184 -0.00017
O35 -0.18595 0.17755 0.00358
O36 0.03319 -0.02380 0.01324
Se1 -0.00042 0.00055 0.00607
Se2 0.00324 -0.00454 0.00308
Se3 -0.00048 -0.00177 -0.00129
Se4 0.00000 0.00332 0.00030
Se5 -0.00279 0.00085 0.00023
Se6 0.00162 0.00295 0.00004
Se7 -0.00016 0.00161 -0.00255
Se8 0.00037 0.00058 -0.00130
Se9 0.13243 -0.10696 0.00000
Se10 -0.00349 -0.00156 0.00045
Se11 0.00148 0.00460 0.00265
Se12 -0.00459 0.00299 -0.00151
Pb1 -0.00136 -0.00240 0.00192
Pb2 -0.00012 0.00191 0.00169
Ba1 -0.00201 -0.00473 0.00112
Ba2 -0.00051 -0.00045 -0.00018
Ba3 -0.00301 -0.00024 -0.00405
Ba4 0.00079 0.00037 -0.00162
Ba5 -0.00047 -0.01008 0.00457
Ba6 -0.00100 0.00118 0.00028
Sr1 0.00086 0.00218 0.00103
Sr2 -0.00106 -0.01065 -0.00081
Sr3 -0.00127 0.00766 0.00219
Sr4 0.00152 -0.00960 -0.00333

O35 moved by -0.00066 -0.00456 0.01427; energy -160025.020057
O1 0.00068 -0.00020 -0.00057
O2 -0.00030 -0.00037 0.00170
O3 0.00094 0.00223 -0.00057
O4 0.00037 -0.00017 -0.00118
O5 -0.00190 -0.00156 0.00526
O6 0.00322 0.00057 -0.00058
O7 -0.00338 0.00346 0.00223
O8 0.00024 0.00003 -0.00017
O9 0.00168 0.00196 0.00381
O10 0.00023 -0.00288 0.00334
O11 -0.00141 0.00056 0.00039
O12 -0.00063 0.00062 0.00132
O13 -0.00071 0.00023 0.00139
O14 0.00094 -0.00062 -0.00057
O15 -0.00083 -0.00039 0.00244
O16 0.00104 -0.00214 0.00329
O17 -0.00029 0.00011 0.00099
O18 -0.00171 0.00061 0.00100
O19 0.00041 0.00101 0.00167
O20 -0.00085 -0.00020 0.00518
O21 -0.00027 0.00178 0.00062
O22 0.00086 -0.00231 0.00090
O23 -0.00049 0.00057 0.00079
O24 0.00031 0.00046 0.00041
O25 0.00848 -0.00715 0.00425
O26 -0.00051 -0.00153 -0.00107
O27 0.00164 0.00157 -0.00141
O28 -0.00427 -0.00206 -0.00093
O29 -0.00025 -0.00178 -0.00215
O30 0.00189 -0.00092 -0.00296
O31 -0.03223 0.01568 -0.00304
O32 0.00120 -0.00002 -0.00308
O33 -0.00075 -0.00067 -0.00385
O34 -0.00006 0.00078 -0.00125
O35 -0.01395 0.04048 -0.08141
O36 0.02489 -0.01424 -0.00241
Se1 0.00147 -0.00101 -0.00129
Se2 -0.00539 -0.00234 -0.00069
Se3 0.00026 0.00054 -0.00458
Se4 -0.00057 -0.00004 0.00110
Se5 -0.00072 -0.00165 -0.00110
Se6 0.00247 0.00051 -0.00205
Se7 -0.00111 0.00063 -0.00122
Se8 0.00055 0.00181 -0.00535
Se9 0.02836 -0.02719 0.05369
Se10 -0.00292 0.00105 0.00437
Se11 0.00062 0.00131 0.00255
Se12 -0.00445 0.00374 0.00125
Pb1 -0.00002 -0.00232 0.00438
Pb2 -0.00012 -0.00110 0.00339
Ba1 0.00182 0.00044 -0.00248
Ba2 -0.00108 -0.00048 -0.00230
Ba3 -0.00135 0.00064 -0.00213
Ba4 0.00102 0.00167 -0.00321
Ba5 -0.00143 -0.00526 0.01076
Ba6 -0.00092 0.00012 -0.00124
Sr1 0.00101 -0.00061 -0.00170
Sr2 -0.00057 -0.00173 0.00661
Sr3 0.00011 -0.00083 0.00244
Sr4 -0.00125 -0.00142 0.00498

O35 moved by 0.00066 0.00456 -0.01427; energy -160025.020083
O1 0.00000 0.00010 0.00029
O2 -0.00001 -0.00015 -0.00145
O3 -0.00091 -0.00241 0.00082
O4 0.00043 0.00092 -0.00108
O5 0.00214 0.00127 -0.00559
O6 -0.00187 -0.00053 0.00113
O7 0.00249 -0.00402 -0.00144
O8 0.00002 0.00089 0.00027
O9 -0.00132 -0.00237 -0.00325
O10 -0.00027 0.00247 -0.00336
O11 0.00138 -0.00050 -0.00025
O12 0.00047 -0.00113 -0.00196
O13 -0.00045 0.00066 -0.00097
O14 0.00056 0.00061 -0.00077
O15 -0.00002 -0.00273 -0.00029
O16 -0.00086 0.00214 -0.00334
O17 -0.00042 0.00062 -0.00166
O18 -0.00054 0.00006 -0.00006
O19 0.00027 -0.00033 -0.00102
O20 0.00071 -0.00006 -0.00390
O21 -0.00013 -0.00055 0.00072
O22 -0.00066 0.00302 -0.00143
O23 0.00170 -0.00109 -0.00080
O24 0.00051 0.00018 0.00037
O25 -0.00932 0.00635 -0.00486
O26 -0.00153 0.00299 0.00041
O27 -0.00182 -0.00175 0.00222
O28 0.00445 0.00343 -0.00031
O29 -0.00046 0.00178 0.00061
O30 0.00276 -0.00095 0.00285
O31 0.03125 -0.01558 0.00225
O32 -0.00077 0.00157 0.00195
O33 0.00142 -0.00003 0.00188
O34 -0.00110 0.00259 -0.00016
O35 0.01034 -0.03992 0.07976
O36 -0.02591 0.01346 0.00223
Se1 -0.00066 0.00202 0.00248
Se2 0.00540 0.00337 -0.00145
Se3 -0.00010 -0.00117 0.00538
Se4 -0.00003 -0.00130 0.00003
Se5 -0.00162 0.00015 0.00039
Se6 0.00159 0.00252 -0.00089
Se7 -0.00008 -0.00318 0.00203
Se8 -0.00087 -0.00168 0.00371
Se9 -0.02335 0.02763 -0.05115
Se10 -0.00187 0.00291 -0.00405
Se11 0.00174 -0.00335 0.00093
Se12 0.00420 -0.00335 -0.00239
Pb1 -0.00032 0.00068 -0.00187
Pb2 -0.00017 -0.00325 -0.00046
Ba1 -0.00187 -0.00075 0.00171
Ba2 0.00000 -0.00076 0.00192
Ba3 0.00174 -0.00103 0.00270
Ba4 -0.00013 -0.00099 0.00351
Ba5 0.00215 0.00575 -0.01158
Ba6 -0.00096 -0.00044 0.00085
Sr1 0.00072 0.00157 0.00077
Sr2 0.00000 0.00177 -0.00611
Sr3 0.00024 0.00081 -0.00285
Sr4 0.00170 0.00104 -0.00345

O36 moved by 0.01500 0.00000 0.00000; energy -160025.020163
O1 0.00151 -0.00042 0.00015
O2 0.00188 0.00036 0.00186
O3 -0.00122 -0.00030 0.00041
O4 0.00039 0.00212 -0.00213
O5 0.00326 0.00072 -0.00198
O6 -0.00088 0.00171 0.00139
O7 0.00069 -0.00193 0.00027
O8 0.00000 -0.00069 0.00052
O9 -0.00060 -0.00041 0.00023
O10 -0.00134 0.00135 -0.00307
O11 0.00133 -0.00008 0.00066
O12 0.00042 -0.00161 -0.00171
O13 -0.00253 0.00034 0.00033
O14 -0.00048 0.00007 -0.00075
O15 -0.00056 -0.00185 0.00099
O16 0.00052 -0.00009 -0.00027
O17 -0.00051 0.00033 -0.00133
O18 -0.00192 0.00032 0.00006
O19 0.00055 0.00028 -0.00002
O20 -0.00046 0.00014 -0.00077
O21 -0.00042 0.00101 0.00234
O22 0.00040 0.00047 -0.00019
O23 0.00112 -0.00054 -0.00051
O24 0.00096 0.00028 0.00052
O25 0.00056 -0.00082 0.00029
O26 -0.00042 0.00553 -0.00207
O27 0.00136 0.00019 0.00018
O28 0.00040 0.00478 -0.00236
O29 -0.00100 0.00147 0.00018
O30 0.00832 -0.00164 0.00158
O31 -0.01233 -0.00534 -0.00583
O32 0.00094 0.00113 -0.00083
O33 0.00532 0.00030 -0.00088
O34 0.00105 -0.00281 -0.00023
O35 -0.01665 -0.03632 0.01352
O36 -0.07584 -0.03543 0.01567
Se1 -0.00050 0.00175 0.00109
Se2 0.00389 0.00062 -0.00183
Se3 -0.00175 0.00030 0.00137
Se4 0.00006 0.00206 -0.00102
Se5 -0.00177 -0.00030 0.00004
Se6 0.00286 0.00169 -0.00200
Se7 0.00006 -0.00209 0.00191
Se8 0.00079 -0.00207 0.00117
Se9 0.08118 0.07417 -0.03260
Se10 -0.00750 0.00305 0.00126
Se11 0.00414 -0.00548 0.00318
Se12 -0.00103 0.00017 -0.00040
Pb1 -0.00318 -0.00253 -0.00016
Pb2 -0.00326 -0.00403 -0.00028
Ba1 -0.00082 -0.00057 0.00151
Ba2 -0.00111 -0.00113 -0.00015
Ba3 0.01133 -0.00243 0.00854
Ba4 0.00101 0.00042 0.00091
Ba5 -0.00285 -0.00014 0.00206
Ba6 -0.00245 -0.00046 0.00036
Sr1 0.00166 0.00072 -0.00015
Sr2 0.00083 0.00123 0.00000
Sr3 0.00459 0.00216 0.00094
Sr4 0.00003 0.00027 -0.00191

O36 moved by -0.01500 0.00000 0.00000; energy -160025.020179
O1 -0.00084 0.00032 -0.00043
O2 -0.00221 -0.00088 -0.00164
O3 0.00127 0.00014 -0.00017
O4 0.00044 -0.00127 -0.00015
O5 -0.00307 -0.00103 0.00166
O6 0.00228 -0.00169 -0.00087
O7 -0.00160 0.00139 0.00056
O8 0.00025 0.00163 -0.00042
O9 0.00099 0.00005 0.00038
O10 0.00131 -0.00177 0.00302
O11 -0.00136 0.00014 -0.00052
O12 -0.00059 0.00109 0.00105
O13 0.00141 0.00055 0.00006
O14 0.00197 -0.00006 -0.00058
O15 -0.00029 -0.00129 0.00114
O16 -0.00035 0.00012 0.00020
O17 -0.00020 0.00040 0.00065
O18 -0.00033 0.00036 0.00088
O19 0.00013 0.00041 0.00067
O20 0.00033 -0.00040 0.00199
O21 0.00002 0.00021 -0.00098
O22 -0.00022 0.00027 -0.00035
O23 0.00008 0.00002 0.00052
O24 -0.00013 0.00037 0.00027
O25 -0.00153 0.00012 -0.00096
O26 -0.00158 -0.00403 0.00139
O27 -0.00157 -0.00045 0.00066
O28 -0.00016 -0.00333 0.00112
O29 0.00030 -0.00144 -0.00168
O30 -0.00365 -0.00022 -0.00167
O31 0.01169 0.00514 0.00475
O32 -0.00051 0.00044 -0.00028
O33 -0.00474 -0.00102 -0.00105
O34 -0.00221 0.00623 -0.00117
O35 0.01584 0.03705 -0.01493
O36 0.07390 0.03328 -0.01431
Se1 0.00132 -0.00074 0.00011
Se2 -0.00399 0.00037 -0.00022
Se3 0.00191 -0.00096 -0.00053
Se4 -0.00065 -0.00344 0.00216
Se5 -0.00056 -0.00119 -0.00075
Se6 0.00120 0.00135 -0.00096
Se7 -0.00124 -0.00049 -0.00107
Se8 -0.00114 0.00222 -0.00275
Se9 -0.07744 -0.07155 0.03422
Se10 0.00275 0.00098 -0.00104
Se11 -0.00186 0.00335 0.00028
Se12 0.00079 0.00020 -0.00076
Pb1 0.00284 0.00093 0.00266
Pb2 0.00296 -0.00037 0.00316
Ba1 0.00073 0.00028 -0.00226
Ba2 0.00002 -0.00011 -0.00022
Ba3 -0.01126 0.00216 -0.00845
Ba4 -0.00011 0.00024 -0.00059
Ba5 0.00352 -0.00010 -0.00232
Ba6 0.00056 0.00014 -0.00072
Sr1 0.00008 0.00022 -0.00076
Sr2 -0.00141 -0.00127 0.00051
Sr3 -0.00426 -0.00215 -0.00134
Sr4 0.00017 -0.00090 0.00281

O36 moved by -0.00212 0.01485 -0.00001; energy -160025.018499
O1 -0.00264 0.00396 -0.00017
O2 -0.00089 -0.00094 -0.00321
O3 0.00051 0.00248 0.00159
O4 0.00429 0.00985 -0.00426
O5 -0.00235 -0.00130 -0.00152
O6 0.00202 -0.00105 0.00200
O7 -0.00090 0.00098 0.00336
O8 -0.00094 0.00259 -0.00075
O9 0.00065 0.00113 0.00210
O10 0.00172 -0.00117 -0.00275
O11 -0.00004 0.00150 0.00132
O12 -0.00004 0.00006 0.00012
O13 0.00038 0.00025 -0.00269
O14 -0.00192 0.00333 -0.00053
O15 -0.00062 -0.00235 0.00004
O16 -0.00003 0.00070 -0.00177
O17 -0.00050 0.00087 -0.00180
O18 -0.00061 0.00070 0.00157
O19 0.00054 0.00057 -0.00050
O20 -0.00039 -0.00039 -0.00399
O21 0.00000 -0.00111 0.00298
O22 -0.00001 0.00233 -0.00067
O23 0.00141 -0.00209 -0.00010
O24 0.00049 0.00015 0.00148
O25 -0.00357 0.00208 -0.00246
O26 0.00474 0.00245 -0.00073
O27 -0.00031 -0.00289 0.00113
O28 0.00247 0.00985 -0.00414
O29 0.00202 0.00751 0.00070
O30 0.00233 -0.00367 0.00046
O31 -0.00404 -0.02383 -0.02040
O32 0.00024 0.00254 -0.00029
O33 -0.00015 -0.00246 0.00107
O34 -0.00544 0.00928 -0.00131
O35 -0.02498 0.02502 -0.01187
O36 -0.02201 -0.30027 0.15556
Se1 0.00017 -0.00170 -0.00140
Se2 -0.00156 -0.00029 -0.00409
Se3 0.00063 -0.00085 0.00281
Se4 0.00193 -0.00839 0.00268
Se5 -0.00137 0.00064 -0.00033
Se6 0.00206 0.00187 -0.00232
Se7 0.00157 -0.00608 0.00317
Se8 -0.00171 0.00057 0.00439
Se9 0.05372 0.27899 -0.11244
Se10 -0.00244 0.00713 -0.00211
Se11 -0.00591 -0.00881 0.00300
Se12 0.00200 -0.00218 -0.00039
Pb1 -0.00336 -0.00530 -0.00135
Pb2 -0.00336 -0.00322 -0.00320
Ba1 -0.00323 -0.00183 0.00566
Ba2 -0.00119 -0.00071 -0.00030
Ba3 0.00271 0.00554 0.00357
Ba4 0.00081 0.00002 0.00097
Ba5 -0.00351 0.01114 -0.00160
Ba6 -0.00197 -0.00142 0.00226
Sr1 0.00184 -0.00163 0.00143
Sr2 0.00191 -0.01155 -0.00204
Sr3 0.00328 -0.00142 -0.01501
Sr4 0.00555 0.00281 0.00704

O36 moved by 0.00212 -0.01485 0.00001; energy -160025.018418
O1 0.00330 -0.00405 -0.00012
O2 0.00056 0.00044 0.00348
O3 -0.00046 -0.00261 -0.00139
O4 -0.00342 -0.00893 0.00194
O5 0.00255 0.00097 0.00128
O6 -0.00062 0.00115 -0.00146
O7 -0.00001 -0.00148 -0.00258
O8 0.00119 -0.00169 0.00081
O9 -0.00027 -0.00148 -0.00147
O10 -0.00176 0.00067 0.00282
O11 0.00000 -0.00144 -0.00120
O12 -0.00013 -0.00051 -0.00075
O13 -0.00152 0.00060 0.00312
O14 0.00342 -0.00332 -0.00079
O15 -0.00022 -0.00079 0.00211
O16 0.00021 -0.00070 0.00174
O17 -0.00022 -0.00014 0.00117
O18 -0.00163 -0.00002 -0.00060
O19 0.00013 0.00012 0.00117
O20 0.00026 0.00012 0.00528
O21 -0.00037 0.00234 -0.00163
O22 0.00021 -0.00162 0.00015
O23 -0.00025 0.00157 0.00012
O24 0.00032 0.00049 -0.00069
O25 0.00265 -0.00281 0.00183
O26 -0.00667 -0.00101 0.00002
O27 0.00009 0.00273 -0.00033
O28 -0.00227 -0.00852 0.00293
O29 -0.00268 -0.00737 -0.00225
O30 0.00231 0.00179 -0.00061
O31 0.00348 0.02420 0.01975
O32 0.00021 -0.00098 -0.00083
O33 0.00076 0.00179 -0.00312
O34 0.00420 -0.00585 -0.00012
O35 0.02454 -0.02483 0.01082
O36 0.02516 0.31895 -0.17035
Se1 0.00066 0.00264 0.00263
Se2 0.00150 0.00117 0.00202
Se3 -0.00046 0.00019 -0.00207
Se4 -0.00252 0.00701 -0.00149
Se5 -0.00093 -0.00213 -0.00040
Se6 0.00199 0.00116 -0.00066
Se7 -0.00275 0.00352 -0.00238
Se8 0.00137 -0.00033 -0.00605
Se9 -0.05557 -0.29750 0.12853
Se10 -0.00229 -0.00320 0.00249
Se11 0.00817 0.00668 0.00057
Se12 -0.00227 0.00257 -0.00078
Pb1 0.00308 0.00369 0.00393
Pb2 0.00304 -0.00111 0.00611
Ba1 0.00320 0.00157 -0.00653
Ba2 0.00010 -0.00055 -0.00011
Ba3 -0.00236 -0.00589 -0.00301
Ba4 0.00009 0.00063 -0.00071
Ba5 0.00384 -0.01123 0.00154
Ba6 0.00008 0.00112 -0.00262
Sr1 -0.00009 0.00258 -0.00236
Sr2 -0.00251 0.01161 0.00260
Sr3 -0.00294 0.00149 0.01467
Sr4 -0.00544 -0.00351 -0.00618

O36 moved by -0.00066 -0.00456 0.01427; energy -160025.018559
O1 0.00210 -0.00185 -0.00088
O2 0.00048 0.00045 0.00528
O3 0.00028 0.00081 -0.00225
O4 -0.00276 -0.00688 0.00046
O5 0.00351 0.00004 0.00372
O6 0.00014 0.00401 -0.00053
O7 -0.00052 0.00009 -0.00206
O8 0.00114 -0.00269 -0.00111
O9 0.00033 0.00060 0.00154
O10 -0.00344 -0.00331 0.00818
O11 -0.00044 -0.00058 -0.00074
O12 -0.00035 0.00081 0.00024
O13 -0.00103 -0.00080 0.00411
O14 0.00172 -0.00025 -0.00073
O15 -0.00020 -0.00208 0.00322
O16 -0.00006 -0.00204 0.00291
O17 -0.00027 -0.00014 0.00159
O18 -0.00132 0.00083 0.00156
O19 0.00006 0.00087 0.00258
O20 0.00062 -0.00085 0.00878
O21 0.00154 0.00330 0.00225
O22 0.00021 -0.00068 0.00033
O23 -0.00214 0.00119 0.00176
O24 -0.00040 0.00089 0.00008
O25 0.00156 -0.00232 0.00129
O26 -0.00472 -0.00231 -0.00147
O27 -0.00037 0.00120 -0.00113
O28 -0.00184 -0.00517 0.00087
O29 -0.00138 -0.00299 -0.00596
O30 0.00226 0.00018 -0.00222
O31 -0.00961 -0.02421 0.04580
O32 0.00045 -0.00004 -0.00127
O33 -0.00040 0.00047 -0.00704
O34 0.00113 -0.00052 -0.00343
O35 0.02179 -0.01525 -0.00392
O36 0.02956 0.26527 -0.22084
Se1 0.00127 0.00065 0.00175
Se2 0.00071 -0.00386 0.00058
Se3 -0.00039 0.00073 -0.00472
Se4 -0.00237 0.00250 0.00249
Se5 0.00066 -0.00228 -0.00186
Se6 0.00220 0.00136 -0.00341
Se7 -0.00107 0.00123 -0.00182
Se8 0.00160 0.00426 -0.00974
Se9 -0.04899 -0.21256 0.15679
Se10 -0.00131 0.00106 0.00641
Se11 0.00573 0.00552 0.00668
Se12 -0.00152 0.00206 -0.00072
Pb1 0.00171 0.00105 0.00483
Pb2 0.00097 -0.00283 0.00603
Ba1 0.00503 0.00423 -0.00839
Ba2 -0.00063 -0.00165 -0.00204
Ba3 0.00220 -0.00339 0.00779
Ba4 0.00038 -0.00028 -0.00250
Ba5 0.00454 -0.00571 0.00605
Ba6 -0.00030 0.00167 -0.00242
Sr1 0.00033 0.00166 -0.00338
Sr2 -0.00179 0.00751 0.00296
Sr3 0.00141 -0.00863 0.00389
Sr4 -0.00796 -0.00033 -0.00627

O36 moved by 0.00066 0.00456 -0.01427; energy -160025.018631
O1 -0.00143 0.00174 0.00062
O2 -0.00083 -0.00098 -0.00505
O3 -0.00023 -0.00098 0.00249
O4 0.00362 0.00778 -0.00275
O5 -0.00339 -0.00037 -0.00400
O6 0.00126 -0.00400 0.00104
O7 -0.00039 -0.00060 0.00287
O8 -0.00090 0.00365 0.00124
O9 0.00006 -0.00097 -0.00094
O10 0.00348 0.00288 -0.00830
O11 0.00041 0.00064 0.00088
O12 0.00018 -0.00130 -0.00087
O13 -0.00011 0.00170 -0.00370
O14 -0.00022 0.00025 -0.00061
O15 -0.00064 -0.00103 -0.00109
O16 0.00023 0.00207 -0.00297
O17 -0.00044 0.00084 -0.00228
O18 -0.00092 -0.00015 -0.00062
O19 0.00061 -0.00018 -0.00193
O20 -0.00072 0.00058 -0.00753
O21 -0.00194 -0.00207 -0.00094
O22 -0.00002 0.00141 -0.00087
O23 0.00330 -0.00168 -0.00176
O24 0.00122 -0.00023 0.00069
O25 -0.00251 0.00161 -0.00197
O26 0.00275 0.00378 0.00082
O27 0.00016 -0.00137 0.00192
O28 0.00207 0.00658 -0.00212
O29 0.00067 0.00297 0.00449
O30 0.00239 -0.00203 0.00209
O31 0.00852 0.02283 -0.04480
O32 -0.00001 0.00160 0.00014
O33 0.00106 -0.00116 0.00508
O34 -0.00227 0.00385 0.00207
O35 -0.02260 0.01617 0.00221
O36 -0.02655 -0.24802 0.21155
Se1 -0.00044 0.00032 -0.00055
Se2 -0.00080 0.00488 -0.00263
Se3 0.00057 -0.00140 0.00552
Se4 0.00178 -0.00384 -0.00139
Se5 -0.00296 0.00076 0.00116
Se6 0.00185 0.00166 0.00047
Se7 -0.00011 -0.00379 0.00266
Se8 -0.00195 -0.00415 0.00813
Se9 0.04887 0.19661 -0.14651
Se10 -0.00347 0.00287 -0.00607
Se11 -0.00346 -0.00765 -0.00328
Se12 0.00127 -0.00167 -0.00043
Pb1 -0.00202 -0.00267 -0.00231
Pb2 -0.00126 -0.00150 -0.00312
Ba1 -0.00502 -0.00445 0.00759
Ba2 -0.00045 0.00042 0.00166
Ba3 -0.00237 0.00312 -0.00781
Ba4 0.00051 0.00097 0.00281
Ba5 -0.00435 0.00564 -0.00616
Ba6 -0.00159 -0.00200 0.00204
Sr1 0.00141 -0.00074 0.00245
Sr2 0.00120 -0.00752 -0.00243
Sr3 -0.00110 0.00865 -0.00412
Sr4 0.00803 -0.00034 0.00721

Se1 moved by 0.01500 0.00000 0.00000; energy -160025.016691
O1 -0.00567 0.00253 -0.00351
O2 0.00077 -0.00116 -0.00032
O3 -0.00535 -0.00003 0.00073
O4 0.00355 -0.00736 0.00272
O5 0.00036 0.00442 -0.00005
O6 -0.01201 -0.00004 -0.00128
O7 0.06188 0.00321 -0.00382
O8 -0.00263 0.00066 0.00044
O9 -0.00392 0.00037 0.00049
O10 0.00027 0.00146 -0.00108
O11 0.37220 -0.07324 0.01864
O12 0.07221 0.06065 -0.01855
O13 -0.00071 0.00000 -0.00021
O14 -0.00102 0.00084 -0.00050
O15 0.00282 -0.00258 0.00187
O16 0.00079 0.00237 0.00060
O17 -0.00207 -0.00053 0.00078
O18 0.00258 -0.00146 -0.00553
O19 -0.00387 0.00265 0.00534
O20 -0.00006 0.00011 0.00007
O21 0.00178 0.00114 0.00112
O22 0.00110 -0.00054 0.00072
O23 -0.00204 0.00035 0.00057
O24 0.00010 0.00038 0.00207
O25 0.00068 -0.00066 0.00003
O26 0.00298 0.00114 -0.00035
O27 0.00080 -0.00116 0.00012
O28 -0.00272 0.00211 -0.00245
O29 0.00003 -0.00006 0.00185
O30 0.00319 -0.00073 0.00068
O31 -0.00072 0.00020 0.00062
O32 0.00336 0.00073 0.00048
O33 0.00198 -0.00118 -0.00078
O34 -0.00168 0.00304 -0.00127
O35 -0.00182 0.00121 0.00048
O36 -0.00119 -0.00092 0.00053
Se1 -0.54478 0.01743 -0.00950
Se2 0.02064 -0.00596 -0.00212
Se3 -0.00169 -0.00356 0.00040
Se4 0.00480 -0.00193 0.00020
Se5 0.00023 -0.00218 -0.00473
Se6 -0.00874 0.00381 0.00048
Se7 0.00013 -0.00338 0.00032
Se8 -0.00080 -0.00079 0.00020
Se9 0.00325 0.00025 -0.00039
Se10 -0.00316 0.00246 -0.00038
Se11 -0.00163 0.00205 -0.00280
Se12 -0.00097 0.00099 -0.00093
Pb1 0.01306 0.00715 0.03467
Pb2 -0.00203 -0.00291 0.00089
Ba1 0.00053 0.00025 0.00004
Ba2 0.01653 0.01129 -0.01608
Ba3 0.00178 -0.00085 0.00046
Ba4 0.00195 -0.00490 0.00719
Ba5 -0.00199 -0.00814 -0.00183
Ba6 0.00037 -0.02092 -0.00186
Sr1 0.01210 0.00963 0.00451
Sr2 0.00357 0.00302 -0.00964
Sr3 0.00146 0.00008 -0.00008
Sr4 -0.00058 -0.00084 -0.00026

Se1 moved by -0.01500 0.00000 0.00000; energy -160025.016840
O1 0.00629 -0.00262 0.00320
O2 -0.00104 0.00061 0.00058
O3 0.00537 -0.00011 -0.00053
O4 -0.00278 0.00820 -0.00505
O5 -0.00015 -0.00465 -0.00021
O6 0.01335 0.00001 0.00174
O7 -0.06201 -0.00439 0.00314
O8 0.00287 0.00028 -0.00036
O9 0.00415 -0.00071 0.00008
O10 -0.00033 -0.00191 0.00107
O11 -0.34047 0.06176 -0.01785
O12 -0.07271 -0.06187 0.01833
O13 -0.00045 0.00089 0.00064
O14 0.00250 -0.00084 -0.00084
O15 -0.00365 -0.00061 0.00024
O16 -0.00058 -0.00228 -0.00066
O17 0.00133 0.00123 -0.00141
O18 -0.00489 0.00214 0.00651
O19 0.00452 -0.00191 -0.00458
O20 -0.00007 -0.00036 0.00122
O21 -0.00219 0.00008 0.00018
O22 -0.00088 0.00126 -0.00126
O23 0.00318 -0.00085 -0.00054
O24 0.00072 0.00028 -0.00126
O25 -0.00162 -0.00007 -0.00070
O26 -0.00499 0.00035 -0.00034
O27 -0.00099 0.00096 0.00069
O28 0.00293 -0.00071 0.00121
O29 -0.00074 0.00007 -0.00339
O30 0.00148 -0.00111 -0.00079
O31 0.00001 -0.00045 -0.00133
O32 -0.00286 0.00082 -0.00158
O33 -0.00132 0.00049 -0.00120
O34 0.00053 0.00038 -0.00015
O35 0.00083 -0.00009 -0.00205
O36 0.00063 -0.00016 -0.00094
Se1 0.51344 -0.00344 0.01093
Se2 -0.02089 0.00700 0.00011
Se3 0.00174 0.00276 0.00040
Se4 -0.00537 0.00052 0.00097
Se5 -0.00254 0.00064 0.00393
Se6 0.01287 -0.00069 -0.00323
Se7 -0.00130 0.00080 0.00048
Se8 0.00048 0.00094 -0.00185
Se9 -0.00064 0.00104 0.00273
Se10 -0.00159 0.00149 0.00068
Se11 0.00394 -0.00414 0.00633
Se12 0.00071 -0.00059 -0.00022
Pb1 -0.01335 -0.00866 -0.03142
Pb2 0.00170 -0.00147 0.00205
Ba1 -0.00057 -0.00050 -0.00086
Ba2 -0.01742 -0.01232 0.01523
Ba3 -0.00137 0.00048 0.00017
Ba4 -0.00089 0.00557 -0.00685
Ba5 0.00223 0.00781 0.00173
Ba6 -0.00234 0.02041 0.00143
Sr1 -0.01041 -0.00885 -0.00553
Sr2 -0.00402 -0.00295 0.01017
Sr3 -0.00106 -0.00018 -0.00034
Sr4 0.00069 0.00019 0.00114

Se1 moved by -0.00212 0.01485 -0.00001; energy -160025.016687
O1 0.00391 -0.00082 0.00275
O2 -0.00191 -0.00252 0.00124
O3 0.00002 0.00638 0.00073
O4 -0.00408 -0.00761 0.00331
O5 -0.00102 -0.00691 -0.00021
O6 0.00600 0.00408 0.00046
O7 0.00071 0.09417 0.10249
O8 0.00067 -0.00074 0.00073
O9 -0.00145 0.00606 -0.00264
O10 0.00217 -0.00713 0.00099
O11 -0.12420 0.08776 -0.00185
O12 0.05893 0.32410 -0.11020
O13 0.00119 -0.00309 -0.00035
O14 0.00226 0.00125 0.00177
O15 -0.00071 -0.00128 -0.00343
O16 -0.00094 -0.00554 0.00072
O17 0.00256 0.00104 0.00206
O18 -0.00306 0.00442 -0.00018
O19 0.00200 0.00004 -0.00448
O20 0.00024 -0.00308 0.00031
O21 -0.00070 0.00003 -0.00096
O22 -0.00221 0.00016 0.00419
O23 0.00144 -0.00140 -0.00123
O24 0.00071 0.00144 0.00015
O25 -0.00184 -0.00097 0.00137
O26 0.00372 -0.00508 0.00186
O27 -0.00046 0.00098 0.00087
O28 0.00207 -0.00099 0.00215
O29 -0.00015 0.00063 0.00441
O30 0.00206 -0.00244 -0.00189
O31 -0.00017 -0.00097 -0.00091
O32 -0.00192 0.00164 0.00222
O33 -0.00187 0.00000 -0.00508
O34 -0.00055 -0.00043 0.00020
O35 0.00150 0.00069 -0.00239
O36 0.00111 -0.00245 -0.00074
Se1 0.07926 -0.53762 0.01916
Se2 -0.00838 -0.00969 -0.00064
Se3 0.00293 0.01179 -0.00369
Se4 -0.00214 0.00106 -0.00096
Se5 -0.00159 0.00009 0.00354
Se6 0.00491 -0.00320 0.00552
Se7 -0.00124 -0.00022 -0.00298
Se8 -0.00106 0.00788 -0.00160
Se9 -0.00110 0.00114 0.00205
Se10 -0.00274 0.00180 0.00228
Se11 -0.00236 0.01248 -0.01098
Se12 0.00154 0.00190 -0.00514
Pb1 -0.00141 -0.01232 -0.01489
Pb2 -0.00146 -0.00176 -0.00136
Ba1 0.00026 0.00134 -0.00150
Ba2 0.00776 -0.01303 0.00120
Ba3 0.00197 0.00356 0.00235
Ba4 -0.01212 0.00251 -0.01626
Ba5 -0.00662 0.02570 0.01873
Ba6 -0.01120 0.02370 0.00395
Sr1 0.00858 0.00401 0.00508
Sr2 -0.00059 -0.00506 -0.00250
Sr3 0.00097 0.00044 -0.00081
Sr4 -0.00022 0.00205 0.00097

Se1 moved by 0.00212 -0.01485 0.00001; energy -160025.016779
O1 -0.00320 0.00062 -0.00302
O2 0.00155 0.00203 -0.00097
O3 0.00003 -0.00658 -0.00050
O4 0.00489 0.00837 -0.00562
O5 0.00118 0.00657 0.00001
O6 -0.00463 -0.00397 0.00003
O7 -0.00113 -0.09511 -0.09981
O8 -0.00040 0.00164 -0.00067
O9 0.00166 -0.00640 0.00317
O10 -0.00215 0.00667 -0.00098
O11 0.13050 -0.08817 0.00185
O12 -0.05411 -0.30078 0.09579
O13 -0.00231 0.00398 0.00080
O14 -0.00073 -0.00128 -0.00308
O15 -0.00015 -0.00191 0.00563
O16 0.00111 0.00557 -0.00075
O17 -0.00326 -0.00030 -0.00270
O18 0.00082 -0.00378 0.00113
O19 -0.00133 0.00061 0.00511
O20 -0.00036 0.00283 0.00100
O21 0.00031 0.00119 0.00230
O22 0.00237 0.00054 -0.00470
O23 -0.00026 0.00089 0.00124
O24 0.00010 -0.00080 0.00061
O25 0.00088 0.00026 -0.00200
O26 -0.00581 0.00654 -0.00260
O27 0.00025 -0.00112 -0.00004
O28 -0.00181 0.00233 -0.00329
O29 -0.00056 -0.00065 -0.00608
O30 0.00256 0.00059 0.00174
O31 -0.00051 0.00073 0.00021
O32 0.00235 -0.00014 -0.00325
O33 0.00244 -0.00066 0.00304
O34 -0.00059 0.00379 -0.00161
O35 -0.00243 0.00049 0.00082
O36 -0.00161 0.00143 0.00029
Se1 -0.08992 0.51582 -0.00594
Se2 0.00851 0.01054 -0.00147
Se3 -0.00275 -0.01248 0.00436
Se4 0.00147 -0.00235 0.00214
Se5 -0.00074 -0.00158 -0.00425
Se6 -0.00084 0.00637 -0.00849
Se7 0.00005 -0.00226 0.00375
Se8 0.00073 -0.00771 -0.00009
Se9 0.00369 0.00008 0.00028
Se10 -0.00198 0.00211 -0.00195
Se11 0.00473 -0.01486 0.01484
Se12 -0.00178 -0.00152 0.00390
Pb1 0.00082 0.01075 0.01711
Pb2 0.00121 -0.00258 0.00435
Ba1 -0.00030 -0.00161 0.00064
Ba2 -0.00885 0.01166 -0.00147
Ba3 -0.00154 -0.00401 -0.00171
Ba4 0.01294 -0.00189 0.01647
Ba5 0.00659 -0.02540 -0.01833
Ba6 0.00955 -0.02408 -0.00438
Sr1 -0.00701 -0.00300 -0.00611
Sr2 0.00005 0.00522 0.00295
Sr3 -0.00062 -0.00055 0.00041
Sr4 0.00034 -0.00272 -0.00013

Se1 moved by -0.00066 -0.00456 0.01427; energy -160025.016483
O1 -0.00053 0.00322 0.00073
O2 0.00213 0.00317 -0.00096
O3 0.00298 -0.00476 0.00668
O4 0.00277 0.00432 0.00375
O5 0.00050 0.00433 0.00241
O6 0.00214 -0.00175 0.00539
O7 -0.00172 0.07674 0.32266
O8 0.00049 0.00152 0.00205
O9 -0.00339 0.00038 0.00889
O10 -0.00204 0.00357 0.00172
O11 0.02091 -0.02128 0.05543
O12 -0.04373 -0.20039 0.12942
O13 -0.00190 0.00190 0.00086
O14 0.00051 0.00116 -0.00535
O15 -0.00117 -0.00482 0.00230
O16 0.00157 0.00455 -0.00160
O17 -0.00190 0.00051 -0.00620
O18 -0.00043 -0.00383 0.00030
O19 0.00055 -0.00092 0.00134
O20 -0.00076 0.00197 0.00047
O21 -0.00074 -0.00152 -0.00557
O22 0.00276 0.00552 -0.00875
O23 0.00077 -0.00046 -0.00053
O24 0.00072 0.00011 -0.00166
O25 0.00004 0.00029 -0.00516
O26 -0.00369 0.00144 -0.00113
O27 -0.00042 -0.00055 -0.00160
O28 -0.00045 0.00447 -0.00674
O29 -0.00066 0.00216 -0.00353
O30 0.00347 -0.00146 -0.00057
O31 0.00014 -0.00196 -0.00377
O32 -0.00202 0.00084 -0.01212
O33 -0.00110 -0.00389 -0.00162
O34 -0.00042 0.00286 -0.00124
O35 0.00435 -0.00403 -0.00348
O36 -0.00014 -0.00179 0.00047
Se1 0.01124 0.15811 -0.54650
Se2 -0.00016 0.00496 -0.01815
Se3 -0.00324 -0.01303 0.00409
Se4 0.00044 -0.00326 -0.00004
Se5 -0.00235 -0.00054 0.00034
Se6 0.00218 0.01128 0.00604
Se7 -0.00116 -0.00467 0.00733
Se8 0.00114 -0.00350 -0.00109
Se9 -0.00188 0.00451 0.00246
Se10 -0.00286 0.00362 0.00250
Se11 0.00207 -0.01129 0.00831
Se12 -0.00172 -0.00326 0.01078
Pb1 0.03255 -0.00292 0.01383
Pb2 0.00004 -0.00434 0.00682
Ba1 -0.00053 -0.00077 0.00289
Ba2 -0.02056 0.00089 0.00763
Ba3 -0.00162 -0.00145 -0.00378
Ba4 0.01461 -0.00797 0.02051
Ba5 0.00151 0.00953 -0.01506
Ba6 0.00166 -0.00413 -0.00607
Sr1 0.00154 0.00346 -0.00487
Sr2 -0.01368 -0.00786 0.02083
Sr3 0.00094 0.00014 0.00342
Sr4 0.00028 0.00085 0.00446

Se1 moved by 0.00066 0.00456 -0.01427; energy -160025.016517
O1 0.00123 -0.00334 -0.00096
O2 -0.00243 -0.00369 0.00121
O3 -0.00290 0.00456 -0.00640
O4 -0.00199 -0.00365 -0.00590
O5 -0.00031 -0.00465 -0.00268
O6 -0.00070 0.00178 -0.00488
O7 -0.00102 -0.06782 -0.29762
O8 -0.00021 -0.00059 -0.00195
O9 0.00385 -0.00078 -0.00831
O10 0.00201 -0.00400 -0.00174
O11 -0.02248 0.02225 -0.05524
O12 0.04562 0.21670 -0.13605
O13 0.00075 -0.00100 -0.00043
O14 0.00102 -0.00114 0.00402
O15 0.00031 0.00172 -0.00018
O16 -0.00138 -0.00450 0.00152
O17 0.00121 0.00021 0.00553
O18 -0.00188 0.00449 0.00050
O19 0.00015 0.00160 -0.00074
O20 0.00064 -0.00224 0.00079
O21 0.00036 0.00276 0.00692
O22 -0.00259 -0.00480 0.00822
O23 0.00042 -0.00005 0.00053
O24 0.00010 0.00055 0.00242
O25 -0.00099 -0.00103 0.00447
O26 0.00167 0.00002 0.00047
O27 0.00020 0.00035 0.00242
O28 0.00070 -0.00309 0.00552
O29 -0.00004 -0.00209 0.00199
O30 0.00118 -0.00039 0.00045
O31 -0.00082 0.00171 0.00306
O32 0.00239 0.00070 0.01091
O33 0.00169 0.00319 -0.00036
O34 -0.00073 0.00052 -0.00016
O35 -0.00524 0.00512 0.00190
O36 -0.00040 0.00070 -0.00087
Se1 -0.00932 -0.18407 0.52939
Se2 0.00013 -0.00389 0.01615
Se3 0.00334 0.01230 -0.00327
Se4 -0.00107 0.00191 0.00117
Se5 0.00003 -0.00098 -0.00102
Se6 0.00188 -0.00830 -0.00900
Se7 -0.00004 0.00212 -0.00652
Se8 -0.00146 0.00365 -0.00054
Se9 0.00443 -0.00320 -0.00015
Se10 -0.00187 0.00034 -0.00219
Se11 0.00023 0.00899 -0.00476
Se12 0.00146 0.00369 -0.01189
Pb1 -0.03248 0.00135 -0.01146
Pb2 -0.00032 -0.00006 -0.00389
Ba1 0.00048 0.00053 -0.00370
Ba2 0.01961 -0.00218 -0.00793
Ba3 0.00203 0.00103 0.00439
Ba4 -0.01379 0.00876 -0.02030
Ba5 -0.00136 -0.00963 0.01496
Ba6 -0.00356 0.00401 0.00567
Sr1 0.00013 -0.00254 0.00391
Sr2 0.01286 0.00783 -0.02002
Sr3 -0.00057 -0.00025 -0.00384
Sr4 -0.00017 -0.00150 -0.00357

Se2 moved by 0.01500 0.00000 0.00000; energy -160025.016734
O1 0.00302 -0.00188 -0.00078
O2 -0.00502 0.00245 -0.00275
O3 0.06756 0.04639 -0.01340
O4 0.00056 0.00257 -0.00249
O5 -0.00246 0.00014 0.00050
O6 0.36147 -0.06546 0.01074
O7 -0.00606 0.00068 0.00034
O8 0.00091 0.00465 0.00026
O9 0.05903 0.00762 0.00844
O10 0.00248 -0.00593 0.00225
O11 -0.01217 -0.00022 -0.00188
O12 -0.00505 -0.00058 0.00027
O13 0.00206 0.00078 -0.00012
O14 0.00194 -0.00032 -0.00037
O15 -0.00101 -0.00154 0.00153
O16 -0.00086 0.00139 -0.00053
O17 0.00147 -0.00007 -0.00028
O18 -0.00244 0.00084 0.00163
O19 0.00236 0.00041 0.00028
O20 -0.00007 -0.00047 0.00227
O21 -0.00051 0.00086 0.00168
O22 -0.00156 0.00015 0.00009
O23 0.00125 0.00020 0.00074
O24 0.00121 -0.00027 0.00036
O25 -0.00244 0.00032 0.00012
O26 -0.00132 0.00044 -0.00079
O27 -0.00063 0.00026 0.00180
O28 0.00171 -0.00021 -0.00036
O29 -0.00057 0.00023 -0.00145
O30 -0.00024 -0.00007 0.00015
O31 0.00209 0.00074 0.00076
O32 -0.00372 -0.00131 0.00416
O33 -0.00367 0.00178 0.00340
O34 0.00066 0.00516 -0.00012
O35 0.00368 -0.00217 -0.00715
O36 0.00366 -0.00149 0.00048
Se1 0.02124 -0.00510 -0.00040
Se2 -0.52765 0.01343 -0.01011
Se3 0.00466 -0.00192 0.00017
Se4 -0.00440 -0.00540 0.00040
Se5 -0.00191 -0.00105 -0.00114
Se6 0.00374 0.00100 -0.00298
Se7 -0.00170 -0.00014 -0.00010
Se8 -0.00104 0.00233 -0.00300
Se9 -0.01183 0.00289 0.00161
Se10 -0.00086 -0.00013 -0.00371
Se11 0.00090 -0.00242 0.00296
Se12 0.00082 -0.00134 -0.00330
Pb1 0.01895 0.01581 -0.01443
Pb2 0.00029 -0.00166 0.00181
Ba1 -0.00131 -0.00073 -0.00061
Ba2 0.01020 0.00506 0.02176
Ba3 0.00148 -0.01940 -0.00069
Ba4 0.00403 0.00428 -0.00950
Ba5 0.01418 0.01280 0.00595
Ba6 0.00030 -0.00072 -0.00012
Sr1 -0.00078 -0.00752 -0.00264
Sr2 0.00237 -0.00514 0.00834
Sr3 -0.00012 -0.00078 -0.00079
Sr4 0.00113 -0.00024 0.00072

Se2 moved by -0.01500 0.00000 0.00000; energy -160025.016569
O1 -0.00245 0.00181 0.00050
O2 0.00473 -0.00302 0.00305
O3 -0.06745 -0.04531 0.01294
O4 0.00029 -0.00178 0.00022
O5 0.00265 -0.00047 -0.00076
O6 -0.39304 0.07767 -0.00932
O7 0.00528 -0.00121 0.00051
O8 -0.00070 -0.00381 -0.00018
O9 -0.05924 -0.00729 -0.00652
O10 -0.00249 0.00546 -0.00222
O11 0.01221 0.00035 0.00200
O12 0.00495 0.00006 -0.00087
O13 -0.00320 0.00005 0.00055
O14 -0.00044 0.00033 -0.00095
O15 0.00018 -0.00159 0.00063
O16 0.00103 -0.00142 0.00050
O17 -0.00222 0.00080 -0.00038
O18 0.00027 -0.00017 -0.00068
O19 -0.00175 0.00028 0.00038
O20 -0.00005 0.00021 -0.00101
O21 0.00015 0.00038 -0.00032
O22 0.00178 0.00057 -0.00062
O23 -0.00010 -0.00072 -0.00074
O24 -0.00043 0.00093 0.00042
O25 0.00153 -0.00105 -0.00079
O26 -0.00067 0.00099 0.00011
O27 0.00042 -0.00046 -0.00100
O28 -0.00154 0.00160 -0.00086
O29 -0.00012 -0.00022 -0.00010
O30 0.00491 -0.00180 -0.00029
O31 -0.00275 -0.00097 -0.00142
O32 0.00420 0.00289 -0.00535
O33 0.00428 -0.00251 -0.00547
O34 -0.00186 -0.00188 -0.00128
O35 -0.00453 0.00330 0.00556
O36 -0.00421 0.00048 -0.00084
Se1 -0.02029 0.00604 0.00156
Se2 0.56098 -0.02675 0.00658
Se3 -0.00454 0.00132 0.00058
Se4 0.00396 0.00422 0.00071
Se5 -0.00037 -0.00044 0.00043
Se6 0.00028 0.00204 -0.00001
Se7 0.00053 -0.00242 0.00090
Se8 0.00073 -0.00214 0.00135
Se9 0.01436 -0.00171 0.00047
Se10 -0.00387 0.00413 0.00408
Se11 0.00141 0.00038 0.00055
Se12 -0.00109 0.00176 0.00217
Pb1 -0.01941 -0.01769 0.01741
Pb2 -0.00058 -0.00271 0.00112
Ba1 0.00131 0.00049 -0.00022
Ba2 -0.01134 -0.00639 -0.02270
Ba3 -0.00099 0.01919 0.00137
Ba4 -0.00329 -0.00368 0.00983
Ba5 -0.01398 -0.01264 -0.00583
Ba6 -0.00217 0.00036 -0.00026
Sr1 0.00241 0.00870 0.00180
Sr2 -0.00314 0.00515 -0.00784
Sr3 0.00049 0.00069 0.00037
Sr4 -0.00104 -0.00041 0.00015

Se2 moved by -0.00212 0.01485 -0.00001; energy -160025.016605
O1 -0.00320 -0.00053 0.00183
O2 0.00315 -0.00159 0.00276
O3 0.03652 0.31054 -0.11322
O4 0.00324 -0.00695 -0.00001
O5 0.00089 -0.00144 0.00063
O6 -0.13319 0.09269 -0.00191
O7 -0.00059 0.00569 -0.00248
O8 -0.00138 -0.00640 0.00075
O9 0.00468 0.10618 0.10619
O10 -0.00429 -0.00768 0.00373
O11 0.00590 0.00357 0.00118
O12 0.00051 0.00593 0.00062
O13 0.00280 -0.00463 0.00120
O14 -0.00042 -0.00061 0.00066
O15 -0.00009 -0.00346 0.00095
O16 0.00022 -0.00192 0.00080
O17 -0.00145 0.00151 0.00196
O18 0.00084 0.00007 -0.00112
O19 -0.00132 -0.00002 -0.00350
O20 -0.00028 0.00035 0.00455
O21 -0.00017 -0.00037 0.00017
O22 0.00094 0.00023 0.00016
O23 0.00075 -0.00134 -0.00153
O24 0.00005 0.00082 0.00044
O25 0.00126 0.00105 0.00113
O26 0.00096 -0.00241 -0.00021
O27 0.00018 0.00050 -0.00042
O28 -0.00339 0.00118 0.00316
O29 0.00019 -0.00256 -0.00049
O30 0.00342 -0.00269 -0.00131
O31 -0.00138 -0.00143 -0.00332
O32 0.00417 0.00208 -0.00201
O33 0.00178 -0.00043 -0.00535
O34 -0.00153 -0.00368 -0.00002
O35 -0.00267 0.00571 -0.00141
O36 -0.00070 -0.00109 -0.00509
Se1 -0.00905 -0.00968 0.00155
Se2 0.10121 -0.53823 0.00609
Se3 -0.00213 0.00129 -0.00105
Se4 0.00433 0.01396 -0.00587
Se5 -0.00157 -0.00031 0.00185
Se6 -0.00018 0.00259 -0.00070
Se7 0.00091 0.00021 -0.00242
Se8 -0.00237 0.01024 -0.00864
Se9 0.00556 -0.00353 0.01100
Se10 -0.00329 0.00341 0.00376
Se11 0.00010 0.00648 -0.00045
Se12 -0.00108 0.00077 -0.00082
Pb1 0.00535 -0.01790 0.00701
Pb2 0.00005 -0.00033 0.00057
Ba1 -0.00068 -0.00046 -0.00188
Ba2 -0.00042 -0.00961 -0.00886
Ba3 -0.00869 0.02200 0.00270
Ba4 -0.00020 -0.00514 -0.00238
Ba5 0.01070 0.00681 0.00568
Ba6 0.00056 0.00317 0.00143
Sr1 -0.00400 0.02283 0.01721
Sr2 -0.01231 0.00170 -0.01635
Sr3 -0.00024 0.00277 0.00059
Sr4 0.00104 0.00003 0.00053

Se2 moved by 0.00212 -0.01485 0.00001; energy -160025.016479
O1 0.00394 0.00036 -0.00212
O2 -0.00349 0.00113 -0.00250
O3 -0.03955 -0.33518 0.12883
O4 -0.00249 0.00777 -0.00227
O5 -0.00071 0.00114 -0.00087
O6 0.12786 -0.09216 0.00296
O7 -0.00016 -0.00626 0.00338
O8 0.00167 0.00738 -0.00073
O9 -0.00468 -0.10657 -0.10845
O10 0.00425 0.00727 -0.00373
O11 -0.00591 -0.00358 -0.00105
O12 -0.00067 -0.00640 -0.00126
O13 -0.00391 0.00551 -0.00075
O14 0.00194 0.00061 -0.00202
O15 -0.00077 0.00027 0.00122
O16 -0.00005 0.00195 -0.00084
O17 0.00074 -0.00076 -0.00267
O18 -0.00306 0.00056 0.00206
O19 0.00202 0.00067 0.00421
O20 0.00016 -0.00058 -0.00319
O21 -0.00021 0.00160 0.00117
O22 -0.00076 0.00051 -0.00071
O23 0.00044 0.00083 0.00156
O24 0.00075 -0.00022 0.00032
O25 -0.00223 -0.00174 -0.00180
O26 -0.00299 0.00386 -0.00050
O27 -0.00039 -0.00068 0.00125
O28 0.00366 0.00021 -0.00439
O29 -0.00091 0.00257 -0.00108
O30 0.00121 0.00084 0.00118
O31 0.00070 0.00120 0.00262
O32 -0.00379 -0.00057 0.00096
O33 -0.00118 -0.00021 0.00338
O34 0.00039 0.00707 -0.00141
O35 0.00175 -0.00457 -0.00016
O36 0.00017 0.00007 0.00464
Se1 0.00964 0.01081 -0.00031
Se2 -0.09141 0.56315 -0.02116
Se3 0.00233 -0.00199 0.00181
Se4 -0.00501 -0.01533 0.00714
Se5 -0.00075 -0.00116 -0.00259
Se6 0.00423 0.00050 -0.00226
Se7 -0.00210 -0.00274 0.00328
Se8 0.00203 -0.00989 0.00681
Se9 -0.00302 0.00468 -0.00865
Se10 -0.00143 0.00053 -0.00346
Se11 0.00224 -0.00859 0.00401
Se12 0.00084 -0.00042 -0.00037
Pb1 -0.00558 0.01652 -0.00469
Pb2 -0.00034 -0.00402 0.00240
Ba1 0.00061 0.00019 0.00102
Ba2 -0.00050 0.00836 0.00868
Ba3 0.00893 -0.02234 -0.00204
Ba4 0.00103 0.00566 0.00278
Ba5 -0.01040 -0.00695 -0.00561
Ba6 -0.00246 -0.00344 -0.00183
Sr1 0.00586 -0.02223 -0.01859
Sr2 0.01183 -0.00165 0.01705
Sr3 0.00061 -0.00286 -0.00098
Sr4 -0.00091 -0.00069 0.00033

Se2 moved by -0.00066 -0.00456 0.01427; energy -160025.016569
O1 0.00353 0.00263 -0.00160
O2 -0.00131 0.00183 0.00072
O3 -0.03330 -0.23904 0.15619
O4 -0.00251 0.00473 0.00095
O5 0.00039 0.00078 0.00194
O6 0.00757 -0.02114 0.05221
O7 -0.00417 -0.00026 0.00901
O8 0.00109 0.00527 0.00258
O9 0.01434 0.07558 0.27658
O10 0.00223 0.00414 0.00333
O11 0.00151 -0.00049 0.00509
O12 0.00164 -0.00426 0.00545
O13 -0.00239 0.00054 0.00039
O14 0.00071 0.00079 -0.00546
O15 0.00027 -0.00297 0.00132
O16 0.00018 0.00074 -0.00043
O17 -0.00223 0.00105 -0.01135
O18 0.00455 -0.00361 -0.00304
O19 -0.00207 -0.00432 -0.00145
O20 -0.00021 0.00168 -0.00140
O21 0.00077 -0.00064 -0.00385
O22 0.00111 0.00295 -0.00491
O23 0.00142 -0.00125 -0.00128
O24 -0.00020 0.00020 -0.00249
O25 -0.00012 0.00060 -0.00520
O26 -0.00270 0.00171 -0.00052
O27 0.00027 -0.00024 -0.00109
O28 0.00355 0.00584 -0.00842
O29 -0.00132 0.00204 -0.00130
O30 0.00264 -0.00114 -0.00066
O31 -0.00114 -0.00298 -0.00533
O32 -0.00059 0.00112 -0.00578
O33 0.00042 -0.00168 -0.00028
O34 0.00085 0.00635 -0.00223
O35 0.00026 -0.00464 -0.00077
O36 -0.00124 -0.00334 0.00185
Se1 0.00037 0.00433 -0.01675
Se2 0.00877 0.19408 -0.51911
Se3 0.00043 -0.00218 -0.00072
Se4 -0.00513 -0.01613 0.00565
Se5 -0.00147 0.00070 0.00288
Se6 -0.00215 0.00499 0.00090
Se7 -0.00160 -0.00533 0.01167
Se8 0.00066 -0.00644 0.00320
Se9 0.00118 0.01171 0.00766
Se10 -0.00364 0.00233 0.00127
Se11 0.00262 -0.00473 0.00237
Se12 -0.00070 -0.00171 0.00557
Pb1 -0.01857 0.00154 0.00589
Pb2 -0.00052 -0.00353 0.00577
Ba1 0.00020 -0.00115 0.00341
Ba2 0.02273 -0.00057 0.01019
Ba3 0.00241 -0.00368 -0.00487
Ba4 -0.01349 -0.01007 0.02057
Ba5 0.00068 0.00243 -0.00435
Ba6 -0.00217 -0.00085 -0.00433
Sr1 0.00077 0.01285 -0.01501
Sr2 0.01361 -0.00833 0.02122
Sr3 0.00032 0.00105 0.00398
Sr4 0.00091 0.00013 0.00418

Se2 moved by 0.00066 0.00456 -0.01427; energy -160025.016580
O1 -0.00287 -0.00275 0.00132
O2 0.00096 -0.00234 -0.00050
O3 0.03238 0.22034 -0.14866
O4 0.00332 -0.00396 -0.00321
O5 -0.00022 -0.00110 -0.00221
O6 -0.00438 0.02018 -0.05190
O7 0.00319 -0.00024 -0.00818
O8 -0.00085 -0.00434 -0.00249
O9 -0.01292 -0.08573 -0.29697
O10 -0.00222 -0.00445 -0.00344
O11 -0.00158 0.00054 -0.00495
O12 -0.00182 0.00379 -0.00612
O13 0.00127 0.00034 0.00002
O14 0.00080 -0.00077 0.00415
O15 -0.00112 -0.00015 0.00082
O16 -0.00002 -0.00072 0.00038
O17 0.00155 -0.00032 0.01077
O18 -0.00681 0.00431 0.00400
O19 0.00276 0.00504 0.00211
O20 0.00009 -0.00198 0.00266
O21 -0.00115 0.00188 0.00520
O22 -0.00094 -0.00223 0.00439
O23 -0.00025 0.00075 0.00129
O24 0.00102 0.00046 0.00327
O25 -0.00085 -0.00133 0.00455
O26 0.00070 -0.00027 -0.00016
O27 -0.00049 0.00003 0.00192
O28 -0.00327 -0.00444 0.00718
O29 0.00062 -0.00202 -0.00023
O30 0.00199 -0.00071 0.00053
O31 0.00046 0.00273 0.00463
O32 0.00099 0.00042 0.00471
O33 0.00014 0.00101 -0.00166
O34 -0.00202 -0.00300 0.00085
O35 -0.00109 0.00576 -0.00059
O36 0.00071 0.00222 -0.00222
Se1 0.00038 -0.00341 0.01789
Se2 -0.01070 -0.16377 0.53101
Se3 -0.00024 0.00152 0.00151
Se4 0.00457 0.01481 -0.00454
Se5 -0.00083 -0.00222 -0.00361
Se6 0.00624 -0.00197 -0.00387
Se7 0.00042 0.00274 -0.01091
Se8 -0.00099 0.00675 -0.00486
Se9 0.00139 -0.01034 -0.00538
Se10 -0.00107 0.00163 -0.00100
Se11 -0.00031 0.00266 0.00112
Se12 0.00046 0.00209 -0.00675
Pb1 0.01823 -0.00302 -0.00353
Pb2 0.00023 -0.00084 -0.00285
Ba1 -0.00025 0.00092 -0.00422
Ba2 -0.02408 -0.00071 -0.01052
Ba3 -0.00197 0.00309 0.00552
Ba4 0.01457 0.01080 -0.02047
Ba5 -0.00057 -0.00255 0.00435
Ba6 0.00030 0.00055 0.00396
Sr1 0.00096 -0.01196 0.01410
Sr2 -0.01406 0.00820 -0.02051
Sr3 0.00005 -0.00116 -0.00442
Sr4 -0.00080 -0.00078 -0.00330

Se3 moved by 0.01500 0.00000 0.00000; energy -160025.016537
O1 0.00102 0.00044 0.00069
O2 0.39208 -0.07699 0.01530
O3 -0.00100 0.00134 -0.00053
O4 -0.00040 0.00025 -0.00044
O5 0.06043 0.00647 0.00429
O6 -0.00413 0.00284 -0.00295
O7 -0.00015 -0.00072 0.00233
O8 0.00148 0.00009 -0.00009
O9 -0.00249 0.00014 0.00069
O10 -0.00562 -0.00095 0.00095
O11 0.00318 0.00082 -0.00027
O12 0.00264 -0.00657 0.00232
O13 -0.01293 0.00005 -0.00116
O14 -0.00213 0.00091 -0.00027
O15 -0.00008 0.00029 -0.00012
O16 0.07362 0.05479 -0.01726
O17 -0.00502 0.00324 0.00529
O18 -0.00125 0.00001 0.00021
O19 0.00055 0.00472 0.00057
O20 -0.00491 0.00065 0.00158
O21 -0.00020 0.00089 0.00007
O22 0.00441 -0.00091 -0.00006
O23 0.00139 -0.00132 -0.00017
O24 0.00127 0.00341 0.00135
O25 0.00375 -0.00275 -0.00642
O26 -0.00212 0.00129 0.00090
O27 0.00123 -0.00123 0.00115
O28 -0.00038 0.00065 0.00119
O29 -0.00060 0.00033 0.00021
O30 0.00336 -0.00117 0.00037
O31 -0.00232 -0.00120 0.00116
O32 0.00262 0.00171 0.00037
O33 0.00211 -0.00080 -0.00058
O34 0.00019 0.00125 -0.00069
O35 -0.00200 0.00092 -0.00055
O36 -0.00212 -0.00025 -0.00071
Se1 -0.00131 0.00310 -0.00209
Se2 0.00457 -0.00112 -0.00096
Se3 -0.56516 0.02008 -0.00513
Se4 -0.00103 -0.00102 -0.00005
Se5 -0.00368 -0.00429 -0.00097
Se6 0.00170 0.00021 -0.00049
Se7 0.00098 -0.00329 -0.00448
Se8 0.01933 -0.00566 -0.00334
Se9 0.00229 -0.00025 0.00032
Se10 -0.00309 0.00304 -0.00060
Se11 0.00270 -0.00140 0.00024
Se12 -0.01318 0.00247 0.00109
Pb1 -0.00182 -0.00153 0.00088
Pb2 -0.00079 -0.00294 0.00056
Ba1 0.01850 0.01330 -0.01706
Ba2 0.00159 -0.02218 -0.00124
Ba3 0.01162 0.00600 0.02313
Ba4 0.01508 0.01301 0.00619
Ba5 0.00402 0.00383 -0.00974
Ba6 -0.00289 -0.00877 -0.00223
Sr1 0.00213 -0.00025 -0.00034
Sr2 0.00086 0.00026 0.00054
Sr3 0.00060 0.00009 -0.00005
Sr4 0.00152 -0.00537 0.00707

Se3 moved by -0.01500 0.00000 0.00000; energy -160025.016700
O1 -0.00031 -0.00053 -0.00094
O2 -0.35970 0.06420 -0.01513
O3 0.00105 -0.00148 0.00074
O4 0.00118 0.00051 -0.00183
O5 -0.05958 -0.00750 -0.00598
O6 0.00548 -0.00275 0.00341
O7 -0.00077 0.00019 -0.00152
O8 -0.00117 0.00083 0.00017
O9 0.00287 -0.00050 -0.00009
O10 0.00556 0.00055 -0.00101
O11 -0.00322 -0.00071 0.00040
O12 -0.00284 0.00612 -0.00300
O13 0.01172 0.00075 0.00155
O14 0.00361 -0.00089 -0.00104
O15 -0.00081 -0.00343 0.00226
O16 -0.07365 -0.05569 0.01775
O17 0.00429 -0.00246 -0.00585
O18 -0.00101 0.00069 0.00075
O19 0.00015 -0.00396 0.00009
O20 0.00465 -0.00089 -0.00037
O21 -0.00019 0.00035 0.00129
O22 -0.00422 0.00156 -0.00054
O23 -0.00015 0.00078 0.00019
O24 -0.00042 -0.00267 -0.00057
O25 -0.00477 0.00203 0.00578
O26 0.00004 0.00017 -0.00158
O27 -0.00140 0.00103 -0.00034
O28 0.00061 0.00074 -0.00237
O29 -0.00012 -0.00032 -0.00175
O30 0.00130 -0.00069 -0.00049
O31 0.00161 0.00093 -0.00182
O32 -0.00221 -0.00017 -0.00154
O33 -0.00146 0.00010 -0.00140
O34 -0.00133 0.00212 -0.00072
O35 0.00105 0.00021 -0.00102
O36 0.00154 -0.00083 0.00028
Se1 0.00212 -0.00215 0.00331
Se2 -0.00462 0.00207 -0.00106
Se3 0.53218 -0.00664 0.00690
Se4 0.00039 -0.00035 0.00119
Se5 0.00125 0.00265 0.00027
Se6 0.00238 0.00281 -0.00248
Se7 -0.00216 0.00071 0.00520
Se8 -0.01977 0.00587 0.00176
Se9 0.00030 0.00151 0.00198
Se10 -0.00165 0.00093 0.00090
Se11 -0.00032 -0.00066 0.00329
Se12 0.01299 -0.00199 -0.00198
Pb1 0.00148 -0.00009 0.00166
Pb2 0.00050 -0.00143 0.00237
Ba1 -0.01831 -0.01331 0.01575
Ba2 -0.00275 0.02073 0.00081
Ba3 -0.01114 -0.00632 -0.02196
Ba4 -0.01427 -0.01261 -0.00601
Ba5 -0.00373 -0.00386 0.00971
Ba6 0.00111 0.00819 0.00175
Sr1 -0.00042 0.00125 -0.00060
Sr2 -0.00143 -0.00024 0.00000
Sr3 -0.00023 -0.00019 -0.00037
Sr4 -0.00125 0.00473 -0.00616

Se3 moved by -0.00212 0.01485 -0.00001; energy -160025.016563
O1 0.00010 -0.00154 -0.00198
O2 -0.13213 0.09182 -0.00448
O3 0.00018 -0.00218 0.00107
O4 0.00146 -0.00145 -0.00151
O5 0.00540 0.10248 0.11102
O6 0.00399 -0.00149 0.00305
O7 -0.00040 0.00018 0.00470
O8 -0.00161 -0.00012 -0.00356
O9 0.00101 -0.00155 0.00110
O10 0.00169 0.00620 0.00054
O11 0.00381 -0.00542 0.00183
O12 -0.00455 -0.00807 0.00386
O13 0.00383 0.00399 0.00076
O14 0.00173 -0.00147 -0.00214
O15 0.00232 -0.00939 0.00243
O16 0.05155 0.32402 -0.12436
O17 0.00154 -0.00065 -0.00580
O18 0.00094 -0.00301 0.00025
O19 -0.00063 -0.00626 0.00075
O20 -0.00026 0.00635 -0.00215
O21 -0.00001 -0.00163 0.00136
O22 -0.00033 0.00041 -0.00599
O23 -0.00065 -0.00205 0.00109
O24 -0.00021 -0.00510 0.00083
O25 -0.00268 0.00508 -0.00070
O26 0.00073 0.00074 -0.00223
O27 -0.00300 -0.00046 0.00560
O28 0.00050 0.00185 -0.00140
O29 -0.00010 -0.00085 -0.00151
O30 0.00192 -0.00226 0.00121
O31 0.00218 0.00067 0.00063
O32 -0.00049 -0.00045 -0.00327
O33 -0.00075 0.00068 0.00165
O34 -0.00084 0.00216 -0.00067
O35 0.00074 0.00207 0.00063
O36 0.00061 -0.00103 0.00089
Se1 -0.00246 0.01170 -0.00849
Se2 -0.00232 0.00215 -0.00257
Se3 0.08470 -0.55266 0.01589
Se4 -0.00061 -0.00021 0.00285
Se5 0.00147 0.01140 -0.00498
Se6 0.00080 0.00931 -0.00357
Se7 -0.00128 0.00005 0.00498
Se8 -0.00926 -0.00988 -0.00034
Se9 0.00050 0.00062 -0.00062
Se10 -0.00143 0.00440 -0.00343
Se11 -0.00085 -0.00050 0.00273
Se12 0.00388 -0.00555 0.00970
Pb1 -0.00114 -0.00061 -0.00062
Pb2 -0.00038 0.00133 0.00237
Ba1 0.00696 -0.01346 0.00225
Ba2 -0.01037 0.02425 0.00254
Ba3 -0.00040 -0.00949 -0.00853
Ba4 0.01057 0.00659 0.00594
Ba5 -0.00027 -0.00535 -0.00279
Ba6 -0.00670 0.02559 0.01810
Sr1 0.00233 0.00390 0.00116
Sr2 0.00048 0.00029 0.00022
Sr3 0.00036 0.00146 -0.00087
Sr4 -0.01213 0.00238 -0.01542

Se3 moved by 0.00212 -0.01485 0.00001; energy -160025.016675
O1 0.00054 0.00144 0.00167
O2 0.13869 -0.09295 0.00439
O3 -0.00012 0.00200 -0.00084
O4 -0.00063 0.00228 -0.00078
O5 -0.00479 -0.10298 -0.10866
O6 -0.00259 0.00147 -0.00255
O7 -0.00051 -0.00073 -0.00399
O8 0.00184 0.00108 0.00361
O9 -0.00061 0.00116 -0.00052
O10 -0.00169 -0.00664 -0.00054
O11 -0.00390 0.00547 -0.00174
O12 0.00440 0.00756 -0.00450
O13 -0.00500 -0.00305 -0.00034
O14 -0.00020 0.00146 0.00081
O15 -0.00312 0.00621 -0.00026
O16 -0.04716 -0.30095 0.10961
O17 -0.00224 0.00132 0.00510
O18 -0.00317 0.00368 0.00072
O19 0.00128 0.00692 -0.00003
O20 -0.00004 -0.00655 0.00334
O21 -0.00037 0.00287 0.00003
O22 0.00051 0.00025 0.00551
O23 0.00178 0.00157 -0.00106
O24 0.00102 0.00574 -0.00002
O25 0.00174 -0.00582 0.00004
O26 -0.00276 0.00076 0.00157
O27 0.00276 0.00024 -0.00476
O28 -0.00027 -0.00048 0.00017
O29 -0.00060 0.00087 -0.00001
O30 0.00272 0.00041 -0.00131
O31 -0.00285 -0.00090 -0.00135
O32 0.00091 0.00199 0.00214
O33 0.00136 -0.00141 -0.00358
O34 -0.00032 0.00127 -0.00072
O35 -0.00164 -0.00097 -0.00219
O36 -0.00114 -0.00008 -0.00126
Se1 0.00331 -0.01093 0.00993
Se2 0.00219 -0.00112 0.00054
Se3 -0.09580 0.52976 -0.00273
Se4 0.00002 -0.00119 -0.00168
Se5 -0.00374 -0.01290 0.00417
Se6 0.00326 -0.00624 0.00055
Se7 0.00008 -0.00257 -0.00416
Se8 0.00912 0.00988 -0.00135
Se9 0.00208 0.00069 0.00292
Se10 -0.00329 -0.00044 0.00367
Se11 0.00319 -0.00162 0.00078
Se12 -0.00409 0.00608 -0.01088
Pb1 0.00088 -0.00096 0.00320
Pb2 0.00009 -0.00571 0.00052
Ba1 -0.00701 0.01307 -0.00293
Ba2 0.00949 -0.02555 -0.00295
Ba3 0.00065 0.00905 0.00893
Ba4 -0.00985 -0.00587 -0.00572
Ba5 0.00046 0.00541 0.00267
Ba6 0.00468 -0.02553 -0.01805
Sr1 -0.00059 -0.00298 -0.00208
Sr2 -0.00109 -0.00027 0.00034
Sr3 0.00001 -0.00157 0.00041
Sr4 0.01213 -0.00306 0.01617

Se3 moved by -0.00066 -0.00456 0.01427; energy -160025.016493
O1 0.00160 -0.00081 -0.00112
O2 0.01384 -0.02245 0.05379
O3 0.00021 0.00064 -0.00041
O4 0.00091 -0.00029 -0.00079
O5 0.01201 0.08272 0.30945
O6 -0.00015 0.00208 0.00056
O7 -0.00095 0.00155 -0.00229
O8 -0.00150 -0.00335 -0.00107
O9 0.00060 0.00076 0.00239
O10 0.00142 -0.00426 0.00565
O11 -0.00242 -0.00028 -0.00082
O12 0.00253 0.00459 0.00339
O13 0.00169 -0.00035 0.00473
O14 0.00097 -0.00017 -0.00128
O15 -0.00303 0.00339 0.00288
O16 -0.04045 -0.21161 0.14619
O17 -0.00019 -0.00082 0.00060
O18 -0.00249 0.00172 0.00082
O19 0.00060 0.00417 0.00320
O20 -0.00467 0.00026 0.00930
O21 -0.00046 0.00215 -0.00058
O22 -0.00110 -0.00291 0.00172
O23 0.00224 0.00279 -0.00081
O24 0.00132 0.00512 -0.00129
O25 -0.00014 -0.00583 -0.00124
O26 0.00295 -0.00350 -0.00409
O27 0.00300 0.00551 -0.00873
O28 0.00034 0.00046 -0.00248
O29 -0.00003 -0.00162 -0.00407
O30 0.00214 -0.00049 -0.00457
O31 -0.00139 -0.00010 -0.00516
O32 -0.00043 -0.00214 -0.00715
O33 -0.00141 0.00019 -0.01231
O34 -0.00085 0.00100 -0.00307
O35 0.00014 0.00179 -0.00564
O36 0.00053 0.00205 -0.00478
Se1 0.00145 -0.00717 0.00614
Se2 0.00004 -0.00127 -0.00213
Se3 0.01473 0.15800 -0.54451
Se4 -0.00078 0.00126 0.00325
Se5 -0.00474 -0.01393 0.00263
Se6 0.00317 -0.00194 -0.00024
Se7 -0.00186 -0.00099 0.00142
Se8 0.00014 0.00311 -0.01755
Se9 0.00053 -0.00139 0.00709
Se10 -0.00372 -0.00215 0.01187
Se11 -0.00218 0.00189 0.00312
Se12 0.00034 0.01255 0.00789
Pb1 -0.00007 -0.00237 0.00655
Pb2 0.00027 -0.00094 0.00691
Ba1 -0.02032 0.00081 0.00676
Ba2 0.00197 -0.00439 -0.00575
Ba3 0.02355 0.00090 0.01069
Ba4 0.00123 0.00307 -0.00451
Ba5 -0.01462 -0.00973 0.02118
Ba6 -0.00051 0.01244 -0.01423
Sr1 -0.00057 -0.00035 -0.00438
Sr2 0.00072 0.00029 0.00409
Sr3 -0.00014 -0.00067 0.00280
Sr4 0.01397 -0.00901 0.01999

Se3 moved by 0.00066 0.00456 -0.01427; energy -160025.016507
O1 -0.00093 0.00071 0.00084
O2 -0.01590 0.02293 -0.05344
O3 -0.00015 -0.00081 0.00065
O4 -0.00011 0.00106 -0.00146
O5 -0.01297 -0.07320 -0.28725
O6 0.00156 -0.00206 -0.00002
O7 0.00003 -0.00203 0.00310
O8 0.00174 0.00427 0.00118
O9 -0.00018 -0.00112 -0.00178
O10 -0.00143 0.00381 -0.00562
O11 0.00236 0.00034 0.00097
O12 -0.00272 -0.00520 -0.00391
O13 -0.00279 0.00124 -0.00431
O14 0.00056 0.00017 -0.00005
O15 0.00217 -0.00653 -0.00074
O16 0.04247 0.22977 -0.15359
O17 -0.00048 0.00152 -0.00133
O18 0.00023 -0.00103 0.00013
O19 0.00008 -0.00349 -0.00254
O20 0.00461 -0.00055 -0.00807
O21 0.00008 -0.00092 0.00192
O22 0.00128 0.00367 -0.00231
O23 -0.00105 -0.00330 0.00082
O24 -0.00049 -0.00444 0.00204
O25 -0.00089 0.00513 0.00038
O26 -0.00495 0.00492 0.00341
O27 -0.00324 -0.00574 0.00958
O28 -0.00011 0.00094 0.00124
O29 -0.00068 0.00164 0.00253
O30 0.00252 -0.00140 0.00443
O31 0.00073 -0.00014 0.00444
O32 0.00086 0.00370 0.00603
O33 0.00198 -0.00089 0.01024
O34 -0.00032 0.00237 0.00167
O35 -0.00103 -0.00066 0.00405
O36 -0.00105 -0.00314 0.00437
Se1 -0.00062 0.00798 -0.00488
Se2 -0.00016 0.00227 0.00007
Se3 -0.01370 -0.18755 0.53003
Se4 0.00018 -0.00260 -0.00210
Se5 0.00237 0.01237 -0.00331
Se6 0.00091 0.00498 -0.00272
Se7 0.00066 -0.00156 -0.00057
Se8 -0.00041 -0.00291 0.01599
Se9 0.00203 0.00267 -0.00476
Se10 -0.00103 0.00617 -0.01152
Se11 0.00450 -0.00394 0.00037
Se12 -0.00061 -0.01226 -0.00900
Pb1 -0.00021 0.00075 -0.00403
Pb2 -0.00056 -0.00341 -0.00396
Ba1 0.02043 -0.00112 -0.00748
Ba2 -0.00307 0.00335 0.00535
Ba3 -0.02287 -0.00126 -0.01013
Ba4 -0.00033 -0.00238 0.00481
Ba5 0.01455 0.00959 -0.02097
Ba6 -0.00135 -0.01279 0.01377
Sr1 0.00229 0.00129 0.00343
Sr2 -0.00133 -0.00028 -0.00355
Sr3 0.00051 0.00058 -0.00321
Sr4 -0.01399 0.00850 -0.01924

Se4 moved by 0.01500 0.00000 0.00000; energy -160025.017016
O1 0.32298 -0.04970 0.01697
O2 0.00050 0.00023 0.00097
O3 0.00339 -0.00854 0.00361
O4 -0.00497 -0.00022 -0.00008
O5 0.00145 -0.00032 -0.00023
O6 0.00607 0.00069 -0.00126
O7 -0.00452 -0.00061 -0.00020
O8 0.05840 0.00996 0.00879
O9 0.00062 -0.00069 0.00266
O10 -0.00080 -0.00018 0.00058
O11 -0.00566 0.00232 -0.00365
O12 -0.00123 0.00163 -0.00127
O13 -0.00190 0.00127 0.00150
O14 0.00561 -0.00294 -0.00843
O15 -0.00161 -0.00186 0.00129
O16 0.00074 -0.00030 0.00026
O17 0.00219 0.00113 0.00106
O18 -0.00299 0.00088 0.00095
O19 0.00234 -0.00030 0.00159
O20 -0.00033 0.00022 0.00193
O21 -0.00355 -0.00108 0.00468
O22 -0.00056 0.00036 0.00128
O23 0.00153 -0.00037 0.00048
O24 0.00168 -0.00055 0.00100
O25 -0.00325 0.00040 0.00016
O26 -0.01286 0.00084 -0.00223
O27 0.00052 0.00310 0.00200
O28 0.00486 -0.00151 0.00088
O29 -0.00492 0.00088 -0.00012
O30 0.00345 -0.00179 -0.00061
O31 -0.00033 0.00018 -0.00077
O32 -0.00395 0.00211 0.00444
O33 0.00025 0.00731 -0.00009
O34 0.06995 0.06186 -0.01823
O35 -0.00055 0.00025 -0.00117
O36 0.00011 0.00177 -0.00163
Se1 0.00548 -0.00058 0.00127
Se2 -0.00422 0.00463 -0.00500
Se3 -0.00061 -0.00074 -0.00028
Se4 -0.49039 0.00026 -0.01151
Se5 -0.00198 -0.00015 -0.00159
Se6 0.00299 0.00040 -0.00388
Se7 -0.01595 0.00238 0.00076
Se8 0.00162 -0.00072 -0.00264
Se9 0.00031 -0.00088 0.00224
Se10 -0.00461 -0.00303 -0.00178
Se11 0.02269 -0.00782 -0.00033
Se12 0.00152 -0.00148 -0.00533
Pb1 0.00692 -0.03460 0.00087
Pb2 0.01594 0.01189 -0.01085
Ba1 -0.00066 -0.00088 -0.00178
Ba2 -0.00207 -0.00109 -0.00010
Ba3 -0.00175 -0.00889 -0.00107
Ba4 0.00180 0.00050 0.00039
Ba5 0.00207 -0.00136 0.00057
Ba6 0.00907 0.00606 0.01986
Sr1 0.00444 0.00414 -0.01033
Sr2 0.01187 0.01144 0.00583
Sr3 0.00233 -0.00594 0.00724
Sr4 0.00057 0.00002 0.00029

Se4 moved by -0.01500 0.00000 0.00000; energy -160025.016877
O1 -0.35179 0.06090 -0.01694
O2 -0.00086 -0.00076 -0.00073
O3 -0.00330 0.00828 -0.00329
O4 0.00581 0.00097 -0.00213
O5 -0.00132 0.00000 -0.00004
O6 -0.00467 -0.00071 0.00177
O7 0.00364 0.00008 0.00102
O8 -0.05870 -0.00841 -0.00738
O9 -0.00022 0.00034 -0.00205
O10 0.00081 -0.00026 -0.00058
O11 0.00566 -0.00231 0.00380
O12 0.00106 -0.00215 0.00065
O13 0.00084 -0.00040 -0.00108
O14 -0.00401 0.00295 0.00706
O15 0.00078 -0.00128 0.00087
O16 -0.00060 0.00031 -0.00031
O17 -0.00286 -0.00038 -0.00167
O18 0.00078 -0.00020 0.00000
O19 -0.00172 0.00101 -0.00096
O20 0.00023 -0.00048 -0.00066
O21 0.00322 0.00235 -0.00339
O22 0.00075 0.00036 -0.00184
O23 -0.00037 -0.00013 -0.00046
O24 -0.00092 0.00122 -0.00023
O25 0.00231 -0.00114 -0.00083
O26 0.01091 0.00068 0.00155
O27 -0.00079 -0.00339 -0.00118
O28 -0.00464 0.00297 -0.00206
O29 0.00438 -0.00089 -0.00134
O30 0.00112 -0.00003 0.00049
O31 -0.00035 -0.00043 0.00005
O32 0.00437 -0.00059 -0.00561
O33 0.00032 -0.00810 -0.00192
O34 -0.07076 -0.05770 0.01641
O35 -0.00034 0.00086 -0.00041
O36 -0.00060 -0.00284 0.00123
Se1 -0.00469 0.00162 -0.00009
Se2 0.00413 -0.00361 0.00293
Se3 0.00081 0.00009 0.00107
Se4 0.51950 -0.01455 0.01158
Se5 -0.00033 -0.00137 0.00087
Se6 0.00105 0.00267 0.00094
Se7 0.01470 -0.00506 -0.00027
Se8 -0.00200 0.00088 0.00098
Se9 0.00224 0.00218 0.00008
Se10 0.00003 0.00714 0.00207
Se11 -0.02020 0.00567 0.00373
Se12 -0.00177 0.00191 0.00423
Pb1 -0.00728 0.03339 0.00173
Pb2 -0.01635 -0.01651 0.01419
Ba1 0.00062 0.00063 0.00096
Ba2 0.00102 -0.00014 -0.00031
Ba3 0.00207 0.00874 0.00180
Ba4 -0.00093 0.00017 -0.00010
Ba5 -0.00193 0.00124 -0.00057
Ba6 -0.01100 -0.00647 -0.02076
Sr1 -0.00288 -0.00326 0.00943
Sr2 -0.01241 -0.01122 -0.00519
Sr3 -0.00213 0.00582 -0.00770
Sr4 -0.00045 -0.00068 0.00059

Se4 moved by -0.00212 0.01485 -0.00001; energy -160025.016775
O1 -0.11909 0.08455 -0.00474
O2 -0.00053 -0.00165 -0.00188
O3 -0.00325 -0.00651 0.00346
O4 0.00172 0.00690 -0.00103
O5 -0.00173 -0.00088 -0.00372
O6 0.00499 -0.00568 0.00183
O7 0.00108 -0.00134 0.00177
O8 0.00591 0.09787 0.09829
O9 0.00032 0.00065 0.00575
O10 0.00122 -0.00226 -0.00058
O11 0.00333 -0.00106 0.00314
O12 -0.00005 -0.00281 0.00083
O13 0.00135 0.00022 -0.00150
O14 -0.00163 0.00622 -0.00059
O15 0.00015 -0.00168 0.00175
O16 -0.00015 0.00042 -0.00022
O17 -0.00129 -0.00075 -0.00343
O18 0.00012 0.00166 0.00225
O19 -0.00068 0.00186 0.00212
O20 0.00012 -0.00110 -0.00035
O21 0.00316 0.00168 0.00070
O22 0.00026 0.00169 -0.00102
O23 -0.00066 -0.00097 0.00154
O24 -0.00247 0.00110 0.00385
O25 0.00042 -0.00187 -0.00169
O26 0.00424 0.00408 0.00058
O27 -0.00137 -0.00547 0.00079
O28 -0.00012 0.00127 -0.00629
O29 -0.00219 0.00667 -0.00415
O30 -0.00026 -0.00174 0.00144
O31 0.00002 -0.00289 -0.00033
O32 0.00221 0.00153 -0.00592
O33 -0.00095 -0.00818 -0.00130
O34 0.04479 0.29612 -0.09726
O35 0.00149 -0.00311 -0.00118
O36 0.00238 -0.00816 0.00107
Se1 -0.00149 0.00215 -0.00176
Se2 -0.00425 0.01404 -0.01247
Se3 -0.00015 0.00020 0.00261
Se4 0.08337 -0.51706 0.00248
Se5 0.00013 0.00079 -0.00342
Se6 0.00137 0.00155 -0.00265
Se7 0.00382 -0.00776 0.01232
Se8 -0.00235 0.00107 0.00039
Se9 0.00043 0.00907 -0.00037
Se10 0.00174 0.01516 -0.00356
Se11 -0.00878 -0.01081 0.00278
Se12 -0.00074 0.00136 0.00387
Pb1 -0.01516 0.02769 0.00445
Pb2 0.00762 -0.01807 0.00467
Ba1 -0.00036 0.00286 0.00074
Ba2 -0.00141 -0.00073 -0.00254
Ba3 -0.00544 0.02486 0.01774
Ba4 0.00144 0.00096 -0.00025
Ba5 0.00133 0.00420 0.00161
Ba6 -0.00015 -0.01009 -0.00691
Sr1 0.00022 -0.00592 -0.00276
Sr2 0.00836 0.00405 0.00640
Sr3 -0.01268 0.00298 -0.01734
Sr4 0.00027 0.00109 -0.00004

Se4 moved by 0.00212 -0.01485 0.00001; energy -160025.016690
O1 0.11327 -0.08377 0.00488
O2 0.00023 0.00113 0.00217
O3 0.00332 0.00636 -0.00322
O4 -0.00090 -0.00611 -0.00125
O5 0.00193 0.00053 0.00349
O6 -0.00350 0.00570 -0.00130
O7 -0.00199 0.00084 -0.00094
O8 -0.00610 -0.09669 -0.10029
O9 0.00007 -0.00098 -0.00502
O10 -0.00127 0.00176 0.00060
O11 -0.00339 0.00118 -0.00302
O12 -0.00013 0.00234 -0.00146
O13 -0.00245 0.00061 0.00191
O14 0.00312 -0.00618 -0.00075
O15 -0.00101 -0.00144 0.00038
O16 0.00032 -0.00046 0.00016
O17 0.00059 0.00150 0.00279
O18 -0.00238 -0.00096 -0.00130
O19 0.00134 -0.00113 -0.00151
O20 -0.00024 0.00082 0.00161
O21 -0.00359 -0.00048 0.00071
O22 -0.00007 -0.00094 0.00050
O23 0.00185 0.00045 -0.00155
O24 0.00331 -0.00044 -0.00306
O25 -0.00140 0.00117 0.00103
O26 -0.00623 -0.00269 -0.00126
O27 0.00116 0.00525 0.00001
O28 0.00038 0.00019 0.00503
O29 0.00166 -0.00668 0.00269
O30 0.00496 -0.00018 -0.00158
O31 -0.00071 0.00264 -0.00042
O32 -0.00178 0.00009 0.00482
O33 0.00158 0.00751 -0.00077
O34 -0.05021 -0.31664 0.10973
O35 -0.00241 0.00422 -0.00042
O36 -0.00296 0.00711 -0.00150
Se1 0.00237 -0.00122 0.00294
Se2 0.00409 -0.01273 0.01011
Se3 0.00031 -0.00081 -0.00185
Se4 -0.07304 0.53832 -0.01350
Se5 -0.00245 -0.00228 0.00275
Se6 0.00270 0.00145 -0.00035
Se7 -0.00504 0.00504 -0.01150
Se8 0.00200 -0.00084 -0.00204
Se9 0.00213 -0.00780 0.00274
Se10 -0.00650 -0.01117 0.00397
Se11 0.01089 0.00890 0.00077
Se12 0.00050 -0.00099 -0.00503
Pb1 0.01455 -0.02927 -0.00186
Pb2 -0.00784 0.01390 -0.00193
Ba1 0.00032 -0.00310 -0.00153
Ba2 0.00030 -0.00054 0.00211
Ba3 0.00598 -0.02561 -0.01749
Ba4 -0.00053 -0.00029 0.00051
Ba5 -0.00121 -0.00424 -0.00161
Ba6 -0.00156 0.00980 0.00673
Sr1 0.00145 0.00671 0.00191
Sr2 -0.00878 -0.00406 -0.00575
Sr3 0.01316 -0.00305 0.01706
Sr4 -0.00016 -0.00173 0.00094

Se4 moved by -0.00066 -0.00456 0.01427; energy -160025.016648
O1 0.01116 -0.02161 0.04875
O2 0.00106 -0.00110 -0.00075
O3 0.00225 0.00428 0.00530
O4 0.00362 -0.00433 0.00514
O5 -0.00153 -0.00429 -0.00121
O6 -0.00226 0.00069 0.00028
O7 0.00009 0.00057 0.00215
O8 0.01131 0.06548 0.28459
O9 0.00016 0.00200 -0.00266
O10 0.00037 -0.00179 0.00043
O11 -0.00055 0.00195 0.00178
O12 0.00003 0.00063 -0.00080
O13 0.00494 -0.00430 -0.00312
O14 0.00226 -0.00604 0.00057
O15 -0.00056 0.00126 -0.00322
O16 -0.00023 -0.00068 -0.00238
O17 -0.00141 -0.00294 -0.00645
O18 -0.00048 0.00118 -0.00413
O19 -0.00187 0.00105 -0.01153
O20 0.00063 -0.00191 -0.00311
O21 -0.00084 0.00125 -0.00527
O22 0.00054 -0.00028 -0.00173
O23 0.00114 0.00043 -0.00475
O24 0.00307 0.00549 -0.00717
O25 -0.00025 -0.00046 -0.00078
O26 0.00085 0.00008 0.00502
O27 0.00155 0.00405 -0.00122
O28 -0.00079 -0.00321 0.00218
O29 -0.00421 0.00058 0.00812
O30 0.00466 0.00160 -0.00115
O31 -0.00094 0.00195 -0.00074
O32 -0.00028 -0.00073 0.00151
O33 0.00085 0.00344 0.00185
O34 -0.03836 -0.21298 0.13811
O35 -0.00177 0.00187 -0.00008
O36 -0.00263 0.00339 0.00197
Se1 0.00021 -0.00148 0.00016
Se2 0.00145 -0.01010 0.00583
Se3 -0.00038 0.00164 0.00308
Se4 0.00805 0.17974 -0.51404
Se5 -0.00205 -0.00446 0.01118
Se6 0.00172 -0.00031 0.00473
Se7 -0.00105 0.01305 0.01051
Se8 -0.00419 0.00387 0.00078
Se9 0.00252 -0.00284 0.00129
Se10 -0.00657 -0.01081 0.00332
Se11 0.00012 0.00302 -0.01735
Se12 -0.00152 0.00055 -0.00051
Pb1 0.00316 -0.00370 -0.00482
Pb2 -0.01779 -0.00004 0.00629
Ba1 0.00018 0.00133 0.00391
Ba2 -0.00002 -0.00215 0.00414
Ba3 0.00066 0.01091 -0.01417
Ba4 0.00136 0.00085 0.00442
Ba5 -0.00136 -0.00102 -0.00401
Ba6 0.02267 0.00156 0.00981
Sr1 -0.01275 -0.00872 0.02163
Sr2 0.00022 0.00314 -0.00484
Sr3 0.01412 -0.00946 0.01965
Sr4 -0.00036 -0.00119 0.00349

Se4 moved by 0.00066 0.00456 -0.01427; energy -160025.016585
O1 -0.00905 0.02075 -0.04922
O2 -0.00140 0.00059 0.00100
O3 -0.00218 -0.00437 -0.00519
O4 -0.00284 0.00513 -0.00745
O5 0.00172 0.00398 0.00093
O6 0.00370 -0.00067 0.00020
O7 -0.00104 -0.00110 -0.00137
O8 -0.00992 -0.07380 -0.30726
O9 0.00023 -0.00243 0.00327
O10 -0.00039 0.00136 -0.00045
O11 0.00049 -0.00190 -0.00171
O12 -0.00021 -0.00110 0.00015
O13 -0.00610 0.00522 0.00355
O14 -0.00063 0.00604 -0.00165
O15 -0.00029 -0.00440 0.00538
O16 0.00041 0.00070 0.00233
O17 0.00070 0.00364 0.00579
O18 -0.00179 -0.00051 0.00510
O19 0.00257 -0.00036 0.01230
O20 -0.00075 0.00164 0.00438
O21 0.00043 -0.00003 0.00666
O22 -0.00035 0.00099 0.00122
O23 0.00002 -0.00092 0.00478
O24 -0.00222 -0.00483 0.00795
O25 -0.00073 -0.00025 0.00012
O26 -0.00289 0.00137 -0.00569
O27 -0.00179 -0.00429 0.00208
O28 0.00104 0.00454 -0.00334
O29 0.00341 -0.00053 -0.00963
O30 -0.00004 -0.00346 0.00103
O31 0.00025 -0.00218 0.00005
O32 0.00068 0.00230 -0.00255
O33 -0.00025 -0.00410 -0.00384
O34 0.03555 0.19965 -0.13346
O35 0.00086 -0.00076 -0.00149
O36 0.00209 -0.00448 -0.00237
Se1 0.00065 0.00245 0.00107
Se2 -0.00154 0.01139 -0.00796
Se3 0.00054 -0.00231 -0.00231
Se4 -0.00964 -0.15446 0.53208
Se5 -0.00025 0.00291 -0.01196
Se6 0.00236 0.00335 -0.00772
Se7 -0.00015 -0.01546 -0.00972
Se8 0.00388 -0.00373 -0.00242
Se9 0.00003 0.00414 0.00102
Se10 0.00191 0.01482 -0.00306
Se11 0.00212 -0.00516 0.02080
Se12 0.00128 -0.00016 -0.00070
Pb1 -0.00342 0.00177 0.00739
Pb2 0.01747 -0.00424 -0.00352
Ba1 -0.00023 -0.00158 -0.00475
Ba2 -0.00109 0.00093 -0.00452
Ba3 -0.00026 -0.01132 0.01489
Ba4 -0.00045 -0.00017 -0.00412
Ba5 0.00150 0.00094 0.00403
Ba6 -0.02482 -0.00193 -0.01013
Sr1 0.01470 0.00972 -0.02284
Sr2 -0.00075 -0.00308 0.00541
Sr3 -0.01361 0.00920 -0.01993
Sr4 0.00048 0.00053 -0.00263

Se5 moved by 0.01500 0.00000 0.00000; energy -160025.016503
O1 0.00141 -0.00019 0.00001
O2 0.00337 0.00055 -0.00046
O3 0.00065 -0.00027 0.00026
O4 -0.00097 0.00038 -0.00149
O5 0.00028 -0.00037 0.00194
O6 0.00142 0.00051 0.00101
O7 -0.00069 0.00002 0.00127
O8 0.00185 -0.00023 0.00061
O9 0.00199 -0.00021 -0.00006
O10 -0.00094 0.00165 -0.00074
O11 -0.00089 0.00049 0.00119
O12 -0.00079 -0.00040 0.00024
O13 -0.00655 0.00391 -0.00351
O14 0.00218 -0.00073 -0.00092
O15 -0.00488 -0.00126 0.00070
O16 0.00222 -0.00659 0.00292
O17 0.00011 0.00494 0.00003
O18 -0.01361 -0.00051 -0.00089
O19 0.06261 0.00876 0.01332
O20 -0.00266 0.00031 0.00103
O21 -0.00416 0.00110 -0.00028
O22 0.00018 0.00197 -0.00133
O23 0.40900 -0.06967 0.00169
O24 0.06739 0.04386 -0.01104
O25 -0.00082 -0.00038 -0.00064
O26 -0.00222 0.00094 0.00006
O27 0.00437 -0.00151 0.00019
O28 0.00126 0.00394 -0.00008
O29 -0.00158 -0.00090 0.00039
O30 0.00632 -0.00288 -0.00608
O31 -0.00495 0.00317 0.00527
O32 0.00010 0.00121 -0.00097
O33 0.00262 0.00098 0.00049
O34 0.00060 0.00025 0.00014
O35 -0.00333 0.00181 -0.00004
O36 -0.00088 -0.00085 0.00159
Se1 0.00182 0.00026 -0.00064
Se2 -0.00083 -0.00004 -0.00156
Se3 -0.00238 0.00193 -0.00272
Se4 -0.00113 0.00051 -0.00004
Se5 -0.56874 0.02608 -0.00720
Se6 0.01984 -0.00307 -0.00115
Se7 -0.00379 -0.00603 0.00046
Se8 0.00494 -0.00201 -0.00092
Se9 0.00277 -0.00173 -0.00416
Se10 -0.01579 0.00397 0.00229
Se11 0.00204 -0.00146 0.00126
Se12 -0.00034 -0.00100 0.00018
Pb1 -0.00065 -0.00171 0.00062
Pb2 0.00196 -0.00779 0.00823
Ba1 0.00066 -0.02133 -0.00133
Ba2 -0.00200 -0.00903 -0.00308
Ba3 -0.00122 -0.00068 0.00013
Ba4 0.00169 -0.00012 0.00019
Ba5 0.00128 0.00020 -0.00005
Ba6 0.00289 0.00339 -0.00960
Sr1 0.01075 0.00633 0.02294
Sr2 0.00000 -0.00011 0.00045
Sr3 0.01565 0.01184 -0.01489
Sr4 0.01057 0.00780 0.00476

Se5 moved by -0.01500 0.00000 0.00000; energy -160025.016713
O1 -0.00073 0.00008 -0.00028
O2 -0.00371 -0.00101 0.00070
O3 -0.00058 0.00010 -0.00002
O4 0.00175 0.00040 -0.00079
O5 -0.00010 0.00004 -0.00220
O6 0.00000 -0.00046 -0.00049
O7 -0.00025 -0.00054 -0.00047
O8 -0.00156 0.00114 -0.00050
O9 -0.00153 -0.00016 0.00066
O10 0.00092 -0.00205 0.00071
O11 0.00077 -0.00043 -0.00106
O12 0.00059 -0.00008 -0.00089
O13 0.00534 -0.00296 0.00387
O14 -0.00060 0.00070 -0.00040
O15 0.00394 -0.00184 0.00144
O16 -0.00210 0.00665 -0.00304
O17 -0.00078 -0.00412 -0.00069
O18 0.01117 0.00108 0.00182
O19 -0.06144 -0.00873 -0.01421
O20 0.00253 -0.00055 0.00024
O21 0.00365 0.00015 0.00169
O22 -0.00004 -0.00125 0.00080
O23 -0.37333 0.05767 -0.00334
O24 -0.06659 -0.04441 0.01238
O25 -0.00014 -0.00032 -0.00002
O26 0.00018 0.00050 -0.00075
O27 -0.00459 0.00124 0.00058
O28 -0.00098 -0.00246 -0.00115
O29 0.00083 0.00090 -0.00191
O30 -0.00172 0.00102 0.00599
O31 0.00425 -0.00335 -0.00587
O32 0.00032 0.00035 -0.00013
O33 -0.00204 -0.00169 -0.00252
O34 -0.00173 0.00312 -0.00154
O35 0.00240 -0.00066 -0.00151
O36 0.00034 -0.00024 -0.00197
Se1 -0.00095 0.00072 0.00188
Se2 0.00071 0.00102 -0.00048
Se3 0.00254 -0.00261 0.00352
Se4 0.00052 -0.00186 0.00118
Se5 0.53147 -0.01413 0.00897
Se6 -0.01581 0.00608 -0.00189
Se7 0.00245 0.00332 0.00038
Se8 -0.00522 0.00210 -0.00069
Se9 -0.00019 0.00296 0.00637
Se10 0.01114 0.00011 -0.00170
Se11 0.00031 -0.00063 0.00224
Se12 0.00011 0.00136 -0.00136
Pb1 0.00035 0.00010 0.00191
Pb2 -0.00205 0.00347 -0.00526
Ba1 -0.00079 0.02087 0.00048
Ba2 0.00104 0.00752 0.00259
Ba3 0.00161 0.00027 0.00051
Ba4 -0.00081 0.00083 0.00010
Ba5 -0.00113 -0.00029 0.00005
Ba6 -0.00461 -0.00363 0.00920
Sr1 -0.00896 -0.00528 -0.02326
Sr2 -0.00061 0.00013 0.00009
Sr3 -0.01506 -0.01170 0.01398
Sr4 -0.01049 -0.00861 -0.00397

Se5 moved by -0.00212 0.01485 -0.00001; energy -160025.016626
O1 -0.00079 -0.00143 0.00133
O2 0.00345 -0.00595 0.00171
O3 -0.00010 0.00011 0.00011
O4 0.00108 -0.00079 0.00081
O5 0.00006 0.00053 0.00452
O6 0.00022 -0.00113 -0.00159
O7 -0.00029 -0.00104 -0.00006
O8 -0.00065 0.00160 0.00244
O9 -0.00122 -0.00029 -0.00291
O10 0.00007 -0.00267 0.00111
O11 0.00131 0.00031 -0.00148
O12 0.00082 -0.00194 -0.00068
O13 0.00366 -0.00164 0.00362
O14 -0.00086 -0.00266 0.00044
O15 -0.00142 0.00456 0.00225
O16 -0.00387 -0.00758 0.00391
O17 -0.00148 -0.00628 -0.00022
O18 0.00444 0.00522 0.00113
O19 0.00654 0.09452 0.10229
O20 0.00068 -0.00136 0.00151
O21 0.00044 0.00557 -0.00289
O22 0.00223 -0.00560 0.00075
O23 -0.13013 0.08637 -0.00080
O24 0.04791 0.33017 -0.11309
O25 0.00124 -0.00380 -0.00078
O26 0.00214 0.00344 0.00599
O27 -0.00094 0.00025 -0.00527
O28 -0.00075 -0.00466 0.00001
O29 0.00474 0.00023 0.00111
O30 -0.00140 0.00535 -0.00125
O31 0.00190 -0.00179 -0.00575
O32 0.00014 -0.00240 -0.00117
O33 -0.00084 -0.00197 -0.00456
O34 -0.00250 0.00234 0.00292
O35 0.00074 -0.00110 -0.00226
O36 0.00026 0.00094 -0.00156
Se1 -0.00117 0.00113 0.00115
Se2 -0.00023 0.00094 0.00068
Se3 -0.00299 0.01090 -0.00916
Se4 0.00042 0.00077 -0.00266
Se5 0.09133 -0.54337 0.01406
Se6 -0.00418 -0.00878 0.00034
Se7 0.00217 0.01203 -0.00452
Se8 -0.00267 0.00240 -0.00274
Se9 0.00041 0.00215 0.00621
Se10 0.00293 -0.00264 0.01238
Se11 -0.00114 -0.00007 -0.00156
Se12 -0.00101 0.00743 -0.00133
Pb1 -0.00052 0.00271 0.00194
Pb2 -0.01892 -0.00234 -0.02110
Ba1 -0.00967 0.02399 0.00242
Ba2 -0.00689 0.02457 0.01838
Ba3 -0.00059 -0.00054 -0.00158
Ba4 0.00214 0.00360 0.00189
Ba5 0.00104 -0.00030 -0.00009
Ba6 -0.00027 -0.00458 -0.00519
Sr1 -0.00004 -0.00840 -0.01040
Sr2 -0.00014 0.00221 -0.00017
Sr3 0.00573 -0.01352 0.00404
Sr4 0.00745 0.00425 0.00537

Se5 moved by 0.00212 -0.01485 0.00001; energy -160025.016756
O1 0.00145 0.00133 -0.00157
O2 -0.00384 0.00544 -0.00149
O3 0.00016 -0.00024 0.00013
O4 -0.00027 0.00154 -0.00304
O5 0.00013 -0.00089 -0.00489
O6 0.00115 0.00117 0.00206
O7 -0.00062 0.00053 0.00088
O8 0.00091 -0.00071 -0.00227
O9 0.00159 -0.00003 0.00348
O10 -0.00009 0.00221 -0.00113
O11 -0.00137 -0.00020 0.00162
O12 -0.00097 0.00151 0.00002
O13 -0.00479 0.00247 -0.00319
O14 0.00233 0.00268 -0.00175
O15 0.00055 -0.00773 -0.00009
O16 0.00403 0.00756 -0.00398
O17 0.00075 0.00696 -0.00038
O18 -0.00674 -0.00448 -0.00018
O19 -0.00539 -0.09420 -0.09984
O20 -0.00079 0.00107 -0.00027
O21 -0.00094 -0.00430 0.00416
O22 -0.00200 0.00632 -0.00126
O23 0.13712 -0.08685 0.00018
O24 -0.04392 -0.30504 0.09939
O25 -0.00218 0.00308 0.00014
O26 -0.00413 -0.00202 -0.00665
O27 0.00071 -0.00052 0.00614
O28 0.00097 0.00604 -0.00120
O29 -0.00544 -0.00020 -0.00265
O30 0.00607 -0.00725 0.00113
O31 -0.00258 0.00149 0.00500
O32 0.00029 0.00395 0.00008
O33 0.00143 0.00126 0.00255
O34 0.00133 0.00102 -0.00430
O35 -0.00162 0.00221 0.00069
O36 -0.00080 -0.00204 0.00114
Se1 0.00201 -0.00021 0.00006
Se2 0.00015 0.00002 -0.00271
Se3 0.00318 -0.01177 0.01018
Se4 -0.00101 -0.00213 0.00374
Se5 -0.10295 0.51775 -0.00152
Se6 0.00850 0.01172 -0.00332
Se7 -0.00333 -0.01456 0.00521
Se8 0.00230 -0.00218 0.00112
Se9 0.00216 -0.00084 -0.00387
Se10 -0.00763 0.00677 -0.01211
Se11 0.00347 -0.00196 0.00505
Se12 0.00076 -0.00704 0.00012
Pb1 0.00022 -0.00433 0.00055
Pb2 0.01852 -0.00205 0.02394
Ba1 0.00985 -0.02431 -0.00328
Ba2 0.00564 -0.02543 -0.01832
Ba3 0.00104 0.00015 0.00224
Ba4 -0.00123 -0.00297 -0.00158
Ba5 -0.00093 0.00021 0.00011
Ba6 -0.00153 0.00443 0.00469
Sr1 0.00159 0.00934 0.00925
Sr2 -0.00046 -0.00220 0.00068
Sr3 -0.00531 0.01328 -0.00437
Sr4 -0.00750 -0.00486 -0.00456

Se5 moved by -0.00066 -0.00456 0.01427; energy -160025.016545
O1 0.00130 0.00044 -0.00494
O2 -0.00222 -0.00022 0.00010
O3 -0.00033 -0.00033 -0.00250
O4 0.00104 0.00369 -0.00586
O5 0.00011 0.00227 -0.00245
O6 0.00224 -0.00087 -0.00081
O7 0.00001 -0.00164 -0.00297
O8 -0.00182 0.00113 -0.01220
O9 -0.00227 -0.00542 -0.00182
O10 0.00006 0.00079 -0.00056
O11 0.00470 -0.00445 -0.00381
O12 0.00047 -0.00139 -0.00003
O13 -0.00224 0.00256 0.00108
O14 0.00273 0.00383 -0.00177
O15 0.00200 -0.00573 0.00656
O16 0.00254 0.00405 0.00398
O17 0.00005 0.00435 0.00246
O18 -0.00026 -0.00065 0.00422
O19 0.02240 0.07654 0.30985
O20 0.00038 0.00079 0.00254
O21 -0.00316 0.00111 0.00844
O22 -0.00185 0.00362 0.00166
O23 -0.00233 -0.01800 0.05584
O24 -0.03633 -0.20398 0.13169
O25 -0.00173 0.00085 0.00036
O26 -0.00227 0.00083 -0.00935
O27 -0.00142 -0.00322 0.00284
O28 0.00118 0.00533 -0.00246
O29 -0.00379 0.00024 -0.00570
O30 0.00306 -0.00541 0.00081
O31 -0.00028 -0.00083 0.00086
O32 0.00009 0.00355 -0.00085
O33 -0.00087 -0.00353 -0.00658
O34 0.00155 0.00696 -0.00872
O35 -0.00022 0.00044 -0.00129
O36 0.00000 -0.00088 -0.00142
Se1 -0.00335 0.00347 0.00204
Se2 -0.00067 0.00244 0.00237
Se3 0.00064 -0.00859 0.00515
Se4 -0.00163 -0.00433 0.01215
Se5 0.00966 0.15283 -0.53902
Se6 0.00234 0.00582 -0.01524
Se7 -0.00428 -0.01577 0.00456
Se8 0.00016 -0.00199 -0.00155
Se9 0.00012 0.00100 0.00165
Se10 -0.00129 0.01413 0.00869
Se11 0.00184 -0.00397 0.00849
Se12 0.00111 -0.00271 -0.00077
Pb1 0.00008 0.00027 0.00678
Pb2 0.01914 -0.01003 0.02698
Ba1 0.00235 -0.00305 -0.00615
Ba2 -0.00127 0.01288 -0.01466
Ba3 0.00066 -0.00149 0.00443
Ba4 -0.00087 -0.00056 -0.00393
Ba5 0.00092 0.00078 0.00389
Ba6 -0.01725 -0.01105 0.02221
Sr1 0.02624 0.00075 0.01030
Sr2 -0.00046 -0.00112 0.00313
Sr3 -0.01703 0.00186 0.00527
Sr4 0.00029 0.00157 -0.00402

Se5 moved by 0.00066 0.00456 -0.01427; energy -160025.016589
O1 -0.00062 -0.00058 0.00465
O2 0.00187 -0.00029 0.00017
O3 0.00038 0.00015 0.00273
O4 -0.00022 -0.00292 0.00359
O5 0.00008 -0.00255 0.00219
O6 -0.00084 0.00090 0.00131
O7 -0.00093 0.00112 0.00377
O8 0.00204 -0.00021 0.01220
O9 0.00264 0.00502 0.00242
O10 -0.00008 -0.00123 0.00055
O11 -0.00473 0.00448 0.00393
O12 -0.00065 0.00090 -0.00059
O13 0.00110 -0.00168 -0.00061
O14 -0.00120 -0.00384 0.00043
O15 -0.00283 0.00257 -0.00438
O16 -0.00240 -0.00415 -0.00394
O17 -0.00075 -0.00363 -0.00312
O18 -0.00193 0.00136 -0.00326
O19 -0.02195 -0.06660 -0.28577
O20 -0.00048 -0.00105 -0.00125
O21 0.00282 0.00010 -0.00711
O22 0.00203 -0.00288 -0.00221
O23 0.00148 0.01843 -0.05542
O24 0.03807 0.22172 -0.13714
O25 0.00077 -0.00156 -0.00103
O26 0.00029 0.00063 0.00865
O27 0.00120 0.00306 -0.00206
O28 -0.00093 -0.00392 0.00122
O29 0.00310 -0.00022 0.00414
O30 0.00150 0.00352 -0.00115
O31 -0.00038 0.00056 -0.00164
O32 0.00034 -0.00201 -0.00028
O33 0.00148 0.00284 0.00457
O34 -0.00272 -0.00359 0.00733
O35 -0.00067 0.00067 -0.00029
O36 -0.00054 -0.00018 0.00099
Se1 0.00415 -0.00247 -0.00084
Se2 0.00057 -0.00143 -0.00440
Se3 -0.00050 0.00774 -0.00435
Se4 0.00101 0.00302 -0.01095
Se5 -0.01072 -0.18145 0.52078
Se6 0.00175 -0.00270 0.01232
Se7 0.00302 0.01319 -0.00372
Se8 -0.00052 0.00215 -0.00011
Se9 0.00245 0.00029 0.00072
Se10 -0.00346 -0.01025 -0.00835
Se11 0.00048 0.00191 -0.00498
Se12 -0.00135 0.00309 -0.00036
Pb1 -0.00037 -0.00186 -0.00423
Pb2 -0.01956 0.00580 -0.02416
Ba1 -0.00241 0.00300 0.00530
Ba2 0.00021 -0.01417 0.01418
Ba3 -0.00022 0.00105 -0.00381
Ba4 0.00176 0.00121 0.00422
Ba5 -0.00080 -0.00088 -0.00388
Ba6 0.01518 0.01068 -0.02238
Sr1 -0.02420 0.00025 -0.01128
Sr2 -0.00015 0.00116 -0.00258
Sr3 0.01757 -0.00203 -0.00561
Sr4 -0.00024 -0.00225 0.00487

Se6 moved by 0.01500 0.00000 0.00000; energy -160025.016727
O1 -0.00100 0.00008 -0.00004
O2 -0.00030 -0.00051 -0.00007
O3 -0.00044 -0.00039 0.00179
O4 0.00144 -0.00119 -0.00007
O5 0.00003 0.00036 -0.00046
O6 -0.00234 0.00100 0.00084
O7 0.00157 0.00075 0.00204
O8 -0.00140 -0.00043 0.00117
O9 -0.00420 0.00300 0.00616
O10 0.00093 0.00293 0.00058
O11 0.00370 -0.00188 -0.00479
O12 0.00348 -0.00063 0.00042
O13 0.00090 -0.00034 -0.00009
O14 -0.00496 0.00339 -0.00421
O15 0.06480 0.04173 -0.00972
O16 0.00038 0.00179 -0.00100
O17 -0.00309 0.00081 0.00007
O18 0.37049 -0.05824 0.00125
O19 -0.00429 0.00054 -0.00010
O20 0.00047 0.00452 0.00090
O21 0.05883 0.00921 0.01318
O22 0.00264 -0.00583 0.00268
O23 -0.01199 -0.00128 -0.00118
O24 -0.00406 0.00012 0.00082
O25 0.00259 -0.00021 -0.00072
O26 0.00055 0.00055 0.00057
O27 -0.00086 0.00003 0.00094
O28 -0.00095 0.00252 -0.00142
O29 0.00154 -0.00092 -0.00020
O30 0.00149 -0.00050 0.00104
O31 0.00135 -0.00021 -0.00108
O32 0.00024 0.00065 0.00139
O33 0.00013 0.00005 0.00001
O34 -0.00206 0.00176 -0.00127
O35 0.00016 0.00106 -0.00014
O36 0.00054 -0.00039 0.00007
Se1 -0.01042 0.00181 0.00059
Se2 0.00168 -0.00147 -0.00594
Se3 -0.00026 -0.00161 0.00116
Se4 0.00065 -0.00120 0.00012
Se5 0.01668 -0.00459 -0.00045
Se6 -0.53050 0.01465 -0.01210
Se7 0.00439 -0.00317 0.00044
Se8 -0.00312 -0.00441 -0.00041
Se9 0.00063 -0.00009 0.00094
Se10 -0.00063 0.00123 -0.00148
Se11 0.00008 0.00041 0.00082
Se12 -0.00164 0.00234 -0.00340
Pb1 0.00120 -0.00046 0.00144
Pb2 0.00377 0.00110 -0.00979
Ba1 0.00122 -0.00068 -0.00041
Ba2 0.01206 0.00992 0.00556
Ba3 0.00054 -0.00025 0.00050
Ba4 0.00171 -0.02031 -0.00101
Ba5 -0.00033 -0.00119 -0.00084
Ba6 0.00122 -0.00459 0.00694
Sr1 0.01589 0.01149 -0.01426
Sr2 -0.00151 -0.00038 0.00017
Sr3 0.01186 0.00546 0.02402
Sr4 -0.00147 -0.00791 -0.00196

Se6 moved by -0.01500 0.00000 0.00000; energy -160025.016492
O1 0.00172 -0.00018 -0.00025
O2 -0.00002 -0.00002 0.00032
O3 0.00049 0.00022 -0.00159
O4 -0.00066 0.00197 -0.00219
O5 0.00017 -0.00069 0.00018
O6 0.00375 -0.00098 -0.00036
O7 -0.00246 -0.00125 -0.00119
O8 0.00169 0.00138 -0.00112
O9 0.00462 -0.00344 -0.00566
O10 -0.00099 -0.00346 -0.00059
O11 -0.00370 0.00194 0.00491
O12 -0.00366 0.00022 -0.00102
O13 -0.00212 0.00126 0.00050
O14 0.00654 -0.00346 0.00294
O15 -0.06570 -0.04340 0.01123
O16 -0.00017 -0.00177 0.00094
O17 0.00240 -0.00010 -0.00072
O18 -0.40696 0.07039 0.00184
O19 0.00508 0.00012 0.00072
O20 -0.00063 -0.00488 0.00036
O21 -0.05965 -0.00737 -0.01051
O22 -0.00243 0.00652 -0.00316
O23 0.01335 0.00089 0.00123
O24 0.00497 0.00047 0.00001
O25 -0.00354 -0.00055 0.00007
O26 -0.00257 0.00091 -0.00124
O27 0.00067 -0.00023 -0.00011
O28 0.00118 -0.00118 0.00023
O29 -0.00228 0.00095 -0.00136
O30 0.00324 -0.00138 -0.00116
O31 -0.00210 -0.00003 0.00039
O32 0.00020 0.00092 -0.00251
O33 0.00049 -0.00074 -0.00199
O34 0.00093 0.00161 -0.00011
O35 -0.00109 0.00006 -0.00144
O36 -0.00111 -0.00070 -0.00048
Se1 0.01119 -0.00092 0.00040
Se2 -0.00178 0.00250 0.00399
Se3 0.00041 0.00097 -0.00037
Se4 -0.00129 -0.00013 0.00105
Se5 -0.01896 0.00314 -0.00024
Se6 0.56932 -0.02533 0.00638
Se7 -0.00564 0.00069 0.00034
Se8 0.00294 0.00473 -0.00126
Se9 0.00198 0.00139 0.00138
Se10 -0.00415 0.00274 0.00176
Se11 0.00226 -0.00249 0.00268
Se12 0.00143 -0.00192 0.00221
Pb1 -0.00154 -0.00115 0.00108
Pb2 -0.00434 -0.00556 0.01277
Ba1 -0.00124 0.00038 -0.00040
Ba2 -0.01309 -0.01097 -0.00583
Ba3 -0.00011 -0.00016 0.00013
Ba4 -0.00073 0.02119 0.00135
Ba5 0.00045 0.00111 0.00085
Ba6 -0.00326 0.00427 -0.00736
Sr1 -0.01434 -0.01076 0.01379
Sr2 0.00094 0.00041 0.00035
Sr3 -0.01159 -0.00564 -0.02510
Sr4 0.00147 0.00748 0.00292

Se6 moved by -0.00212 0.01485 -0.00001; energy -160025.016606
O1 0.00214 0.00250 0.00109
O2 0.00198 -0.00389 -0.00008
O3 0.00025 0.00123 -0.00109
O4 -0.00172 0.00074 0.00264
O5 0.00046 -0.00327 -0.00033
O6 0.00165 -0.00155 -0.00119
O7 -0.00127 -0.00120 -0.00229
O8 0.00282 0.00143 0.00110
O9 0.00213 -0.00164 -0.00507
O10 -0.00128 -0.00637 0.00070
O11 -0.00271 0.00429 -0.00117
O12 -0.00043 -0.00034 -0.00528
O13 -0.00291 -0.00234 0.00156
O14 0.00499 -0.00198 0.00251
O15 0.03878 0.33421 -0.10283
O16 0.00280 -0.00748 0.00108
O17 0.00070 -0.00095 0.00066
O18 -0.13651 0.08762 0.00160
O19 0.00106 0.00563 -0.00160
O20 -0.00126 -0.00666 0.00061
O21 0.00688 0.09096 0.08649
O22 -0.00472 -0.00741 0.00459
O23 0.00648 0.00474 0.00076
O24 0.00020 0.00605 0.00196
O25 0.00320 -0.00587 0.00087
O26 -0.00204 -0.00002 0.00180
O27 0.00071 -0.00180 -0.00006
O28 0.00028 -0.00146 0.00031
O29 -0.00149 0.00143 0.00139
O30 0.00309 -0.00025 -0.00124
O31 -0.00201 -0.00069 -0.00469
O32 -0.00016 0.00206 0.00449
O33 0.00031 -0.00113 -0.00147
O34 0.00060 0.00119 0.00039
O35 -0.00030 -0.00090 -0.00234
O36 -0.00022 -0.00021 -0.00028
Se1 0.00415 -0.00423 0.00944
Se2 -0.00079 0.00174 0.00358
Se3 -0.00115 0.00743 -0.00092
Se4 -0.00156 -0.00072 -0.00134
Se5 -0.00831 -0.01104 0.00042
Se6 0.10363 -0.53800 0.01360
Se7 -0.00331 0.00060 -0.00140
Se8 0.00352 0.01419 -0.00555
Se9 0.00067 0.00137 0.00343
Se10 -0.00387 0.00261 0.00097
Se11 0.00221 0.00065 -0.00149
Se12 -0.00296 0.01167 -0.01119
Pb1 0.00124 -0.00109 0.00085
Pb2 -0.00297 -0.00990 -0.00076
Ba1 0.00181 0.00330 0.00157
Ba2 0.00857 0.00519 0.00562
Ba3 0.00051 0.00162 -0.00052
Ba4 -0.00925 0.02387 0.00357
Ba5 -0.00036 0.00285 0.00055
Ba6 -0.01236 0.00074 -0.01562
Sr1 0.00639 -0.01265 0.00302
Sr2 -0.00098 -0.00011 -0.00157
Sr3 -0.00160 -0.00926 -0.01015
Sr4 -0.00572 0.02250 0.01829

Se6 moved by 0.00212 -0.01485 0.00001; energy -160025.016440
O1 -0.00146 -0.00258 -0.00140
O2 -0.00234 0.00338 0.00032
O3 -0.00020 -0.00139 0.00133
O4 0.00254 0.00005 -0.00494
O5 -0.00028 0.00294 0.00002
O6 -0.00028 0.00159 0.00169
O7 0.00037 0.00071 0.00311
O8 -0.00259 -0.00052 -0.00102
O9 -0.00175 0.00133 0.00571
O10 0.00127 0.00593 -0.00074
O11 0.00267 -0.00420 0.00132
O12 0.00027 -0.00008 0.00460
O13 0.00181 0.00320 -0.00116
O14 -0.00349 0.00204 -0.00384
O15 -0.04275 -0.36515 0.11979
O16 -0.00268 0.00753 -0.00116
O17 -0.00142 0.00170 -0.00129
O18 0.12838 -0.08695 0.00006
O19 -0.00027 -0.00498 0.00233
O20 0.00117 0.00646 0.00059
O21 -0.00760 -0.08934 -0.08648
O22 0.00489 0.00817 -0.00509
O23 -0.00528 -0.00531 -0.00075
O24 0.00062 -0.00539 -0.00119
O25 -0.00411 0.00515 -0.00150
O26 0.00004 0.00146 -0.00252
O27 -0.00095 0.00155 0.00091
O28 -0.00005 0.00286 -0.00152
O29 0.00077 -0.00138 -0.00301
O30 0.00161 -0.00167 0.00110
O31 0.00136 0.00042 0.00404
O32 0.00059 -0.00046 -0.00549
O33 0.00030 0.00042 -0.00054
O34 -0.00176 0.00221 -0.00184
O35 -0.00059 0.00201 0.00080
O36 -0.00033 -0.00093 -0.00014
Se1 -0.00335 0.00509 -0.00824
Se2 0.00072 -0.00077 -0.00564
Se3 0.00132 -0.00812 0.00176
Se4 0.00095 -0.00066 0.00251
Se5 0.00578 0.00965 -0.00111
Se6 -0.09037 0.56849 -0.03077
Se7 0.00215 -0.00320 0.00218
Se8 -0.00388 -0.01402 0.00405
Se9 0.00191 -0.00004 -0.00114
Se10 -0.00088 0.00141 -0.00067
Se11 0.00012 -0.00272 0.00506
Se12 0.00268 -0.01106 0.00975
Pb1 -0.00152 -0.00051 0.00165
Pb2 0.00254 0.00532 0.00387
Ba1 -0.00187 -0.00352 -0.00242
Ba2 -0.00950 -0.00651 -0.00594
Ba3 -0.00008 -0.00202 0.00119
Ba4 0.00995 -0.02316 -0.00323
Ba5 0.00048 -0.00293 -0.00051
Ba6 0.01056 -0.00099 0.01534
Sr1 -0.00470 0.01374 -0.00405
Sr2 0.00035 0.00011 0.00207
Sr3 0.00216 0.00917 0.00994
Sr4 0.00600 -0.02355 -0.01783

Se6 moved by -0.00066 -0.00456 0.01427; energy -160025.016633
O1 0.00298 0.00241 -0.00666
O2 -0.00195 0.00124 0.00030
O3 0.00070 0.00021 -0.00138
O4 0.00287 0.00630 -0.01024
O5 -0.00055 0.00199 -0.00103
O6 0.00130 -0.00003 -0.00060
O7 -0.00183 -0.00271 -0.00497
O8 -0.00102 -0.00005 -0.00534
O9 0.00067 -0.00124 0.00043
O10 0.00160 0.00449 -0.00195
O11 -0.00065 -0.00360 -0.00155
O12 -0.00116 -0.00299 0.00052
O13 0.00214 0.00422 -0.00131
O14 -0.00037 0.00178 0.00065
O15 -0.03398 -0.23528 0.13559
O16 -0.00272 0.00507 0.00099
O17 0.00016 0.00152 0.00212
O18 -0.00137 -0.01938 0.05494
O19 -0.00272 0.00029 0.00701
O20 0.00101 0.00475 0.00238
O21 0.02450 0.06644 0.27551
O22 0.00221 0.00404 0.00374
O23 0.00151 -0.00138 0.00372
O24 0.00248 -0.00444 0.00622
O25 -0.00308 0.00093 0.00021
O26 -0.00280 0.00089 -0.00722
O27 0.00033 -0.00208 0.00182
O28 0.00001 0.00189 -0.00113
O29 -0.00224 0.00077 -0.01139
O30 0.00946 -0.00659 -0.00319
O31 -0.00246 -0.00482 -0.00049
O32 -0.00002 0.00371 -0.00239
O33 0.00125 -0.00220 -0.00460
O34 0.00110 0.00364 -0.00476
O35 0.00069 -0.00032 -0.00129
O36 -0.00086 -0.00153 -0.00244
Se1 0.00198 0.00882 0.00769
Se2 -0.00137 0.00083 0.00047
Se3 0.00143 -0.00445 0.00141
Se4 -0.00228 -0.00205 0.00686
Se5 -0.00021 0.00453 -0.01380
Se6 0.01030 0.20238 -0.50552
Se7 -0.00084 -0.00370 -0.00125
Se8 -0.00418 -0.01396 0.00473
Se9 0.00096 0.00274 0.00308
Se10 -0.00719 0.00679 0.00078
Se11 0.00112 -0.00561 0.01332
Se12 0.00147 -0.00737 0.00360
Pb1 0.00099 -0.00166 0.00612
Pb2 -0.02145 -0.01705 0.03297
Ba1 -0.00172 -0.00128 -0.00476
Ba2 0.00052 0.00216 -0.00359
Ba3 -0.00018 -0.00069 0.00411
Ba4 0.00252 -0.00168 -0.00514
Ba5 0.00021 0.00158 0.00472
Ba6 0.01225 -0.00739 0.02040
Sr1 -0.01632 0.00222 0.00688
Sr2 0.00008 -0.00156 0.00332
Sr3 0.02361 0.00090 0.00752
Sr4 0.00112 0.00752 -0.01618

Se6 moved by 0.00066 0.00456 -0.01427; energy -160025.016643
O1 -0.00234 -0.00254 0.00640
O2 0.00163 -0.00177 -0.00004
O3 -0.00066 -0.00039 0.00162
O4 -0.00204 -0.00551 0.00796
O5 0.00074 -0.00230 0.00078
O6 0.00007 0.00007 0.00111
O7 0.00091 0.00219 0.00579
O8 0.00125 0.00097 0.00544
O9 -0.00031 0.00090 0.00024
O10 -0.00163 -0.00496 0.00196
O11 0.00066 0.00367 0.00183
O12 0.00100 0.00247 -0.00112
O13 -0.00330 -0.00333 0.00175
O14 0.00188 -0.00177 -0.00202
O15 0.03245 0.21524 -0.12843
O16 0.00290 -0.00507 -0.00103
O17 -0.00089 -0.00080 -0.00279
O18 0.00111 0.01920 -0.05445
O19 0.00335 0.00042 -0.00632
O20 -0.00114 -0.00501 -0.00110
O21 -0.02443 -0.07369 -0.29717
O22 -0.00200 -0.00318 -0.00438
O23 -0.00039 0.00084 -0.00372
O24 -0.00166 0.00512 -0.00548
O25 0.00215 -0.00164 -0.00089
O26 0.00082 0.00058 0.00657
O27 -0.00055 0.00190 -0.00102
O28 0.00022 -0.00051 -0.00010
O29 0.00155 -0.00076 0.00993
O30 -0.00484 0.00477 0.00308
O31 0.00180 0.00462 -0.00022
O32 0.00044 -0.00219 0.00126
O33 -0.00065 0.00151 0.00260
O34 -0.00227 -0.00026 0.00336
O35 -0.00161 0.00144 -0.00028
O36 0.00032 0.00046 0.00204
Se1 -0.00113 -0.00779 -0.00652
Se2 0.00130 0.00016 -0.00256
Se3 -0.00128 0.00380 -0.00066
Se4 0.00169 0.00069 -0.00573
Se5 -0.00214 -0.00611 0.01303
Se6 -0.00794 -0.17316 0.52125
Se7 -0.00033 0.00114 0.00207
Se8 0.00391 0.01418 -0.00641
Se9 0.00162 -0.00147 -0.00077
Se10 0.00250 -0.00285 -0.00046
Se11 0.00121 0.00350 -0.00986
Se12 -0.00170 0.00792 -0.00479
Pb1 -0.00130 0.00008 -0.00360
Pb2 0.02142 0.01276 -0.03040
Ba1 0.00170 0.00105 0.00395
Ba2 -0.00160 -0.00344 0.00321
Ba3 0.00061 0.00027 -0.00349
Ba4 -0.00161 0.00215 0.00545
Ba5 -0.00009 -0.00169 -0.00473
Ba6 -0.01404 0.00698 -0.02071
Sr1 0.01793 -0.00120 -0.00791
Sr2 -0.00069 0.00161 -0.00277
Sr3 -0.02357 -0.00104 -0.00788
Sr4 -0.00101 -0.00824 0.01713

Se7 moved by 0.01500 0.00000 0.00000; energy -160025.016675
O1 0.00458 -0.00194 -0.00652
O2 -0.00134 0.00031 0.00115
O3 0.00110 -0.00162 0.00118
O4 -0.00017 0.00024 0.00034
O5 -0.00011 0.00015 0.00078
O6 0.00203 -0.00023 0.00054
O7 -0.00137 -0.00107 0.00173
O8 0.00265 0.00178 0.00233
O9 0.00194 -0.00062 0.00060
O10 0.00085 -0.00051 0.00016
O11 -0.00115 0.00049 0.00106
O12 -0.00163 -0.00008 -0.00084
O13 0.00002 0.00085 0.00101
O14 0.37478 -0.08099 0.00902
O15 -0.00154 0.00004 0.00073
O16 -0.00067 -0.00028 0.00054
O17 0.06049 0.00894 0.01138
O18 -0.00669 0.00351 -0.00278
O19 0.00080 0.00009 0.00268
O20 0.00123 -0.00048 0.00043
O21 -0.00322 0.00089 0.00205
O22 -0.00509 -0.00018 -0.00003
O23 0.00420 0.00052 -0.00060
O24 0.00332 -0.00607 0.00259
O25 -0.01186 -0.00160 -0.00176
O26 -0.00455 0.00165 -0.00099
O27 0.00014 0.00112 -0.00061
O28 0.07725 0.06258 -0.02107
O29 -0.00565 0.00323 0.00462
O30 0.00271 -0.00190 -0.00044
O31 0.00000 0.00307 -0.00027
O32 -0.00327 0.00117 -0.00119
O33 0.00028 -0.00014 -0.00170
O34 0.00384 0.00166 0.00112
O35 0.00064 0.00027 -0.00136
O36 0.00041 0.00178 0.00004
Se1 0.00114 -0.00007 -0.00013
Se2 -0.00116 0.00186 -0.00170
Se3 0.00168 -0.00080 -0.00101
Se4 -0.01561 0.00168 0.00028
Se5 -0.00428 0.00156 -0.00357
Se6 0.00707 -0.00055 -0.00217
Se7 -0.54575 0.01634 -0.00392
Se8 -0.00083 -0.00033 -0.00129
Se9 -0.00056 -0.00291 0.00111
Se10 -0.00341 0.00114 0.00123
Se11 0.00332 -0.00332 -0.00272
Se12 0.01699 -0.00411 -0.00067
Pb1 0.00031 -0.00686 0.00735
Pb2 0.01148 0.00717 0.00627
Ba1 -0.00161 -0.00756 -0.00194
Ba2 0.00342 0.00301 -0.01027
Ba3 -0.00013 -0.00119 -0.00052
Ba4 0.01215 0.00676 0.02371
Ba5 0.00041 0.00026 0.00038
Ba6 -0.00003 -0.00006 -0.00022
Sr1 -0.00035 0.00000 -0.00084
Sr2 0.01635 0.01267 -0.01487
Sr3 0.00327 -0.02071 -0.00081
Sr4 0.00121 -0.00064 0.00041

Se7 moved by -0.01500 0.00000 0.00000; energy -160025.016847
O1 -0.00396 0.00182 0.00627
O2 0.00092 -0.00082 -0.00089
O3 -0.00102 0.00145 -0.00095
O4 0.00098 0.00052 -0.00257
O5 0.00028 -0.00047 -0.00105
O6 -0.00063 0.00025 -0.00003
O7 0.00041 0.00053 -0.00090
O8 -0.00243 -0.00087 -0.00229
O9 -0.00151 0.00024 0.00001
O10 -0.00083 0.00008 -0.00017
O11 0.00108 -0.00044 -0.00095
O12 0.00144 -0.00039 0.00018
O13 -0.00113 0.00004 -0.00057
O14 -0.34278 0.06849 -0.01110
O15 0.00069 -0.00314 0.00140
O16 0.00081 0.00029 -0.00060
O17 -0.06066 -0.00890 -0.01338
O18 0.00438 -0.00278 0.00369
O19 -0.00013 0.00058 -0.00201
O20 -0.00130 0.00022 0.00084
O21 0.00283 0.00037 -0.00070
O22 0.00523 0.00094 -0.00054
O23 -0.00304 -0.00097 0.00060
O24 -0.00253 0.00678 -0.00189
O25 0.01079 0.00080 0.00107
O26 0.00253 -0.00018 0.00034
O27 -0.00040 -0.00132 0.00142
O28 -0.07731 -0.06166 0.02010
O29 0.00491 -0.00314 -0.00604
O30 0.00192 0.00008 0.00032
O31 -0.00066 -0.00325 -0.00043
O32 0.00357 0.00040 0.00011
O33 0.00031 -0.00055 -0.00028
O34 -0.00497 0.00166 -0.00255
O35 -0.00148 0.00082 -0.00020
O36 -0.00090 -0.00277 -0.00046
Se1 -0.00029 0.00103 0.00134
Se2 0.00106 -0.00086 -0.00034
Se3 -0.00147 0.00014 0.00180
Se4 0.01504 -0.00290 0.00117
Se5 0.00196 -0.00310 0.00289
Se6 -0.00296 0.00354 -0.00078
Se7 0.51364 -0.00519 0.00645
Se8 0.00046 0.00047 -0.00035
Se9 0.00300 0.00405 0.00123
Se10 -0.00129 0.00280 -0.00093
Se11 -0.00099 0.00122 0.00612
Se12 -0.01729 0.00450 -0.00051
Pb1 -0.00041 0.00530 -0.00477
Pb2 -0.01179 -0.01170 -0.00341
Ba1 0.00168 0.00706 0.00103
Ba2 -0.00434 -0.00419 0.00985
Ba3 0.00056 0.00078 0.00115
Ba4 -0.01120 -0.00598 -0.02285
Ba5 -0.00030 -0.00035 -0.00037
Ba6 -0.00183 -0.00025 -0.00015
Sr1 0.00206 0.00094 -0.00008
Sr2 -0.01671 -0.01238 0.01491
Sr3 -0.00292 0.02033 0.00036
Sr4 -0.00112 0.00002 0.00046

Se7 moved by -0.00212 0.01485 -0.00001; energy -160025.016739
O1 -0.00342 0.00637 -0.00074
O2 0.00194 -0.00028 -0.00151
O3 -0.00203 0.00091 0.00423
O4 0.00087 0.00231 -0.00274
O5 0.00022 -0.00115 -0.00089
O6 -0.00107 -0.00096 0.00185
O7 0.00505 -0.00011 0.00238
O8 -0.00098 -0.00069 -0.00343
O9 -0.00060 0.00119 0.00320
O10 -0.00021 0.00006 0.00004
O11 0.00296 0.00288 0.00618
O12 0.00077 -0.00167 0.00144
O13 -0.00088 -0.00105 -0.00171
O14 -0.13250 0.09702 -0.00404
O15 -0.00024 -0.00408 0.00217
O16 0.00098 -0.00202 -0.00021
O17 0.00572 0.10011 0.10822
O18 0.00284 -0.00127 0.00382
O19 0.00044 0.00128 0.00562
O20 -0.00171 -0.00082 -0.00281
O21 0.00047 -0.00074 0.00195
O22 0.00183 0.00627 -0.00004
O23 0.00454 -0.00573 0.00137
O24 -0.00477 -0.00687 0.00430
O25 0.00313 0.00348 0.00003
O26 -0.00007 -0.00106 -0.00270
O27 0.00197 -0.00589 0.00136
O28 0.06555 0.30502 -0.10747
O29 0.00170 -0.00144 -0.00683
O30 0.00450 -0.00482 -0.00074
O31 -0.00124 -0.00596 -0.00057
O32 -0.00022 0.00585 -0.00353
O33 0.00038 -0.00364 -0.00208
O34 -0.00155 0.00183 -0.00736
O35 -0.00197 -0.00247 0.00024
O36 -0.00116 -0.00578 0.00077
Se1 -0.00176 0.00132 -0.00270
Se2 0.00124 0.00194 -0.00458
Se3 -0.00210 0.00074 0.00112
Se4 0.00556 -0.00679 0.01375
Se5 -0.00532 0.01142 -0.01100
Se6 -0.00060 0.00346 -0.00346
Se7 0.07802 -0.52876 0.00669
Se8 -0.00047 0.00077 0.00123
Se9 0.00361 0.01350 -0.00290
Se10 -0.00377 0.00923 -0.00009
Se11 0.00042 -0.00021 0.00705
Se12 -0.00674 -0.00895 -0.00008
Pb1 -0.01949 -0.00131 -0.02093
Pb2 0.00747 0.00215 0.00709
Ba1 -0.00577 0.02432 0.01612
Ba2 -0.00030 -0.00629 -0.00430
Ba3 -0.00014 0.00305 0.00139
Ba4 0.00004 -0.00963 -0.00927
Ba5 0.00026 0.00252 -0.00038
Ba6 0.00011 -0.00055 -0.00041
Sr1 -0.00013 -0.00007 -0.00258
Sr2 0.00707 -0.01424 0.00389
Sr3 -0.01016 0.02324 0.00244
Sr4 0.00171 0.00305 0.00212

Se7 moved by 0.00212 -0.01485 0.00001; energy -160025.016866
O1 0.00410 -0.00653 0.00046
O2 -0.00230 -0.00018 0.00177
O3 0.00207 -0.00110 -0.00399
O4 -0.00007 -0.00155 0.00047
O5 -0.00004 0.00084 0.00063
O6 0.00246 0.00100 -0.00133
O7 -0.00596 -0.00039 -0.00159
O8 0.00122 0.00159 0.00350
O9 0.00099 -0.00160 -0.00254
O10 0.00020 -0.00045 -0.00003
O11 -0.00299 -0.00285 -0.00604
O12 -0.00093 0.00116 -0.00204
O13 -0.00030 0.00195 0.00211
O14 0.14137 -0.09806 0.00224
O15 -0.00060 0.00093 -0.00003
O16 -0.00079 0.00210 0.00013
O17 -0.00596 -0.09960 -0.10629
O18 -0.00509 0.00190 -0.00287
O19 0.00023 -0.00063 -0.00507
O20 0.00157 0.00059 0.00405
O21 -0.00083 0.00196 -0.00063
O22 -0.00163 -0.00557 -0.00049
O23 -0.00343 0.00524 -0.00138
O24 0.00561 0.00750 -0.00354
O25 -0.00415 -0.00414 -0.00070
O26 -0.00190 0.00250 0.00204
O27 -0.00215 0.00570 -0.00053
O28 -0.06022 -0.28181 0.09284
O29 -0.00238 0.00140 0.00525
O30 0.00016 0.00297 0.00064
O31 0.00054 0.00570 -0.00009
O32 0.00051 -0.00428 0.00234
O33 0.00023 0.00296 0.00012
O34 0.00038 0.00148 0.00602
O35 0.00102 0.00361 -0.00180
O36 0.00062 0.00470 -0.00116
Se1 0.00258 -0.00029 0.00390
Se2 -0.00133 -0.00095 0.00249
Se3 0.00229 -0.00145 -0.00034
Se4 -0.00614 0.00561 -0.01261
Se5 0.00306 -0.01319 0.01056
Se6 0.00463 -0.00037 0.00051
Se7 -0.09199 0.50570 0.00538
Se8 0.00014 -0.00066 -0.00285
Se9 -0.00102 -0.01222 0.00514
Se10 -0.00096 -0.00526 0.00036
Se11 0.00190 -0.00184 -0.00354
Se12 0.00671 0.00925 -0.00111
Pb1 0.01911 -0.00033 0.02340
Pb2 -0.00793 -0.00645 -0.00426
Ba1 0.00560 -0.02424 -0.01658
Ba2 -0.00071 0.00522 0.00380
Ba3 0.00057 -0.00348 -0.00079
Ba4 0.00066 0.01027 0.00934
Ba5 -0.00014 -0.00262 0.00035
Ba6 -0.00201 0.00024 0.00005
Sr1 0.00189 0.00104 0.00168
Sr2 -0.00762 0.01414 -0.00326
Sr3 0.01074 -0.02341 -0.00290
Sr4 -0.00160 -0.00375 -0.00123

Se7 moved by -0.00066 -0.00456 0.01427; energy -160025.016627
O1 0.00097 -0.00484 0.00148
O2 0.00520 -0.00483 -0.00296
O3 0.00199 0.00501 -0.00819
O4 0.00086 -0.00002 -0.00225
O5 0.00080 -0.00200 -0.00412
O6 0.00153 0.00102 -0.00505
O7 -0.00426 0.00013 -0.00490
O8 -0.00105 -0.00275 -0.00597
O9 -0.00162 0.00026 -0.01118
O10 -0.00047 -0.00109 -0.00277
O11 -0.00133 0.00001 -0.00908
O12 0.00048 0.00343 -0.00550
O13 0.00062 -0.00050 -0.00079
O14 0.01184 -0.02194 0.05269
O15 -0.00039 -0.00082 0.00073
O16 0.00065 -0.00124 0.00034
O17 0.01641 0.08213 0.30128
O18 -0.00273 0.00222 0.00121
O19 0.00002 0.00232 -0.00270
O20 -0.00168 -0.00417 -0.00048
O21 -0.00021 0.00116 0.00353
O22 0.00118 -0.00335 0.00544
O23 -0.00178 0.00002 0.00008
O24 0.00349 0.00467 0.00483
O25 0.00139 -0.00137 0.00396
O26 -0.00058 0.00083 -0.00027
O27 -0.00162 0.00208 0.00297
O28 -0.05201 -0.19401 0.12950
O29 0.00004 -0.00075 0.00084
O30 0.00127 0.00021 0.00082
O31 -0.00038 0.00297 0.00305
O32 -0.00229 0.00150 0.00736
O33 -0.00024 0.00243 -0.00027
O34 -0.00172 -0.00228 0.00148
O35 0.00180 0.00461 -0.00160
O36 0.00138 0.00376 -0.00180
Se1 0.00094 -0.00295 0.00757
Se2 -0.00082 -0.00284 0.01052
Se3 -0.00399 0.00312 0.00226
Se4 -0.00028 0.01249 0.01041
Se5 0.00043 -0.00952 0.00592
Se6 0.00243 -0.00060 -0.00303
Se7 0.01422 0.14252 -0.53109
Se8 -0.00066 0.00226 0.00195
Se9 -0.00206 -0.01294 0.00312
Se10 -0.00086 -0.00056 -0.00144
Se11 -0.00039 -0.00052 0.00232
Se12 -0.00027 0.00318 -0.01508
Pb1 0.02046 -0.00874 0.02716
Pb2 -0.00001 0.00060 -0.00499
Ba1 0.00033 0.01195 -0.01400
Ba2 -0.01604 -0.01102 0.02297
Ba3 0.00034 0.00106 0.00490
Ba4 0.02604 0.00141 0.01143
Ba5 -0.00035 -0.00145 0.00316
Ba6 -0.00018 0.00101 0.00398
Sr1 0.00138 -0.00061 0.00386
Sr2 -0.01970 0.00172 0.00554
Sr3 0.00287 -0.00338 -0.00555
Sr4 -0.00140 -0.00104 -0.00358

Se7 moved by 0.00066 0.00456 -0.01427; energy -160025.016635
O1 -0.00039 0.00470 -0.00201
O2 -0.00554 0.00428 0.00321
O3 -0.00196 -0.00520 0.00844
O4 -0.00005 0.00081 -0.00003
O5 -0.00061 0.00168 0.00386
O6 -0.00013 -0.00101 0.00554
O7 0.00336 -0.00065 0.00569
O8 0.00131 0.00369 0.00605
O9 0.00198 -0.00064 0.01172
O10 0.00045 0.00064 0.00276
O11 0.00132 0.00006 0.00919
O12 -0.00064 -0.00392 0.00486
O13 -0.00176 0.00138 0.00122
O14 -0.01194 0.02293 -0.05385
O15 -0.00045 -0.00232 0.00142
O16 -0.00048 0.00124 -0.00038
O17 -0.01774 -0.07166 -0.28008
O18 0.00049 -0.00155 -0.00022
O19 0.00065 -0.00159 0.00337
O20 0.00156 0.00390 0.00177
O21 -0.00013 0.00009 -0.00218
O22 -0.00099 0.00405 -0.00594
O23 0.00293 -0.00052 -0.00005
O24 -0.00270 -0.00415 -0.00393
O25 -0.00232 0.00067 -0.00462
O26 -0.00139 0.00061 -0.00039
O27 0.00140 -0.00226 -0.00216
O28 0.05472 0.21214 -0.13721
O29 -0.00071 0.00074 -0.00245
O30 0.00337 -0.00204 -0.00094
O31 -0.00029 -0.00322 -0.00375
O32 0.00275 0.00003 -0.00851
O33 0.00084 -0.00314 -0.00173
O34 0.00056 0.00571 -0.00295
O35 -0.00269 -0.00350 0.00002
O36 -0.00189 -0.00480 0.00136
Se1 -0.00012 0.00393 -0.00635
Se2 0.00072 0.00388 -0.01252
Se3 0.00413 -0.00376 -0.00149
Se4 -0.00035 -0.01398 -0.00922
Se5 -0.00276 0.00778 -0.00657
Se6 0.00161 0.00365 0.00004
Se7 -0.01569 -0.17235 0.51641
Se8 0.00032 -0.00209 -0.00359
Se9 0.00456 0.01418 -0.00078
Se10 -0.00385 0.00451 0.00177
Se11 0.00270 -0.00155 0.00122
Se12 0.00007 -0.00275 0.01397
Pb1 -0.02090 0.00730 -0.02474
Pb2 -0.00034 -0.00498 0.00790
Ba1 -0.00034 -0.01224 0.01311
Ba2 0.01476 0.00973 -0.02315
Ba3 0.00009 -0.00146 -0.00426
Ba4 -0.02488 -0.00069 -0.01121
Ba5 0.00047 0.00138 -0.00315
Ba6 -0.00171 -0.00134 -0.00435
Sr1 0.00037 0.00154 -0.00480
Sr2 0.01927 -0.00176 -0.00491
Sr3 -0.00253 0.00349 0.00510
Sr4 0.00150 0.00037 0.00445

Se8 moved by 0.01500 0.00000 0.00000; energy -160025.016700
O1 -0.00277 0.00096 0.00033
O2 -0.01262 -0.00101 -0.00120
O3 0.00048 0.00176 0.00065
O4 0.00538 -0.00029 0.00020
O5 -0.00370 0.00052 0.00005
O6 0.00131 -0.00064 -0.00022
O7 -0.00041 -0.00009 -0.00014
O8 -0.00438 0.00317 0.00589
O9 0.00037 0.00343 0.00016
O10 0.08156 0.07019 -0.02308
O11 -0.00007 -0.00052 -0.00039
O12 0.00029 0.00127 -0.00147
O13 0.34577 -0.07875 0.01906
O14 0.00137 0.00043 0.00018
O15 0.00301 -0.00910 0.00378
O16 -0.00567 0.00018 0.00057
O17 0.00113 0.00002 -0.00043
O18 0.00259 0.00096 -0.00012
O19 -0.00263 0.00077 0.00065
O20 0.06130 0.00535 -0.00079
O21 -0.00004 0.00018 0.00349
O22 -0.00069 0.00023 0.00042
O23 -0.00489 0.00282 -0.00345
O24 -0.00083 0.00210 -0.00038
O25 -0.00182 0.00037 0.00086
O26 0.00295 -0.00108 -0.00564
O27 -0.00206 0.00003 0.00017
O28 0.00088 0.00033 -0.00043
O29 0.00166 0.00104 0.00077
O30 0.00095 -0.00041 0.00031
O31 0.00181 -0.00085 0.00074
O32 -0.00009 0.00113 0.00072
O33 -0.00129 -0.00121 0.00058
O34 -0.00120 0.00166 0.00100
O35 0.00069 0.00019 -0.00011
O36 0.00067 -0.00196 0.00125
Se1 -0.00024 -0.00050 0.00162
Se2 -0.00088 -0.00179 -0.00095
Se3 0.01968 -0.00685 -0.00051
Se4 0.00150 -0.00260 -0.00416
Se5 0.00390 -0.00251 -0.00035
Se6 -0.00099 0.00484 -0.00483
Se7 -0.00122 -0.00167 -0.00027
Se8 -0.53252 0.00796 -0.00328
Se9 0.00049 0.00203 -0.00023
Se10 -0.00140 0.00125 -0.00072
Se11 -0.01074 0.00068 0.00175
Se12 0.00159 -0.00046 -0.00235
Pb1 0.00052 -0.00074 0.00132
Pb2 0.00139 -0.00191 0.00154
Ba1 0.01208 0.00663 0.02310
Ba2 0.00081 -0.00142 0.00006
Ba3 0.01761 0.01214 -0.01533
Ba4 -0.00139 -0.00756 -0.00067
Ba5 0.00046 -0.00495 0.00607
Ba6 0.01396 0.01255 0.00675
Sr1 0.00412 -0.02022 -0.00149
Sr2 -0.00080 -0.00076 -0.00073
Sr3 -0.00116 -0.00057 -0.00056
Sr4 0.00424 0.00324 -0.00980

Se8 moved by -0.01500 0.00000 0.00000; energy -160025.016551
O1 0.00346 -0.00109 -0.00063
O2 0.01236 0.00058 0.00148
O3 -0.00047 -0.00201 -0.00041
O4 -0.00460 0.00115 -0.00243
O5 0.00404 -0.00086 -0.00028
O6 0.00001 0.00070 0.00072
O7 -0.00049 -0.00044 0.00093
O8 0.00465 -0.00231 -0.00590
O9 0.00000 -0.00387 0.00044
O10 -0.08122 -0.07048 0.02294
O11 0.00005 0.00056 0.00052
O12 -0.00042 -0.00174 0.00083
O13 -0.37728 0.09306 -0.01877
O14 0.00010 -0.00044 -0.00153
O15 -0.00383 0.00590 -0.00157
O16 0.00589 -0.00018 -0.00059
O17 -0.00189 0.00071 -0.00023
O18 -0.00483 -0.00033 0.00108
O19 0.00332 -0.00010 0.00002
O20 -0.06214 -0.00503 0.00325
O21 -0.00033 0.00107 -0.00213
O22 0.00091 0.00050 -0.00095
O23 0.00611 -0.00339 0.00352
O24 0.00164 -0.00149 0.00119
O25 0.00095 -0.00110 -0.00152
O26 -0.00489 0.00253 0.00494
O27 0.00188 -0.00024 0.00067
O28 -0.00067 0.00106 -0.00079
O29 -0.00233 -0.00100 -0.00225
O30 0.00373 -0.00145 -0.00043
O31 -0.00255 0.00062 -0.00146
O32 0.00054 0.00043 -0.00183
O33 0.00193 0.00053 -0.00260
O34 0.00004 0.00171 -0.00243
O35 -0.00161 0.00095 -0.00147
O36 -0.00125 0.00088 -0.00166
Se1 0.00104 0.00150 -0.00040
Se2 0.00089 0.00290 -0.00111
Se3 -0.01942 0.00613 0.00126
Se4 -0.00211 0.00128 0.00539
Se5 -0.00626 0.00106 -0.00039
Se6 0.00506 -0.00176 0.00184
Se7 0.00006 -0.00087 0.00108
Se8 0.56295 -0.02216 0.00073
Se9 0.00211 -0.00076 0.00255
Se10 -0.00335 0.00275 0.00103
Se11 0.01300 -0.00287 0.00149
Se12 -0.00188 0.00085 0.00116
Pb1 -0.00082 -0.00086 0.00121
Pb2 -0.00172 -0.00245 0.00137
Ba1 -0.01218 -0.00699 -0.02449
Ba2 -0.00186 0.00013 -0.00044
Ba3 -0.01738 -0.01279 0.01644
Ba4 0.00218 0.00847 0.00105
Ba5 -0.00050 0.00486 -0.00611
Ba6 -0.01574 -0.01261 -0.00700
Sr1 -0.00236 0.02144 0.00060
Sr2 0.00020 0.00078 0.00128
Sr3 0.00157 0.00048 0.00012
Sr4 -0.00430 -0.00396 0.01069

Se8 moved by -0.00212 0.01485 -0.00001; energy -160025.016739
O1 0.00162 -0.00213 -0.00155
O2 0.00393 0.00358 0.00045
O3 -0.00076 -0.00544 0.00090
O4 -0.00036 0.00072 -0.00829
O5 -0.00162 0.00611 -0.00255
O6 -0.00090 -0.00225 0.00129
O7 -0.00010 -0.00309 0.00029
O8 0.00231 -0.00060 -0.00613
O9 -0.00074 -0.00621 0.00024
O10 0.06161 0.28981 -0.09075
O11 0.00180 -0.00323 -0.00020
O12 0.00209 -0.00721 0.00087
O13 -0.15002 0.10595 -0.00525
O14 0.00057 -0.00150 -0.00263
O15 -0.00514 -0.00937 0.00538
O16 0.00158 0.00636 0.00055
O17 -0.00244 -0.00054 -0.00450
O18 0.00303 -0.00540 0.00172
O19 0.00134 -0.00132 0.00102
O20 0.00112 0.09752 0.10517
O21 -0.00033 0.00076 0.00629
O22 0.00137 -0.00174 -0.00076
O23 0.00464 -0.00197 0.00336
O24 0.00060 -0.00229 0.00135
O25 0.00150 -0.00055 -0.00192
O26 -0.00390 0.00521 -0.00150
O27 0.00082 -0.00046 0.00149
O28 -0.00023 0.00118 -0.00069
O29 -0.00096 -0.00084 -0.00381
O30 0.00312 0.00105 0.00190
O31 -0.00153 0.00168 0.00206
O32 0.00027 -0.00031 -0.00128
O33 0.00315 0.00022 0.00075
O34 -0.00036 0.00319 -0.00147
O35 -0.00185 -0.00005 0.00065
O36 -0.00252 -0.00019 0.00391
Se1 -0.00035 0.00830 -0.00082
Se2 0.00229 0.01122 -0.00443
Se3 -0.00849 -0.01004 0.00001
Se4 -0.00134 0.00043 0.00543
Se5 -0.00389 0.00148 -0.00198
Se6 -0.00209 0.01465 -0.01169
Se7 -0.00090 -0.00054 0.00294
Se8 0.09879 -0.52082 -0.00886
Se9 0.00289 0.00216 -0.00217
Se10 -0.00282 0.00161 -0.00230
Se11 0.00490 -0.00755 0.01367
Se12 -0.00237 0.00105 0.00048
Pb1 0.00012 0.00160 0.00055
Pb2 0.00142 -0.00170 0.00085
Ba1 -0.00009 -0.01134 -0.00878
Ba2 0.00113 0.00349 0.00155
Ba3 0.00847 -0.01347 0.00194
Ba4 -0.00567 0.02489 0.01694
Ba5 -0.01200 0.00195 -0.01549
Ba6 0.00915 0.00515 0.00598
Sr1 -0.00981 0.02463 0.00288
Sr2 -0.00069 0.00281 0.00129
Sr3 -0.00061 -0.00017 -0.00237
Sr4 -0.00072 -0.00645 -0.00198

Se8 moved by 0.00212 -0.01485 0.00001; energy -160025.016644
O1 -0.00098 0.00203 0.00127
O2 -0.00423 -0.00415 -0.00019
O3 0.00082 0.00526 -0.00069
O4 0.00117 0.00013 0.00597
O5 0.00202 -0.00646 0.00236
O6 0.00232 0.00226 -0.00080
O7 -0.00082 0.00256 0.00049
O8 -0.00207 0.00157 0.00626
O9 0.00115 0.00585 0.00031
O10 -0.06754 -0.31279 0.10375
O11 -0.00186 0.00328 0.00031
O12 -0.00230 0.00675 -0.00152
O13 0.14058 -0.10359 0.00598
O14 0.00097 0.00150 0.00132
O15 0.00428 0.00624 -0.00322
O16 -0.00140 -0.00633 -0.00061
O17 0.00176 0.00123 0.00388
O18 -0.00522 0.00607 -0.00074
O19 -0.00068 0.00203 -0.00034
O20 -0.00163 -0.09743 -0.10619
O21 -0.00005 0.00050 -0.00482
O22 -0.00121 0.00241 0.00025
O23 -0.00347 0.00152 -0.00335
O24 0.00021 0.00295 -0.00057
O25 -0.00241 -0.00022 0.00125
O26 0.00189 -0.00373 0.00082
O27 -0.00104 0.00029 -0.00071
O28 0.00045 0.00015 -0.00054
O29 0.00027 0.00088 0.00228
O30 0.00151 -0.00289 -0.00204
O31 0.00084 -0.00189 -0.00282
O32 0.00016 0.00186 0.00015
O33 -0.00256 -0.00093 -0.00274
O34 -0.00080 0.00021 0.00008
O35 0.00094 0.00117 -0.00225
O36 0.00200 -0.00088 -0.00433
Se1 0.00118 -0.00733 0.00208
Se2 -0.00240 -0.01020 0.00248
Se3 0.00844 0.00952 0.00084
Se4 0.00075 -0.00180 -0.00429
Se5 0.00161 -0.00302 0.00125
Se6 0.00611 -0.01134 0.00847
Se7 -0.00029 -0.00196 -0.00216
Se8 -0.08479 0.54158 -0.00381
Se9 -0.00031 -0.00087 0.00454
Se10 -0.00191 0.00231 0.00262
Se11 -0.00260 0.00532 -0.01013
Se12 0.00211 -0.00060 -0.00165
Pb1 -0.00041 -0.00319 0.00202
Pb2 -0.00169 -0.00266 0.00204
Ba1 0.00025 0.01113 0.00819
Ba2 -0.00222 -0.00470 -0.00194
Ba3 -0.00803 0.01318 -0.00143
Ba4 0.00670 -0.02456 -0.01700
Ba5 0.01219 -0.00199 0.01556
Ba6 -0.01086 -0.00553 -0.00628
Sr1 0.01133 -0.02361 -0.00377
Sr2 0.00009 -0.00278 -0.00072
Sr3 0.00096 0.00005 0.00191
Sr4 0.00076 0.00564 0.00296

Se8 moved by -0.00066 -0.00456 0.01427; energy -160025.016578
O1 0.00100 -0.00011 -0.00070
O2 0.00266 -0.00137 0.00481
O3 0.00124 0.00378 -0.00131
O4 -0.00091 -0.00216 0.00124
O5 -0.00280 0.00042 0.00813
O6 0.00288 0.00345 -0.00084
O7 -0.00130 0.00171 0.00014
O8 0.00032 -0.00063 0.00136
O9 0.00036 0.00342 0.00297
O10 -0.05486 -0.21102 0.13333
O11 -0.00144 0.00093 0.00017
O12 -0.00204 0.00325 0.00160
O13 0.02509 -0.02518 0.05441
O14 0.00169 -0.00070 -0.00155
O15 0.00232 0.00446 0.00506
O16 0.00335 -0.00411 0.00577
O17 -0.00193 -0.00354 -0.00108
O18 -0.00384 0.00124 0.00030
O19 0.00067 0.00125 0.00229
O20 0.00575 0.06919 0.29773
O21 0.00000 0.00204 -0.00336
O22 0.00057 -0.00081 -0.00014
O23 -0.00088 0.00147 0.00070
O24 0.00017 0.00156 -0.00050
O25 0.00476 -0.00494 -0.00362
O26 -0.00172 -0.00301 -0.00117
O27 0.00039 0.00265 -0.00416
O28 -0.00048 0.00006 -0.00313
O29 -0.00190 -0.00300 -0.00613
O30 0.00247 -0.00034 -0.00429
O31 -0.00254 0.00024 -0.01181
O32 0.00120 -0.00077 -0.00479
O33 -0.00112 -0.00023 -0.00612
O34 0.00007 0.00103 -0.00228
O35 0.00005 0.00129 -0.00565
O36 0.00221 0.00476 -0.00876
Se1 0.00167 -0.00241 0.00054
Se2 -0.00273 -0.01027 0.00148
Se3 -0.00148 0.00334 -0.01627
Se4 -0.00185 0.00007 0.00129
Se5 -0.00085 -0.00317 -0.00118
Se6 0.00396 -0.00720 0.00598
Se7 -0.00089 0.00043 0.00303
Se8 0.01709 0.17218 -0.52404
Se9 0.00014 -0.00276 0.01265
Se10 -0.00292 0.00003 0.00641
Se11 0.00322 0.00929 0.00892
Se12 -0.00394 0.00406 0.00147
Pb1 -0.00064 -0.00203 0.00512
Pb2 0.00065 -0.00237 0.00689
Ba1 0.02413 0.00193 0.01012
Ba2 -0.00231 -0.00179 -0.00411
Ba3 -0.02042 0.00081 0.00837
Ba4 0.00193 0.01063 -0.01382
Ba5 0.01355 -0.00824 0.01907
Ba6 0.00031 0.00292 -0.00467
Sr1 0.00339 -0.00296 -0.00563
Sr2 -0.00012 0.00133 0.00422
Sr3 0.00073 -0.00139 0.00378
Sr4 -0.01407 -0.00873 0.02175

Se8 moved by 0.00066 0.00456 -0.01427; energy -160025.016558
O1 -0.00035 0.00000 0.00042
O2 -0.00302 0.00085 -0.00456
O3 -0.00121 -0.00399 0.00157
O4 0.00172 0.00290 -0.00343
O5 0.00294 -0.00072 -0.00837
O6 -0.00151 -0.00342 0.00135
O7 0.00039 -0.00222 0.00067
O8 -0.00010 0.00157 -0.00120
O9 0.00003 -0.00379 -0.00237
O10 0.05204 0.19440 -0.12766
O11 0.00140 -0.00088 -0.00004
O12 0.00187 -0.00373 -0.00223
O13 -0.02474 0.02506 -0.05401
O14 -0.00019 0.00070 0.00022
O15 -0.00314 -0.00751 -0.00306
O16 -0.00319 0.00415 -0.00587
O17 0.00123 0.00428 0.00041
O18 0.00162 -0.00057 0.00065
O19 -0.00003 -0.00057 -0.00164
O20 -0.00391 -0.07916 -0.31965
O21 -0.00038 -0.00083 0.00471
O22 -0.00037 0.00154 -0.00041
O23 0.00204 -0.00197 -0.00073
O24 0.00064 -0.00091 0.00127
O25 -0.00572 0.00425 0.00296
O26 -0.00022 0.00447 0.00066
O27 -0.00061 -0.00285 0.00499
O28 0.00072 0.00134 0.00191
O29 0.00119 0.00300 0.00462
O30 0.00217 -0.00154 0.00417
O31 0.00190 -0.00049 0.01121
O32 -0.00077 0.00232 0.00367
O33 0.00171 -0.00046 0.00414
O34 -0.00123 0.00233 0.00089
O35 -0.00097 -0.00014 0.00410
O36 -0.00274 -0.00584 0.00835
Se1 -0.00086 0.00340 0.00066
Se2 0.00270 0.01133 -0.00356
Se3 0.00157 -0.00406 0.01700
Se4 0.00126 -0.00142 -0.00019
Se5 -0.00144 0.00166 0.00048
Se6 0.00011 0.01048 -0.00906
Se7 -0.00030 -0.00299 -0.00222
Se8 -0.01792 -0.14524 0.54012
Se9 0.00245 0.00399 -0.01040
Se10 -0.00181 0.00393 -0.00611
Se11 -0.00086 -0.01127 -0.00548
Se12 0.00371 -0.00370 -0.00262
Pb1 0.00035 0.00043 -0.00260
Pb2 -0.00094 -0.00198 -0.00398
Ba1 -0.02447 -0.00224 -0.01087
Ba2 0.00125 0.00056 0.00374
Ba3 0.02071 -0.00117 -0.00782
Ba4 -0.00106 -0.00995 0.01421
Ba5 -0.01335 0.00803 -0.01899
Ba6 -0.00220 -0.00327 0.00429
Sr1 -0.00163 0.00372 0.00471
Sr2 -0.00049 -0.00132 -0.00369
Sr3 -0.00038 0.00133 -0.00420
Sr4 0.01442 0.00812 -0.02114

Se9 moved by 0.01500 0.00000 0.00000; energy -160025.016649
O1 0.00083 -0.00104 -0.00041
O2 -0.00166 -0.00003 0.00060
O3 0.00376 -0.00014 0.00221
O4 0.00117 0.00248 -0.00105
O5 -0.00159 -0.00125 0.00165
O6 0.00482 -0.00254 -0.00561
O7 -0.00541 0.00269 0.00538
O8 0.00019 0.00071 -0.00056
O9 0.00244 0.00086 0.00178
O10 0.00100 -0.00156 0.00109
O11 -0.00332 0.00082 -0.00051
O12 -0.00079 0.00019 0.00118
O13 0.00071 0.00006 0.00074
O14 0.00384 0.00029 -0.00096
O15 0.00047 -0.00186 0.00137
O16 -0.00131 -0.00002 -0.00033
O17 -0.00004 0.00018 0.00151
O18 -0.00070 0.00088 0.00114
O19 0.00020 0.00068 0.00120
O20 0.00171 -0.00094 0.00089
O21 0.00158 0.00115 0.00036
O22 -0.00087 0.00234 -0.00090
O23 -0.00024 0.00024 0.00104
O24 -0.00018 0.00034 0.00070
O25 -0.00709 0.00322 -0.00384
O26 0.00008 -0.00005 -0.00100
O27 -0.00513 -0.00092 0.00100
O28 0.00308 -0.00492 0.00124
O29 -0.00013 0.00322 -0.00050
O30 -0.00911 -0.00197 -0.00128
O31 0.06202 0.00975 0.01470
O32 -0.00258 0.00134 0.00109
O33 -0.00421 -0.00017 -0.00075
O34 -0.00024 0.00311 -0.00161
O35 0.37450 -0.09159 0.01569
O36 0.07887 0.06571 -0.02661
Se1 0.00236 -0.00167 -0.00335
Se2 -0.01312 0.00303 -0.00083
Se3 0.00109 -0.00100 -0.00057
Se4 -0.00125 -0.00169 0.00152
Se5 0.00035 -0.00143 -0.00172
Se6 0.00134 0.00078 -0.00210
Se7 -0.00238 0.00078 -0.00247
Se8 -0.00098 0.00159 -0.00159
Se9 -0.55091 0.02317 -0.00382
Se10 0.01503 -0.00216 -0.00131
Se11 -0.00059 -0.00398 0.00163
Se12 0.00472 -0.00236 -0.00132
Pb1 0.00986 0.00763 0.00516
Pb2 0.00097 -0.00275 0.00167
Ba1 0.00401 0.00404 -0.01142
Ba2 0.00036 -0.00062 -0.00009
Ba3 0.00175 -0.00543 0.00750
Ba4 -0.00081 -0.00036 0.00005
Ba5 0.01908 0.01253 -0.01810
Ba6 -0.00064 0.00021 0.00003
Sr1 0.00060 -0.00038 -0.00123
Sr2 0.00184 -0.01998 -0.00075
Sr3 -0.00124 -0.00716 -0.00134
Sr4 0.01195 0.00592 0.02382

Se9 moved by -0.01500 0.00000 0.00000; energy -160025.016761
O1 -0.00019 0.00097 0.00014
O2 0.00129 -0.00049 -0.00034
O3 -0.00369 -0.00009 -0.00200
O4 -0.00032 -0.00163 -0.00123
O5 0.00174 0.00091 -0.00188
O6 -0.00349 0.00257 0.00612
O7 0.00447 -0.00315 -0.00448
O8 0.00005 0.00023 0.00066
O9 -0.00207 -0.00125 -0.00122
O10 -0.00098 0.00111 -0.00110
O11 0.00326 -0.00074 0.00066
O12 0.00063 -0.00066 -0.00178
O13 -0.00184 0.00081 -0.00031
O14 -0.00234 -0.00024 -0.00038
O15 -0.00128 -0.00127 0.00078
O16 0.00145 0.00004 0.00026
O17 -0.00068 0.00053 -0.00217
O18 -0.00152 -0.00019 -0.00017
O19 0.00046 0.00000 -0.00054
O20 -0.00178 0.00066 0.00040
O21 -0.00189 0.00010 0.00099
O22 0.00105 -0.00157 0.00034
O23 0.00134 -0.00074 -0.00103
O24 0.00098 0.00031 0.00007
O25 0.00606 -0.00385 0.00312
O26 -0.00201 0.00146 0.00033
O27 0.00488 0.00075 -0.00023
O28 -0.00285 0.00638 -0.00253
O29 -0.00054 -0.00314 -0.00103
O30 0.01367 0.00001 0.00113
O31 -0.06227 -0.01081 -0.01691
O32 0.00300 0.00023 -0.00220
O33 0.00469 -0.00050 -0.00126
O34 -0.00097 0.00027 0.00020
O35 -0.34563 0.07915 -0.01724
O36 -0.07974 -0.06701 0.02639
Se1 -0.00153 0.00262 0.00448
Se2 0.01307 -0.00190 -0.00097
Se3 -0.00090 0.00032 0.00134
Se4 0.00068 0.00031 -0.00038
Se5 -0.00262 -0.00008 0.00103
Se6 0.00269 0.00223 -0.00088
Se7 0.00117 -0.00338 0.00331
Se8 0.00063 -0.00141 -0.00005
Se9 0.52337 -0.00729 0.00732
Se10 -0.01984 0.00615 0.00164
Se11 0.00279 0.00176 0.00190
Se12 -0.00490 0.00268 0.00018
Pb1 -0.01014 -0.00935 -0.00268
Pb2 -0.00131 -0.00156 0.00125
Ba1 -0.00388 -0.00422 0.01058
Ba2 -0.00142 -0.00063 -0.00029
Ba3 -0.00116 0.00503 -0.00681
Ba4 0.00167 0.00102 0.00026
Ba5 -0.01871 -0.01237 0.01757
Ba6 -0.00125 -0.00052 -0.00041
Sr1 0.00114 0.00133 0.00030
Sr2 -0.00248 0.01974 0.00124
Sr3 0.00172 0.00682 0.00083
Sr4 -0.01174 -0.00646 -0.02233

Se9 moved by -0.00212 0.01485 -0.00001; energy -160025.016667
O1 0.00268 -0.00414 -0.00049
O2 0.00141 0.00152 0.00213
O3 -0.00077 -0.00086 -0.00567
O4 -0.00064 -0.00463 0.00013
O5 0.00297 0.00060 0.00103
O6 -0.00158 0.00447 -0.00039
O7 0.00137 -0.00131 -0.00526
O8 0.00044 -0.00261 -0.00028
O9 -0.00062 -0.00147 -0.00277
O10 -0.00229 0.00020 0.00379
O11 0.00084 -0.00167 -0.00208
O12 0.00027 0.00136 -0.00122
O13 -0.00167 -0.00023 0.00153
O14 0.00460 -0.00548 0.00040
O15 -0.00078 -0.00120 0.00101
O16 0.00079 -0.00039 0.00112
O17 -0.00028 0.00111 0.00454
O18 -0.00085 -0.00095 -0.00120
O19 0.00056 -0.00078 -0.00062
O20 -0.00144 0.00156 0.00275
O21 -0.00212 -0.00056 -0.00337
O22 0.00030 -0.00254 0.00089
O23 0.00305 -0.00055 -0.00176
O24 0.00070 -0.00188 0.00023
O25 0.00457 -0.00273 0.00328
O26 -0.00301 -0.00153 0.00020
O27 0.00208 0.00529 0.00076
O28 -0.00572 -0.00694 0.00281
O29 -0.00158 -0.00609 -0.00086
O30 0.00561 0.00252 0.00028
O31 0.00939 0.11224 0.11821
O32 0.00104 -0.00098 0.00002
O33 -0.00091 0.00496 -0.00329
O34 0.00223 -0.00604 0.00056
O35 -0.14462 0.10626 -0.00607
O36 0.06349 0.29894 -0.11758
Se1 -0.00025 0.00128 0.00530
Se2 0.00409 -0.00356 0.00932
Se3 -0.00093 -0.00038 -0.00169
Se4 -0.00168 0.00769 -0.00066
Se5 -0.00368 0.00048 0.00047
Se6 0.00140 0.00220 0.00096
Se7 -0.00377 0.01067 -0.00937
Se8 0.00133 0.00158 -0.00364
Se9 0.08462 -0.53878 0.01065
Se10 -0.00898 -0.00715 -0.00014
Se11 0.00418 0.01115 -0.00302
Se12 -0.00310 0.00285 -0.00205
Pb1 0.00610 0.00309 0.00616
Pb2 0.00232 0.00197 0.00340
Ba1 -0.00050 -0.00698 -0.00417
Ba2 0.00034 -0.00033 -0.00019
Ba3 -0.01259 0.00124 -0.01536
Ba4 -0.00027 0.00015 -0.00197
Ba5 0.00750 -0.01457 0.00326
Ba6 -0.00066 0.00169 -0.00058
Sr1 0.00042 0.00354 0.00062
Sr2 -0.00995 0.02357 0.00299
Sr3 -0.00565 0.02412 0.01642
Sr4 0.00022 -0.01104 -0.00948

Se9 moved by 0.00212 -0.01485 0.00001; energy -160025.016737
O1 -0.00198 0.00403 0.00023
O2 -0.00174 -0.00205 -0.00185
O3 0.00082 0.00064 0.00597
O4 0.00144 0.00541 -0.00238
O5 -0.00277 -0.00091 -0.00131
O6 0.00298 -0.00448 0.00089
O7 -0.00226 0.00074 0.00604
O8 -0.00019 0.00354 0.00040
O9 0.00100 0.00107 0.00336
O10 0.00226 -0.00066 -0.00379
O11 -0.00086 0.00172 0.00223
O12 -0.00044 -0.00186 0.00057
O13 0.00052 0.00111 -0.00108
O14 -0.00314 0.00551 -0.00176
O15 -0.00006 -0.00188 0.00115
O16 -0.00062 0.00039 -0.00114
O17 -0.00044 -0.00042 -0.00531
O18 -0.00141 0.00164 0.00214
O19 0.00010 0.00148 0.00129
O20 0.00133 -0.00186 -0.00142
O21 0.00171 0.00182 0.00467
O22 -0.00011 0.00325 -0.00143
O23 -0.00191 0.00009 0.00178
O24 0.00013 0.00258 0.00053
O25 -0.00552 0.00197 -0.00394
O26 0.00097 0.00300 -0.00086
O27 -0.00228 -0.00551 0.00007
O28 0.00600 0.00830 -0.00405
O29 0.00085 0.00608 -0.00062
O30 -0.00104 -0.00431 -0.00041
O31 -0.00947 -0.11240 -0.11533
O32 -0.00060 0.00252 -0.00116
O33 0.00136 -0.00565 0.00124
O34 -0.00334 0.00939 -0.00195
O35 0.15230 -0.10688 0.00417
O36 -0.05870 -0.27941 0.10340
Se1 0.00107 -0.00028 -0.00409
Se2 -0.00416 0.00470 -0.01138
Se3 0.00109 -0.00025 0.00246
Se4 0.00107 -0.00903 0.00176
Se5 0.00138 -0.00204 -0.00119
Se6 0.00267 0.00079 -0.00391
Se7 0.00261 -0.01348 0.01044
Se8 -0.00166 -0.00142 0.00195
Se9 -0.09634 0.52120 0.00207
Se10 0.00447 0.01106 0.00041
Se11 -0.00183 -0.01324 0.00643
Se12 0.00282 -0.00242 0.00090
Pb1 -0.00654 -0.00464 -0.00372
Pb2 -0.00259 -0.00640 -0.00046
Ba1 0.00054 0.00689 0.00323
Ba2 -0.00143 -0.00092 -0.00017
Ba3 0.01295 -0.00171 0.01594
Ba4 0.00119 0.00054 0.00230
Ba5 -0.00744 0.01436 -0.00311
Ba6 -0.00123 -0.00201 0.00017
Sr1 0.00131 -0.00261 -0.00159
Sr2 0.00956 -0.02364 -0.00249
Sr3 0.00587 -0.02387 -0.01648
Sr4 -0.00028 0.01039 0.01017

Se9 moved by -0.00066 -0.00456 0.01427; energy -160025.016587
O1 -0.00144 0.00140 0.00048
O2 0.00054 0.00081 -0.00537
O3 -0.00084 -0.00318 0.00215
O4 0.00201 0.00460 -0.00311
O5 -0.00134 -0.00014 -0.00524
O6 0.00064 -0.00460 0.00107
O7 -0.00014 -0.00121 0.00186
O8 -0.00058 0.00268 -0.00024
O9 -0.00076 -0.00313 -0.00487
O10 0.00264 0.00505 -0.00822
O11 0.00046 0.00004 0.00007
O12 0.00047 -0.00097 -0.00194
O13 -0.00035 0.00113 -0.00482
O14 -0.00109 0.00033 -0.00029
O15 -0.00110 -0.00262 -0.00137
O16 0.00068 0.00252 -0.00397
O17 -0.00055 0.00273 -0.00232
O18 -0.00040 -0.00074 -0.00054
O19 0.00111 -0.00131 -0.00343
O20 -0.00177 0.00065 -0.01115
O21 -0.00299 -0.00402 0.00075
O22 0.00013 0.00110 -0.00042
O23 0.00687 -0.00458 -0.00311
O24 0.00146 -0.00146 0.00145
O25 -0.00181 0.00131 0.00074
O26 0.00180 0.00452 -0.00042
O27 0.00043 -0.00358 0.00552
O28 0.00290 0.00336 0.00348
O29 0.00052 0.00404 0.00179
O30 0.00422 -0.00172 0.00382
O31 0.02623 0.09357 0.29877
O32 0.00003 0.00152 0.00202
O33 -0.00157 0.00004 0.00673
O34 -0.00320 0.00619 0.00101
O35 0.01561 -0.02265 0.05238
O36 -0.05630 -0.20650 0.14396
Se1 -0.00104 0.00108 0.00096
Se2 0.00036 0.01104 0.00541
Se3 -0.00049 -0.00206 0.00642
Se4 0.00124 -0.00450 0.00062
Se5 -0.00553 0.00306 0.00105
Se6 0.00208 0.00355 0.00043
Se7 0.00048 -0.00912 0.00441
Se8 -0.00189 -0.00389 0.01051
Se9 0.01411 0.15049 -0.53362
Se10 -0.00204 0.00399 -0.01332
Se11 -0.00252 -0.01427 0.00563
Se12 0.00018 -0.00193 -0.00193
Pb1 -0.00022 0.00142 -0.00392
Pb2 -0.00189 -0.00269 -0.00433
Ba1 -0.01664 -0.01089 0.02080
Ba2 0.00012 -0.00017 0.00345
Ba3 0.01513 -0.00821 0.02084
Ba4 0.00092 -0.00099 0.00391
Ba5 -0.02183 0.00180 0.00818
Ba6 -0.00123 -0.00100 0.00304
Sr1 0.00099 0.00174 0.00379
Sr2 0.00228 -0.00408 -0.00448
Sr3 0.00071 0.01030 -0.01536
Sr4 0.02419 0.00016 0.01032

Se9 moved by 0.00066 0.00456 -0.01427; energy -160025.016575
O1 0.00211 -0.00149 -0.00076
O2 -0.00085 -0.00130 0.00561
O3 0.00089 0.00304 -0.00197
O4 -0.00119 -0.00380 0.00083
O5 0.00154 -0.00018 0.00497
O6 0.00068 0.00461 -0.00077
O7 -0.00074 0.00067 -0.00112
O8 0.00083 -0.00178 0.00032
O9 0.00115 0.00277 0.00545
O10 -0.00268 -0.00549 0.00822
O11 -0.00048 0.00001 0.00007
O12 -0.00064 0.00051 0.00129
O13 -0.00078 -0.00028 0.00522
O14 0.00258 -0.00033 -0.00102
O15 0.00025 -0.00054 0.00352
O16 -0.00051 -0.00251 0.00392
O17 -0.00016 -0.00196 0.00167
O18 -0.00184 0.00142 0.00150
O19 -0.00044 0.00200 0.00410
O20 0.00162 -0.00091 0.01232
O21 0.00260 0.00523 0.00062
O22 0.00006 -0.00038 -0.00010
O23 -0.00568 0.00404 0.00312
O24 -0.00065 0.00210 -0.00066
O25 0.00088 -0.00204 -0.00135
O26 -0.00378 -0.00309 -0.00026
O27 -0.00064 0.00338 -0.00466
O28 -0.00270 -0.00216 -0.00461
O29 -0.00122 -0.00403 -0.00333
O30 0.00045 -0.00012 -0.00395
O31 -0.02686 -0.08334 -0.27946
O32 0.00043 0.00004 -0.00314
O33 0.00222 -0.00076 -0.00875
O34 0.00204 -0.00281 -0.00243
O35 -0.01808 0.02482 -0.05397
O36 0.05870 0.22324 -0.15199
Se1 0.00185 -0.00010 0.00029
Se2 -0.00047 -0.01011 -0.00739
Se3 0.00064 0.00140 -0.00564
Se4 -0.00183 0.00315 0.00054
Se5 0.00319 -0.00454 -0.00178
Se6 0.00198 -0.00049 -0.00340
Se7 -0.00168 0.00641 -0.00360
Se8 0.00154 0.00410 -0.01209
Se9 -0.01303 -0.17839 0.52363
Se10 -0.00264 0.00001 0.01370
Se11 0.00479 0.01216 -0.00210
Se12 -0.00046 0.00234 0.00075
Pb1 -0.00014 -0.00304 0.00643
Pb2 0.00159 -0.00169 0.00725
Ba1 0.01638 0.01058 -0.02144
Ba2 -0.00121 -0.00109 -0.00383
Ba3 -0.01482 0.00792 -0.02032
Ba4 -0.00002 0.00162 -0.00363
Ba5 0.02215 -0.00195 -0.00810
Ba6 -0.00065 0.00070 -0.00341
Sr1 0.00074 -0.00078 -0.00471
Sr2 -0.00290 0.00429 0.00501
Sr3 -0.00034 -0.01037 0.01491
Sr4 -0.02379 -0.00077 -0.00952

Se10 moved by 0.01500 0.00000 0.00000; energy -160025.016943
O1 0.00413 0.00168 -0.00141
O2 0.00097 -0.00028 0.00086
O3 -0.00064 -0.00028 0.00057
O4 -0.00065 0.00223 -0.00233
O5 0.00183 -0.00069 0.00074
O6 -0.00021 0.00097 0.00116
O7 0.00107 -0.00003 0.00040
O8 0.00030 -0.00011 0.00224
O9 -0.00001 0.00019 0.00147
O10 -0.00151 -0.00017 -0.00012
O11 0.00068 0.00049 0.00116
O12 0.00079 -0.00053 0.00010
O13 -0.00196 0.00065 0.00049
O14 0.00078 -0.00022 -0.00099
O15 -0.00093 -0.00208 0.00266
O16 0.00085 -0.00116 0.00083
O17 -0.00021 0.00083 -0.00056
O18 -0.00404 0.00101 0.00132
O19 0.00271 0.00103 0.00167
O20 -0.00120 -0.00067 0.00174
O21 -0.00499 0.00288 0.00592
O22 0.00004 0.00380 0.00160
O23 0.00495 -0.00249 -0.00673
O24 0.00465 -0.00133 0.00209
O25 -0.00035 0.00042 -0.00079
O26 -0.00651 0.00303 -0.00413
O27 0.08236 0.07671 -0.03309
O28 0.00054 0.00288 -0.00187
O29 -0.00407 -0.00013 -0.00151
O30 0.31943 -0.05727 0.01249
O31 -0.00430 0.00030 -0.00048
O32 0.00028 0.00790 -0.00069
O33 0.06002 0.01094 0.01200
O34 0.00217 -0.00619 0.00251
O35 -0.01188 0.00009 -0.00202
O36 -0.00538 -0.00138 0.00046
Se1 -0.00035 0.00000 -0.00011
Se2 0.00144 -0.00023 -0.00254
Se3 -0.00063 0.00050 -0.00079
Se4 -0.00263 0.00316 -0.00277
Se5 -0.01467 0.00259 0.00110
Se6 0.00379 0.00027 -0.00686
Se7 -0.00166 -0.00283 0.00142
Se8 0.00080 -0.00023 -0.00146
Se9 0.01875 -0.00366 0.00090
Se10 -0.49843 -0.01232 0.00157
Se11 0.00605 -0.00229 0.00278
Se12 -0.00023 -0.00457 -0.00187
Pb1 -0.00207 -0.00965 0.00197
Pb2 0.00591 -0.03562 0.00080
Ba1 0.00124 -0.00635 0.00707
Ba2 -0.00109 -0.00131 -0.00168
Ba3 0.00468 0.00383 -0.01046
Ba4 0.00106 0.00024 -0.00011
Ba5 0.01071 0.00651 0.02115
Ba6 -0.00248 -0.00069 -0.00017
Sr1 0.00204 0.00073 -0.00027
Sr2 0.00143 -0.00118 0.00079
Sr3 0.01165 0.00950 0.00432
Sr4 0.01501 0.01053 -0.01255

Se10 moved by -0.01500 0.00000 0.00000; energy -160025.016874
O1 -0.00344 -0.00188 0.00114
O2 -0.00132 -0.00022 -0.00061
O3 0.00072 0.00012 -0.00033
O4 0.00146 -0.00149 0.00010
O5 -0.00168 0.00038 -0.00101
O6 0.00168 -0.00094 -0.00065
O7 -0.00204 -0.00048 0.00041
O8 -0.00004 0.00105 -0.00216
O9 0.00042 -0.00055 -0.00086
O10 0.00152 -0.00028 0.00013
O11 -0.00075 -0.00045 -0.00105
O12 -0.00099 0.00005 -0.00073
O13 0.00085 0.00023 -0.00007
O14 0.00074 0.00022 -0.00035
O15 0.00008 -0.00106 -0.00054
O16 -0.00072 0.00117 -0.00087
O17 -0.00049 -0.00012 -0.00011
O18 0.00182 -0.00034 -0.00038
O19 -0.00200 -0.00031 -0.00097
O20 0.00111 0.00042 -0.00050
O21 0.00462 -0.00171 -0.00464
O22 0.00010 -0.00317 -0.00213
O23 -0.00370 0.00197 0.00671
O24 -0.00385 0.00205 -0.00128
O25 -0.00067 -0.00112 0.00012
O26 0.00455 -0.00164 0.00348
O27 -0.08206 -0.07681 0.03379
O28 -0.00027 -0.00149 0.00066
O29 0.00340 0.00013 -0.00001
O30 -0.34246 0.06746 -0.01217
O31 0.00374 -0.00057 -0.00023
O32 0.00013 -0.00643 -0.00044
O33 -0.05990 -0.01099 -0.01254
O34 -0.00328 0.00951 -0.00386
O35 0.01105 0.00112 0.00047
O36 0.00488 0.00024 -0.00081
Se1 0.00121 0.00099 0.00132
Se2 -0.00157 0.00122 0.00048
Se3 0.00081 -0.00116 0.00157
Se4 0.00201 -0.00449 0.00390
Se5 0.01226 -0.00423 -0.00211
Se6 0.00027 0.00279 0.00397
Se7 0.00046 0.00030 -0.00061
Se8 -0.00115 0.00041 -0.00017
Se9 -0.01611 0.00495 0.00142
Se10 0.52159 0.00329 -0.00294
Se11 -0.00377 0.00028 0.00068
Se12 0.00011 0.00510 0.00069
Pb1 0.00168 0.00834 0.00062
Pb2 -0.00623 0.03166 0.00217
Ba1 -0.00144 0.00608 -0.00792
Ba2 0.00001 0.00007 0.00131
Ba3 -0.00442 -0.00429 0.01110
Ba4 -0.00016 0.00042 0.00040
Ba5 -0.01065 -0.00672 -0.02172
Ba6 0.00063 0.00039 -0.00022
Sr1 -0.00033 0.00023 -0.00067
Sr2 -0.00202 0.00115 -0.00025
Sr3 -0.01125 -0.00944 -0.00467
Sr4 -0.01513 -0.01143 0.01393

Se10 moved by -0.00212 0.01485 -0.00001; energy -160025.016880
O1 0.00528 -0.00801 0.00127
O2 -0.00117 -0.00140 0.00152
O3 0.00079 -0.00227 0.00012
O4 0.00051 -0.00208 0.00048
O5 -0.00100 0.00106 0.00227
O6 0.00304 -0.00004 -0.00144
O7 -0.00182 -0.00072 -0.00227
O8 0.00036 0.00101 0.00419
O9 0.00031 -0.00123 -0.00060
O10 0.00074 -0.00062 0.00092
O11 -0.00141 -0.00133 -0.00332
O12 -0.00043 0.00025 -0.00046
O13 0.00074 0.00241 0.00215
O14 0.00229 -0.00323 -0.00119
O15 -0.00015 0.00046 -0.00021
O16 -0.00225 -0.00011 0.00491
O17 -0.00012 -0.00271 -0.00098
O18 0.00030 -0.00101 -0.00128
O19 -0.00035 -0.00076 -0.00271
O20 0.00231 0.00051 0.00205
O21 0.00254 -0.00092 -0.00575
O22 -0.00061 -0.00560 -0.00028
O23 -0.00163 0.00405 -0.00089
O24 -0.00003 0.00064 -0.00504
O25 -0.00161 -0.00365 0.00057
O26 0.00282 -0.00079 0.00321
O27 0.07024 0.28620 -0.11278
O28 0.00165 -0.00524 -0.00019
O29 0.00144 -0.00112 0.00076
O30 -0.13304 0.09035 -0.00401
O31 -0.00199 0.00526 -0.00215
O32 -0.00012 -0.00675 -0.00103
O33 0.00750 0.10400 0.11471
O34 -0.00421 -0.00584 0.00339
O35 0.00219 0.00430 -0.00035
O36 0.00147 0.00491 0.00051
Se1 0.00099 0.00050 0.00240
Se2 -0.00237 0.00176 -0.00018
Se3 0.00123 0.00212 -0.00288
Se4 -0.00502 0.01134 -0.00866
Se5 0.00264 -0.00574 0.01077
Se6 0.00104 0.00219 0.00441
Se7 -0.00127 0.00607 -0.00012
Se8 -0.00105 -0.00034 -0.00293
Se9 -0.00538 -0.00842 0.00001
Se10 0.06866 -0.50873 0.00482
Se11 -0.00139 0.00079 -0.00098
Se12 0.00177 0.01414 -0.00387
Pb1 -0.00457 0.02132 0.01518
Pb2 -0.01360 0.02936 0.00388
Ba1 -0.01318 0.00171 -0.01508
Ba2 -0.00096 0.00240 0.00135
Ba3 -0.00083 -0.00607 -0.00229
Ba4 0.00063 0.00227 -0.00009
Ba5 0.00126 -0.01055 -0.00758
Ba6 -0.00133 -0.00040 -0.00198
Sr1 0.00166 0.00063 -0.00032
Sr2 0.00102 0.00352 0.00157
Sr3 0.00657 0.00360 0.00392
Sr4 0.00889 -0.01347 0.00255

Se10 moved by 0.00212 -0.01485 0.00001; energy -160025.016730
O1 -0.00456 0.00790 -0.00153
O2 0.00084 0.00088 -0.00129
O3 -0.00075 0.00205 0.00014
O4 0.00029 0.00286 -0.00274
O5 0.00118 -0.00135 -0.00260
O6 -0.00164 0.00003 0.00194
O7 0.00093 0.00017 0.00310
O8 -0.00011 -0.00006 -0.00401
O9 0.00008 0.00084 0.00119
O10 -0.00077 0.00020 -0.00097
O11 0.00141 0.00138 0.00349
O12 0.00025 -0.00078 -0.00019
O13 -0.00189 -0.00151 -0.00174
O14 -0.00080 0.00323 -0.00016
O15 -0.00069 -0.00359 0.00237
O16 0.00244 0.00014 -0.00499
O17 -0.00059 0.00343 0.00030
O18 -0.00257 0.00170 0.00224
O19 0.00103 0.00147 0.00339
O20 -0.00243 -0.00078 -0.00077
O21 -0.00293 0.00222 0.00714
O22 0.00081 0.00634 -0.00028
O23 0.00279 -0.00453 0.00090
O24 0.00086 0.00006 0.00579
O25 0.00070 0.00292 -0.00124
O26 -0.00484 0.00229 -0.00390
O27 -0.07688 -0.30682 0.12778
O28 -0.00145 0.00663 -0.00103
O29 -0.00214 0.00115 -0.00227
O30 0.13016 -0.09066 0.00433
O31 0.00146 -0.00551 0.00149
O32 0.00055 0.00832 -0.00012
O33 -0.00740 -0.10446 -0.11984
O34 0.00305 0.00925 -0.00479
O35 -0.00302 -0.00323 -0.00121
O36 -0.00203 -0.00595 -0.00092
Se1 -0.00018 0.00053 -0.00120
Se2 0.00227 -0.00072 -0.00186
Se3 -0.00107 -0.00278 0.00372
Se4 0.00440 -0.01247 0.00957
Se5 -0.00498 0.00409 -0.01147
Se6 0.00303 0.00084 -0.00740
Se7 0.00008 -0.00863 0.00096
Se8 0.00072 0.00048 0.00131
Se9 0.00777 0.00976 0.00235
Se10 -0.05902 0.53108 -0.01611
Se11 0.00376 -0.00290 0.00446
Se12 -0.00205 -0.01376 0.00278
Pb1 0.00435 -0.02310 -0.01289
Pb2 0.01303 -0.03370 -0.00092
Ba1 0.01322 -0.00188 0.01430
Ba2 -0.00012 -0.00364 -0.00171
Ba3 0.00119 0.00552 0.00303
Ba4 0.00027 -0.00160 0.00042
Ba5 -0.00097 0.01049 0.00779
Ba6 -0.00058 0.00006 0.00157
Sr1 0.00009 0.00033 -0.00063
Sr2 -0.00163 -0.00346 -0.00104
Sr3 -0.00605 -0.00374 -0.00427
Sr4 -0.00883 0.01291 -0.00175

Se10 moved by -0.00066 -0.00456 0.01427; energy -160025.016394
O1 -0.00071 -0.00211 -0.00023
O2 0.00000 0.00068 -0.00497
O3 0.00061 -0.00077 0.00038
O4 0.00063 0.00090 -0.00175
O5 -0.00149 0.00031 -0.01158
O6 0.00443 -0.00439 -0.00156
O7 -0.00172 -0.00409 -0.00074
O8 0.00016 0.00230 -0.00267
O9 0.00061 -0.00185 -0.00333
O10 0.00083 0.00258 -0.00457
O11 0.00137 -0.00035 -0.00022
O12 -0.00048 -0.00103 -0.00286
O13 -0.00051 0.00119 -0.00493
O14 -0.00026 0.00104 0.00016
O15 0.00024 -0.00237 -0.00022
O16 0.00269 0.00576 -0.00907
O17 -0.00109 0.00283 0.00020
O18 -0.00117 0.00015 0.00027
O19 -0.00113 -0.00288 -0.00576
O20 -0.00132 -0.00010 -0.00436
O21 -0.00087 0.00021 0.00332
O22 0.00200 0.00509 -0.00149
O23 0.00122 -0.00454 0.00190
O24 -0.00055 -0.00404 0.00287
O25 0.00177 0.00425 -0.00108
O26 -0.00145 0.00247 0.00128
O27 -0.06780 -0.23171 0.16129
O28 -0.00084 0.00335 0.00277
O29 0.00013 0.00087 0.00097
O30 0.02093 -0.02460 0.05038
O31 -0.00219 0.00069 0.00713
O32 -0.00105 0.00432 0.00491
O33 0.01402 0.07771 0.28939
O34 0.00189 0.00517 0.00335
O35 0.00198 -0.00050 0.00352
O36 0.00073 -0.00419 0.00514
Se1 -0.00020 0.00249 0.00307
Se2 -0.00316 0.00311 0.00077
Se3 -0.00091 -0.00470 0.01202
Se4 -0.00049 -0.00844 0.00551
Se5 0.00076 0.01257 0.00853
Se6 0.00064 0.00200 -0.00212
Se7 0.00072 -0.00346 -0.00111
Se8 -0.00080 -0.00224 0.00532
Se9 0.00036 0.00331 -0.01221
Se10 0.02533 0.18738 -0.54592
Se11 0.00104 -0.00264 0.00130
Se12 -0.00373 -0.01513 0.00078
Pb1 0.00121 0.01355 -0.01411
Pb2 0.00272 -0.00544 -0.00440
Ba1 0.01640 -0.00923 0.01918
Ba2 -0.00055 0.00073 0.00400
Ba3 -0.01446 -0.00924 0.02090
Ba4 -0.00002 -0.00056 0.00323
Ba5 0.02448 0.00156 0.01063
Ba6 -0.00062 -0.00139 0.00428
Sr1 0.00187 0.00086 0.00341
Sr2 -0.00182 -0.00092 -0.00358
Sr3 0.00079 0.00207 -0.00457
Sr4 -0.02112 0.00139 0.00729

Se10 moved by 0.00066 0.00456 -0.01427; energy -160025.016386
O1 0.00144 0.00193 -0.00006
O2 -0.00034 -0.00116 0.00525
O3 -0.00055 0.00062 -0.00016
O4 0.00017 -0.00013 -0.00052
O5 0.00170 -0.00064 0.01140
O6 -0.00303 0.00446 0.00205
O7 0.00080 0.00359 0.00153
O8 0.00010 -0.00142 0.00274
O9 -0.00022 0.00148 0.00392
O10 -0.00086 -0.00301 0.00457
O11 -0.00143 0.00040 0.00033
O12 0.00032 0.00058 0.00222
O13 -0.00065 -0.00033 0.00536
O14 0.00177 -0.00105 -0.00149
O15 -0.00108 -0.00080 0.00239
O16 -0.00249 -0.00571 0.00898
O17 0.00039 -0.00208 -0.00084
O18 -0.00110 0.00053 0.00070
O19 0.00179 0.00354 0.00642
O20 0.00119 -0.00016 0.00564
O21 0.00045 0.00105 -0.00188
O22 -0.00185 -0.00439 0.00100
O23 0.00004 0.00405 -0.00169
O24 0.00137 0.00462 -0.00204
O25 -0.00275 -0.00494 0.00043
O26 -0.00057 -0.00103 -0.00201
O27 0.06365 0.21272 -0.15214
O28 0.00109 -0.00197 -0.00396
O29 -0.00086 -0.00087 -0.00253
O30 -0.01487 0.02186 -0.05051
O31 0.00145 -0.00091 -0.00780
O32 0.00146 -0.00274 -0.00601
O33 -0.01253 -0.08895 -0.31336
O34 -0.00302 -0.00169 -0.00485
O35 -0.00291 0.00162 -0.00509
O36 -0.00128 0.00312 -0.00558
Se1 0.00104 -0.00154 -0.00185
Se2 0.00309 -0.00213 -0.00279
Se3 0.00109 0.00397 -0.01129
Se4 -0.00013 0.00730 -0.00440
Se5 -0.00305 -0.01394 -0.00927
Se6 0.00343 0.00106 -0.00091
Se7 -0.00193 0.00092 0.00189
Se8 0.00048 0.00241 -0.00696
Se9 0.00217 -0.00209 0.01447
Se10 -0.02838 -0.15329 0.55982
Se11 0.00132 0.00058 0.00223
Se12 0.00357 0.01555 -0.00200
Pb1 -0.00155 -0.01503 0.01675
Pb2 -0.00297 0.00077 0.00734
Ba1 -0.01629 0.00883 -0.01988
Ba2 -0.00055 -0.00198 -0.00439
Ba3 0.01510 0.00888 -0.02047
Ba4 0.00093 0.00121 -0.00295
Ba5 -0.02465 -0.00172 -0.01058
Ba6 -0.00128 0.00112 -0.00464
Sr1 -0.00012 0.00011 -0.00434
Sr2 0.00124 0.00095 0.00413
Sr3 -0.00034 -0.00213 0.00417
Sr4 0.02102 -0.00200 -0.00647

Se11 moved by 0.01500 0.00000 0.00000; energy -160025.016718
O1 -0.01209 0.00032 -0.00147
O2 -0.00304 0.00050 0.00032
O3 0.00027 0.00214 -0.00116
O4 0.07377 0.05912 -0.02344
O5 -0.00369 0.00253 0.00508
O6 0.00048 -0.00037 -0.00005
O7 -0.00011 0.00330 0.00068
O8 -0.00461 0.00122 0.00071
O9 0.00006 -0.00001 -0.00048
O10 0.00375 -0.00158 -0.00019
O11 0.00113 -0.00097 -0.00048
O12 0.00087 0.00298 0.00026
O13 0.00354 -0.00151 -0.00548
O14 -0.00068 0.00057 0.00062
O15 0.00067 -0.00243 0.00192
O16 -0.00037 0.00022 0.00138
O17 -0.00072 0.00056 0.00054
O18 0.00010 -0.00005 0.00066
O19 -0.00147 -0.00056 0.00112
O20 0.00192 0.00044 0.00118
O21 0.00286 0.00058 0.00098
O22 0.00128 -0.00122 -0.00078
O23 -0.00133 0.00050 0.00024
O24 -0.00229 0.00191 -0.00195
O25 0.00048 -0.00011 0.00040
O26 0.36639 -0.07213 0.02347
O27 -0.00113 0.00154 -0.00021
O28 -0.00079 0.00047 -0.00010
O29 0.06033 0.00249 -0.00460
O30 -0.00375 0.00185 -0.00336
O31 -0.00007 -0.00024 0.00172
O32 0.00209 0.00032 -0.00028
O33 -0.00235 0.00018 -0.00026
O34 -0.00589 0.00144 0.00006
O35 0.00279 0.00071 -0.00120
O36 0.00272 -0.00719 0.00259
Se1 -0.00245 -0.00358 0.00019
Se2 -0.00029 -0.00063 0.00014
Se3 0.00160 -0.00218 -0.00367
Se4 0.02106 -0.00752 -0.00165
Se5 -0.00028 -0.00297 -0.00032
Se6 0.00093 0.00242 -0.00129
Se7 0.00157 -0.00171 -0.00125
Se8 -0.01200 0.00223 0.00158
Se9 -0.00041 0.00342 -0.00185
Se10 0.00256 0.00006 -0.00037
Se11 -0.54188 0.01267 -0.00729
Se12 -0.00101 0.00077 -0.00136
Pb1 0.00155 -0.00163 0.00127
Pb2 0.01230 0.00649 0.03479
Ba1 0.00137 0.00001 -0.00021
Ba2 -0.00010 -0.00020 0.00050
Ba3 0.01382 0.01176 0.00599
Ba4 -0.00018 -0.00016 -0.00037
Ba5 0.00069 -0.01936 -0.00159
Ba6 0.01743 0.01188 -0.01693
Sr1 0.00242 -0.00440 0.00628
Sr2 -0.00191 -0.00733 -0.00138
Sr3 0.00346 0.00344 -0.01005
Sr4 -0.00138 -0.00101 0.00037

Se11 moved by -0.01500 0.00000 0.00000; energy -160025.016840
O1 0.01274 -0.00052 0.00115
O2 0.00268 -0.00100 -0.00004
O3 -0.00027 -0.00232 0.00140
O4 -0.07329 -0.05913 0.02173
O5 0.00386 -0.00279 -0.00525
O6 0.00090 0.00042 0.00055
O7 -0.00077 -0.00374 0.00013
O8 0.00472 -0.00028 -0.00067
O9 0.00031 -0.00035 0.00109
O10 -0.00377 0.00106 0.00013
O11 -0.00109 0.00099 0.00062
O12 -0.00099 -0.00336 -0.00090
O13 -0.00475 0.00238 0.00593
O14 0.00212 -0.00056 -0.00197
O15 -0.00148 -0.00071 0.00022
O16 0.00055 -0.00020 -0.00140
O17 -0.00001 0.00016 -0.00120
O18 -0.00234 0.00072 0.00029
O19 0.00210 0.00123 -0.00042
O20 -0.00207 -0.00073 0.00004
O21 -0.00318 0.00066 0.00039
O22 -0.00106 0.00194 0.00024
O23 0.00246 -0.00101 -0.00023
O24 0.00309 -0.00125 0.00271
O25 -0.00141 -0.00060 -0.00105
O26 -0.33739 0.06189 -0.02253
O27 0.00092 -0.00170 0.00101
O28 0.00101 0.00091 -0.00113
O29 -0.06025 -0.00325 0.00170
O30 0.00836 -0.00369 0.00320
O31 -0.00061 -0.00001 -0.00243
O32 -0.00160 0.00125 -0.00084
O33 0.00295 -0.00086 -0.00174
O34 0.00470 0.00197 -0.00150
O35 -0.00370 0.00046 -0.00039
O36 -0.00328 0.00616 -0.00306
Se1 0.00312 0.00438 0.00104
Se2 0.00022 0.00161 -0.00219
Se3 -0.00143 0.00148 0.00437
Se4 -0.02184 0.00624 0.00287
Se5 -0.00201 0.00144 -0.00042
Se6 0.00312 0.00063 -0.00167
Se7 -0.00274 -0.00083 0.00209
Se8 0.01174 -0.00196 -0.00295
Se9 0.00296 -0.00217 0.00420
Se10 -0.00726 0.00386 0.00069
Se11 0.51279 -0.00140 0.00981
Se12 0.00074 -0.00039 0.00019
Pb1 -0.00189 0.00011 0.00126
Pb2 -0.01258 -0.01076 -0.03117
Ba1 -0.00137 -0.00026 -0.00061
Ba2 -0.00099 -0.00105 -0.00089
Ba3 -0.01347 -0.01241 -0.00547
Ba4 0.00108 0.00082 0.00066
Ba5 -0.00064 0.01910 0.00155
Ba6 -0.01909 -0.01197 0.01607
Sr1 -0.00053 0.00536 -0.00719
Sr2 0.00141 0.00715 0.00184
Sr3 -0.00294 -0.00349 0.00961
Sr4 0.00145 0.00035 0.00053

Se11 moved by -0.00212 0.01485 -0.00001; energy -160025.016655
O1 0.00559 0.00308 0.00017
O2 0.00063 -0.00153 -0.00114
O3 0.00307 -0.00776 0.00118
O4 0.05398 0.30864 -0.13396
O5 0.00158 -0.00060 -0.00497
O6 0.00274 -0.00337 0.00017
O7 -0.00194 -0.00702 0.00050
O8 -0.00044 0.00675 -0.00314
O9 0.00066 -0.00282 0.00064
O10 -0.00008 0.00060 -0.00495
O11 -0.00211 -0.00245 0.00081
O12 -0.00093 -0.00574 0.00045
O13 -0.00249 0.00644 0.00048
O14 0.00286 -0.00040 -0.00220
O15 -0.00245 -0.00126 0.00495
O16 0.00024 0.00116 -0.00066
O17 -0.00003 -0.00040 -0.00096
O18 -0.00240 -0.00023 0.00207
O19 0.00284 0.00087 0.00237
O20 -0.00052 -0.00058 -0.00105
O21 -0.00239 0.00149 0.00312
O22 -0.00044 0.00181 0.00039
O23 0.00188 0.00060 0.00162
O24 0.00225 -0.00135 0.00307
O25 -0.00055 -0.00151 -0.00163
O26 -0.12283 0.09041 -0.00473
O27 0.00001 -0.00215 0.00127
O28 0.00063 -0.00092 -0.00113
O29 0.00062 0.11395 0.11746
O30 0.00611 -0.00163 0.00272
O31 -0.00029 0.00067 0.00428
O32 -0.00152 0.00107 -0.00466
O33 0.00115 -0.00184 -0.00041
O34 -0.00018 0.00805 0.00006
O35 0.00313 -0.00447 0.00026
O36 -0.00505 -0.00797 0.00336
Se1 0.00390 0.01517 -0.00529
Se2 -0.00140 0.00801 -0.00278
Se3 -0.00050 0.00045 0.00414
Se4 -0.00989 -0.01060 0.00136
Se5 -0.00169 0.00047 -0.00318
Se6 0.00363 0.00327 -0.00562
Se7 -0.00314 -0.00075 0.00123
Se8 0.00328 -0.00633 0.00765
Se9 -0.00130 0.01191 -0.00839
Se10 -0.00436 0.00394 -0.00096
Se11 0.07664 -0.54006 0.02896
Se12 -0.00057 -0.00017 0.00174
Pb1 0.00187 0.00272 0.00381
Pb2 0.00020 -0.01395 -0.01541
Ba1 0.00065 0.00037 -0.00103
Ba2 -0.00045 0.00077 -0.00142
Ba3 0.00992 0.00556 0.00644
Ba4 0.00032 0.00284 0.00061
Ba5 -0.00915 0.02232 0.00339
Ba6 0.00685 -0.01258 0.00220
Sr1 -0.01157 0.00350 -0.01576
Sr2 -0.00543 0.02024 0.01644
Sr3 -0.00044 -0.00628 -0.00224
Sr4 -0.00069 -0.00042 -0.00170

Se11 moved by 0.00212 -0.01485 0.00001; energy -160025.016782
O1 -0.00495 -0.00310 -0.00046
O2 -0.00095 0.00101 0.00140
O3 -0.00296 0.00754 -0.00093
O4 -0.04881 -0.28728 0.11667
O5 -0.00139 0.00024 0.00468
O6 -0.00132 0.00340 0.00034
O7 0.00099 0.00646 0.00036
O8 0.00050 -0.00577 0.00315
O9 -0.00026 0.00246 0.00001
O10 0.00005 -0.00110 0.00499
O11 0.00203 0.00253 -0.00066
O12 0.00075 0.00526 -0.00106
O13 0.00136 -0.00559 -0.00006
O14 -0.00138 0.00046 0.00088
O15 0.00159 -0.00190 -0.00279
O16 -0.00007 -0.00117 0.00060
O17 -0.00068 0.00115 0.00032
O18 0.00014 0.00091 -0.00109
O19 -0.00216 -0.00017 -0.00170
O20 0.00039 0.00030 0.00231
O21 0.00201 -0.00030 -0.00169
O22 0.00063 -0.00103 -0.00091
O23 -0.00069 -0.00113 -0.00160
O24 -0.00140 0.00196 -0.00222
O25 -0.00042 0.00080 0.00094
O26 0.12740 -0.08966 0.00418
O27 -0.00021 0.00193 -0.00046
O28 -0.00038 0.00237 -0.00012
O29 -0.00089 -0.11378 -0.11528
O30 -0.00143 -0.00031 -0.00284
O31 -0.00040 -0.00095 -0.00509
O32 0.00193 0.00052 0.00349
O33 -0.00054 0.00113 -0.00161
O34 -0.00098 -0.00468 -0.00146
O35 -0.00410 0.00561 -0.00186
O36 0.00454 0.00687 -0.00378
Se1 -0.00302 -0.01417 0.00639
Se2 0.00130 -0.00698 0.00068
Se3 0.00066 -0.00109 -0.00336
Se4 0.00952 0.00907 -0.00028
Se5 -0.00062 -0.00192 0.00243
Se6 0.00045 -0.00025 0.00258
Se7 0.00196 -0.00186 -0.00042
Se8 -0.00359 0.00664 -0.00930
Se9 0.00390 -0.01087 0.01098
Se10 -0.00043 0.00008 0.00129
Se11 -0.08534 0.51811 -0.01418
Se12 0.00033 0.00050 -0.00287
Pb1 -0.00215 -0.00438 -0.00125
Pb2 -0.00074 0.00961 0.01803
Ba1 -0.00071 -0.00062 0.00022
Ba2 -0.00063 -0.00203 0.00099
Ba3 -0.00967 -0.00591 -0.00588
Ba4 0.00058 -0.00219 -0.00035
Ba5 0.00949 -0.02250 -0.00342
Ba6 -0.00876 0.01215 -0.00245
Sr1 0.01321 -0.00257 0.01471
Sr2 0.00470 -0.01994 -0.01554
Sr3 0.00086 0.00632 0.00173
Sr4 0.00083 -0.00021 0.00261

Se11 moved by -0.00066 -0.00456 0.01427; energy -160025.016461
O1 0.00221 -0.00159 0.00482
O2 0.00025 -0.00044 -0.00035
O3 -0.00324 0.00486 0.00232
O4 -0.04386 -0.21582 0.15771
O5 0.00046 -0.00157 0.00125
O6 -0.00119 0.00144 0.00077
O7 0.00079 0.00495 0.00354
O8 -0.00436 0.00070 0.00978
O9 -0.00067 0.00203 -0.00012
O10 -0.00139 -0.00420 0.00258
O11 0.00334 0.00409 0.00018
O12 0.00163 0.00532 -0.00179
O13 -0.00060 -0.00587 -0.00133
O14 0.00651 -0.00428 -0.00408
O15 0.00173 0.00368 -0.00709
O16 0.00065 -0.00045 -0.00155
O17 0.00020 -0.00162 -0.00425
O18 -0.00056 0.00101 -0.00433
O19 -0.00102 0.00068 -0.00537
O20 -0.00111 -0.00342 -0.00570
O21 -0.00241 0.00103 -0.01110
O22 -0.00021 -0.00014 -0.00243
O23 0.00070 0.00112 -0.00444
O24 -0.00056 0.00410 -0.00562
O25 0.00027 -0.00124 -0.00157
O26 0.02491 -0.02329 0.05479
O27 -0.00024 0.00115 -0.00032
O28 0.00109 -0.00127 0.00039
O29 -0.00145 0.08848 0.29387
O30 0.00097 0.00232 0.00092
O31 -0.00053 0.00177 -0.00315
O32 -0.00232 -0.00329 -0.00097
O33 0.00035 0.00078 0.00107
O34 0.00155 -0.00261 0.00559
O35 -0.00254 0.00116 -0.00060
O36 0.00231 0.00361 0.00399
Se1 -0.00479 -0.01673 0.00462
Se2 0.00155 -0.00368 -0.00054
Se3 -0.00133 0.00032 0.00115
Se4 -0.00108 0.00366 -0.01838
Se5 -0.00154 -0.00416 0.00617
Se6 0.00075 -0.00235 0.01027
Se7 -0.00421 0.00309 0.00209
Se8 -0.00006 0.01329 0.00726
Se9 0.00210 -0.00776 0.00682
Se10 -0.00120 -0.00091 -0.00067
Se11 0.01421 0.16479 -0.54739
Se12 -0.00042 0.00173 0.00154
Pb1 -0.00225 -0.00092 -0.00476
Pb2 0.03065 -0.00499 0.01621
Ba1 0.00109 0.00030 0.00383
Ba2 -0.00106 -0.00122 0.00335
Ba3 0.00086 0.00252 -0.00487
Ba4 0.00063 0.00177 0.00474
Ba5 0.00274 -0.00507 -0.00590
Ba6 -0.02212 0.00192 0.00628
Sr1 0.01587 -0.00848 0.01919
Sr2 0.00035 0.01027 -0.01292
Sr3 -0.01252 -0.00890 0.01993
Sr4 0.00013 -0.00169 0.00457

Se11 moved by 0.00066 0.00456 -0.01427; energy -160025.016408
O1 -0.00150 0.00149 -0.00509
O2 -0.00056 -0.00008 0.00061
O3 0.00328 -0.00504 -0.00209
O4 0.04703 0.23619 -0.16955
O5 -0.00024 0.00124 -0.00158
O6 0.00258 -0.00139 -0.00027
O7 -0.00169 -0.00547 -0.00273
O8 0.00468 0.00020 -0.00973
O9 0.00105 -0.00242 0.00072
O10 0.00138 0.00382 -0.00263
O11 -0.00335 -0.00405 -0.00006
O12 -0.00178 -0.00575 0.00113
O13 -0.00061 0.00678 0.00159
O14 -0.00499 0.00426 0.00275
O15 -0.00260 -0.00683 0.00926
O16 -0.00048 0.00048 0.00149
O17 -0.00091 0.00235 0.00360
O18 -0.00169 -0.00035 0.00527
O19 0.00171 0.00001 0.00603
O20 0.00099 0.00318 0.00698
O21 0.00197 0.00018 0.01240
O22 0.00039 0.00087 0.00190
O23 0.00050 -0.00162 0.00445
O24 0.00139 -0.00346 0.00641
O25 -0.00122 0.00052 0.00091
O26 -0.02814 0.02566 -0.05565
O27 0.00003 -0.00136 0.00114
O28 -0.00086 0.00265 -0.00160
O29 -0.00097 -0.07833 -0.27505
O30 0.00371 -0.00420 -0.00100
O31 -0.00015 -0.00197 0.00244
O32 0.00275 0.00485 -0.00014
O33 0.00028 -0.00147 -0.00306
O34 -0.00269 0.00597 -0.00697
O35 0.00161 -0.00003 -0.00096
O36 -0.00288 -0.00484 -0.00429
Se1 0.00555 0.01764 -0.00339
Se2 -0.00163 0.00468 -0.00149
Se3 0.00148 -0.00099 -0.00033
Se4 0.00055 -0.00496 0.01960
Se5 -0.00078 0.00266 -0.00689
Se6 0.00331 0.00543 -0.01321
Se7 0.00300 -0.00562 -0.00129
Se8 -0.00028 -0.01324 -0.00887
Se9 0.00046 0.00884 -0.00445
Se10 -0.00356 0.00489 0.00096
Se11 -0.01148 -0.19740 0.54026
Se12 0.00017 -0.00135 -0.00270
Pb1 0.00193 -0.00069 0.00729
Pb2 -0.03064 0.00065 -0.01345
Ba1 -0.00114 -0.00056 -0.00466
Ba2 -0.00003 -0.00002 -0.00373
Ba3 -0.00044 -0.00291 0.00550
Ba4 0.00027 -0.00110 -0.00444
Ba5 -0.00262 0.00517 0.00589
Ba6 0.02039 -0.00229 -0.00657
Sr1 -0.01426 0.00959 -0.02027
Sr2 -0.00094 -0.01021 0.01344
Sr3 0.01270 0.00874 -0.02013
Sr4 0.00000 0.00101 -0.00371

Se12 moved by 0.01500 0.00000 0.00000; energy -160025.016720
O1 -0.00030 0.00056 0.00061
O2 0.00416 -0.00216 -0.00567
O3 -0.00147 0.00003 -0.00052
O4 0.00103 0.00035 -0.00063
O5 0.00229 0.00089 0.00131
O6 -0.00077 0.00020 0.00069
O7 0.00165 -0.00140 0.00143
O8 -0.00008 0.00074 0.00098
O9 -0.00127 -0.00118 0.00187
O10 -0.00072 -0.00030 0.00165
O11 0.00143 -0.00018 0.00117
O12 0.00080 -0.00182 0.00109
O13 -0.00352 0.00150 0.00058
O14 -0.01116 -0.00111 -0.00197
O15 0.00012 0.00116 0.00162
O16 0.00443 -0.00042 0.00137
O17 -0.00465 0.00095 -0.00030
O18 -0.00017 -0.00039 -0.00009
O19 0.00024 0.00053 -0.00022
O20 -0.00429 0.00270 0.00633
O21 0.00043 0.00335 -0.00010
O22 0.08067 0.06930 -0.02643
O23 0.00036 -0.00060 -0.00024
O24 0.00072 0.00170 -0.00063
O25 0.34808 -0.07854 0.01533
O26 -0.00026 0.00121 0.00069
O27 0.00296 -0.00561 0.00303
O28 -0.00453 0.00019 0.00023
O29 0.00144 0.00004 -0.00104
O30 0.00456 0.00008 -0.00013
O31 -0.00281 0.00057 0.00040
O32 0.05988 0.01189 0.01272
O33 0.00035 -0.00020 0.00096
O34 -0.00127 0.00160 -0.00024
O35 -0.00673 0.00411 -0.00444
O36 -0.00118 0.00146 -0.00105
Se1 -0.00042 0.00204 -0.00060
Se2 0.00089 -0.00032 -0.00184
Se3 -0.01303 0.00177 0.00084
Se4 0.00132 -0.00108 -0.00096
Se5 -0.00139 -0.00167 0.00063
Se6 0.00056 -0.00148 -0.00089
Se7 0.01657 -0.00562 -0.00038
Se8 0.00157 -0.00192 -0.00536
Se9 0.00606 -0.00163 0.00097
Se10 -0.00253 0.00392 -0.00310
Se11 0.00031 -0.00161 0.00121
Se12 -0.52991 0.00159 -0.00843
Pb1 0.00397 0.00216 -0.01028
Pb2 -0.00192 -0.00967 0.00121
Ba1 0.01318 0.01079 0.00518
Ba2 0.00052 -0.00525 0.00573
Ba3 0.00131 -0.00011 0.00033
Ba4 0.01790 0.01286 -0.01623
Ba5 -0.00135 -0.00070 -0.00012
Ba6 -0.00123 -0.00111 -0.00110
Sr1 0.00116 0.00056 -0.00037
Sr2 0.01267 0.00613 0.02433
Sr3 0.00119 -0.00067 -0.00011
Sr4 0.00215 -0.02023 -0.00102

Se12 moved by -0.01500 0.00000 0.00000; energy -160025.016570
O1 0.00105 -0.00067 -0.00088
O2 -0.00443 0.00164 0.00591
O3 0.00155 -0.00022 0.00078
O4 -0.00025 0.00042 -0.00164
O5 -0.00207 -0.00119 -0.00153
O6 0.00221 -0.00016 -0.00021
O7 -0.00261 0.00090 -0.00064
O8 0.00035 0.00019 -0.00089
O9 0.00170 0.00083 -0.00131
O10 0.00070 -0.00015 -0.00170
O11 -0.00147 0.00025 -0.00104
O12 -0.00101 0.00135 -0.00173
O13 0.00240 -0.00064 -0.00018
O14 0.01277 0.00121 0.00067
O15 -0.00100 -0.00439 0.00053
O16 -0.00428 0.00050 -0.00139
O17 0.00406 -0.00025 -0.00035
O18 -0.00215 0.00110 0.00104
O19 0.00044 0.00015 0.00088
O20 0.00420 -0.00303 -0.00517
O21 -0.00085 -0.00218 0.00146
O22 -0.08012 -0.06826 0.02561
O23 0.00082 0.00008 0.00025
O24 0.00013 -0.00103 0.00141
O25 -0.37955 0.09130 -0.01579
O26 -0.00178 0.00023 -0.00139
O27 -0.00319 0.00530 -0.00212
O28 0.00484 0.00114 -0.00139
O29 -0.00219 -0.00002 -0.00048
O30 0.00011 -0.00204 0.00002
O31 0.00213 -0.00084 -0.00111
O32 -0.05981 -0.00971 -0.01249
O33 0.00026 -0.00049 -0.00296
O34 0.00014 0.00179 -0.00116
O35 0.00591 -0.00308 0.00293
O36 0.00064 -0.00260 0.00067
Se1 0.00125 -0.00108 0.00182
Se2 -0.00102 0.00135 -0.00018
Se3 0.01314 -0.00255 -0.00033
Se4 -0.00197 -0.00029 0.00208
Se5 -0.00094 0.00018 -0.00135
Se6 0.00363 0.00466 -0.00212
Se7 -0.01771 0.00308 0.00118
Se8 -0.00191 0.00212 0.00381
Se9 -0.00356 0.00299 0.00133
Se10 -0.00220 0.00012 0.00336
Se11 0.00206 -0.00045 0.00229
Se12 0.56042 -0.01573 0.00607
Pb1 -0.00453 -0.00385 0.01286
Pb2 0.00153 0.00560 0.00180
Ba1 -0.01315 -0.01083 -0.00590
Ba2 -0.00175 0.00399 -0.00614
Ba3 -0.00092 -0.00029 0.00030
Ba4 -0.01723 -0.01245 0.01704
Ba5 0.00151 0.00063 0.00011
Ba6 -0.00066 0.00080 0.00073
Sr1 0.00058 0.00039 -0.00056
Sr2 -0.01343 -0.00622 -0.02445
Sr3 -0.00080 0.00053 -0.00031
Sr4 -0.00201 0.01985 0.00194

Se12 moved by -0.00212 0.01485 -0.00001; energy -160025.016813
O1 0.00207 0.00070 -0.00162
O2 -0.00271 0.00465 -0.00078
O3 0.00139 -0.00093 0.00145
O4 0.00023 0.00069 -0.00153
O5 -0.00053 -0.00122 -0.00321
O6 0.00323 0.00217 0.00097
O7 -0.00198 0.00115 0.00196
O8 0.00024 -0.00040 -0.00066
O9 0.00277 0.00028 0.00124
O10 0.00038 0.00146 -0.00102
O11 -0.00102 -0.00077 0.00174
O12 -0.00193 0.00031 0.00297
O13 0.00047 -0.00119 -0.00141
O14 0.00409 0.00398 -0.00043
O15 -0.00104 -0.00727 0.00154
O16 -0.00050 0.00012 -0.00665
O17 -0.00158 0.00571 -0.00276
O18 -0.00247 -0.00164 0.00141
O19 0.00068 -0.00243 0.00001
O20 0.00203 -0.00142 -0.00546
O21 -0.00084 -0.00443 0.00086
O22 0.06082 0.28704 -0.10864
O23 0.00238 -0.00345 -0.00043
O24 0.00242 -0.00591 0.00099
O25 -0.15148 0.10570 -0.00479
O26 -0.00278 -0.00071 -0.00401
O27 -0.00604 -0.00889 0.00552
O28 0.00155 0.00598 0.00062
O29 -0.00151 0.00002 -0.00354
O30 0.00830 -0.01010 0.00122
O31 0.00055 -0.00176 0.00016
O32 0.01135 0.09695 0.10072
O33 0.00044 0.00091 0.00422
O34 0.00039 -0.00032 -0.00093
O35 0.00468 -0.00211 0.00292
O36 -0.00016 -0.00320 0.00110
Se1 0.00131 0.00210 -0.00219
Se2 -0.00172 0.00098 -0.00283
Se3 0.00413 -0.00622 0.01157
Se4 -0.00222 0.00034 0.00138
Se5 -0.00229 0.00644 -0.00129
Se6 0.00435 0.01363 -0.00566
Se7 -0.00737 -0.01032 0.00033
Se8 -0.00106 0.00109 0.00407
Se9 -0.00187 0.00322 -0.00043
Se10 -0.00713 0.01512 -0.01149
Se11 0.00185 -0.00118 0.00336
Se12 0.09209 -0.51210 0.01209
Pb1 -0.00389 -0.00935 0.00123
Pb2 -0.00529 0.02258 0.01823
Ba1 0.00894 0.00487 0.00515
Ba2 -0.01182 0.00119 -0.01388
Ba3 0.00108 -0.00008 0.00027
Ba4 0.00806 -0.01326 0.00302
Ba5 -0.00055 0.00014 -0.00200
Ba6 -0.00148 0.00276 0.00105
Sr1 0.00111 0.00225 -0.00083
Sr2 -0.00205 -0.01073 -0.01002
Sr3 0.00199 0.00335 0.00133
Sr4 -0.01007 0.02349 0.00379

Se12 moved by 0.00212 -0.01485 0.00001; energy -160025.016721
O1 -0.00137 -0.00086 0.00133
O2 0.00236 -0.00512 0.00103
O3 -0.00134 0.00077 -0.00125
O4 0.00056 0.00004 -0.00074
O5 0.00072 0.00092 0.00296
O6 -0.00183 -0.00210 -0.00050
O7 0.00104 -0.00162 -0.00123
O8 0.00001 0.00131 0.00074
O9 -0.00239 -0.00066 -0.00063
O10 -0.00039 -0.00189 0.00102
O11 0.00098 0.00081 -0.00164
O12 0.00177 -0.00077 -0.00362
O13 -0.00164 0.00208 0.00182
O14 -0.00252 -0.00403 -0.00089
O15 0.00020 0.00412 0.00059
O16 0.00068 -0.00005 0.00653
O17 0.00103 -0.00501 0.00216
O18 0.00025 0.00230 -0.00047
O19 -0.00002 0.00310 0.00062
O20 -0.00215 0.00120 0.00676
O21 0.00047 0.00568 0.00045
O22 -0.06627 -0.30775 0.12213
O23 -0.00122 0.00294 0.00043
O24 -0.00164 0.00657 -0.00022
O25 0.14226 -0.10491 0.00451
O26 0.00082 0.00214 0.00338
O27 0.00575 0.00869 -0.00465
O28 -0.00133 -0.00457 -0.00185
O29 0.00082 -0.00004 0.00202
O30 -0.00360 0.00822 -0.00132
O31 -0.00123 0.00154 -0.00084
O32 -0.01139 -0.09504 -0.10429
O33 0.00017 -0.00155 -0.00608
O34 -0.00156 0.00364 -0.00045
O35 -0.00558 0.00328 -0.00449
O36 -0.00039 0.00213 -0.00150
Se1 -0.00049 -0.00111 0.00346
Se2 0.00162 -0.00001 0.00080
Se3 -0.00399 0.00539 -0.01076
Se4 0.00160 -0.00164 -0.00023
Se5 -0.00002 -0.00795 0.00062
Se6 -0.00031 -0.01057 0.00277
Se7 0.00599 0.00786 0.00052
Se8 0.00073 -0.00095 -0.00571
Se9 0.00448 -0.00199 0.00273
Se10 0.00239 -0.01087 0.01147
Se11 0.00046 -0.00084 0.00012
Se12 -0.07810 0.53191 -0.02528
Pb1 0.00346 0.00754 0.00148
Pb2 0.00509 -0.02718 -0.01560
Ba1 -0.00880 -0.00518 -0.00590
Ba2 0.01080 -0.00239 0.01355
Ba3 -0.00064 -0.00033 0.00034
Ba4 -0.00714 0.01404 -0.00285
Ba5 0.00064 -0.00026 0.00196
Ba6 -0.00041 -0.00304 -0.00140
Sr1 0.00063 -0.00129 -0.00008
Sr2 0.00163 0.01076 0.01075
Sr3 -0.00162 -0.00340 -0.00176
Sr4 0.00994 -0.02404 -0.00286

Se12 moved by -0.00066 -0.00456 0.01427; energy -160025.016630
O1 0.00550 -0.00590 -0.00147
O2 -0.00034 -0.00464 0.00010
O3 0.00122 0.00162 -0.00384
O4 0.00006 -0.00039 -0.00299
O5 -0.00115 -0.00356 -0.00633
O6 0.00402 0.00258 -0.00721
O7 -0.00216 0.00053 -0.01033
O8 0.00083 -0.00110 -0.00335
O9 -0.00076 -0.00032 -0.00562
O10 0.00061 -0.00066 -0.00183
O11 -0.00144 0.00006 -0.00658
O12 0.00212 0.00576 -0.00882
O13 -0.00006 0.00020 -0.00035
O14 0.00281 -0.00108 0.00350
O15 0.00078 0.00287 0.00012
O16 -0.00118 -0.00351 0.00212
O17 -0.00264 0.00080 0.00751
O18 0.00054 0.00388 -0.00036
O19 -0.00037 0.00234 0.00010
O20 0.00034 -0.00131 0.00169
O21 -0.00151 0.00427 0.00544
O22 -0.05630 -0.22011 0.14782
O23 -0.00044 0.00087 0.00056
O24 -0.00089 0.00412 0.00322
O25 0.01935 -0.02559 0.05174
O26 0.00096 0.00049 0.00034
O27 0.00271 0.00193 0.00472
O28 0.00113 -0.00377 0.00493
O29 -0.00172 -0.00411 -0.00177
O30 0.00071 -0.00178 -0.00011
O31 -0.00005 0.00092 0.00196
O32 0.02459 0.07063 0.26588
O33 0.00008 0.00212 -0.00301
O34 -0.00015 0.00053 -0.00005
O35 -0.00144 0.00197 0.00047
O36 -0.00006 0.00031 -0.00060
Se1 -0.00013 -0.00454 0.01147
Se2 -0.00220 -0.00017 0.00546
Se3 0.00146 0.01142 0.00862
Se4 -0.00439 0.00267 0.00151
Se5 -0.00006 -0.00347 -0.00053
Se6 -0.00119 -0.01234 0.00048
Se7 -0.00013 0.00235 -0.01391
Se8 -0.00171 0.00074 0.00028
Se9 0.00114 -0.00148 -0.00019
Se10 -0.00211 -0.00546 0.00421
Se11 0.00029 0.00117 0.00406
Se12 0.01473 0.19042 -0.51198
Pb1 -0.02113 -0.01303 0.03188
Pb2 0.00201 0.00919 -0.01766
Ba1 0.00065 0.00295 -0.00471
Ba2 0.01336 -0.00925 0.01964
Ba3 0.00109 -0.00050 0.00437
Ba4 -0.02136 0.00120 0.00925
Ba5 0.00058 -0.00210 0.00412
Ba6 -0.00083 0.00207 0.00400
Sr1 0.00053 0.00012 0.00269
Sr2 0.02256 0.00176 0.00823
Sr3 -0.00149 -0.00143 -0.00400
Sr4 0.00262 -0.00329 -0.00488

Se12 moved by 0.00066 0.00456 -0.01427; energy -160025.016624
O1 -0.00483 0.00584 0.00118
O2 0.00007 0.00413 0.00034
O3 -0.00118 -0.00178 0.00407
O4 0.00075 0.00119 0.00073
O5 0.00133 0.00322 0.00607
O6 -0.00267 -0.00257 0.00773
O7 0.00126 -0.00105 0.01123
O8 -0.00058 0.00202 0.00343
O9 0.00113 -0.00004 0.00623
O10 -0.00062 0.00020 0.00184
O11 0.00142 0.00002 0.00674
O12 -0.00227 -0.00623 0.00818
O13 -0.00110 0.00068 0.00078
O14 -0.00133 0.00108 -0.00482
O15 -0.00165 -0.00605 0.00206
O16 0.00135 0.00348 -0.00211
O17 0.00188 -0.00006 -0.00812
O18 -0.00282 -0.00319 0.00133
O19 0.00104 -0.00164 0.00057
O20 -0.00049 0.00105 -0.00035
O21 0.00112 -0.00305 -0.00407
O22 0.05348 0.20294 -0.14099
O23 0.00161 -0.00139 -0.00055
O24 0.00172 -0.00348 -0.00242
O25 -0.01862 0.02378 -0.05244
O26 -0.00298 0.00095 -0.00104
O27 -0.00290 -0.00197 -0.00399
O28 -0.00089 0.00517 -0.00618
O29 0.00102 0.00416 0.00021
O30 0.00396 -0.00012 -0.00004
O31 -0.00066 -0.00118 -0.00267
O32 -0.02377 -0.07842 -0.28834
O33 0.00052 -0.00285 0.00099
O34 -0.00100 0.00286 -0.00138
O35 0.00052 -0.00084 -0.00210
O36 -0.00049 -0.00139 0.00019
Se1 0.00095 0.00548 -0.01031
Se2 0.00214 0.00116 -0.00751
Se3 -0.00126 -0.01197 -0.00789
Se4 0.00382 -0.00405 -0.00035
Se5 -0.00226 0.00197 -0.00022
Se6 0.00532 0.01544 -0.00348
Se7 -0.00110 -0.00494 0.01465
Se8 0.00138 -0.00056 -0.00195
Se9 0.00146 0.00276 0.00252
Se10 -0.00263 0.00960 -0.00392
Se11 0.00205 -0.00326 -0.00056
Se12 -0.01394 -0.16190 0.52487
Pb1 0.02110 0.01146 -0.02967
Pb2 -0.00234 -0.01344 0.02071
Ba1 -0.00067 -0.00321 0.00388
Ba2 -0.01433 0.00787 -0.01993
Ba3 -0.00065 0.00011 -0.00373
Ba4 0.02207 -0.00050 -0.00903
Ba5 -0.00048 0.00205 -0.00410
Ba6 -0.00106 -0.00240 -0.00439
Sr1 0.00121 0.00082 -0.00364
Sr2 -0.02348 -0.00180 -0.00761
Sr3 0.00187 0.00134 0.00359
Sr4 -0.00249 0.00246 0.00576

Pb1 moved by 0.01500 0.00000 0.00000; energy -160025.020312
O1 0.00519 0.00475 0.00029
O2 0.00216 -0.00018 0.00099
O3 -0.01457 -0.00285 0.00702
O4 -0.00285 -0.00306 -0.00107
O5 0.00110 0.00042 -0.00004
O6 -0.00218 -0.00295 0.00401
O7 -0.00681 -0.00166 -0.01478
O8 0.00031 0.00243 0.00259
O9 -0.00246 0.00137 0.00857
O10 -0.00170 -0.00140 0.00020
O11 0.00749 -0.00110 -0.00326
O12 -0.00063 0.00730 -0.00780
O13 -0.00135 0.00055 0.00024
O14 -0.00503 0.00388 -0.00219
O15 -0.00091 -0.00255 0.00052
O16 0.00074 0.00071 0.00027
O17 0.00049 0.00114 -0.00835
O18 -0.00294 0.00010 -0.00054
O19 0.00170 0.00052 0.00039
O20 -0.00105 -0.00015 0.00083
O21 -0.00090 0.00007 -0.00066
O22 -0.00082 -0.00439 0.00599
O23 0.00119 -0.00040 0.00016
O24 0.00157 0.00173 0.00017
O25 -0.00675 0.00193 0.00240
O26 -0.00121 0.00098 -0.00025
O27 0.00406 0.00368 0.00228
O28 0.00500 0.01031 -0.00804
O29 -0.00219 -0.00096 -0.00010
O30 0.00184 -0.00064 0.00000
O31 -0.00256 -0.00247 -0.00320
O32 0.01290 0.00809 0.00702
O33 0.00545 0.00084 -0.00092
O34 0.00018 0.00600 -0.00215
O35 -0.00778 0.00069 -0.00093
O36 -0.00328 -0.00425 0.00045
Se1 0.01366 0.00117 0.03526
Se2 0.01917 0.00894 -0.01701
Se3 -0.00157 -0.00158 -0.00001
Se4 0.00664 -0.01470 -0.00011
Se5 -0.00166 -0.00120 -0.00029
Se6 0.00341 0.00310 0.00028
Se7 -0.00025 -0.02074 0.01596
Se8 0.00050 0.00045 -0.00119
Se9 0.01131 0.00851 0.00409
Se10 -0.00421 -0.00284 -0.00006
Se11 0.00289 0.00122 0.00037
Se12 0.00412 -0.00294 -0.02356
Pb1 -0.05579 -0.00681 -0.00442
Pb2 -0.00401 0.00140 0.00271
Ba1 -0.00351 0.00197 0.00204
Ba2 -0.00875 -0.00240 -0.00134
Ba3 -0.00204 0.00233 -0.00034
Ba4 0.00702 0.00070 0.00108
Ba5 0.00618 -0.00730 0.00011
Ba6 -0.00491 0.00365 -0.00096
Sr1 0.00423 -0.00111 -0.00273
Sr2 0.02008 0.00188 -0.00112
Sr3 0.00119 -0.00055 0.00077
Sr4 0.00287 -0.00164 0.00038

Pb1 moved by -0.01500 0.00000 0.00000; energy -160025.020310
O1 -0.00430 -0.00502 -0.00056
O2 -0.00250 -0.00033 -0.00074
O3 0.01456 0.00256 -0.00663
O4 0.00365 0.00389 -0.00119
O5 -0.00092 -0.00076 -0.00023
O6 0.00389 0.00306 -0.00368
O7 0.00504 0.00128 0.01569
O8 0.00001 -0.00152 -0.00257
O9 0.00287 -0.00176 -0.00789
O10 0.00169 0.00094 -0.00020
O11 -0.00793 0.00114 0.00308
O12 0.00041 -0.00780 0.00724
O13 0.00023 0.00033 0.00019
O14 0.00655 -0.00387 0.00086
O15 0.00005 -0.00059 0.00163
O16 -0.00058 -0.00071 -0.00032
O17 -0.00120 -0.00040 0.00768
O18 0.00068 0.00059 0.00151
O19 -0.00101 0.00017 0.00027
O20 0.00093 -0.00012 0.00045
O21 0.00051 0.00116 0.00204
O22 0.00102 0.00512 -0.00650
O23 -0.00001 -0.00011 -0.00014
O24 -0.00075 -0.00108 0.00061
O25 0.00577 -0.00262 -0.00307
O26 -0.00082 0.00046 -0.00044
O27 -0.00433 -0.00383 -0.00139
O28 -0.00436 -0.00895 0.00714
O29 0.00148 0.00099 -0.00145
O30 0.00276 -0.00120 -0.00011
O31 0.00186 0.00219 0.00245
O32 -0.01305 -0.00698 -0.00762
O33 -0.00489 -0.00142 -0.00103
O34 -0.00127 -0.00267 0.00078
O35 0.00690 0.00039 -0.00066
O36 0.00274 0.00312 -0.00085
Se1 -0.01275 -0.00039 -0.03479
Se2 -0.01918 -0.00757 0.01463
Se3 0.00174 0.00093 0.00079
Se4 -0.00757 0.01330 0.00128
Se5 -0.00066 -0.00030 -0.00043
Se6 0.00067 -0.00007 -0.00326
Se7 -0.00097 0.01813 -0.01512
Se8 -0.00084 -0.00027 -0.00045
Se9 -0.00869 -0.00711 -0.00174
Se10 -0.00047 0.00672 0.00027
Se11 -0.00055 -0.00332 0.00315
Se12 -0.00437 0.00329 0.02243
Pb1 0.05661 0.00567 0.00701
Pb2 0.00377 -0.00574 0.00017
Ba1 0.00345 -0.00221 -0.00288
Ba2 0.00764 0.00113 0.00100
Ba3 0.00242 -0.00273 0.00100
Ba4 -0.00612 -0.00003 -0.00080
Ba5 -0.00604 0.00732 -0.00011
Ba6 0.00306 -0.00390 0.00064
Sr1 -0.00251 0.00202 0.00176
Sr2 -0.02075 -0.00197 0.00179
Sr3 -0.00084 0.00046 -0.00120
Sr4 -0.00273 0.00100 0.00051

Pb1 moved by -0.00212 0.01485 -0.00001; energy -160025.020270
O1 0.01851 0.00834 0.00286
O2 0.00045 -0.00031 0.00148
O3 0.00365 0.01241 -0.00473
O4 -0.00032 0.00034 -0.00230
O5 0.00037 -0.00256 0.00147
O6 -0.01358 0.00407 0.00444
O7 0.00461 0.00883 0.00784
O8 0.00502 -0.00602 -0.01041
O9 -0.00178 0.00350 0.00368
O10 -0.00033 -0.00219 0.00167
O11 -0.00597 0.01173 0.00434
O12 0.00023 0.00169 0.00283
O13 -0.00015 -0.00116 -0.00023
O14 0.00291 0.00035 0.00093
O15 -0.00090 -0.00182 0.00030
O16 0.00032 -0.00063 -0.00098
O17 0.00056 0.00233 0.00460
O18 -0.00128 0.00060 0.00123
O19 0.00039 0.00032 -0.00223
O20 -0.00026 0.00014 0.00044
O21 -0.00137 -0.00166 0.00255
O22 -0.00005 -0.00109 0.00382
O23 0.00128 -0.00179 -0.00171
O24 0.00056 -0.00227 0.00174
O25 -0.00480 0.00402 0.00165
O26 -0.00130 -0.00287 -0.00066
O27 0.00173 -0.00308 -0.00944
O28 -0.00013 0.00696 0.00054
O29 0.00038 -0.00163 -0.00126
O30 0.01266 -0.01047 -0.00316
O31 -0.00196 -0.00229 -0.00369
O32 0.00355 0.01221 0.00494
O33 0.00016 -0.01428 -0.01275
O34 0.00254 -0.01412 0.00488
O35 -0.00285 0.00164 -0.00214
O36 -0.00156 -0.00474 0.00004
Se1 0.00646 -0.01010 -0.00944
Se2 0.01381 -0.01558 -0.00035
Se3 -0.00039 -0.00010 -0.00121
Se4 -0.03477 0.02477 0.00382
Se5 -0.00198 0.00271 0.00179
Se6 0.00218 0.00107 -0.00268
Se7 -0.00664 0.00026 -0.01087
Se8 -0.00020 0.00242 -0.00129
Se9 0.00831 0.00458 0.00509
Se10 -0.01105 0.02375 0.02159
Se11 0.00006 0.00209 0.00288
Se12 0.00228 -0.00743 -0.01264
Pb1 0.00149 -0.06097 0.00293
Pb2 0.00410 0.01352 -0.00642
Ba1 0.00211 -0.00348 0.00314
Ba2 -0.00114 -0.00199 -0.00560
Ba3 0.00270 0.01194 -0.00376
Ba4 0.00020 0.00067 -0.00351
Ba5 -0.00738 0.00648 -0.00434
Ba6 0.00324 0.00544 0.01040
Sr1 -0.00072 -0.00195 0.00257
Sr2 -0.00168 -0.00642 0.00273
Sr3 -0.00013 0.00501 -0.00183
Sr4 -0.00216 -0.00125 0.00438

Pb1 moved by 0.00212 -0.01485 0.00001; energy -160025.020281
O1 -0.01762 -0.01086 -0.00335
O2 -0.00080 -0.00017 -0.00120
O3 -0.00349 -0.01265 0.00491
O4 0.00112 0.00037 0.00006
O5 -0.00017 0.00225 -0.00169
O6 0.01497 -0.00384 -0.00402
O7 -0.00569 -0.00923 -0.00713
O8 -0.00480 0.00700 0.01059
O9 0.00216 -0.00386 -0.00309
O10 0.00031 0.00177 -0.00166
O11 0.00574 -0.01171 -0.00449
O12 -0.00039 -0.00206 -0.00350
O13 -0.00101 0.00204 0.00067
O14 -0.00138 -0.00042 -0.00227
O15 0.00006 -0.00134 0.00185
O16 -0.00015 0.00066 0.00094
O17 -0.00129 -0.00163 -0.00523
O18 -0.00096 0.00005 -0.00029
O19 0.00028 0.00033 0.00287
O20 0.00014 -0.00039 0.00085
O21 0.00100 0.00288 -0.00126
O22 0.00023 0.00176 -0.00429
O23 -0.00011 0.00128 0.00170
O24 0.00025 0.00290 -0.00099
O25 0.00381 -0.00468 -0.00230
O26 -0.00068 0.00432 -0.00001
O27 -0.00194 0.00304 0.01015
O28 0.00047 -0.00571 -0.00159
O29 -0.00109 0.00162 -0.00029
O30 -0.00789 0.00855 0.00298
O31 0.00126 0.00206 0.00298
O32 -0.00338 -0.01084 -0.00570
O33 0.00035 0.01384 0.01051
O34 -0.00368 0.01750 -0.00630
O35 0.00190 -0.00048 0.00057
O36 0.00101 0.00369 -0.00046
Se1 -0.00542 0.01096 0.01085
Se2 -0.01395 0.01645 -0.00159
Se3 0.00057 -0.00060 0.00194
Se4 0.03452 -0.02654 -0.00274
Se5 -0.00034 -0.00420 -0.00248
Se6 0.00188 0.00201 -0.00024
Se7 0.00552 -0.00255 0.01164
Se8 -0.00012 -0.00227 -0.00037
Se9 -0.00569 -0.00335 -0.00274
Se10 0.00620 -0.01948 -0.02078
Se11 0.00226 -0.00413 0.00060
Se12 -0.00248 0.00775 0.01124
Pb1 -0.00201 0.06165 -0.00036
Pb2 -0.00448 -0.01786 0.00945
Ba1 -0.00213 0.00317 -0.00398
Ba2 0.00003 0.00072 0.00527
Ba3 -0.00220 -0.01233 0.00429
Ba4 0.00071 -0.00002 0.00380
Ba5 0.00737 -0.00660 0.00426
Ba6 -0.00519 -0.00573 -0.01090
Sr1 0.00249 0.00296 -0.00351
Sr2 0.00114 0.00650 -0.00220
Sr3 0.00054 -0.00508 0.00145
Sr4 0.00223 0.00056 -0.00347

Pb1 moved by -0.00066 -0.00456 0.01427; energy -160025.020256
O1 -0.00569 -0.00048 0.00753
O2 -0.00052 0.00138 -0.00362
O3 0.00480 -0.00720 0.00589
O4 -0.00061 -0.00449 0.00209
O5 -0.00005 -0.00036 -0.00272
O6 0.01474 0.00112 0.00072
O7 -0.00619 -0.00094 0.00956
O8 -0.00150 0.00232 0.00638
O9 0.00214 -0.00299 -0.00844
O10 0.00076 0.00324 -0.00239
O11 -0.01279 -0.00123 0.00061
O12 -0.00313 0.00822 -0.00724
O13 -0.00106 0.00026 -0.00130
O14 -0.00613 0.00478 -0.00297
O15 -0.00037 -0.00138 -0.00097
O16 0.00068 0.00087 -0.00264
O17 -0.00085 0.00076 -0.01164
O18 -0.00089 0.00035 -0.00229
O19 0.00064 -0.00211 -0.00474
O20 -0.00037 -0.00115 -0.00305
O21 0.00031 0.00069 -0.00337
O22 0.00208 0.00941 -0.01097
O23 0.00106 -0.00118 -0.00121
O24 0.00076 0.00343 -0.00309
O25 0.00849 -0.00434 -0.00475
O26 -0.00023 0.00169 0.00235
O27 -0.00119 -0.01325 0.00318
O28 -0.00190 0.00741 -0.00293
O29 0.00033 0.00246 0.00335
O30 0.00087 0.00124 0.00319
O31 -0.00039 0.00001 0.00202
O32 -0.00276 -0.00748 -0.00773
O33 0.00019 0.00597 0.01309
O34 -0.00185 0.00386 -0.00007
O35 -0.00083 -0.00066 0.00241
O36 -0.00095 -0.00164 0.00230
Se1 0.02865 -0.00725 0.01134
Se2 -0.02097 0.00809 0.00532
Se3 -0.00001 -0.00217 0.00559
Se4 0.00921 -0.00431 -0.00553
Se5 -0.00147 -0.00120 0.00463
Se6 0.00204 0.00116 0.00349
Se7 0.00711 -0.02054 0.02226
Se8 -0.00017 -0.00136 0.00300
Se9 0.00196 0.00400 -0.00364
Se10 0.00112 0.00927 -0.01748
Se11 0.00136 0.00025 -0.00373
Se12 -0.01236 0.00107 0.03496
Pb1 -0.00081 0.01981 -0.06212
Pb2 -0.00155 -0.01496 0.00214
Ba1 0.00143 0.00533 0.00641
Ba2 -0.00168 -0.00504 0.01888
Ba3 -0.00007 -0.00923 0.00040
Ba4 0.00065 -0.00282 0.01086
Ba5 0.00244 -0.00717 -0.00343
Ba6 -0.00246 0.00891 -0.00103
Sr1 0.00135 0.00584 0.00162
Sr2 -0.00280 0.00358 -0.01267
Sr3 0.00091 -0.00313 0.00060
Sr4 -0.00145 0.00324 0.00157

Pb1 moved by 0.00066 0.00456 -0.01427; energy -160025.020213
O1 0.00651 0.00021 -0.00779
O2 0.00020 -0.00192 0.00387
O3 -0.00466 0.00712 -0.00580
O4 0.00142 0.00526 -0.00437
O5 0.00024 0.00002 0.00242
O6 -0.01332 -0.00081 -0.00067
O7 0.00507 0.00043 -0.00905
O8 0.00177 -0.00142 -0.00636
O9 -0.00178 0.00265 0.00905
O10 -0.00078 -0.00369 0.00237
O11 0.01260 0.00109 -0.00141
O12 0.00303 -0.00867 0.00658
O13 -0.00007 0.00061 0.00171
O14 0.00759 -0.00477 0.00165
O15 -0.00047 -0.00175 0.00312
O16 -0.00051 -0.00088 0.00259
O17 0.00011 -0.00006 0.01099
O18 -0.00136 0.00034 0.00325
O19 0.00003 0.00283 0.00542
O20 0.00025 0.00087 0.00431
O21 -0.00069 0.00056 0.00474
O22 -0.00186 -0.00865 0.01048
O23 0.00010 0.00067 0.00124
O24 0.00006 -0.00275 0.00387
O25 -0.00937 0.00362 0.00409
O26 -0.00177 -0.00024 -0.00302
O27 0.00093 0.01305 -0.00220
O28 0.00244 -0.00613 0.00215
O29 -0.00102 -0.00244 -0.00487
O30 0.00375 -0.00307 -0.00329
O31 -0.00028 -0.00024 -0.00267
O32 0.00242 0.00840 0.00738
O33 0.00039 -0.00651 -0.01512
O34 0.00073 -0.00055 -0.00130
O35 -0.00004 0.00177 -0.00397
O36 0.00043 0.00058 -0.00272
Se1 -0.02827 0.00819 -0.01001
Se2 0.02119 -0.00725 -0.00730
Se3 0.00015 0.00154 -0.00479
Se4 -0.01003 0.00308 0.00671
Se5 -0.00083 -0.00032 -0.00537
Se6 0.00202 0.00186 -0.00646
Se7 -0.00810 0.01788 -0.02128
Se8 -0.00018 0.00153 -0.00463
Se9 0.00054 -0.00276 0.00591
Se10 -0.00579 -0.00542 0.01763
Se11 0.00097 -0.00231 0.00723
Se12 0.01185 -0.00079 -0.03584
Pb1 0.00136 -0.02050 0.06469
Pb2 0.00127 0.01053 0.00072
Ba1 -0.00145 -0.00552 -0.00722
Ba2 0.00061 0.00380 -0.01942
Ba3 0.00049 0.00889 0.00029
Ba4 0.00025 0.00348 -0.01056
Ba5 -0.00230 0.00706 0.00349
Ba6 0.00059 -0.00923 0.00073
Sr1 0.00039 -0.00492 -0.00254
Sr2 0.00220 -0.00353 0.01312
Sr3 -0.00055 0.00301 -0.00105
Sr4 0.00155 -0.00387 -0.00072

Pb2 moved by 0.01500 0.00000 0.00000; energy -160025.020307
O1 -0.00121 -0.00432 0.00297
O2 0.00065 -0.00050 0.00025
O3 -0.00164 -0.00131 0.00045
O4 0.00009 0.00696 -0.00891
O5 0.00127 -0.00020 -0.00037
O6 0.00014 0.00022 0.00012
O7 0.00086 0.00055 0.00072
O8 -0.00211 0.00146 0.00757
O9 -0.00082 -0.00025 0.00052
O10 -0.00076 -0.00144 -0.00042
O11 0.00233 0.00024 0.00115
O12 0.00065 0.00053 -0.00012
O13 -0.00262 0.00014 -0.00079
O14 -0.00724 0.00015 -0.00093
O15 -0.00020 -0.00665 0.00703
O16 0.00120 0.00121 -0.00053
O17 -0.00278 -0.00236 -0.00372
O18 -0.00752 0.00226 0.00342
O19 0.00097 0.00138 -0.00724
O20 -0.00093 -0.00098 -0.00032
O21 0.01417 0.00980 0.00701
O22 0.00499 0.00440 0.00103
O23 -0.00541 0.00306 -0.00119
O24 0.00548 0.00946 -0.00623
O25 -0.00124 0.00069 -0.00034
O26 0.00655 -0.00011 -0.00232
O27 0.00068 0.00372 -0.00109
O28 -0.00269 -0.00366 -0.00002
O29 -0.00758 -0.00190 -0.01597
O30 0.00722 0.00387 0.00049
O31 -0.00230 -0.00137 -0.00014
O32 0.00583 0.00112 -0.00122
O33 0.00065 0.00098 0.00145
O34 -0.01438 -0.00238 0.00669
O35 -0.00032 0.00054 -0.00076
O36 -0.00338 -0.00419 -0.00035
Se1 -0.00145 -0.00111 0.00019
Se2 0.00038 0.00076 -0.00132
Se3 -0.00056 -0.00066 0.00069
Se4 0.01589 0.00960 -0.01414
Se5 0.00083 -0.01940 0.01413
Se6 0.00608 -0.00072 -0.02454
Se7 0.01109 0.00825 0.00416
Se8 0.00140 0.00187 0.00066
Se9 0.00243 0.00327 0.00024
Se10 0.00355 -0.01061 -0.00059
Se11 0.01366 0.00112 0.03491
Se12 -0.00183 -0.00536 -0.00017
Pb1 -0.00407 0.00298 0.00083
Pb2 -0.05644 -0.01024 -0.00301
Ba1 0.00118 -0.00046 0.00065
Ba2 -0.00400 0.00153 0.00239
Ba3 0.00370 -0.00156 -0.00185
Ba4 0.00352 -0.00095 0.00008
Ba5 -0.00361 0.00356 -0.00092
Ba6 -0.00900 -0.00202 -0.00117
Sr1 0.00694 0.00068 0.00036
Sr2 0.00513 -0.00647 0.00025
Sr3 0.02031 0.00201 -0.00156
Sr4 -0.00370 0.00276 0.00179

Pb2 moved by -0.01500 0.00000 0.00000; energy -160025.020306
O1 0.00214 0.00423 -0.00336
O2 -0.00097 -0.00002 0.00002
O3 0.00170 0.00112 -0.00021
O4 0.00067 -0.00620 0.00671
O5 -0.00107 -0.00012 0.00010
O6 0.00127 -0.00019 0.00037
O7 -0.00178 -0.00109 0.00007
O8 0.00237 -0.00055 -0.00740
O9 0.00121 -0.00013 0.00009
O10 0.00074 0.00101 0.00040
O11 -0.00237 -0.00018 -0.00102
O12 -0.00083 -0.00102 -0.00052
O13 0.00147 0.00075 0.00122
O14 0.00877 -0.00020 -0.00042
O15 -0.00064 0.00351 -0.00485
O16 -0.00103 -0.00119 0.00048
O17 0.00206 0.00305 0.00301
O18 0.00523 -0.00156 -0.00246
O19 -0.00029 -0.00069 0.00789
O20 0.00080 0.00071 0.00160
O21 -0.01518 -0.00908 -0.00501
O22 -0.00486 -0.00360 -0.00148
O23 0.00659 -0.00356 0.00119
O24 -0.00430 -0.00883 0.00733
O25 0.00024 -0.00139 -0.00032
O26 -0.00895 0.00153 0.00131
O27 -0.00082 -0.00398 0.00196
O28 0.00291 0.00498 -0.00119
O29 0.00616 0.00209 0.01453
O30 -0.00236 -0.00584 -0.00061
O31 0.00161 0.00114 -0.00058
O32 -0.00541 0.00053 0.00013
O33 0.00002 -0.00169 -0.00351
O34 0.01318 0.00564 -0.00796
O35 -0.00062 0.00057 -0.00082
O36 0.00284 0.00316 -0.00005
Se1 0.00228 0.00211 0.00102
Se2 -0.00049 0.00025 -0.00073
Se3 0.00072 0.00000 0.00009
Se4 -0.01640 -0.01061 0.01497
Se5 -0.00317 0.01782 -0.01481
Se6 -0.00202 0.00371 0.02156
Se7 -0.01219 -0.01063 -0.00329
Se8 -0.00171 -0.00171 -0.00230
Se9 0.00015 -0.00201 0.00210
Se10 -0.00860 0.01458 0.00092
Se11 -0.01122 -0.00342 -0.03209
Se12 0.00163 0.00564 -0.00107
Pb1 0.00371 -0.00457 0.00173
Pb2 0.05722 0.00637 0.00574
Ba1 -0.00124 0.00022 -0.00148
Ba2 0.00289 -0.00277 -0.00278
Ba3 -0.00328 0.00111 0.00246
Ba4 -0.00259 0.00163 0.00022
Ba5 0.00378 -0.00359 0.00098
Ba6 0.00707 0.00168 0.00082
Sr1 -0.00519 0.00028 -0.00131
Sr2 -0.00571 0.00659 0.00029
Sr3 -0.02001 -0.00222 0.00126
Sr4 0.00385 -0.00340 -0.00095

Pb2 moved by -0.00212 0.01485 -0.00001; energy -160025.020204
O1 -0.01212 0.00191 0.00383
O2 0.00035 -0.00191 -0.00144
O3 -0.00057 -0.00171 0.00170
O4 0.00014 0.00202 0.00157
O5 0.00010 -0.00047 -0.00283
O6 -0.00002 -0.00203 0.00090
O7 0.00029 -0.00256 0.00266
O8 -0.00135 0.00378 0.00292
O9 0.00008 0.00054 0.00047
O10 -0.00052 -0.00043 -0.00114
O11 0.00085 0.00025 0.00185
O12 -0.00005 -0.00138 -0.00109
O13 -0.00032 0.00047 0.00078
O14 -0.00188 0.00118 -0.00201
O15 -0.00044 -0.00372 0.00554
O16 -0.00004 -0.00277 0.00100
O17 -0.00187 -0.00173 -0.00392
O18 -0.00609 0.00442 0.00336
O19 0.00131 0.00227 0.00536
O20 -0.00011 -0.00184 0.00069
O21 0.00315 0.01470 0.00685
O22 0.00149 -0.00353 -0.01027
O23 0.00260 -0.00011 0.00151
O24 0.00047 0.00683 0.00190
O25 0.00865 -0.00787 -0.00304
O26 -0.00739 0.01255 0.00357
O27 0.00259 -0.01706 0.00687
O28 -0.00135 -0.00348 -0.00033
O29 0.00510 0.00973 0.00781
O30 0.02222 0.00814 0.00073
O31 -0.00039 -0.00208 -0.00081
O32 -0.00263 -0.01154 -0.00807
O33 0.00520 -0.00856 -0.01225
O34 0.00321 0.01371 -0.00505
O35 -0.00058 -0.00352 -0.00098
O36 -0.00164 -0.00136 -0.00137
Se1 -0.00003 0.00100 -0.00152
Se2 0.00043 0.00237 -0.00175
Se3 -0.00057 0.00314 0.00271
Se4 0.01147 -0.01616 0.00104
Se5 -0.00700 0.00108 -0.01123
Se6 0.00478 -0.00534 -0.01601
Se7 0.00712 0.00299 0.00503
Se8 -0.00012 0.00037 -0.00104
Se9 0.00053 0.00438 0.00206
Se10 -0.03634 0.03033 0.00403
Se11 0.00803 -0.01197 -0.00881
Se12 -0.00749 0.02495 0.01866
Pb1 0.00400 0.01488 -0.00666
Pb2 -0.00039 -0.06870 0.00355
Ba1 -0.00063 0.00549 -0.00210
Ba2 0.00148 -0.00440 0.00284
Ba3 -0.00160 -0.00198 0.00366
Ba4 -0.00205 -0.00107 0.00448
Ba5 0.00446 0.00592 0.01082
Ba6 -0.00140 -0.00173 -0.00515
Sr1 0.00058 0.00073 -0.00408
Sr2 -0.00726 0.00587 -0.00398
Sr3 -0.00041 -0.00680 0.00234
Sr4 0.00399 0.01175 -0.00613

Pb2 moved by 0.00212 -0.01485 0.00001; energy -160025.020257
O1 0.01275 -0.00182 -0.00418
O2 -0.00069 0.00139 0.00168
O3 0.00062 0.00156 -0.00146
O4 0.00068 -0.00115 -0.00389
O5 0.00008 0.00012 0.00254
O6 0.00138 0.00206 -0.00037
O7 -0.00119 0.00205 -0.00180
O8 0.00159 -0.00284 -0.00285
O9 0.00031 -0.00089 0.00015
O10 0.00051 -0.00003 0.00113
O11 -0.00090 -0.00016 -0.00169
O12 -0.00012 0.00091 0.00046
O13 -0.00081 0.00038 -0.00037
O14 0.00335 -0.00113 0.00068
O15 -0.00040 0.00052 -0.00332
O16 0.00021 0.00276 -0.00108
O17 0.00116 0.00247 0.00326
O18 0.00380 -0.00370 -0.00238
O19 -0.00065 -0.00161 -0.00465
O20 0.00000 0.00156 0.00054
O21 -0.00383 -0.01368 -0.00509
O22 -0.00132 0.00446 0.00966
O23 -0.00140 -0.00048 -0.00150
O24 0.00046 -0.00633 -0.00092
O25 -0.00949 0.00711 0.00232
O26 0.00518 -0.01115 -0.00452
O27 -0.00279 0.01687 -0.00606
O28 0.00158 0.00490 -0.00091
O29 -0.00596 -0.00958 -0.00942
O30 -0.01743 -0.01249 -0.00103
O31 -0.00031 0.00180 0.00009
O32 0.00291 0.01341 0.00674
O33 -0.00462 0.00793 0.01035
O34 -0.00422 -0.01038 0.00358
O35 -0.00030 0.00464 -0.00058
O36 0.00110 0.00022 0.00098
Se1 0.00086 -0.00007 0.00269
Se2 -0.00050 -0.00139 -0.00030
Se3 0.00073 -0.00378 -0.00190
Se4 -0.01209 0.01465 0.00021
Se5 0.00473 -0.00231 0.01046
Se6 -0.00067 0.00832 0.01280
Se7 -0.00827 -0.00560 -0.00418
Se8 -0.00021 -0.00016 -0.00056
Se9 0.00203 -0.00307 0.00026
Se10 0.03196 -0.02680 -0.00379
Se11 -0.00548 0.00979 0.01250
Se12 0.00712 -0.02421 -0.01929
Pb1 -0.00418 -0.01644 0.00904
Pb2 0.00001 0.06657 -0.00076
Ba1 0.00063 -0.00572 0.00132
Ba2 -0.00254 0.00308 -0.00324
Ba3 0.00206 0.00163 -0.00304
Ba4 0.00290 0.00169 -0.00415
Ba5 -0.00441 -0.00599 -0.01094
Ba6 -0.00052 0.00140 0.00483
Sr1 0.00117 0.00020 0.00314
Sr2 0.00653 -0.00588 0.00445
Sr3 0.00085 0.00676 -0.00276
Sr4 -0.00396 -0.01241 0.00712

Pb2 moved by -0.00066 -0.00456 0.01427; energy -160025.020255
O1 0.01152 0.00429 -0.00024
O2 0.00029 -0.00136 -0.00136
O3 0.00071 0.00389 -0.00225
O4 -0.00193 0.00887 -0.00910
O5 0.00048 -0.00258 -0.00510
O6 0.00052 0.00003 -0.00163
O7 -0.00080 -0.00011 -0.00210
O8 0.00131 -0.00163 -0.00778
O9 -0.00031 -0.00149 -0.00394
O10 0.00029 -0.00009 -0.00214
O11 -0.00046 0.00169 -0.00359
O12 0.00070 0.00116 -0.00304
O13 -0.00078 0.00068 -0.00273
O14 0.00021 -0.00118 0.00268
O15 0.00048 0.00817 -0.00939
O16 0.00042 0.00328 -0.00316
O17 -0.00057 0.00032 0.00277
O18 0.00809 -0.00321 -0.00460
O19 -0.00036 0.00101 -0.01152
O20 0.00003 -0.00046 -0.00278
O21 -0.00419 -0.00990 -0.00491
O22 -0.00087 -0.01468 0.00379
O23 -0.00623 0.00466 -0.00200
O24 -0.00171 0.00734 -0.00207
O25 -0.00083 -0.00037 0.00320
O26 -0.01357 0.00000 0.00001
O27 -0.00129 0.00251 0.00123
O28 -0.00029 -0.00070 0.00191
O29 -0.00740 -0.00046 0.00693
O30 -0.00398 -0.00216 0.00871
O31 0.00087 0.00300 0.00400
O32 0.00093 0.00724 0.01346
O33 -0.00129 0.00298 0.00557
O34 0.00443 -0.00378 0.00390
O35 -0.00040 0.00160 0.00113
O36 -0.00122 -0.00469 0.00316
Se1 0.00015 -0.00234 0.00572
Se2 0.00010 -0.00093 0.00330
Se3 -0.00052 -0.00060 0.00529
Se4 -0.01710 0.00456 0.00659
Se5 0.00698 -0.02043 0.02104
Se6 -0.01002 0.00000 0.03508
Se7 0.00059 0.00266 -0.00565
Se8 -0.00024 -0.00073 0.00438
Se9 0.00162 0.00114 -0.00422
Se10 0.00683 -0.00341 -0.00616
Se11 0.02917 -0.00948 0.01470
Se12 0.00201 0.00927 -0.02052
Pb1 0.00013 -0.01334 0.00214
Pb2 0.00122 0.02133 -0.06236
Ba1 0.00080 -0.00337 0.00043
Ba2 0.00076 0.00512 0.00758
Ba3 0.00078 0.00477 0.00239
Ba4 -0.00116 0.00441 0.00147
Ba5 -0.00140 0.00809 -0.00124
Ba6 -0.00293 -0.00442 0.01880
Sr1 0.00164 -0.00269 0.00998
Sr2 0.00190 -0.00640 -0.00290
Sr3 -0.00330 0.00371 -0.01338
Sr4 -0.00080 -0.01082 0.00052

Pb2 moved by 0.00066 0.00456 -0.01427; energy -160025.020196
O1 -0.01089 -0.00422 -0.00037
O2 -0.00065 0.00085 0.00162
O3 -0.00067 -0.00407 0.00247
O4 0.00279 -0.00807 0.00682
O5 -0.00029 0.00228 0.00485
O6 0.00088 0.00000 0.00211
O7 -0.00011 -0.00042 0.00288
O8 -0.00109 0.00258 0.00787
O9 0.00070 0.00110 0.00453
O10 -0.00030 -0.00034 0.00213
O11 0.00043 -0.00166 0.00371
O12 -0.00087 -0.00166 0.00241
O13 -0.00036 0.00022 0.00315
O14 0.00135 0.00118 -0.00400
O15 -0.00129 -0.01128 0.01159
O16 -0.00025 -0.00324 0.00312
O17 -0.00012 0.00043 -0.00337
O18 -0.01027 0.00389 0.00556
O19 0.00100 -0.00035 0.01219
O20 -0.00015 0.00021 0.00407
O21 0.00296 0.01040 0.00714
O22 0.00100 0.01544 -0.00411
O23 0.00735 -0.00515 0.00202
O24 0.00284 -0.00678 0.00333
O25 -0.00015 -0.00034 -0.00385
O26 0.01139 0.00123 -0.00162
O27 0.00112 -0.00280 -0.00036
O28 0.00054 0.00213 -0.00314
O29 0.00651 0.00048 -0.00875
O30 0.00879 0.00011 -0.00883
O31 -0.00155 -0.00323 -0.00469
O32 -0.00051 -0.00554 -0.01465
O33 0.00192 -0.00371 -0.00764
O34 -0.00548 0.00726 -0.00546
O35 -0.00052 -0.00048 -0.00271
O36 0.00068 0.00360 -0.00358
Se1 0.00066 0.00335 -0.00450
Se2 -0.00020 0.00193 -0.00533
Se3 0.00069 -0.00007 -0.00453
Se4 0.01677 -0.00609 -0.00535
Se5 -0.00911 0.01881 -0.02158
Se6 0.01382 0.00290 -0.03777
Se7 -0.00186 -0.00527 0.00639
Se8 -0.00010 0.00087 -0.00602
Se9 0.00096 0.00014 0.00653
Se10 -0.01179 0.00752 0.00649
Se11 -0.02727 0.00740 -0.01113
Se12 -0.00222 -0.00901 0.01924
Pb1 -0.00045 0.01185 0.00047
Pb2 -0.00047 -0.02456 0.06506
Ba1 -0.00084 0.00309 -0.00129
Ba2 -0.00183 -0.00630 -0.00794
Ba3 -0.00035 -0.00520 -0.00173
Ba4 0.00205 -0.00372 -0.00121
Ba5 0.00154 -0.00818 0.00132
Ba6 0.00106 0.00411 -0.01933
Sr1 0.00010 0.00364 -0.01090
Sr2 -0.00248 0.00640 0.00350
Sr3 0.00367 -0.00378 0.01287
Sr4 0.00093 0.01010 0.00029

Ba1 moved by 0.01500 0.00000 0.00000; energy -160025.020065
O1 0.00122 -0.00050 0.00016
O2 0.00241 0.00160 -0.00273
O3 0.00055 0.00038 0.00023
O4 -0.00026 -0.00050 -0.00188
O5 -0.00215 0.00115 0.00766
O6 0.00259 0.00019 0.00078
O7 -0.00098 -0.00026 0.00062
O8 0.00125 0.00064 -0.00011
O9 0.00097 0.00028 0.00016
O10 -0.00026 0.00509 -0.00621
O11 -0.00056 0.00025 0.00015
O12 -0.00152 -0.00139 -0.00008
O13 0.00396 0.00078 0.00123
O14 -0.00031 0.00096 -0.00035
O15 -0.00340 -0.00446 0.00100
O16 -0.00674 -0.00329 0.00485
O17 0.00550 -0.00180 0.00046
O18 -0.00135 0.00046 0.00047
O19 0.00120 0.00153 0.00148
O20 0.00855 -0.00397 -0.00643
O21 -0.00169 -0.00021 0.00140
O22 -0.00300 -0.00373 0.00039
O23 0.00440 0.00028 0.00013
O24 0.00157 0.00323 -0.00032
O25 -0.00760 -0.00042 -0.00072
O26 -0.00280 0.00056 -0.00125
O27 0.01245 0.00358 0.00483
O28 0.00539 0.00289 0.00028
O29 -0.00128 -0.00064 -0.00149
O30 -0.00228 0.00224 -0.00136
O31 0.01166 0.00786 -0.00087
O32 -0.00176 -0.00154 -0.00446
O33 0.00081 -0.00033 -0.00687
O34 0.00033 0.00281 -0.00092
O35 -0.00504 0.00190 0.00138
O36 -0.00104 -0.00390 0.00396
Se1 0.00097 0.00084 0.00022
Se2 -0.00136 -0.00034 -0.00112
Se3 0.01839 0.00923 -0.01693
Se4 -0.00094 -0.00111 0.00063
Se5 -0.00033 -0.01051 -0.00095
Se6 0.00325 0.00357 -0.00258
Se7 -0.00227 -0.00719 -0.00120
Se8 0.01197 0.00172 0.02603
Se9 0.00521 0.00069 -0.01603
Se10 -0.00102 -0.01114 0.01317
Se11 0.00253 -0.00014 0.00327
Se12 0.01297 0.01092 0.00414
Pb1 -0.00361 0.00084 0.00315
Pb2 0.00107 -0.00264 0.00224
Ba1 -0.08910 -0.00471 -0.00626
Ba2 -0.00281 0.00205 -0.00070
Ba3 -0.00669 -0.00139 -0.00098
Ba4 0.00708 -0.00629 0.00086
Ba5 0.00527 0.00033 0.00048
Ba6 0.00207 -0.00195 -0.00205
Sr1 -0.00194 0.00336 -0.00041
Sr2 0.00248 -0.00110 0.00008
Sr3 -0.00213 0.00233 -0.00010
Sr4 0.01818 0.00088 -0.00055

Ba1 moved by -0.01500 0.00000 0.00000; energy -160025.020067
O1 -0.00055 0.00039 -0.00045
O2 -0.00298 -0.00226 0.00321
O3 -0.00050 -0.00055 -0.00001
O4 0.00107 0.00127 -0.00038
O5 0.00233 -0.00145 -0.00796
O6 -0.00119 -0.00015 -0.00028
O7 0.00006 -0.00025 0.00018
O8 -0.00100 0.00028 0.00020
O9 -0.00057 -0.00064 0.00045
O10 0.00029 -0.00551 0.00613
O11 0.00051 -0.00019 -0.00002
O12 0.00135 0.00092 -0.00056
O13 -0.00492 0.00011 -0.00065
O14 0.00188 -0.00098 -0.00098
O15 0.00254 0.00127 0.00114
O16 0.00649 0.00342 -0.00481
O17 -0.00623 0.00247 -0.00115
O18 -0.00087 0.00022 0.00049
O19 -0.00057 -0.00084 -0.00079
O20 -0.00734 0.00354 0.00797
O21 0.00131 0.00144 -0.00004
O22 0.00318 0.00447 -0.00093
O23 -0.00331 -0.00080 -0.00013
O24 -0.00080 -0.00257 0.00108
O25 0.00658 -0.00026 0.00007
O26 0.00080 0.00088 0.00056
O27 -0.01327 -0.00364 -0.00466
O28 -0.00512 -0.00161 -0.00162
O29 0.00059 0.00065 -0.00006
O30 0.00692 -0.00411 0.00124
O31 -0.01195 -0.00772 -0.00027
O32 0.00219 0.00311 0.00336
O33 -0.00020 -0.00037 0.00488
O34 -0.00149 0.00056 -0.00049
O35 0.00415 -0.00078 -0.00293
O36 0.00051 0.00281 -0.00438
Se1 -0.00013 0.00013 0.00100
Se2 0.00126 0.00133 -0.00093
Se3 -0.01841 -0.01012 0.01802
Se4 0.00034 -0.00024 0.00053
Se5 -0.00179 0.00901 0.00021
Se6 0.00080 -0.00049 -0.00040
Se7 0.00102 0.00478 0.00207
Se8 -0.01228 -0.00143 -0.02716
Se9 -0.00267 0.00062 0.01829
Se10 -0.00369 0.01513 -0.01291
Se11 -0.00021 -0.00192 0.00024
Se12 -0.01336 -0.01076 -0.00540
Pb1 0.00335 -0.00245 -0.00059
Pb2 -0.00135 -0.00171 0.00069
Ba1 0.08865 0.00437 0.00543
Ba2 0.00176 -0.00328 0.00029
Ba3 0.00713 0.00099 0.00158
Ba4 -0.00619 0.00686 -0.00056
Ba5 -0.00515 -0.00042 -0.00047
Ba6 -0.00394 0.00167 0.00169
Sr1 0.00365 -0.00244 -0.00057
Sr2 -0.00311 0.00110 0.00046
Sr3 0.00247 -0.00243 -0.00030
Sr4 -0.01801 -0.00144 0.00134

Ba1 moved by -0.00212 0.01485 -0.00001; energy -160025.020002
O1 0.00063 -0.00139 -0.00165
O2 -0.00513 0.00829 -0.00339
O3 0.00020 -0.00041 -0.00072
O4 0.00006 0.00020 -0.00193
O5 -0.00147 0.00262 0.00205
O6 0.00130 0.00031 0.00129
O7 -0.00112 0.00024 0.00005
O8 0.00007 -0.00006 -0.00253
O9 0.00043 -0.00216 0.00159
O10 0.00103 0.00333 0.00205
O11 -0.00018 -0.00139 -0.00064
O12 -0.00017 -0.00116 0.00094
O13 -0.00490 0.00894 0.00406
O14 0.00881 -0.00629 -0.00321
O15 -0.00113 -0.00260 0.00030
O16 0.00130 0.01089 -0.00321
O17 -0.00427 0.00801 -0.00926
O18 -0.00145 -0.00286 0.00029
O19 0.00347 -0.00501 -0.00674
O20 -0.00191 0.00706 0.00384
O21 -0.00048 -0.00102 0.00102
O22 -0.00107 -0.00300 -0.00038
O23 0.01044 0.01397 0.00196
O24 0.00180 -0.01224 0.00418
O25 -0.00309 0.00082 -0.00139
O26 -0.00065 0.00067 -0.00013
O27 -0.00477 0.00458 -0.00249
O28 -0.00018 0.00155 -0.00769
O29 -0.00012 -0.00155 -0.00123
O30 0.00519 -0.00193 0.00136
O31 0.00493 0.01112 0.00032
O32 -0.00081 -0.00123 -0.00400
O33 0.00126 0.00168 0.00346
O34 -0.00068 -0.00065 -0.00008
O35 -0.00406 0.00434 0.00060
O36 -0.00058 -0.00182 0.00313
Se1 0.00070 0.00197 0.00050
Se2 -0.00047 0.00022 -0.00223
Se3 0.01069 -0.01303 0.00076
Se4 -0.00096 0.00225 0.00295
Se5 -0.02226 0.02197 0.00242
Se6 0.00134 0.00456 -0.00149
Se7 -0.00753 0.02262 0.02010
Se8 0.00477 -0.01038 -0.00547
Se9 0.00480 -0.00571 -0.00938
Se10 -0.00874 0.00466 -0.01107
Se11 0.00110 -0.00065 0.00214
Se12 0.00868 0.00523 0.00452
Pb1 0.00240 -0.00404 0.00577
Pb2 -0.00067 0.00344 -0.00027
Ba1 0.00803 -0.09711 0.01325
Ba2 0.00188 0.01005 -0.00446
Ba3 -0.00016 -0.00172 -0.00345
Ba4 -0.00706 0.00560 -0.00443
Ba5 -0.00017 -0.00022 -0.00269
Ba6 -0.00233 -0.00107 0.00260
Sr1 0.00381 0.00576 0.00757
Sr2 -0.00237 -0.00102 0.00384
Sr3 0.00279 0.00979 -0.00476
Sr4 -0.00099 -0.00503 0.00144

Ba1 moved by 0.00212 -0.01485 0.00001; energy -160025.020005
O1 0.00005 0.00128 0.00139
O2 0.00465 -0.00899 0.00384
O3 -0.00015 0.00023 0.00094
O4 0.00074 0.00059 -0.00033
O5 0.00166 -0.00293 -0.00228
O6 0.00010 -0.00029 -0.00081
O7 0.00021 -0.00077 0.00074
O8 0.00018 0.00100 0.00263
O9 -0.00005 0.00178 -0.00103
O10 -0.00106 -0.00385 -0.00203
O11 0.00015 0.00145 0.00076
O12 -0.00001 0.00066 -0.00158
O13 0.00389 -0.00803 -0.00346
O14 -0.00737 0.00632 0.00192
O15 0.00029 -0.00048 0.00184
O16 -0.00130 -0.01086 0.00324
O17 0.00390 -0.00886 0.00877
O18 -0.00082 0.00353 0.00066
O19 -0.00277 0.00565 0.00732
O20 0.00185 -0.00734 -0.00251
O21 0.00011 0.00227 0.00035
O22 0.00124 0.00367 -0.00013
O23 -0.00931 -0.01264 -0.00180
O24 -0.00099 0.01285 -0.00340
O25 0.00214 -0.00157 0.00072
O26 -0.00135 0.00080 -0.00053
O27 0.00443 -0.00477 0.00315
O28 0.00045 -0.00042 0.00640
O29 -0.00059 0.00157 -0.00028
O30 -0.00055 0.00013 -0.00148
O31 -0.00537 -0.01120 -0.00130
O32 0.00124 0.00276 0.00286
O33 -0.00063 -0.00235 -0.00547
O34 -0.00047 0.00404 -0.00131
O35 0.00316 -0.00324 -0.00218
O36 0.00005 0.00076 -0.00356
Se1 0.00012 -0.00098 0.00072
Se2 0.00037 0.00080 0.00022
Se3 -0.01047 0.01248 -0.00010
Se4 0.00035 -0.00362 -0.00183
Se5 0.01971 -0.02313 -0.00307
Se6 0.00274 -0.00154 -0.00147
Se7 0.00646 -0.02558 -0.01975
Se8 -0.00526 0.01061 0.00367
Se9 -0.00226 0.00700 0.01182
Se10 0.00395 -0.00089 0.01139
Se11 0.00122 -0.00144 0.00133
Se12 -0.00901 -0.00482 -0.00573
Pb1 -0.00272 0.00248 -0.00323
Pb2 0.00034 -0.00781 0.00315
Ba1 -0.00805 0.09702 -0.01388
Ba2 -0.00303 -0.01133 0.00417
Ba3 0.00060 0.00133 0.00402
Ba4 0.00808 -0.00492 0.00478
Ba5 0.00028 0.00015 0.00269
Ba6 0.00042 0.00071 -0.00297
Sr1 -0.00202 -0.00481 -0.00840
Sr2 0.00179 0.00106 -0.00332
Sr3 -0.00236 -0.00987 0.00425
Sr4 0.00106 0.00432 -0.00054

Ba1 moved by -0.00066 -0.00456 0.01427; energy -160025.019942
O1 0.00134 -0.00172 -0.00124
O2 0.00159 -0.00836 0.01323
O3 0.00038 0.00063 -0.00179
O4 0.00049 0.00052 -0.00307
O5 0.00217 -0.00260 -0.00785
O6 0.00045 0.00139 -0.00282
O7 -0.00101 -0.00083 -0.00236
O8 0.00041 -0.00157 -0.00416
O9 -0.00003 -0.00004 -0.00166
O10 -0.00321 0.00396 -0.00504
O11 -0.00078 -0.00035 -0.00216
O12 0.00057 0.00276 -0.00238
O13 -0.00471 0.00317 0.01055
O14 0.00081 -0.00016 0.00206
O15 -0.00096 -0.00463 0.00356
O16 0.00307 -0.00484 0.00544
O17 0.00101 -0.00221 0.01122
O18 -0.00087 0.00109 0.00184
O19 -0.00042 0.00171 0.00500
O20 -0.00014 -0.00172 0.00675
O21 0.00051 0.00225 0.00357
O22 -0.00068 -0.00109 0.00213
O23 -0.00281 -0.00346 0.00516
O24 -0.00036 0.00191 0.00110
O25 -0.00094 -0.00123 0.00205
O26 -0.00125 0.00088 -0.00262
O27 0.00921 0.00118 0.00985
O28 -0.00149 -0.00941 0.00371
O29 -0.00045 -0.00037 -0.00311
O30 -0.00360 0.00282 -0.00199
O31 -0.00858 -0.01078 0.00216
O32 0.00008 0.00117 0.00156
O33 -0.00056 -0.00073 -0.00931
O34 -0.00024 0.00390 -0.00319
O35 0.00604 -0.00145 -0.00351
O36 0.00167 0.00624 -0.00756
Se1 0.00071 -0.00096 0.00367
Se2 0.00002 -0.00077 0.00271
Se3 -0.02053 0.00306 0.00825
Se4 -0.00135 -0.00062 0.00441
Se5 0.00443 -0.00427 -0.00609
Se6 0.00213 0.00232 -0.00512
Se7 0.00027 0.00741 -0.01419
Se8 0.02002 -0.00171 0.00818
Se9 -0.01048 -0.00240 0.02485
Se10 0.00650 -0.01079 0.01808
Se11 0.00126 -0.00179 0.00556
Se12 0.00133 0.00381 -0.00465
Pb1 0.00170 0.00379 0.00784
Pb2 0.00092 -0.00535 0.00236
Ba1 -0.00021 0.04207 -0.09697
Ba2 -0.00098 -0.00919 0.00027
Ba3 0.00000 -0.00316 0.01693
Ba4 0.00298 -0.00531 -0.00265
Ba5 -0.00005 -0.00245 0.00807
Ba6 -0.00100 0.00446 0.00188
Sr1 0.00004 0.00654 -0.00096
Sr2 -0.00164 0.00290 0.00131
Sr3 -0.00082 -0.00739 -0.00002
Sr4 -0.00195 0.00178 -0.00888

Ba1 moved by 0.00066 0.00456 -0.01427; energy -160025.019953
O1 -0.00066 0.00162 0.00095
O2 -0.00250 0.00714 -0.01206
O3 -0.00033 -0.00079 0.00202
O4 0.00031 0.00025 0.00081
O5 -0.00195 0.00226 0.00760
O6 0.00093 -0.00133 0.00333
O7 0.00010 0.00032 0.00316
O8 -0.00016 0.00247 0.00423
O9 0.00042 -0.00032 0.00229
O10 0.00311 -0.00446 0.00506
O11 0.00074 0.00041 0.00230
O12 -0.00074 -0.00324 0.00175
O13 0.00385 -0.00196 -0.00933
O14 0.00073 0.00015 -0.00341
O15 0.00012 0.00150 -0.00140
O16 -0.00301 0.00478 -0.00537
O17 -0.00170 0.00280 -0.01193
O18 -0.00137 -0.00041 -0.00088
O19 0.00108 -0.00100 -0.00430
O20 0.00015 0.00149 -0.00533
O21 -0.00089 -0.00102 -0.00223
O22 0.00085 0.00178 -0.00265
O23 0.00392 0.00305 -0.00515
O24 0.00115 -0.00123 -0.00034
O25 -0.00005 0.00052 -0.00272
O26 -0.00076 0.00055 0.00193
O27 -0.01019 -0.00123 -0.00968
O28 0.00180 0.01063 -0.00519
O29 -0.00025 0.00037 0.00155
O30 0.00831 -0.00467 0.00186
O31 0.00869 0.01120 -0.00346
O32 0.00035 0.00036 -0.00274
O33 0.00119 0.00006 0.00731
O34 -0.00092 -0.00055 0.00178
O35 -0.00702 0.00258 0.00192
O36 -0.00225 -0.00736 0.00713
Se1 0.00012 0.00194 -0.00247
Se2 -0.00009 0.00173 -0.00477
Se3 0.02038 -0.00363 -0.00751
Se4 0.00074 -0.00071 -0.00324
Se5 -0.00662 0.00266 0.00536
Se6 0.00193 0.00072 0.00216
Se7 -0.00150 -0.00984 0.01509
Se8 -0.02007 0.00196 -0.00992
Se9 0.01331 0.00378 -0.02270
Se10 -0.01143 0.01481 -0.01790
Se11 0.00108 -0.00025 -0.00206
Se12 -0.00149 -0.00334 0.00355
Pb1 -0.00202 -0.00545 -0.00531
Pb2 -0.00121 0.00102 0.00060
Ba1 0.00038 -0.04276 0.09590
Ba2 -0.00010 0.00787 -0.00070
Ba3 0.00041 0.00275 -0.01614
Ba4 -0.00210 0.00600 0.00289
Ba5 0.00018 0.00236 -0.00808
Ba6 -0.00089 -0.00475 -0.00228
Sr1 0.00169 -0.00559 -0.00003
Sr2 0.00103 -0.00290 -0.00073
Sr3 0.00119 0.00735 -0.00036
Sr4 0.00205 -0.00247 0.00982

Ba2 moved by 0.01500 0.00000 0.00000; energy -160025.020101
O1 0.00235 -0.00018 0.00052
O2 0.00260 0.00016 0.00008
O3 -0.00077 0.00502 -0.00603
O4 -0.00102 -0.00083 -0.00074
O5 0.00063 0.00115 0.00120
O6 0.00622 0.00023 0.00084
O7 -0.00209 0.00035 0.00753
O8 0.00084 0.00115 -0.00027
O9 0.00791 -0.00534 -0.00638
O10 -0.00260 -0.00302 -0.00018
O11 0.00290 0.00107 -0.00013
O12 -0.00656 -0.00379 0.00440
O13 -0.00100 0.00065 0.00020
O14 -0.00333 0.00091 0.00116
O15 -0.00249 -0.00553 0.00131
O16 0.00118 0.00297 -0.00082
O17 0.01063 0.00731 -0.00158
O18 -0.00787 0.00018 0.00026
O19 0.00654 -0.00245 0.00167
O20 -0.00139 -0.00075 0.00119
O21 -0.00189 -0.00159 -0.00317
O22 0.00808 0.00457 0.00010
O23 -0.00091 0.00070 0.00062
O24 0.00602 0.00180 0.00068
O25 -0.00438 0.00198 -0.00138
O26 -0.00146 0.00096 -0.00020
O27 0.00071 0.00099 0.00035
O28 0.00007 -0.00296 0.00350
O29 -0.00085 0.00004 -0.00044
O30 0.00306 -0.00123 0.00026
O31 -0.00112 -0.00064 -0.00088
O32 0.00123 0.00108 -0.00617
O33 0.00119 -0.00003 -0.00083
O34 0.00003 0.00237 -0.00065
O35 -0.00189 0.00032 -0.00150
O36 -0.00083 -0.00128 -0.00056
Se1 0.01730 0.01119 -0.01612
Se2 0.01074 0.00214 0.02481
Se3 0.00236 -0.01006 0.00003
Se4 -0.00185 -0.00177 0.00072
Se5 -0.00272 -0.00724 -0.00328
Se6 0.01454 0.01233 0.00364
Se7 0.00327 -0.00050 -0.01538
Se8 0.00116 0.00198 -0.00203
Se9 0.00217 0.00167 0.00223
Se10 -0.00292 0.00148 -0.00003
Se11 0.00161 -0.00088 0.00128
Se12 0.00102 -0.01106 0.01040
Pb1 -0.00833 -0.00256 -0.00089
Pb2 -0.00358 -0.00065 0.00317
Ba1 -0.00232 0.00202 -0.00028
Ba2 -0.08373 -0.00240 -0.00105
Ba3 -0.00256 0.00229 0.00035
Ba4 0.02001 0.00189 -0.00083
Ba5 0.00304 -0.00157 -0.00190
Ba6 -0.00330 0.00210 -0.00067
Sr1 0.00685 -0.00575 0.00019
Sr2 0.00415 0.00041 0.00098
Sr3 0.00286 -0.00099 -0.00042
Sr4 0.00052 -0.00041 0.00115

Ba2 moved by -0.01500 0.00000 0.00000; energy -160025.020120
O1 -0.00167 0.00007 -0.00080
O2 -0.00301 -0.00072 0.00016
O3 0.00084 -0.00517 0.00620
O4 0.00183 0.00162 -0.00153
O5 -0.00048 -0.00147 -0.00143
O6 -0.00467 -0.00019 -0.00019
O7 0.00117 -0.00085 -0.00676
O8 -0.00058 -0.00021 0.00036
O9 -0.00627 0.00473 0.00728
O10 0.00258 0.00254 0.00016
O11 -0.00313 -0.00111 0.00043
O12 0.00598 0.00342 -0.00491
O13 -0.00012 0.00023 0.00023
O14 0.00486 -0.00091 -0.00247
O15 0.00164 0.00240 0.00084
O16 -0.00105 -0.00295 0.00076
O17 -0.01098 -0.00624 0.00046
O18 0.00556 0.00053 0.00072
O19 -0.00589 0.00309 -0.00102
O20 0.00128 0.00047 0.00008
O21 0.00150 0.00283 0.00455
O22 -0.00830 -0.00375 -0.00108
O23 0.00215 -0.00122 -0.00061
O24 -0.00519 -0.00125 -0.00001
O25 0.00341 -0.00270 0.00073
O26 -0.00055 0.00048 -0.00048
O27 -0.00092 -0.00119 0.00046
O28 0.00017 0.00435 -0.00474
O29 0.00015 -0.00002 -0.00110
O30 0.00159 -0.00063 -0.00039
O31 0.00044 0.00039 0.00016
O32 -0.00080 0.00048 0.00506
O33 -0.00059 -0.00067 -0.00116
O34 -0.00118 0.00103 -0.00076
O35 0.00099 0.00080 -0.00008
O36 0.00030 0.00019 0.00016
Se1 -0.01665 -0.01042 0.01763
Se2 -0.01080 -0.00105 -0.02639
Se3 -0.00200 0.00940 0.00074
Se4 0.00124 0.00040 0.00043
Se5 0.00033 0.00587 0.00261
Se6 -0.01062 -0.00951 -0.00673
Se7 -0.00449 -0.00201 0.01615
Se8 -0.00151 -0.00179 0.00038
Se9 0.00039 -0.00038 0.00010
Se10 -0.00181 0.00249 0.00035
Se11 0.00073 -0.00119 0.00223
Se12 -0.00125 0.01146 -0.01160
Pb1 0.00805 0.00097 0.00340
Pb2 0.00332 -0.00372 -0.00021
Ba1 0.00225 -0.00228 -0.00053
Ba2 0.08213 0.00125 0.00054
Ba3 0.00295 -0.00273 0.00024
Ba4 -0.01906 -0.00112 0.00102
Ba5 -0.00291 0.00151 0.00192
Ba6 0.00145 -0.00239 0.00027
Sr1 -0.00512 0.00660 -0.00112
Sr2 -0.00475 -0.00039 -0.00042
Sr3 -0.00251 0.00087 -0.00001
Sr4 -0.00039 -0.00024 -0.00027

Ba2 moved by -0.00212 0.01485 -0.00001; energy -160025.019915
O1 0.00076 0.00037 0.00101
O2 0.00840 0.01910 0.00273
O3 0.00024 0.00193 0.00199
O4 0.00023 -0.00061 -0.00016
O5 0.00336 -0.00609 -0.00754
O6 -0.00327 0.00702 0.00294
O7 -0.00161 0.00202 0.00190
O8 0.00061 -0.00153 0.00188
O9 -0.00125 0.00805 0.00399
O10 -0.00129 -0.00182 -0.00076
O11 -0.00469 0.00805 -0.00160
O12 0.00164 0.01061 -0.00356
O13 -0.00019 -0.00289 0.00016
O14 -0.00239 0.00327 0.00090
O15 -0.00176 -0.00509 0.00115
O16 0.00106 -0.01201 0.00376
O17 0.00427 0.01079 0.00040
O18 -0.00353 0.00127 -0.00036
O19 -0.00435 0.00918 -0.00871
O20 0.00027 -0.00174 0.00050
O21 -0.00124 -0.00065 -0.00267
O22 -0.00226 0.00501 -0.00078
O23 0.00894 -0.00624 -0.00317
O24 -0.00051 0.00276 -0.00557
O25 0.00148 -0.00047 0.00109
O26 -0.00135 -0.00072 -0.00110
O27 -0.00016 -0.00244 0.00113
O28 0.00021 -0.00056 0.00271
O29 -0.00099 0.00053 -0.00114
O30 0.00286 -0.00222 -0.00181
O31 -0.00057 -0.00187 -0.00066
O32 0.00064 0.00247 0.00391
O33 0.00021 -0.00072 -0.00365
O34 -0.00041 0.00108 -0.00151
O35 -0.00007 0.00046 -0.00057
O36 -0.00070 -0.00058 -0.00130
Se1 0.00974 -0.01166 0.00165
Se2 0.00402 -0.00787 -0.00700
Se3 -0.02159 0.02311 0.00247
Se4 -0.00056 -0.00067 -0.00111
Se5 -0.00906 0.02379 0.02112
Se6 0.01055 0.00732 0.00348
Se7 0.00241 -0.00662 -0.00963
Se8 -0.00112 0.00379 -0.00063
Se9 0.00117 0.00078 0.00156
Se10 -0.00297 0.00497 0.00248
Se11 0.00152 0.00041 0.00168
Se12 -0.00489 0.00283 -0.01090
Pb1 -0.00073 -0.00214 -0.00367
Pb2 0.00246 -0.00581 0.00617
Ba1 0.00298 0.01066 -0.00570
Ba2 0.00931 -0.10829 0.00845
Ba3 0.00362 0.00575 0.00924
Ba4 -0.00110 -0.00487 0.00080
Ba5 -0.00140 -0.00088 0.00302
Ba6 0.00201 0.01114 -0.00488
Sr1 -0.00642 0.00560 -0.00510
Sr2 -0.00076 -0.00007 -0.00213
Sr3 -0.00171 -0.00112 0.00350
Sr4 -0.00007 0.00410 -0.00045

Ba2 moved by 0.00212 -0.01485 0.00001; energy -160025.019931
O1 -0.00007 -0.00051 -0.00131
O2 -0.00886 -0.01746 -0.00230
O3 -0.00020 -0.00219 -0.00172
O4 0.00057 0.00135 -0.00211
O5 -0.00315 0.00572 0.00719
O6 0.00476 -0.00698 -0.00231
O7 0.00070 -0.00253 -0.00106
O8 -0.00037 0.00244 -0.00184
O9 0.00174 -0.00846 -0.00333
O10 0.00127 0.00142 0.00074
O11 0.00453 -0.00815 0.00191
O12 -0.00198 -0.01105 0.00301
O13 -0.00098 0.00377 0.00026
O14 0.00391 -0.00329 -0.00224
O15 0.00092 0.00188 0.00103
O16 -0.00091 0.01200 -0.00382
O17 -0.00477 -0.00994 -0.00134
O18 0.00127 -0.00062 0.00131
O19 0.00544 -0.01014 0.00956
O20 -0.00038 0.00149 0.00079
O21 0.00086 0.00186 0.00401
O22 0.00235 -0.00425 0.00011
O23 -0.00783 0.00576 0.00323
O24 0.00138 -0.00240 0.00621
O25 -0.00244 -0.00019 -0.00174
O26 -0.00064 0.00217 0.00041
O27 -0.00005 0.00225 -0.00029
O28 0.00002 0.00197 -0.00395
O29 0.00030 -0.00053 -0.00042
O30 0.00180 0.00035 0.00170
O31 -0.00013 0.00164 -0.00002
O32 -0.00019 -0.00090 -0.00503
O33 0.00040 0.00005 0.00167
O34 -0.00075 0.00229 0.00010
O35 -0.00085 0.00068 -0.00099
O36 0.00016 -0.00049 0.00089
Se1 -0.00884 0.01275 -0.00054
Se2 -0.00426 0.00893 0.00480
Se3 0.02149 -0.02339 -0.00163
Se4 -0.00005 -0.00065 0.00229
Se5 0.00688 -0.02573 -0.02235
Se6 -0.00657 -0.00425 -0.00652
Se7 -0.00362 0.00410 0.01055
Se8 0.00079 -0.00364 -0.00100
Se9 0.00141 0.00047 0.00073
Se10 -0.00176 -0.00101 -0.00219
Se11 0.00080 -0.00246 0.00182
Se12 0.00459 -0.00262 0.00974
Pb1 0.00045 0.00057 0.00613
Pb2 -0.00278 0.00149 -0.00323
Ba1 -0.00294 -0.01087 0.00478
Ba2 -0.01045 0.10699 -0.00853
Ba3 -0.00313 -0.00614 -0.00848
Ba4 0.00194 0.00546 -0.00049
Ba5 0.00150 0.00073 -0.00301
Ba6 -0.00396 -0.01149 0.00460
Sr1 0.00827 -0.00464 0.00422
Sr2 0.00015 0.00010 0.00266
Sr3 0.00211 0.00105 -0.00394
Sr4 0.00015 -0.00476 0.00129

Ba2 moved by -0.00066 -0.00456 0.01427; energy -160025.020013
O1 -0.00037 0.00191 -0.00316
O2 -0.00301 -0.00483 0.00475
O3 -0.00202 0.00490 -0.00471
O4 0.00105 0.00384 -0.00305
O5 -0.00072 0.00163 0.00450
O6 -0.00292 0.00193 0.00850
O7 0.00082 -0.00212 -0.00679
O8 -0.00018 0.00085 -0.00175
O9 -0.00023 -0.00214 0.00639
O10 -0.00049 -0.00257 0.00230
O11 0.00164 -0.00685 0.00820
O12 0.00340 -0.00476 0.00470
O13 -0.00045 0.00120 0.00165
O14 0.00667 -0.00153 -0.00373
O15 -0.00072 -0.00314 0.00282
O16 -0.00059 0.00133 0.00079
O17 -0.00765 -0.00927 0.00172
O18 -0.00186 -0.00035 0.00246
O19 0.00212 -0.00275 0.01224
O20 0.00031 0.00131 0.00321
O21 -0.00039 0.00042 0.00246
O22 0.00466 0.00290 0.00432
O23 0.00097 -0.00066 0.00277
O24 -0.00147 -0.00960 0.00611
O25 -0.00537 0.00250 -0.00244
O26 -0.00196 0.00047 -0.00262
O27 0.00040 0.00173 -0.00213
O28 0.00076 0.00794 -0.00871
O29 -0.00093 -0.00062 -0.00364
O30 0.00312 -0.00260 -0.00118
O31 -0.00027 -0.00064 -0.00278
O32 0.00095 0.00132 -0.01068
O33 0.00052 -0.00231 -0.00470
O34 -0.00014 0.00282 -0.00284
O35 -0.00041 0.00059 -0.00290
O36 -0.00006 -0.00055 -0.00171
Se1 -0.01896 0.00251 0.00855
Se2 0.01904 -0.00245 0.00812
Se3 0.00560 -0.00418 -0.00501
Se4 0.00002 -0.00282 0.00470
Se5 -0.00129 0.00951 -0.01575
Se6 0.00376 0.00515 -0.00457
Se7 -0.01132 -0.00490 0.02572
Se8 0.00024 0.00048 -0.00414
Se9 0.00135 0.00052 0.00459
Se10 -0.00355 0.00239 0.00399
Se11 0.00168 -0.00255 0.00504
Se12 0.00679 -0.01200 0.01766
Pb1 -0.00037 -0.00561 0.02041
Pb2 0.00180 0.00205 0.00879
Ba1 -0.00121 -0.00780 0.00033
Ba2 0.00279 0.04042 -0.08779
Ba3 -0.00033 0.00574 -0.00038
Ba4 -0.00202 0.00226 -0.00895
Ba5 0.00003 0.00424 0.00184
Ba6 -0.00164 -0.00886 -0.00003
Sr1 0.00306 -0.00484 -0.00342
Sr2 -0.00025 -0.00221 0.00759
Sr3 -0.00113 0.00268 0.00115
Sr4 0.00071 -0.00201 0.00120

Ba2 moved by 0.00066 0.00456 -0.01427; energy -160025.020012
O1 0.00103 -0.00199 0.00289
O2 0.00260 0.00442 -0.00448
O3 0.00203 -0.00511 0.00498
O4 -0.00024 -0.00306 0.00080
O5 0.00088 -0.00193 -0.00472
O6 0.00457 -0.00163 -0.00717
O7 -0.00172 0.00160 0.00760
O8 0.00043 0.00009 0.00187
O9 0.00078 0.00180 -0.00565
O10 0.00048 0.00214 -0.00230
O11 -0.00214 0.00630 -0.00722
O12 -0.00371 0.00420 -0.00519
O13 -0.00068 -0.00032 -0.00122
O14 -0.00523 0.00154 0.00239
O15 -0.00014 -0.00003 -0.00067
O16 0.00074 -0.00128 -0.00087
O17 0.00777 0.01067 -0.00309
O18 -0.00043 0.00103 -0.00152
O19 -0.00143 0.00331 -0.01163
O20 -0.00043 -0.00158 -0.00195
O21 0.00000 0.00080 -0.00117
O22 -0.00505 -0.00204 -0.00548
O23 0.00024 0.00014 -0.00278
O24 0.00239 0.01005 -0.00568
O25 0.00447 -0.00321 0.00178
O26 -0.00005 0.00098 0.00195
O27 -0.00062 -0.00195 0.00294
O28 -0.00058 -0.00657 0.00746
O29 0.00023 0.00064 0.00211
O30 0.00154 0.00074 0.00104
O31 -0.00041 0.00038 0.00206
O32 -0.00048 0.00026 0.00956
O33 0.00008 0.00159 0.00270
O34 -0.00102 0.00058 0.00143
O35 -0.00050 0.00051 0.00133
O36 -0.00049 -0.00054 0.00131
Se1 0.01950 -0.00143 -0.00737
Se2 -0.01884 0.00348 -0.01024
Se3 -0.00530 0.00341 0.00578
Se4 -0.00060 0.00143 -0.00356
Se5 -0.00106 -0.01091 0.01514
Se6 0.00038 -0.00204 0.00166
Se7 0.01035 0.00243 -0.02512
Se8 -0.00058 -0.00032 0.00251
Se9 0.00123 0.00078 -0.00227
Se10 -0.00118 0.00160 -0.00368
Se11 0.00065 0.00048 -0.00155
Se12 -0.00722 0.01245 -0.01894
Pb1 0.00006 0.00400 -0.01774
Pb2 -0.00212 -0.00649 -0.00587
Ba1 0.00117 0.00762 -0.00110
Ba2 -0.00405 -0.04206 0.08738
Ba3 0.00074 -0.00615 0.00095
Ba4 0.00292 -0.00163 0.00932
Ba5 0.00008 -0.00432 -0.00186
Ba6 -0.00025 0.00848 -0.00039
Sr1 -0.00134 0.00581 0.00243
Sr2 -0.00035 0.00223 -0.00707
Sr3 0.00150 -0.00280 -0.00154
Sr4 -0.00060 0.00138 -0.00029

Ba3 moved by 0.01500 0.00000 0.00000; energy -160025.020073
O1 -0.00063 0.00051 0.00029
O2 0.00419 -0.00026 0.00062
O3 0.00124 0.00265 -0.00057
O4 -0.00235 -0.00391 -0.00039
O5 0.00710 -0.00434 -0.00663
O6 0.00454 0.00071 0.00038
O7 -0.00167 -0.00076 0.00104
O8 0.00584 -0.00057 0.00069
O9 0.00091 0.00101 0.00141
O10 -0.00337 -0.00466 0.00349
O11 -0.00054 0.00038 0.00013
O12 -0.00286 -0.00302 -0.00035
O13 0.00145 0.00007 0.00042
O14 0.00145 0.00002 -0.00039
O15 -0.00199 -0.00278 0.00132
O16 -0.00063 0.00527 -0.00595
O17 0.00070 0.00062 -0.00027
O18 -0.00146 0.00047 0.00053
O19 0.00117 0.00083 0.00003
O20 -0.00245 0.00074 0.00817
O21 -0.00113 0.00037 0.00091
O22 -0.00060 -0.00042 -0.00076
O23 0.00247 -0.00035 0.00073
O24 0.00066 0.00100 0.00021
O25 -0.00216 -0.00048 -0.00107
O26 -0.00805 0.00048 -0.00115
O27 -0.00089 -0.00295 0.00394
O28 0.00101 0.00187 -0.00064
O29 -0.00264 -0.00288 -0.00443
O30 -0.00226 0.00083 0.00167
O31 0.00010 0.00012 -0.00574
O32 -0.00050 0.00042 -0.00130
O33 0.00994 0.00519 -0.00084
O34 0.00465 0.00404 -0.00008
O35 -0.00475 0.00320 -0.00177
O36 0.01127 0.00357 0.00434
Se1 0.00200 0.00247 -0.00060
Se2 0.00110 -0.00823 -0.00144
Se3 0.01144 0.00073 0.02542
Se4 -0.00218 -0.00680 -0.00099
Se5 -0.00257 -0.00177 -0.00029
Se6 0.00235 0.00187 -0.00178
Se7 -0.00094 -0.00169 0.00038
Se8 0.01742 0.01102 -0.01832
Se9 0.00273 -0.01205 0.01293
Se10 0.00219 0.00159 -0.01526
Se11 0.01489 0.01093 0.00690
Se12 0.00099 0.00122 0.00071
Pb1 -0.00236 0.00135 0.00155
Pb2 0.00336 -0.00353 0.00178
Ba1 -0.00694 -0.00150 -0.00137
Ba2 -0.00328 0.00241 0.00010
Ba3 -0.08816 -0.00155 -0.00839
Ba4 0.00343 -0.00142 -0.00178
Ba5 0.01983 0.00100 -0.00093
Ba6 0.00592 -0.00721 0.00061
Sr1 -0.00155 0.00283 -0.00083
Sr2 0.00017 -0.00019 0.00090
Sr3 -0.00268 0.00158 0.00162
Sr4 0.00504 -0.00007 0.00109

Ba3 moved by -0.01500 0.00000 0.00000; energy -160025.020065
O1 0.00123 -0.00059 -0.00057
O2 -0.00470 -0.00026 -0.00050
O3 -0.00115 -0.00282 0.00082
O4 0.00317 0.00467 -0.00187
O5 -0.00820 0.00421 0.00606
O6 -0.00308 -0.00069 0.00013
O7 0.00075 0.00026 -0.00025
O8 -0.00556 0.00153 -0.00058
O9 -0.00048 -0.00139 -0.00084
O10 0.00392 0.00407 -0.00371
O11 0.00048 -0.00033 -0.00001
O12 0.00269 0.00259 -0.00028
O13 -0.00237 0.00089 -0.00013
O14 0.00006 -0.00001 -0.00093
O15 0.00115 -0.00037 0.00083
O16 0.00077 -0.00528 0.00596
O17 -0.00140 0.00011 -0.00038
O18 -0.00078 0.00021 0.00042
O19 -0.00051 -0.00015 0.00063
O20 0.00234 -0.00102 -0.00687
O21 0.00075 0.00087 0.00046
O22 0.00078 0.00115 0.00022
O23 -0.00131 -0.00016 -0.00072
O24 0.00015 -0.00036 0.00058
O25 0.00120 -0.00023 0.00042
O26 0.00611 0.00093 0.00046
O27 0.00068 0.00275 -0.00310
O28 -0.00078 -0.00048 -0.00057
O29 0.00194 0.00289 0.00287
O30 0.00689 -0.00269 -0.00182
O31 -0.00079 -0.00037 0.00503
O32 0.00092 0.00114 0.00020
O33 -0.00971 -0.00621 -0.00074
O34 -0.00584 -0.00055 -0.00122
O35 0.00386 -0.00208 0.00018
O36 -0.01132 -0.00476 -0.00415
Se1 -0.00116 -0.00152 0.00182
Se2 -0.00137 0.00923 -0.00059
Se3 -0.01131 -0.00149 -0.02511
Se4 0.00165 0.00530 0.00209
Se5 0.00026 0.00028 -0.00043
Se6 0.00170 0.00118 -0.00120
Se7 -0.00024 -0.00086 0.00041
Se8 -0.01757 -0.01062 0.01638
Se9 -0.00017 0.01332 -0.01057
Se10 -0.00690 0.00234 0.01562
Se11 -0.01241 -0.01275 -0.00329
Se12 -0.00123 -0.00084 -0.00188
Pb1 0.00210 -0.00295 0.00096
Pb2 -0.00362 -0.00082 0.00115
Ba1 0.00689 0.00124 0.00058
Ba2 0.00223 -0.00362 -0.00045
Ba3 0.08887 0.00118 0.00909
Ba4 -0.00254 0.00206 0.00206
Ba5 -0.01975 -0.00119 0.00104
Ba6 -0.00781 0.00701 -0.00100
Sr1 0.00325 -0.00190 -0.00008
Sr2 -0.00079 0.00020 -0.00036
Sr3 0.00303 -0.00167 -0.00207
Sr4 -0.00493 -0.00058 -0.00022

Ba3 moved by -0.00212 0.01485 -0.00001; energy -160025.020063
O1 0.01026 -0.00814 -0.00288
O2 -0.00402 0.00681 0.00338
O3 0.00109 -0.01168 0.00385
O4 -0.00109 -0.00293 -0.00095
O5 -0.00185 0.00712 0.00300
O6 0.00826 0.00918 0.00268
O7 -0.00009 -0.00153 0.00032
O8 -0.00297 0.00694 -0.00914
O9 0.00293 -0.00526 -0.00595
O10 0.00054 0.01116 -0.00250
O11 0.00021 -0.00298 -0.00003
O12 -0.00108 -0.00164 -0.00099
O13 -0.00709 0.00842 -0.00080
O14 0.00137 -0.00167 -0.00255
O15 -0.00044 -0.00252 0.00223
O16 0.00052 0.00269 0.00164
O17 -0.00031 -0.00016 -0.00284
O18 -0.00088 -0.00081 0.00013
O19 0.00073 -0.00174 0.00211
O20 -0.00125 0.00249 0.00227
O21 0.00011 0.00136 -0.00013
O22 -0.00020 -0.00005 -0.00096
O23 0.00078 -0.00006 0.00123
O24 0.00049 -0.00015 -0.00065
O25 -0.00034 -0.00034 0.00002
O26 -0.00446 0.00164 -0.00196
O27 -0.00034 -0.00098 0.00304
O28 0.00020 -0.00161 0.00010
O29 -0.00194 -0.00173 -0.00341
O30 -0.00092 0.00267 0.00127
O31 0.00050 0.00148 0.00344
O32 -0.00070 -0.00096 0.00043
O33 0.00446 0.00824 -0.00043
O34 -0.00043 0.00188 -0.00611
O35 0.00161 0.00042 0.00037
O36 -0.00409 0.00426 -0.00251
Se1 -0.00047 0.00390 0.00063
Se2 -0.01921 0.02101 0.00083
Se3 0.00463 -0.00892 -0.00439
Se4 -0.00880 0.02437 0.01985
Se5 -0.00143 -0.00104 -0.00187
Se6 0.00194 0.00328 -0.00137
Se7 -0.00152 0.00191 0.00269
Se8 0.00967 -0.01308 -0.00042
Se9 -0.00408 0.00327 -0.00892
Se10 0.00103 -0.00320 -0.00865
Se11 0.01125 0.00473 0.00682
Se12 -0.00019 0.00020 -0.00101
Pb1 0.00263 0.01138 -0.00405
Pb2 -0.00197 -0.00400 0.00591
Ba1 -0.00023 -0.00163 -0.00392
Ba2 0.00231 0.00524 0.00802
Ba3 0.01130 -0.08836 0.00862
Ba4 -0.00076 -0.00051 0.00285
Ba5 -0.00178 -0.00473 0.00057
Ba6 -0.00853 0.00533 -0.00456
Sr1 0.00318 0.01033 -0.00481
Sr2 -0.00016 0.00427 -0.00049
Sr3 0.00203 -0.00311 0.00285
Sr4 -0.00039 -0.00048 -0.00191

Ba3 moved by 0.00212 -0.01485 0.00001; energy -160025.020071
O1 -0.00952 0.00800 0.00256
O2 0.00357 -0.00733 -0.00326
O3 -0.00103 0.01153 -0.00362
O4 0.00190 0.00376 -0.00133
O5 0.00197 -0.00742 -0.00333
O6 -0.00676 -0.01081 -0.00230
O7 -0.00083 0.00099 0.00048
O8 0.00296 -0.00459 0.00908
O9 -0.00255 0.00494 0.00662
O10 -0.00036 -0.01161 0.00240
O11 -0.00023 0.00304 0.00016
O12 0.00091 0.00111 0.00037
O13 0.00606 -0.00734 0.00105
O14 0.00013 0.00167 0.00120
O15 -0.00040 -0.00059 -0.00008
O16 -0.00034 -0.00259 -0.00172
O17 -0.00039 0.00086 0.00217
O18 -0.00138 0.00149 0.00083
O19 -0.00005 0.00244 -0.00141
O20 0.00112 -0.00275 -0.00103
O21 -0.00049 -0.00011 0.00149
O22 0.00039 0.00076 0.00042
O23 0.00037 -0.00043 -0.00120
O24 0.00033 0.00081 0.00144
O25 -0.00060 -0.00039 -0.00070
O26 0.00245 -0.00016 0.00128
O27 0.00013 0.00076 -0.00219
O28 0.00002 0.00299 -0.00134
O29 0.00124 0.00177 0.00189
O30 0.00556 -0.00450 -0.00139
O31 -0.00120 -0.00175 -0.00413
O32 0.00115 0.00251 -0.00159
O33 -0.00406 -0.00905 -0.00129
O34 -0.00078 0.00176 0.00481
O35 -0.00251 0.00065 -0.00194
O36 0.00364 -0.00534 0.00223
Se1 0.00129 -0.00291 0.00057
Se2 0.01933 -0.02034 -0.00293
Se3 -0.00432 0.00819 0.00532
Se4 0.00809 -0.02532 -0.01826
Se5 -0.00088 -0.00050 0.00111
Se6 0.00213 -0.00025 -0.00160
Se7 0.00033 -0.00446 -0.00185
Se8 -0.01007 0.01311 -0.00111
Se9 0.00670 -0.00180 0.01121
Se10 -0.00572 0.00714 0.00883
Se11 -0.00882 -0.00681 -0.00326
Se12 -0.00006 0.00022 -0.00011
Pb1 -0.00300 -0.01300 0.00667
Pb2 0.00165 -0.00040 -0.00297
Ba1 0.00018 0.00137 0.00316
Ba2 -0.00345 -0.00650 -0.00852
Ba3 -0.01097 0.08769 -0.00824
Ba4 0.00168 0.00122 -0.00256
Ba5 0.00194 0.00471 -0.00058
Ba6 0.00652 -0.00566 0.00411
Sr1 -0.00138 -0.00935 0.00378
Sr2 -0.00041 -0.00424 0.00107
Sr3 -0.00165 0.00298 -0.00329
Sr4 0.00051 -0.00019 0.00279

Ba3 moved by -0.00066 -0.00456 0.01427; energy -160025.020008
O1 -0.00004 0.00064 0.00249
O2 -0.00511 0.00102 0.00867
O3 -0.00055 0.00100 0.00096
O4 -0.00007 -0.00111 0.00147
O5 -0.00048 -0.00170 0.00592
O6 -0.00150 -0.00317 0.00502
O7 -0.00011 0.00106 0.00298
O8 0.00084 -0.00110 0.01235
O9 -0.00045 0.00132 0.00465
O10 0.00289 -0.00428 0.00553
O11 0.00033 0.00086 0.00198
O12 -0.00067 -0.00297 0.00213
O13 0.00518 -0.00335 0.00642
O14 0.00105 -0.00089 -0.00188
O15 0.00023 0.00172 -0.00107
O16 -0.00234 0.00481 -0.00494
O17 -0.00024 -0.00173 -0.00451
O18 -0.00135 0.00023 -0.00067
O19 0.00014 0.00061 -0.00171
O20 0.00160 -0.00222 -0.00683
O21 -0.00046 -0.00015 -0.00280
O22 0.00039 0.00033 -0.00228
O23 0.00025 0.00107 -0.00319
O24 0.00072 0.00127 -0.00164
O25 -0.00030 -0.00033 -0.00267
O26 -0.00130 -0.00024 0.00175
O27 0.00173 0.00602 -0.00648
O28 0.00053 0.00305 -0.00321
O29 -0.00057 0.00003 0.00144
O30 0.00871 -0.00371 -0.00268
O31 -0.00126 -0.00015 -0.00907
O32 0.00064 0.00013 -0.00359
O33 -0.00706 -0.00915 0.00233
O34 -0.00140 -0.00888 0.00509
O35 -0.00630 0.00376 -0.00264
O36 0.00840 0.00188 0.01008
Se1 0.00068 0.00124 -0.00275
Se2 0.00473 -0.00291 -0.00611
Se3 0.01903 -0.00315 0.00942
Se4 0.00112 0.00889 -0.01445
Se5 -0.00114 -0.00242 0.00362
Se6 0.00221 0.00015 0.00206
Se7 -0.00107 -0.00129 0.00454
Se8 -0.01969 0.00259 0.00783
Se9 0.00973 -0.01314 0.01969
Se10 -0.01417 -0.00045 0.02320
Se11 0.00230 0.00282 -0.00307
Se12 -0.00018 0.00006 0.00349
Pb1 -0.00146 -0.00872 0.00163
Pb2 -0.00195 0.00143 0.00295
Ba1 -0.00057 -0.00330 0.01596
Ba2 -0.00112 0.00584 -0.00067
Ba3 -0.00384 0.03408 -0.09120
Ba4 0.00031 0.00467 0.00209
Ba5 -0.00137 0.00200 -0.00953
Ba6 0.00157 -0.00618 -0.00337
Sr1 0.00067 -0.00744 -0.00037
Sr2 0.00029 -0.00207 0.00097
Sr3 0.00151 0.00416 0.00638
Sr4 0.00035 -0.00255 0.00824

Ba3 moved by 0.00066 0.00456 -0.01427; energy -160025.019999
O1 0.00067 -0.00072 -0.00276
O2 0.00452 -0.00181 -0.00923
O3 0.00062 -0.00120 -0.00071
O4 0.00089 0.00191 -0.00375
O5 0.00051 0.00135 -0.00633
O6 0.00295 0.00308 -0.00452
O7 -0.00079 -0.00157 -0.00216
O8 -0.00060 0.00216 -0.01222
O9 0.00085 -0.00170 -0.00409
O10 -0.00274 0.00390 -0.00568
O11 -0.00037 -0.00080 -0.00184
O12 0.00049 0.00248 -0.00277
O13 -0.00598 0.00475 -0.00668
O14 0.00045 0.00090 0.00056
O15 -0.00107 -0.00486 0.00320
O16 0.00257 -0.00475 0.00486
O17 -0.00047 0.00248 0.00387
O18 -0.00089 0.00044 0.00162
O19 0.00053 0.00007 0.00234
O20 -0.00175 0.00197 0.00808
O21 0.00008 0.00137 0.00415
O22 -0.00020 0.00040 0.00174
O23 0.00094 -0.00161 0.00319
O24 0.00010 -0.00064 0.00242
O25 -0.00065 -0.00037 0.00201
O26 -0.00066 0.00169 -0.00241
O27 -0.00190 -0.00619 0.00733
O28 -0.00030 -0.00164 0.00199
O29 -0.00011 0.00001 -0.00292
O30 -0.00399 0.00184 0.00256
O31 0.00054 -0.00012 0.00836
O32 -0.00021 0.00143 0.00249
O33 0.00688 0.00785 -0.00366
O34 0.00017 0.01243 -0.00621
O35 0.00533 -0.00265 0.00107
O36 -0.00819 -0.00308 -0.00973
Se1 0.00014 -0.00026 0.00395
Se2 -0.00494 0.00400 0.00408
Se3 -0.01914 0.00244 -0.00855
Se4 -0.00168 -0.01035 0.01549
Se5 -0.00120 0.00095 -0.00432
Se6 0.00185 0.00289 -0.00502
Se7 -0.00011 -0.00127 -0.00375
Se8 0.01964 -0.00251 -0.00944
Se9 -0.00695 0.01434 -0.01723
Se10 0.00921 0.00433 -0.02272
Se11 -0.00006 -0.00497 0.00651
Se12 -0.00007 0.00030 -0.00465
Pb1 0.00117 0.00706 0.00086
Pb2 0.00164 -0.00576 -0.00006
Ba1 0.00054 0.00305 -0.01693
Ba2 0.00005 -0.00708 0.00034
Ba3 0.00423 -0.03397 0.09165
Ba4 0.00059 -0.00401 -0.00178
Ba5 0.00149 -0.00206 0.00945
Ba6 -0.00344 0.00584 0.00304
Sr1 0.00107 0.00845 -0.00053
Sr2 -0.00089 0.00206 -0.00046
Sr3 -0.00112 -0.00419 -0.00677
Sr4 -0.00024 0.00190 -0.00735

Ba4 moved by 0.01500 0.00000 0.00000; energy -160025.020038
O1 -0.00147 -0.00015 -0.00098
O2 -0.00748 -0.00031 -0.00024
O3 -0.00020 -0.00292 0.00369
O4 0.00127 0.00149 -0.00135
O5 -0.00205 -0.00310 -0.00394
O6 -0.00372 0.00074 0.00236
O7 -0.00044 0.00032 -0.00467
O8 -0.00070 -0.00024 -0.00063
O9 0.00915 0.00549 0.00114
O10 0.00521 0.00277 0.00080
O11 -0.00439 0.00209 -0.00158
O12 0.00931 0.00449 0.00207
O13 -0.00168 0.00153 0.00036
O14 0.00505 0.00004 -0.00092
O15 0.00069 0.00117 0.00057
O16 -0.00261 -0.00439 0.00053
O17 0.01192 -0.00482 -0.00621
O18 0.00261 0.00114 0.00059
O19 -0.00103 -0.00041 0.00065
O20 0.00567 -0.00131 0.00093
O21 0.00036 0.00176 0.00209
O22 -0.00212 -0.00408 0.00327
O23 0.00037 -0.00004 -0.00012
O24 -0.00248 -0.00235 0.00010
O25 0.00160 -0.00004 -0.00061
O26 -0.00013 0.00057 -0.00009
O27 -0.00176 -0.00146 0.00069
O28 -0.00073 0.00664 -0.00749
O29 0.00070 0.00017 -0.00094
O30 0.00183 -0.00043 -0.00006
O31 0.00037 0.00033 -0.00061
O32 -0.00231 0.00180 0.00795
O33 -0.00032 -0.00034 -0.00079
O34 -0.00133 0.00069 -0.00114
O35 0.00153 0.00050 -0.00011
O36 0.00029 -0.00011 -0.00010
Se1 0.00182 -0.01195 0.01162
Se2 0.00363 0.00038 -0.01562
Se3 0.01485 0.01221 0.00590
Se4 0.00107 0.00051 0.00197
Se5 0.00010 0.00111 -0.00108
Se6 0.00315 -0.00801 -0.00229
Se7 0.01105 0.00004 0.02787
Se8 -0.00192 -0.00650 -0.00143
Se9 0.00005 -0.00026 0.00131
Se10 -0.00176 0.00225 -0.00024
Se11 0.00054 -0.00125 0.00184
Se12 0.01754 0.01048 -0.01951
Pb1 0.00642 -0.00011 0.00198
Pb2 0.00290 -0.00427 -0.00076
Ba1 0.00661 -0.00677 0.00041
Ba2 0.01896 0.00057 -0.00144
Ba3 0.00321 -0.00100 0.00004
Ba4 -0.09292 -0.00239 -0.00666
Ba5 -0.00302 0.00128 0.00186
Ba6 -0.00040 0.00012 0.00049
Sr1 -0.00126 0.00272 -0.00034
Sr2 -0.00689 -0.00123 -0.00108
Sr3 -0.00252 0.00277 -0.00013
Sr4 -0.00222 0.00205 0.00006

Ba4 moved by -0.01500 0.00000 0.00000; energy -160025.020022
O1 0.00214 0.00005 0.00071
O2 0.00723 -0.00024 0.00049
O3 0.00025 0.00275 -0.00343
O4 -0.00047 -0.00071 -0.00091
O5 0.00225 0.00277 0.00365
O6 0.00508 -0.00070 -0.00188
O7 -0.00048 -0.00084 0.00548
O8 0.00094 0.00117 0.00073
O9 -0.00906 -0.00616 -0.00015
O10 -0.00528 -0.00309 -0.00069
O11 0.00438 -0.00204 0.00170
O12 -0.00908 -0.00507 -0.00220
O13 0.00048 -0.00063 0.00006
O14 -0.00372 -0.00003 -0.00052
O15 -0.00149 -0.00431 0.00159
O16 0.00279 0.00439 -0.00058
O17 -0.01421 0.00579 0.00515
O18 -0.00477 -0.00047 0.00036
O19 0.00170 0.00112 0.00000
O20 -0.00577 0.00108 0.00036
O21 -0.00070 -0.00052 -0.00078
O22 0.00294 0.00465 -0.00405
O23 0.00077 -0.00047 0.00013
O24 0.00330 0.00305 0.00069
O25 -0.00235 -0.00059 -0.00019
O26 -0.00187 0.00088 -0.00057
O27 0.00155 0.00124 0.00013
O28 0.00093 -0.00528 0.00634
O29 -0.00139 -0.00015 -0.00059
O30 0.00283 -0.00142 -0.00006
O31 -0.00107 -0.00058 -0.00011
O32 0.00275 -0.00025 -0.00903
O33 0.00093 -0.00036 -0.00120
O34 0.00016 0.00270 -0.00027
O35 -0.00244 0.00062 -0.00146
O36 -0.00083 -0.00099 -0.00030
Se1 -0.00101 0.01295 -0.01039
Se2 -0.00369 0.00058 0.01360
Se3 -0.01450 -0.01260 -0.00501
Se4 -0.00166 -0.00187 -0.00083
Se5 -0.00240 -0.00265 0.00037
Se6 0.00071 0.01105 -0.00065
Se7 -0.01229 -0.00271 -0.02759
Se8 0.00165 0.00652 -0.00024
Se9 0.00253 0.00156 0.00101
Se10 -0.00297 0.00172 0.00054
Se11 0.00179 -0.00082 0.00165
Se12 -0.01759 -0.00987 0.01802
Pb1 -0.00673 -0.00148 0.00053
Pb2 -0.00321 -0.00013 0.00367
Ba1 -0.00665 0.00663 -0.00124
Ba2 -0.02011 -0.00193 0.00116
Ba3 -0.00276 0.00061 0.00059
Ba4 0.09435 0.00297 0.00736
Ba5 0.00311 -0.00137 -0.00188
Ba6 -0.00150 -0.00044 -0.00087
Sr1 0.00302 -0.00176 -0.00061
Sr2 0.00627 0.00125 0.00165
Sr3 0.00292 -0.00284 -0.00026
Sr4 0.00229 -0.00272 0.00084

Ba4 moved by -0.00212 0.01485 -0.00001; energy -160025.020052
O1 0.00078 -0.00003 -0.00021
O2 -0.00331 0.00093 -0.00080
O3 -0.00016 -0.00148 0.00324
O4 0.00036 -0.00198 -0.00086
O5 -0.00128 -0.00202 -0.00310
O6 -0.00293 0.00310 0.00192
O7 0.00052 0.00107 0.00419
O8 0.00004 -0.00113 -0.00061
O9 0.00349 0.00990 0.00185
O10 0.00017 0.00025 -0.00603
O11 0.00246 -0.00028 0.00180
O12 -0.00277 0.00439 -0.00188
O13 0.00791 -0.00628 -0.00193
O14 -0.00376 0.00772 0.00189
O15 0.00084 -0.01399 0.00425
O16 -0.00136 -0.00329 0.00006
O17 -0.00363 0.00794 0.00276
O18 0.00866 0.01078 0.00193
O19 0.00019 -0.00111 0.00033
O20 -0.00303 0.00605 -0.00789
O21 0.00299 -0.00332 -0.00674
O22 0.00023 0.01180 -0.00290
O23 0.00038 -0.00346 -0.00008
O24 -0.00048 -0.00065 -0.00054
O25 -0.00679 0.00815 -0.00194
O26 -0.00083 -0.00062 -0.00209
O27 -0.00019 -0.00130 0.00185
O28 0.00105 0.00340 0.00165
O29 -0.00047 -0.00048 -0.00318
O30 0.00290 -0.00241 -0.00044
O31 -0.00001 -0.00223 0.00122
O32 -0.00123 0.00324 0.00164
O33 0.00023 0.00008 -0.00142
O34 -0.00078 0.00133 -0.00176
O35 0.00003 0.00066 0.00057
O36 -0.00026 -0.00090 -0.00095
Se1 -0.00495 0.00380 -0.00944
Se2 0.00339 -0.00434 -0.01124
Se3 0.01075 0.00595 0.00563
Se4 -0.00033 -0.00018 0.00114
Se5 -0.00181 0.00221 -0.00018
Se6 -0.01856 0.02329 0.00223
Se7 0.00412 -0.01055 -0.00494
Se8 -0.00791 0.02480 0.01737
Se9 0.00078 0.00046 -0.00037
Se10 -0.00254 0.00386 -0.00011
Se11 0.00077 0.00145 0.00400
Se12 0.00989 -0.01317 -0.00021
Pb1 -0.00072 -0.00050 -0.00197
Pb2 -0.00184 -0.00342 0.00543
Ba1 -0.00752 0.00515 -0.00536
Ba2 -0.00179 -0.00571 0.00049
Ba3 -0.00195 -0.00121 0.00444
Ba4 0.01095 -0.09041 0.00885
Ba5 0.00186 -0.00317 0.00337
Ba6 -0.00089 0.00456 -0.00076
Sr1 0.00329 0.01049 -0.00489
Sr2 -0.00062 -0.00157 -0.00323
Sr3 0.00312 0.00524 0.00769
Sr4 0.00255 0.00915 -0.00382

Ba4 moved by 0.00212 -0.01485 0.00001; energy -160025.020044
O1 -0.00010 -0.00009 -0.00008
O2 0.00298 -0.00142 0.00106
O3 0.00021 0.00128 -0.00298
O4 0.00045 0.00274 -0.00143
O5 0.00147 0.00173 0.00286
O6 0.00431 -0.00304 -0.00141
O7 -0.00145 -0.00161 -0.00337
O8 0.00022 0.00204 0.00067
O9 -0.00331 -0.01044 -0.00097
O10 -0.00024 -0.00042 0.00612
O11 -0.00249 0.00028 -0.00167
O12 0.00268 -0.00488 0.00138
O13 -0.00898 0.00713 0.00232
O14 0.00515 -0.00774 -0.00336
O15 -0.00167 0.01087 -0.00209
O16 0.00153 0.00337 -0.00014
O17 0.00285 -0.00721 -0.00349
O18 -0.01085 -0.01180 -0.00114
O19 0.00048 0.00179 0.00032
O20 0.00266 -0.00492 0.00900
O21 -0.00339 0.00460 0.00819
O22 0.00015 -0.01109 0.00227
O23 0.00082 0.00296 0.00010
O24 0.00130 0.00125 0.00133
O25 0.00595 -0.00867 0.00110
O26 -0.00117 0.00206 0.00139
O27 -0.00002 0.00112 -0.00103
O28 -0.00081 -0.00193 -0.00290
O29 -0.00023 0.00047 0.00163
O30 0.00174 0.00054 0.00033
O31 -0.00066 0.00200 -0.00188
O32 0.00166 -0.00169 -0.00280
O33 0.00037 -0.00076 -0.00056
O34 -0.00038 0.00204 0.00035
O35 -0.00095 0.00049 -0.00213
O36 -0.00028 -0.00018 0.00055
Se1 0.00582 -0.00264 0.01063
Se2 -0.00346 0.00531 0.00910
Se3 -0.01047 -0.00662 -0.00480
Se4 -0.00027 -0.00114 0.00004
Se5 -0.00051 -0.00369 -0.00055
Se6 0.02285 -0.02058 -0.00529
Se7 -0.00517 0.00794 0.00592
Se8 0.00744 -0.02423 -0.01858
Se9 0.00180 0.00079 0.00265
Se10 -0.00218 0.00009 0.00040
Se11 0.00156 -0.00351 -0.00048
Se12 -0.01021 0.01344 -0.00083
Pb1 0.00042 -0.00111 0.00451
Pb2 0.00157 -0.00088 -0.00253
Ba1 0.00736 -0.00541 0.00447
Ba2 0.00075 0.00454 -0.00090
Ba3 0.00234 0.00078 -0.00379
Ba4 -0.01015 0.09099 -0.00878
Ba5 -0.00172 0.00305 -0.00339
Ba6 -0.00096 -0.00486 0.00042
Sr1 -0.00162 -0.00956 0.00403
Sr2 0.00000 0.00157 0.00382
Sr3 -0.00280 -0.00535 -0.00822
Sr4 -0.00237 -0.00978 0.00461

Ba4 moved by -0.00066 -0.00456 0.01427; energy -160025.020012
O1 0.00026 0.00022 -0.00199
O2 -0.00065 -0.00107 0.00218
O3 0.00147 0.00630 -0.00696
O4 0.00064 0.00347 -0.00368
O5 -0.00017 -0.00009 0.00219
O6 0.00791 -0.00141 -0.00303
O7 -0.00201 0.00015 -0.00815
O8 0.00016 0.00011 -0.00250
O9 -0.00581 -0.00979 0.00222
O10 -0.00129 -0.01073 0.00529
O11 -0.00667 0.00285 -0.00342
O12 0.00616 0.00286 0.00793
O13 -0.00039 0.00012 0.00292
O14 -0.00549 0.00133 0.00666
O15 -0.00104 -0.00028 0.00192
O16 -0.00035 -0.00147 0.00216
O17 0.00102 -0.00151 0.00584
O18 -0.00423 -0.00260 0.00592
O19 0.00111 0.00195 0.00317
O20 0.00052 -0.00206 0.01238
O21 -0.00094 0.00129 0.00518
O22 0.00216 -0.00375 0.00526
O23 0.00076 0.00049 0.00132
O24 -0.00030 -0.00238 0.00268
O25 0.00515 -0.00552 0.00755
O26 -0.00097 -0.00014 -0.00193
O27 0.00091 0.00265 -0.00149
O28 -0.00321 0.00579 -0.00637
O29 -0.00002 -0.00202 -0.00470
O30 0.00216 -0.00168 -0.00119
O31 -0.00055 0.00012 -0.00194
O32 0.00298 -0.00135 -0.00971
O33 -0.00016 -0.00099 -0.00384
O34 -0.00052 0.00181 -0.00245
O35 -0.00104 0.00217 -0.00411
O36 0.00039 0.00043 -0.00231
Se1 0.00872 -0.01423 0.01879
Se2 -0.01072 -0.00184 0.02236
Se3 0.00130 0.00304 -0.00406
Se4 -0.00018 -0.00127 0.00446
Se5 -0.00102 -0.00016 -0.00390
Se6 0.00710 -0.00123 -0.00691
Se7 0.01897 -0.00437 0.01020
Se8 0.00155 0.00925 -0.01522
Se9 0.00144 -0.00127 0.00472
Se10 -0.00261 0.00110 0.00326
Se11 0.00086 -0.00139 0.00575
Se12 -0.02042 0.00392 0.00956
Pb1 0.00035 -0.00434 0.01188
Pb2 0.00005 0.00252 0.00311
Ba1 0.00237 -0.00550 -0.00307
Ba2 -0.00273 0.00136 -0.00936
Ba3 -0.00121 0.00252 0.00166
Ba4 -0.00135 0.03616 -0.08946
Ba5 0.00155 0.00432 0.00740
Ba6 -0.00031 -0.00216 0.00042
Sr1 -0.00025 -0.00710 -0.00040
Sr2 -0.00067 -0.00285 0.01601
Sr3 -0.00056 0.00582 -0.00067
Sr4 -0.00021 -0.00760 0.00047

Ba4 moved by 0.00066 0.00456 -0.01427; energy -160025.020013
O1 0.00041 -0.00031 0.00171
O2 0.00035 0.00055 -0.00191
O3 -0.00138 -0.00644 0.00721
O4 0.00016 -0.00267 0.00142
O5 0.00037 -0.00021 -0.00239
O6 -0.00644 0.00144 0.00354
O7 0.00106 -0.00069 0.00895
O8 0.00009 0.00082 0.00260
O9 0.00549 0.00876 -0.00095
O10 0.00119 0.01043 -0.00504
O11 0.00657 -0.00280 0.00355
O12 -0.00568 -0.00347 -0.00782
O13 -0.00079 0.00078 -0.00249
O14 0.00677 -0.00160 -0.00876
O15 0.00022 -0.00289 0.00024
O16 0.00053 0.00152 -0.00222
O17 -0.00192 0.00220 -0.00664
O18 0.00204 0.00319 -0.00497
O19 -0.00043 -0.00125 -0.00249
O20 -0.00065 0.00195 -0.01107
O21 0.00058 -0.00006 -0.00387
O22 -0.00180 0.00453 -0.00593
O23 0.00040 -0.00100 -0.00130
O24 0.00111 0.00303 -0.00191
O25 -0.00571 0.00538 -0.00899
O26 -0.00105 0.00159 0.00126
O27 -0.00113 -0.00285 0.00230
O28 0.00351 -0.00434 0.00512
O29 -0.00068 0.00206 0.00317
O30 0.00250 -0.00019 0.00106
O31 -0.00013 -0.00038 0.00120
O32 -0.00258 0.00292 0.00857
O33 0.00076 0.00028 0.00183
O34 -0.00064 0.00158 0.00104
O35 0.00015 -0.00108 0.00253
O36 -0.00093 -0.00153 0.00190
Se1 -0.00770 0.01512 -0.01742
Se2 0.01041 0.00275 -0.02420
Se3 -0.00123 -0.00379 0.00477
Se4 -0.00042 -0.00011 -0.00331
Se5 -0.00129 -0.00135 0.00317
Se6 -0.00316 0.00437 0.00396
Se7 -0.02044 0.00175 -0.00928
Se8 -0.00184 -0.00920 0.01348
Se9 0.00111 0.00259 -0.00238
Se10 -0.00213 0.00287 -0.00294
Se11 0.00148 -0.00069 -0.00225
Se12 0.02047 -0.00362 -0.01069
Pb1 -0.00065 0.00273 -0.00932
Pb2 -0.00034 -0.00690 -0.00015
Ba1 -0.00239 0.00523 0.00230
Ba2 0.00166 -0.00256 0.00888
Ba3 0.00164 -0.00291 -0.00106
Ba4 0.00217 -0.03499 0.08962
Ba5 -0.00141 -0.00433 -0.00735
Ba6 -0.00157 0.00182 -0.00082
Sr1 0.00198 0.00798 -0.00058
Sr2 0.00008 0.00287 -0.01561
Sr3 0.00094 -0.00591 0.00030
Sr4 0.00032 0.00701 0.00045

Ba5 moved by 0.01500 0.00000 0.00000; energy -160025.020023
O1 -0.00074 0.00122 -0.00018
O2 -0.00466 0.00072 0.00193
O3 -0.00247 -0.00450 0.00079
O4 0.00178 0.00320 -0.00191
O5 0.01044 0.00640 -0.00098
O6 -0.00623 -0.00045 -0.00014
O7 0.00459 -0.00200 0.00050
O8 -0.00134 -0.00007 0.00065
O9 -0.00183 -0.00308 -0.00342
O10 0.00847 0.00459 0.00111
O11 -0.00113 0.00084 0.00010
O12 0.00550 0.00233 -0.00034
O13 -0.00448 0.00298 -0.00078
O14 0.00033 0.00011 -0.00062
O15 0.00047 -0.00053 0.00100
O16 -0.00027 -0.00301 0.00341
O17 -0.00102 0.00031 -0.00021
O18 -0.00052 0.00028 0.00063
O19 -0.00057 -0.00030 -0.00034
O20 0.00080 0.00026 -0.00426
O21 0.00121 0.00102 0.00063
O22 0.00074 0.00076 -0.00024
O23 -0.00108 -0.00041 -0.00082
O24 0.00005 -0.00062 0.00017
O25 0.00176 -0.00059 0.00039
O26 0.00288 0.00161 -0.00001
O27 -0.00007 0.00473 -0.00578
O28 -0.00166 -0.00078 -0.00060
O29 0.00077 0.00132 0.00041
O30 0.00778 -0.00216 0.00031
O31 -0.00234 0.00127 0.00754
O32 0.00094 0.00075 -0.00081
O33 0.01448 -0.00502 -0.00575
O34 -0.00328 -0.00053 -0.00088
O35 0.00177 0.00146 -0.00217
O36 -0.00376 -0.00462 0.00310
Se1 -0.00173 -0.00642 -0.00020
Se2 0.01395 0.01303 0.00428
Se3 0.00394 -0.00013 -0.01472
Se4 0.00170 0.00090 -0.00034
Se5 0.00004 0.00042 0.00097
Se6 0.00164 0.00104 -0.00149
Se7 -0.00023 -0.00103 0.00007
Se8 0.00032 -0.01206 0.00945
Se9 0.02007 0.01076 -0.01764
Se10 0.00834 0.00472 0.02757
Se11 0.00193 -0.01035 0.00162
Se12 -0.00156 -0.00062 -0.00035
Pb1 0.00594 -0.00743 0.00193
Pb2 -0.00386 0.00175 0.00098
Ba1 0.00519 0.00039 -0.00012
Ba2 0.00243 -0.00167 -0.00042
Ba3 0.02003 0.00079 -0.00003
Ba4 -0.00261 0.00170 0.00201
Ba5 -0.09469 -0.00586 -0.00230
Ba6 -0.00317 0.00252 -0.00027
Sr1 0.00138 0.00055 0.00019
Sr2 -0.00263 0.00291 -0.00032
Sr3 0.00303 -0.00211 -0.00219
Sr4 -0.00674 -0.00132 -0.00116

Ba5 moved by -0.01500 0.00000 0.00000; energy -160025.020024
O1 0.00143 -0.00132 -0.00009
O2 0.00434 -0.00124 -0.00165
O3 0.00251 0.00432 -0.00056
O4 -0.00102 -0.00242 -0.00037
O5 -0.00992 -0.00639 0.00028
O6 0.00754 0.00053 0.00065
O7 -0.00553 0.00144 0.00029
O8 0.00159 0.00098 -0.00056
O9 0.00222 0.00272 0.00403
O10 -0.00890 -0.00493 -0.00160
O11 0.00116 -0.00081 0.00004
O12 -0.00562 -0.00294 -0.00041
O13 0.00332 -0.00209 0.00121
O14 0.00117 -0.00011 -0.00071
O15 -0.00132 -0.00262 0.00114
O16 0.00044 0.00303 -0.00348
O17 0.00031 0.00042 -0.00046
O18 -0.00173 0.00040 0.00031
O19 0.00125 0.00099 0.00100
O20 -0.00092 -0.00052 0.00553
O21 -0.00160 0.00021 0.00072
O22 -0.00055 -0.00002 -0.00030
O23 0.00225 -0.00010 0.00082
O24 0.00077 0.00126 0.00062
O25 -0.00271 -0.00013 -0.00105
O26 -0.00495 -0.00018 -0.00065
O27 -0.00011 -0.00491 0.00652
O28 0.00189 0.00217 -0.00062
O29 -0.00151 -0.00130 -0.00192
O30 -0.00296 0.00032 -0.00032
O31 0.00165 -0.00150 -0.00828
O32 -0.00049 0.00082 -0.00031
O33 -0.01231 0.00410 0.00416
O34 0.00211 0.00387 -0.00054
O35 -0.00289 -0.00045 0.00076
O36 0.00260 0.00372 -0.00328
Se1 0.00248 0.00755 0.00144
Se2 -0.01421 -0.01231 -0.00643
Se3 -0.00380 -0.00050 0.01546
Se4 -0.00230 -0.00223 0.00148
Se5 -0.00237 -0.00191 -0.00169
Se6 0.00242 0.00200 -0.00147
Se7 -0.00095 -0.00152 0.00074
Se8 -0.00064 0.01222 -0.01110
Se9 -0.01771 -0.00971 0.02031
Se10 -0.01302 -0.00062 -0.02674
Se11 0.00059 0.00829 0.00187
Se12 0.00130 0.00099 -0.00081
Pb1 -0.00627 0.00573 0.00059
Pb2 0.00353 -0.00615 0.00189
Ba1 -0.00522 -0.00064 -0.00069
Ba2 -0.00353 0.00041 0.00003
Ba3 -0.01955 -0.00109 0.00055
Ba4 0.00353 -0.00104 -0.00169
Ba5 0.09429 0.00581 0.00189
Ba6 0.00125 -0.00283 -0.00009
Sr1 0.00037 0.00040 -0.00112
Sr2 0.00206 -0.00288 0.00084
Sr3 -0.00266 0.00204 0.00179
Sr4 0.00686 0.00067 0.00201

Ba5 moved by -0.00212 0.01485 -0.00001; energy -160025.020014
O1 0.00121 -0.00418 -0.00031
O2 -0.00354 0.00284 0.00165
O3 -0.00144 -0.00359 0.00017
O4 0.00113 -0.01082 0.00319
O5 0.00461 0.00970 0.00006
O6 -0.00277 0.00097 -0.00060
O7 -0.00142 0.00514 -0.00702
O8 0.00040 -0.00120 -0.00047
O9 -0.00130 -0.00216 -0.00274
O10 -0.00278 0.00454 -0.00158
O11 0.00860 -0.00603 -0.00151
O12 -0.00034 0.00025 -0.00523
O13 0.00174 0.00017 0.00153
O14 0.00111 -0.00152 -0.00100
O15 -0.00040 -0.00359 0.00167
O16 -0.00018 -0.00096 0.00274
O17 -0.00053 0.00071 -0.00045
O18 -0.00024 -0.00101 -0.00115
O19 0.00000 -0.00120 -0.00016
O20 0.00063 0.00138 0.00460
O21 0.00016 0.00035 -0.00207
O22 0.00028 -0.00064 -0.00092
O23 0.00054 -0.00014 0.00023
O24 -0.00055 0.00061 -0.00147
O25 0.00000 -0.00024 0.00114
O26 0.00609 0.01506 0.00037
O27 0.00068 0.00274 0.00221
O28 0.00039 -0.00104 0.00156
O29 0.00216 -0.00495 -0.00676
O30 -0.00207 0.00633 0.00293
O31 -0.00153 0.00266 0.00119
O32 0.00048 -0.00153 0.00191
O33 -0.00287 0.00649 0.00178
O34 -0.00114 0.00017 -0.00119
O35 -0.00610 0.00964 -0.00348
O36 0.00006 0.01125 -0.00294
Se1 -0.00711 0.02568 0.01792
Se2 0.01050 0.00739 0.00413
Se3 0.00333 -0.00519 -0.00886
Se4 -0.00187 0.00313 0.00093
Se5 -0.00109 -0.00116 0.00024
Se6 0.00095 0.00431 0.00103
Se7 -0.00035 0.00131 -0.00017
Se8 -0.00512 0.00299 -0.01055
Se9 0.01100 -0.01346 0.00223
Se10 0.00260 -0.00796 -0.00483
Se11 -0.01808 0.02015 0.00190
Se12 -0.00059 0.00043 -0.00275
Pb1 -0.00819 0.00564 -0.00476
Pb2 0.00395 0.00371 0.01229
Ba1 -0.00039 -0.00032 -0.00299
Ba2 -0.00247 -0.00148 0.00388
Ba3 -0.00152 -0.00493 0.00108
Ba4 0.00218 -0.00277 0.00352
Ba5 0.00767 -0.09568 0.00839
Ba6 0.00192 0.01035 -0.00460
Sr1 0.00075 0.00503 -0.00086
Sr2 0.00205 0.00936 -0.00427
Sr3 -0.00102 -0.00078 0.00218
Sr4 -0.00018 -0.00197 -0.00298

Ba5 moved by 0.00212 -0.01485 0.00001; energy -160025.020015
O1 -0.00055 0.00407 0.00002
O2 0.00322 -0.00338 -0.00140
O3 0.00148 0.00335 0.00009
O4 -0.00033 0.01157 -0.00544
O5 -0.00421 -0.00989 -0.00061
O6 0.00415 -0.00097 0.00110
O7 0.00075 -0.00704 0.00799
O8 -0.00014 0.00214 0.00057
O9 0.00168 0.00176 0.00331
O10 0.00266 -0.00495 0.00141
O11 -0.00871 0.00612 0.00166
O12 0.00023 -0.00102 0.00445
O13 -0.00288 0.00077 -0.00111
O14 0.00041 0.00153 -0.00034
O15 -0.00045 0.00047 0.00049
O16 0.00035 0.00100 -0.00283
O17 -0.00018 0.00000 -0.00023
O18 -0.00201 0.00169 0.00212
O19 0.00066 0.00190 0.00086
O20 -0.00072 -0.00162 -0.00334
O21 -0.00053 0.00091 0.00344
O22 -0.00009 0.00135 0.00037
O23 0.00062 -0.00035 -0.00020
O24 0.00135 0.00006 0.00224
O25 -0.00094 -0.00050 -0.00182
O26 -0.00817 -0.01180 -0.00084
O27 -0.00091 -0.00300 -0.00137
O28 -0.00018 0.00241 -0.00280
O29 -0.00286 0.00492 0.00515
O30 0.00682 -0.00813 -0.00289
O31 0.00085 -0.00290 -0.00186
O32 -0.00006 0.00308 -0.00307
O33 0.00354 -0.00718 -0.00370
O34 -0.00001 0.00325 -0.00023
O35 0.00505 -0.00870 0.00210
O36 -0.00081 -0.01229 0.00263
Se1 0.00807 -0.02513 -0.01715
Se2 -0.01071 -0.00639 -0.00624
Se3 -0.00319 0.00455 0.00975
Se4 0.00127 -0.00450 0.00023
Se5 -0.00123 -0.00039 -0.00099
Se6 0.00311 -0.00128 -0.00401
Se7 -0.00085 -0.00385 0.00099
Se8 0.00473 -0.00301 0.00892
Se9 -0.00833 0.01485 -0.00003
Se10 -0.00745 0.01197 0.00496
Se11 0.02018 -0.02187 0.00166
Se12 0.00033 -0.00001 0.00163
Pb1 0.00801 -0.00723 0.00737
Pb2 -0.00417 -0.00809 -0.00922
Ba1 0.00034 0.00009 0.00216
Ba2 0.00142 0.00026 -0.00429
Ba3 0.00190 0.00446 -0.00043
Ba4 -0.00130 0.00347 -0.00320
Ba5 -0.00743 0.09559 -0.00819
Ba6 -0.00374 -0.01062 0.00413
Sr1 0.00096 -0.00409 -0.00011
Sr2 -0.00272 -0.00937 0.00489
Sr3 0.00137 0.00063 -0.00260
Sr4 0.00030 0.00133 0.00380

Ba5 moved by -0.00066 -0.00456 0.01427; energy -160025.019981
O1 -0.00020 0.00143 0.00136
O2 0.00649 -0.00209 -0.00282
O3 -0.00033 -0.00159 0.00233
O4 -0.00021 0.00097 0.00007
O5 -0.00689 -0.00928 0.00240
O6 0.00015 -0.00078 0.00227
O7 -0.00005 -0.00311 0.01183
O8 0.00053 0.00202 0.00303
O9 -0.00005 -0.00008 0.00256
O10 0.00488 0.00274 0.00692
O11 0.00076 -0.00023 0.00353
O12 -0.00159 -0.01067 0.00585
O13 -0.00641 0.00383 -0.00182
O14 0.00029 -0.00007 -0.00189
O15 -0.00021 0.00101 -0.00162
O16 0.00171 0.00626 -0.00690
O17 -0.00089 -0.00039 -0.00347
O18 -0.00069 -0.00053 -0.00069
O19 0.00050 -0.00006 -0.00227
O20 -0.00081 0.00009 -0.00781
O21 -0.00015 -0.00139 -0.00333
O22 0.00082 0.00124 -0.00277
O23 0.00089 -0.00032 -0.00210
O24 0.00062 0.00026 -0.00096
O25 -0.00104 0.00123 -0.00380
O26 -0.00312 -0.00236 0.00501
O27 -0.00286 0.00368 -0.00444
O28 0.00111 0.00368 -0.00249
O29 -0.00080 0.00149 0.00323
O30 -0.00134 -0.00124 0.00834
O31 0.00163 -0.00278 -0.00787
O32 0.00001 0.00032 -0.00234
O33 0.00242 -0.00188 0.00526
O34 -0.00108 -0.00074 0.00145
O35 0.00313 -0.00684 0.01059
O36 0.00188 -0.00503 0.00625
Se1 0.00121 0.01091 -0.01413
Se2 0.00113 0.00355 -0.00516
Se3 -0.01040 -0.00274 0.02385
Se4 0.00055 -0.00036 -0.00292
Se5 -0.00133 -0.00082 0.00319
Se6 0.00159 0.00111 0.00256
Se7 -0.00034 -0.00239 0.00368
Se8 0.00701 -0.01383 0.01599
Se9 -0.02046 0.00480 0.01002
Se10 0.01569 0.00038 0.00934
Se11 0.00555 -0.00367 -0.00326
Se12 0.00004 -0.00174 0.00355
Pb1 0.00190 -0.00630 -0.00173
Pb2 -0.00198 0.00599 0.00014
Ba1 0.00009 -0.00262 0.00764
Ba2 -0.00202 0.00236 0.00120
Ba3 -0.00192 0.00155 -0.00925
Ba4 0.00195 0.00464 0.00750
Ba5 0.00399 0.03727 -0.09322
Ba6 -0.00221 -0.00848 -0.00021
Sr1 0.00158 -0.00163 0.00010
Sr2 -0.00072 -0.00792 0.00054
Sr3 -0.00001 0.00403 0.00151
Sr4 -0.00001 -0.00287 0.01618

Ba5 moved by 0.00066 0.00456 -0.01427; energy -160025.019979
O1 0.00088 -0.00155 -0.00164
O2 -0.00689 0.00158 0.00307
O3 0.00037 0.00139 -0.00208
O4 0.00100 -0.00017 -0.00236
O5 0.00786 0.00962 -0.00338
O6 0.00120 0.00081 -0.00178
O7 -0.00084 0.00243 -0.01106
O8 -0.00029 -0.00110 -0.00296
O9 0.00042 -0.00032 -0.00201
O10 -0.00551 -0.00304 -0.00762
O11 -0.00077 0.00027 -0.00341
O12 0.00152 0.01002 -0.00678
O13 0.00533 -0.00294 0.00225
O14 0.00122 0.00009 0.00058
O15 -0.00064 -0.00418 0.00377
O16 -0.00158 -0.00628 0.00682
O17 0.00018 0.00113 0.00282
O18 -0.00155 0.00120 0.00163
O19 0.00017 0.00074 0.00292
O20 0.00072 -0.00034 0.00909
O21 -0.00023 0.00260 0.00469
O22 -0.00064 -0.00049 0.00224
O23 0.00028 -0.00020 0.00212
O24 0.00019 0.00037 0.00176
O25 0.00007 -0.00191 0.00314
O26 0.00107 0.00389 -0.00567
O27 0.00257 -0.00394 0.00528
O28 -0.00087 -0.00230 0.00129
O29 0.00008 -0.00146 -0.00472
O30 0.00622 -0.00033 -0.00776
O31 -0.00228 0.00252 0.00718
O32 0.00041 0.00125 0.00126
O33 -0.00164 0.00122 -0.00712
O34 -0.00007 0.00413 -0.00285
O35 -0.00454 0.00730 -0.01127
O36 -0.00258 0.00389 -0.00653
Se1 -0.00043 -0.00982 0.01544
Se2 -0.00112 -0.00246 0.00317
Se3 0.01079 0.00217 -0.02327
Se4 -0.00115 -0.00100 0.00408
Se5 -0.00098 -0.00066 -0.00391
Se6 0.00246 0.00195 -0.00553
Se7 -0.00084 -0.00016 -0.00288
Se8 -0.00753 0.01408 -0.01777
Se9 0.02270 -0.00341 -0.00773
Se10 -0.02015 0.00367 -0.00915
Se11 -0.00310 0.00150 0.00677
Se12 -0.00027 0.00209 -0.00474
Pb1 -0.00222 0.00474 0.00420
Pb2 0.00167 -0.01035 0.00271
Ba1 -0.00013 0.00237 -0.00848
Ba2 0.00094 -0.00364 -0.00155
Ba3 0.00235 -0.00199 0.00997
Ba4 -0.00108 -0.00405 -0.00726
Ba5 -0.00383 -0.03778 0.09330
Ba6 0.00033 0.00825 -0.00012
Sr1 0.00016 0.00261 -0.00101
Sr2 0.00011 0.00787 -0.00004
Sr3 0.00038 -0.00411 -0.00195
Sr4 0.00012 0.00222 -0.01516

Ba6 moved by 0.01500 0.00000 0.00000; energy -160025.020064
O1 0.00599 -0.00098 0.00026
O2 -0.00118 0.00061 0.00047
O3 -0.00258 -0.00255 -0.00013
O4 -0.00532 -0.00370 0.00344
O5 0.00571 -0.00375 0.00046
O6 0.00035 0.00021 0.00014
O7 0.00057 0.00115 0.00184
O8 0.01018 -0.00367 -0.00717
O9 -0.00133 -0.00101 0.00069
O10 -0.00304 -0.00466 0.00061
O11 0.00305 -0.00072 0.00021
O12 0.00115 0.00269 -0.00103
O13 -0.00810 0.00058 -0.00043
O14 -0.00075 -0.00020 -0.00159
O15 0.00851 0.00285 0.00342
O16 0.00512 0.00232 0.00054
O17 -0.00114 -0.00023 -0.00092
O18 -0.00525 0.00232 -0.00041
O19 0.01229 0.00763 -0.00042
O20 -0.00210 -0.00285 -0.00311
O21 0.00041 0.00147 -0.00486
O22 0.00085 0.00148 -0.00031
O23 -0.00367 0.00059 0.00217
O24 0.00080 -0.00371 0.00488
O25 0.00008 -0.00032 -0.00017
O26 0.00223 0.00215 -0.00086
O27 0.00043 0.00039 0.00055
O28 -0.00016 -0.00025 -0.00085
O29 -0.00224 0.00109 0.00678
O30 0.00438 -0.00137 0.00070
O31 -0.00118 -0.00016 -0.00034
O32 0.00126 0.00118 -0.00052
O33 0.00116 -0.00017 -0.00121
O34 -0.00110 0.00654 -0.00669
O35 -0.00080 0.00057 -0.00078
O36 -0.00178 -0.00178 0.00000
Se1 0.00186 -0.00979 0.00012
Se2 0.00119 0.00221 -0.00172
Se3 -0.00195 -0.00630 -0.00117
Se4 0.00976 0.00153 0.02692
Se5 0.00258 0.00043 -0.01688
Se6 0.00428 -0.00974 0.00883
Se7 0.00030 -0.00006 0.00163
Se8 0.01459 0.01217 0.00502
Se9 0.00159 0.00096 0.00098
Se10 -0.00392 0.00138 0.00024
Se11 0.01932 0.00934 -0.01623
Se12 -0.00041 -0.00038 -0.00065
Pb1 -0.00415 0.00287 0.00063
Pb2 -0.00818 -0.00377 -0.00152
Ba1 0.00297 -0.00109 -0.00065
Ba2 -0.00293 0.00205 -0.00017
Ba3 0.00708 -0.00688 0.00115
Ba4 0.00101 0.00045 0.00087
Ba5 -0.00213 0.00250 -0.00063
Ba6 -0.08832 -0.00332 -0.00197
Sr1 0.01841 0.00177 -0.00138
Sr2 0.00243 -0.00135 -0.00130
Sr3 0.00464 0.00031 0.00025
Sr4 -0.00281 0.00098 0.00226

Ba6 moved by -0.01500 0.00000 0.00000; energy -160025.020095
O1 -0.00518 0.00088 -0.00042
O2 0.00092 -0.00114 -0.00021
O3 0.00262 0.00234 0.00035
O4 0.00562 0.00460 -0.00557
O5 -0.00559 0.00343 -0.00076
O6 0.00107 -0.00017 0.00037
O7 -0.00153 -0.00167 -0.00100
O8 -0.00854 0.00444 0.00756
O9 0.00172 0.00062 -0.00009
O10 0.00302 0.00423 -0.00063
O11 -0.00313 0.00070 -0.00008
O12 -0.00136 -0.00317 0.00038
O13 0.00688 0.00035 0.00086
O14 0.00226 0.00020 0.00025
O15 -0.00970 -0.00592 -0.00175
O16 -0.00492 -0.00240 -0.00069
O17 0.00044 0.00095 0.00025
O18 0.00298 -0.00164 0.00137
O19 -0.01122 -0.00657 0.00062
O20 0.00197 0.00260 0.00440
O21 -0.00079 -0.00023 0.00620
O22 -0.00066 -0.00076 -0.00023
O23 0.00486 -0.00111 -0.00214
O24 0.00002 0.00436 -0.00412
O25 -0.00103 -0.00040 -0.00050
O26 -0.00444 -0.00082 0.00036
O27 -0.00064 -0.00057 0.00026
O28 0.00040 0.00163 -0.00036
O29 0.00153 -0.00106 -0.00836
O30 0.00028 -0.00048 -0.00082
O31 0.00050 -0.00008 -0.00037
O32 -0.00084 0.00037 -0.00060
O33 -0.00055 -0.00051 -0.00078
O34 -0.00004 -0.00313 0.00522
O35 -0.00012 0.00055 -0.00079
O36 0.00123 0.00072 -0.00042
Se1 -0.00086 0.01079 0.00108
Se2 -0.00129 -0.00118 -0.00033
Se3 0.00204 0.00578 0.00199
Se4 -0.01031 -0.00278 -0.02529
Se5 -0.00491 -0.00191 0.01611
Se6 -0.00020 0.01276 -0.01182
Se7 -0.00150 -0.00247 -0.00082
Se8 -0.01511 -0.01228 -0.00679
Se9 0.00099 0.00031 0.00135
Se10 -0.00082 0.00257 0.00007
Se11 -0.01720 -0.01162 0.02007
Se12 0.00016 0.00078 -0.00050
Pb1 0.00382 -0.00450 0.00185
Pb2 0.00789 -0.00059 0.00443
Ba1 -0.00303 0.00083 -0.00018
Ba2 0.00181 -0.00330 -0.00020
Ba3 -0.00665 0.00636 -0.00051
Ba4 -0.00009 0.00022 -0.00058
Ba5 0.00229 -0.00258 0.00062
Ba6 0.08589 0.00304 0.00144
Sr1 -0.01660 -0.00072 0.00035
Sr2 -0.00302 0.00140 0.00186
Sr3 -0.00427 -0.00042 -0.00065
Sr4 0.00294 -0.00164 -0.00136

Ba6 moved by -0.00212 0.01485 -0.00001; energy -160025.019874
O1 -0.00379 0.00704 0.00279
O2 0.00908 -0.00694 -0.00256
O3 -0.00054 -0.00086 -0.00057
O4 0.00153 0.01131 -0.00432
O5 -0.00517 0.01370 -0.00917
O6 0.00062 -0.00310 0.00015
O7 0.00227 -0.00516 -0.00624
O8 -0.00182 0.00781 0.00333
O9 0.00033 -0.00176 0.00024
O10 -0.00128 -0.00346 0.00012
O11 0.00646 0.02215 0.00164
O12 0.00077 -0.01221 0.00329
O13 -0.00378 0.00189 -0.00085
O14 0.00073 0.00018 -0.00054
O15 -0.00299 0.00342 -0.00095
O16 0.00046 0.00047 -0.00683
O17 -0.00057 -0.00124 -0.00099
O18 0.00050 0.00031 0.00170
O19 0.00521 0.01042 0.00067
O20 -0.00159 -0.00169 -0.00227
O21 0.00044 0.00181 0.00432
O22 0.00013 -0.00157 0.00003
O23 -0.00266 0.00251 0.00175
O24 0.00056 -0.00097 0.00351
O25 0.00017 -0.00202 -0.00218
O26 -0.00532 0.00889 -0.00229
O27 0.00013 -0.00044 -0.00075
O28 -0.00092 0.00125 -0.00264
O29 -0.00156 0.00240 0.00057
O30 0.00251 -0.00049 0.00124
O31 -0.00039 0.00045 -0.00071
O32 0.00052 0.00067 -0.00384
O33 0.00081 -0.00254 0.00078
O34 0.00009 0.00470 0.00107
O35 -0.00050 -0.00079 -0.00094
O36 -0.00036 -0.00169 0.00124
Se1 -0.02036 0.02310 0.00225
Se2 -0.00075 0.00348 -0.00064
Se3 -0.00796 0.02467 0.02090
Se4 0.00442 -0.01002 -0.00400
Se5 0.00178 -0.00492 -0.01041
Se6 -0.00269 0.00325 -0.01054
Se7 -0.00063 -0.00184 0.00132
Se8 0.01014 0.00549 0.00439
Se9 0.00160 0.00251 0.00093
Se10 -0.00268 0.00178 -0.00127
Se11 0.01044 -0.01314 0.00357
Se12 -0.00103 0.00304 0.00259
Pb1 0.00420 0.00479 0.01299
Pb2 -0.00084 -0.00377 -0.00326
Ba1 -0.00222 -0.00112 0.00395
Ba2 0.00205 0.01065 -0.00544
Ba3 -0.00773 0.00523 -0.00491
Ba4 0.00064 0.00506 -0.00051
Ba5 0.00299 0.01044 -0.00497
Ba6 0.00820 -0.11437 0.00889
Sr1 0.00011 -0.00452 0.00014
Sr2 -0.00138 -0.00078 0.00289
Sr3 -0.00019 -0.00010 -0.00238
Sr4 0.00184 -0.00336 0.00369

Ba6 moved by 0.00212 -0.01485 0.00001; energy -160025.019874
O1 0.00454 -0.00711 -0.00292
O2 -0.00949 0.00646 0.00286
O3 0.00060 0.00073 0.00079
O4 -0.00090 -0.01050 0.00214
O5 0.00574 -0.01597 0.00906
O6 0.00075 0.00313 0.00034
O7 -0.00318 0.00460 0.00696
O8 0.00213 -0.00689 -0.00316
O9 0.00007 0.00140 0.00037
O10 0.00125 0.00295 -0.00011
O11 -0.00667 -0.01986 -0.00122
O12 -0.00095 0.01171 -0.00393
O13 0.00264 -0.00104 0.00127
O14 0.00077 -0.00015 -0.00078
O15 0.00208 -0.00656 0.00297
O16 -0.00025 -0.00072 0.00671
O17 -0.00014 0.00198 0.00037
O18 -0.00276 0.00043 -0.00074
O19 -0.00432 -0.00961 -0.00028
O20 0.00147 0.00140 0.00351
O21 -0.00080 -0.00054 -0.00298
O22 0.00006 0.00231 -0.00055
O23 0.00385 -0.00305 -0.00176
O24 0.00025 0.00166 -0.00275
O25 -0.00111 0.00130 0.00153
O26 0.00320 -0.00759 0.00179
O27 -0.00034 0.00022 0.00156
O28 0.00114 0.00017 0.00142
O29 0.00086 -0.00238 -0.00207
O30 0.00216 -0.00139 -0.00138
O31 -0.00029 -0.00071 -0.00002
O32 -0.00009 0.00091 0.00272
O33 -0.00022 0.00184 -0.00281
O34 -0.00126 -0.00139 -0.00245
O35 -0.00039 0.00191 -0.00065
O36 -0.00019 0.00058 -0.00166
Se1 0.02093 -0.02175 -0.00096
Se2 0.00067 -0.00250 -0.00139
Se3 0.00825 -0.02577 -0.02063
Se4 -0.00513 0.00871 0.00497
Se5 -0.00411 0.00343 0.00981
Se6 0.00673 -0.00041 0.00759
Se7 -0.00056 -0.00074 -0.00054
Se8 -0.01057 -0.00530 -0.00608
Se9 0.00096 -0.00121 0.00140
Se10 -0.00206 0.00222 0.00161
Se11 -0.00803 0.01118 -0.00018
Se12 0.00078 -0.00266 -0.00376
Pb1 -0.00442 -0.00641 -0.01030
Pb2 0.00055 -0.00057 0.00612
Ba1 0.00221 0.00090 -0.00480
Ba2 -0.00306 -0.01186 0.00496
Ba3 0.00829 -0.00562 0.00561
Ba4 0.00023 -0.00441 0.00077
Ba5 -0.00294 -0.01057 0.00507
Ba6 -0.01005 0.11418 -0.00918
Sr1 0.00158 0.00541 -0.00106
Sr2 0.00076 0.00075 -0.00234
Sr3 0.00056 0.00001 0.00196
Sr4 -0.00175 0.00275 -0.00279

Ba6 moved by -0.00066 -0.00456 0.01427; energy -160025.019997
O1 -0.00185 0.00040 0.00770
O2 0.00010 -0.00041 0.00300
O3 -0.00039 -0.00305 0.00219
O4 0.00291 -0.00398 0.00481
O5 0.00177 -0.00529 0.01090
O6 0.00070 0.00065 0.00184
O7 -0.00094 0.00095 0.00438
O8 0.00094 -0.00144 0.00598
O9 0.00086 0.00160 0.00337
O10 -0.00076 -0.00203 0.00200
O11 -0.00219 -0.00424 0.00463
O12 -0.00078 0.00060 0.00080
O13 -0.00093 -0.00045 0.00239
O14 0.00093 -0.00003 -0.00280
O15 0.00524 0.00184 0.00897
O16 -0.00075 -0.01119 0.00473
O17 -0.00027 -0.00013 -0.00295
O18 -0.00639 0.00353 -0.00133
O19 -0.00756 -0.00914 0.00294
O20 -0.00051 -0.00039 0.00273
O21 0.00013 0.00176 -0.01008
O22 0.00053 0.00225 -0.00294
O23 0.00632 -0.00160 -0.00337
O24 0.00066 0.00781 -0.00743
O25 -0.00006 -0.00122 -0.00144
O26 0.00002 -0.00704 0.00929
O27 0.00047 0.00077 -0.00204
O28 0.00037 0.00063 -0.00196
O29 0.00096 -0.00207 -0.00751
O30 0.00168 0.00067 -0.00313
O31 -0.00074 -0.00111 -0.00338
O32 0.00027 -0.00099 -0.00389
O33 0.00004 -0.00075 -0.00307
O34 -0.00273 0.00514 -0.00500
O35 -0.00062 0.00051 -0.00194
O36 0.00040 0.00234 -0.00209
Se1 0.00514 -0.00179 -0.00458
Se2 0.00013 0.00100 -0.00471
Se3 0.00083 0.00959 -0.01441
Se4 0.01681 -0.00175 0.00926
Se5 -0.01122 -0.00554 0.02404
Se6 0.00999 -0.01192 0.01675
Se7 -0.00069 -0.00142 0.00410
Se8 0.00195 0.00422 -0.00490
Se9 0.00137 -0.00029 0.00437
Se10 -0.00210 0.00038 0.00450
Se11 -0.01912 0.00184 0.00843
Se12 -0.00070 0.00043 0.00294
Pb1 -0.00189 0.00729 0.00002
Pb2 -0.00018 -0.00647 0.02068
Ba1 -0.00138 0.00268 0.00105
Ba2 -0.00157 -0.00889 0.00011
Ba3 0.00284 -0.00534 -0.00264
Ba4 0.00099 -0.00159 0.00079
Ba5 -0.00075 -0.00773 0.00019
Ba6 0.00224 0.04343 -0.08887
Sr1 -0.00195 0.00230 -0.00933
Sr2 -0.00029 0.00348 0.00186
Sr3 0.00046 -0.00228 0.00704
Sr4 0.00127 0.00347 0.00702

Ba6 moved by 0.00066 0.00456 -0.01427; energy -160025.019998
O1 0.00276 -0.00023 -0.00723
O2 -0.00041 -0.00012 -0.00276
O3 0.00045 0.00288 -0.00195
O4 -0.00223 0.00468 -0.00695
O5 -0.00158 0.00486 -0.01126
O6 0.00070 -0.00062 -0.00134
O7 0.00001 -0.00145 -0.00354
O8 -0.00053 0.00240 -0.00575
O9 -0.00048 -0.00198 -0.00279
O10 0.00073 0.00155 -0.00200
O11 0.00210 0.00433 -0.00448
O12 0.00060 -0.00105 -0.00146
O13 -0.00025 0.00133 -0.00199
O14 0.00058 0.00002 0.00147
O15 -0.00675 -0.00488 -0.00763
O16 0.00098 0.01107 -0.00507
O17 -0.00044 0.00085 0.00229
O18 0.00420 -0.00285 0.00228
O19 0.00905 0.01049 -0.00297
O20 0.00037 0.00010 -0.00151
O21 -0.00047 -0.00050 0.01144
O22 -0.00035 -0.00156 0.00240
O23 -0.00521 0.00108 0.00337
O24 0.00011 -0.00719 0.00818
O25 -0.00088 0.00050 0.00077
O26 -0.00255 0.00786 -0.00906
O27 -0.00069 -0.00095 0.00286
O28 -0.00014 0.00074 0.00076
O29 -0.00163 0.00208 0.00599
O30 0.00296 -0.00250 0.00301
O31 0.00005 0.00088 0.00269
O32 0.00016 0.00253 0.00277
O33 0.00056 0.00007 0.00111
O34 0.00151 -0.00182 0.00363
O35 -0.00029 0.00062 0.00038
O36 -0.00094 -0.00342 0.00170
Se1 -0.00418 0.00265 0.00579
Se2 -0.00022 -0.00001 0.00268
Se3 -0.00071 -0.01015 0.01531
Se4 -0.01716 0.00046 -0.00823
Se5 0.00913 0.00413 -0.02496
Se6 -0.00611 0.01504 -0.01987
Se7 -0.00049 -0.00110 -0.00330
Se8 -0.00219 -0.00399 0.00334
Se9 0.00121 0.00157 -0.00206
Se10 -0.00261 0.00355 -0.00421
Se11 0.02114 -0.00381 -0.00499
Se12 0.00044 -0.00002 -0.00410
Pb1 0.00157 -0.00888 0.00243
Pb2 -0.00012 0.00211 -0.01762
Ba1 0.00134 -0.00295 -0.00184
Ba2 0.00049 0.00773 -0.00045
Ba3 -0.00242 0.00496 0.00321
Ba4 -0.00009 0.00229 -0.00047
Ba5 0.00086 0.00758 -0.00023
Ba6 -0.00407 -0.04415 0.08870
Sr1 0.00368 -0.00138 0.00848
Sr2 -0.00032 -0.00344 -0.00133
Sr3 -0.00009 0.00219 -0.00749
Sr4 -0.00118 -0.00419 -0.00618

Sr1 moved by 0.01500 0.00000 0.00000; energy -160025.020208
O1 -0.00417 0.00142 0.00177
O2 -0.00052 0.00011 0.00012
O3 0.00476 0.00283 0.00243
O4 0.00808 0.00525 -0.00207
O5 -0.00115 -0.00080 0.00033
O6 -0.00045 0.00084 0.00073
O7 -0.00279 -0.00298 -0.00345
O8 0.00977 0.00511 0.00152
O9 0.00656 -0.00091 0.00118
O10 0.00098 0.00252 -0.00076
O11 -0.00721 -0.00001 -0.00072
O12 -0.00275 -0.00478 0.00024
O13 0.00354 0.00113 0.00058
O14 0.00252 -0.00003 0.00008
O15 -0.01232 -0.00286 0.00824
O16 -0.00234 -0.00236 -0.00011
O17 0.00043 0.00090 -0.00055
O18 0.00049 0.00025 0.00085
O19 0.00866 -0.00385 -0.00746
O20 0.00030 0.00116 0.00197
O21 -0.00233 0.00112 0.00790
O22 -0.00121 -0.00066 -0.00006
O23 0.00566 -0.00130 -0.00333
O24 -0.00072 0.00653 -0.00624
O25 -0.00083 -0.00028 -0.00025
O26 -0.00578 0.00309 -0.00228
O27 -0.00063 -0.00097 -0.00006
O28 0.00035 0.00139 -0.00071
O29 -0.00014 0.00037 -0.00651
O30 0.00070 -0.00081 -0.00095
O31 0.00081 0.00007 -0.00024
O32 -0.00053 0.00069 -0.00042
O33 -0.00047 -0.00086 -0.00181
O34 -0.00098 -0.00141 0.00300
O35 0.00006 0.00064 -0.00058
O36 0.00052 0.00055 -0.00039
Se1 0.01172 0.01004 0.00492
Se2 -0.00160 -0.00478 -0.00289
Se3 0.00136 0.00131 -0.00052
Se4 0.00337 -0.00080 -0.01371
Se5 0.00869 -0.00019 0.02657
Se6 0.01718 0.00938 -0.01643
Se7 -0.00180 -0.00246 0.00050
Se8 0.00299 -0.01013 -0.00129
Se9 0.00102 0.00015 0.00112
Se10 -0.00117 0.00294 0.00156
Se11 0.00264 -0.01331 0.01373
Se12 0.00016 0.00048 -0.00083
Pb1 0.00324 -0.00193 0.00157
Pb2 0.00592 -0.00161 0.00272
Ba1 -0.00280 0.00243 -0.00058
Ba2 0.00544 -0.00714 0.00029
Ba3 -0.00217 0.00176 0.00061
Ba4 -0.00171 0.00250 -0.00042
Ba5 0.00056 -0.00008 0.00076
Ba6 0.01652 0.00155 -0.00174
Sr1 -0.07060 0.00046 -0.00696
Sr2 -0.00295 0.00117 0.00165
Sr3 -0.00560 -0.00120 -0.00123
Sr4 0.00272 -0.00168 -0.00137

Sr1 moved by -0.01500 0.00000 0.00000; energy -160025.020174
O1 0.00482 -0.00152 -0.00206
O2 0.00016 -0.00062 0.00013
O3 -0.00475 -0.00294 -0.00213
O4 -0.00682 -0.00463 0.00034
O5 0.00134 0.00049 -0.00060
O6 0.00178 -0.00079 -0.00022
O7 0.00187 0.00244 0.00422
O8 -0.00987 -0.00450 -0.00099
O9 -0.00616 0.00055 -0.00056
O10 -0.00096 -0.00298 0.00077
O11 0.00721 0.00003 0.00084
O12 0.00257 0.00427 -0.00087
O13 -0.00463 -0.00023 -0.00014
O14 -0.00102 0.00003 -0.00141
O15 0.01148 -0.00033 -0.00599
O16 0.00252 0.00241 0.00007
O17 -0.00115 -0.00019 -0.00011
O18 -0.00250 0.00057 -0.00012
O19 -0.00964 0.00479 0.00771
O20 -0.00039 -0.00143 -0.00074
O21 0.00197 0.00010 -0.00651
O22 0.00140 0.00138 -0.00047
O23 -0.00466 0.00079 0.00327
O24 0.00152 -0.00590 0.00708
O25 -0.00011 -0.00044 -0.00041
O26 0.00379 -0.00165 0.00160
O27 0.00041 0.00078 0.00088
O28 -0.00013 -0.00002 -0.00051
O29 -0.00056 -0.00036 0.00498
O30 0.00395 -0.00104 0.00083
O31 -0.00149 -0.00031 -0.00047
O32 0.00097 0.00086 -0.00069
O33 0.00107 0.00016 -0.00017
O34 -0.00018 0.00478 -0.00439
O35 -0.00097 0.00048 -0.00098
O36 -0.00106 -0.00163 -0.00001
Se1 -0.01079 -0.00892 -0.00365
Se2 0.00158 0.00566 0.00079
Se3 -0.00119 -0.00200 0.00131
Se4 -0.00395 -0.00059 0.01487
Se5 -0.01103 -0.00139 -0.02773
Se6 -0.01305 -0.00612 0.01322
Se7 0.00062 -0.00008 0.00031
Se8 -0.00350 0.01031 -0.00033
Se9 0.00156 0.00113 0.00119
Se10 -0.00355 0.00102 -0.00126
Se11 -0.00031 0.01128 -0.01021
Se12 -0.00042 -0.00009 -0.00033
Pb1 -0.00351 0.00034 0.00098
Pb2 -0.00621 -0.00274 0.00019
Ba1 0.00279 -0.00265 -0.00021
Ba2 -0.00653 0.00599 -0.00069
Ba3 0.00263 -0.00215 0.00000
Ba4 0.00257 -0.00185 0.00073
Ba5 -0.00045 -0.00001 -0.00076
Ba6 -0.01848 -0.00195 0.00145
Sr1 0.07379 0.00047 0.00605
Sr2 0.00232 -0.00115 -0.00113
Sr3 0.00596 0.00110 0.00083
Sr4 -0.00263 0.00100 0.00222

Sr1 moved by -0.00212 0.01485 -0.00001; energy -160025.020063
O1 -0.00368 0.00384 0.00152
O2 -0.00016 -0.00342 -0.00001
O3 0.00086 -0.00052 -0.00948
O4 0.00004 0.00518 0.00058
O5 0.00030 -0.00163 -0.00019
O6 0.00996 -0.00591 -0.00274
O7 -0.00203 -0.00167 -0.00240
O8 0.00237 0.01018 0.00266
O9 -0.00384 0.00672 -0.00838
O10 0.00101 -0.01238 0.00383
O11 -0.00337 0.00118 -0.00159
O12 -0.00140 -0.00356 -0.00023
O13 0.00759 0.01390 0.00244
O14 0.00101 0.00028 0.00065
O15 0.00444 0.00800 -0.00367
O16 -0.00064 -0.00104 -0.00070
O17 0.00002 -0.00155 0.00118
O18 -0.00813 0.00730 0.00030
O19 -0.00118 0.00911 0.00383
O20 0.00334 -0.00541 -0.00672
O21 -0.00180 0.00279 0.00305
O22 -0.00007 -0.00057 0.00090
O23 -0.00463 0.00716 0.00002
O24 0.00085 0.00240 0.00258
O25 -0.00025 -0.00175 -0.00069
O26 0.00167 0.00028 0.00151
O27 -0.00059 -0.00012 -0.00059
O28 0.00016 0.00046 -0.00176
O29 0.00038 0.00127 0.00335
O30 0.00238 -0.00091 0.00018
O31 -0.00036 -0.00053 -0.00277
O32 0.00056 0.00152 -0.00159
O33 0.00000 -0.00170 -0.00116
O34 -0.00079 0.00075 0.00230
O35 0.00014 -0.00106 -0.00244
O36 -0.00014 -0.00277 0.00041
Se1 0.00799 0.00395 0.00510
Se2 -0.00789 0.02280 0.01881
Se3 -0.00084 0.00278 0.00069
Se4 0.00286 -0.00647 -0.00876
Se5 0.00325 -0.00892 -0.00617
Se6 0.01087 -0.01123 -0.00079
Se7 -0.00088 -0.00175 -0.00097
Se8 -0.02114 0.02253 0.00157
Se9 0.00048 0.00367 0.00339
Se10 -0.00228 0.00204 0.00043
Se11 -0.00386 0.00313 -0.00882
Se12 -0.00008 0.00193 -0.00034
Pb1 -0.00219 -0.00333 0.00591
Pb2 -0.00081 -0.00198 -0.00190
Ba1 0.00323 0.00521 0.00783
Ba2 -0.00755 0.00455 -0.00475
Ba3 0.00287 0.00968 -0.00459
Ba4 0.00299 0.01038 -0.00424
Ba5 0.00008 0.00453 -0.00083
Ba6 -0.00216 -0.00516 0.00047
Sr1 0.01102 -0.08891 0.01068
Sr2 0.00139 -0.00288 0.00320
Sr3 -0.00014 -0.00113 -0.00330
Sr4 -0.00123 -0.00126 0.00321

Sr1 moved by 0.00212 -0.01485 0.00001; energy -160025.020050
O1 0.00433 -0.00392 -0.00179
O2 -0.00016 0.00291 0.00027
O3 -0.00083 0.00053 0.00971
O4 0.00085 -0.00448 -0.00273
O5 -0.00012 0.00129 -0.00009
O6 -0.00850 0.00592 0.00322
O7 0.00112 0.00116 0.00321
O8 -0.00230 -0.00939 -0.00231
O9 0.00386 -0.00532 0.00887
O10 -0.00100 0.01195 -0.00383
O11 0.00331 -0.00110 0.00172
O12 0.00123 0.00312 -0.00042
O13 -0.00844 -0.01533 -0.00225
O14 0.00049 -0.00025 -0.00197
O15 -0.00524 -0.01121 0.00579
O16 0.00081 0.00101 0.00066
O17 -0.00072 0.00228 -0.00181
O18 0.00600 -0.00647 0.00051
O19 0.00176 -0.00839 -0.00324
O20 -0.00348 0.00518 0.00806
O21 0.00142 -0.00156 -0.00172
O22 0.00026 0.00132 -0.00142
O23 0.00571 -0.00772 -0.00013
O24 -0.00002 -0.00167 -0.00183
O25 -0.00071 0.00104 0.00004
O26 -0.00366 0.00111 -0.00219
O27 0.00038 -0.00009 0.00141
O28 0.00008 0.00093 0.00055
O29 -0.00109 -0.00127 -0.00487
O30 0.00228 -0.00096 -0.00032
O31 -0.00033 0.00026 0.00206
O32 -0.00013 0.00005 0.00048
O33 0.00060 0.00099 -0.00086
O34 -0.00036 0.00260 -0.00368
O35 -0.00105 0.00218 0.00085
O36 -0.00040 0.00168 -0.00084
Se1 -0.00713 -0.00300 -0.00386
Se2 0.00770 -0.02145 -0.02048
Se3 0.00100 -0.00342 0.00007
Se4 -0.00343 0.00509 0.00978
Se5 -0.00543 0.00735 0.00561
Se6 -0.00689 0.01423 -0.00210
Se7 -0.00030 -0.00083 0.00174
Se8 0.02101 -0.02272 -0.00327
Se9 0.00209 -0.00238 -0.00105
Se10 -0.00245 0.00195 -0.00009
Se11 0.00623 -0.00504 0.01231
Se12 -0.00016 -0.00155 -0.00083
Pb1 0.00186 0.00170 -0.00336
Pb2 0.00051 -0.00240 0.00484
Ba1 -0.00332 -0.00547 -0.00875
Ba2 0.00637 -0.00581 0.00431
Ba3 -0.00249 -0.01011 0.00531
Ba4 -0.00204 -0.00969 0.00446
Ba5 0.00007 -0.00461 0.00087
Ba6 0.00032 0.00491 -0.00086
Sr1 -0.00933 0.09031 -0.01170
Sr2 -0.00198 0.00287 -0.00266
Sr3 0.00050 0.00102 0.00292
Sr4 0.00136 0.00065 -0.00234

Sr1 moved by -0.00066 -0.00456 0.01427; energy -160025.020158
O1 0.00799 -0.00288 -0.00350
O2 0.00000 0.00052 0.00155
O3 0.00042 -0.01456 0.00173
O4 0.00202 0.00322 0.00286
O5 0.00064 0.00134 0.00251
O6 0.00089 -0.00022 0.00314
O7 -0.00072 -0.00055 0.00233
O8 -0.00431 -0.00727 0.00157
O9 0.00131 -0.00127 0.01296
O10 -0.00071 0.00091 0.00081
O11 -0.00056 -0.00092 0.00195
O12 -0.00061 -0.00184 0.00165
O13 -0.00275 -0.00266 0.00599
O14 0.00033 0.00133 -0.00389
O15 0.00457 -0.00707 0.00431
O16 -0.00040 -0.00261 0.00203
O17 -0.00055 0.00051 -0.00231
O18 0.00614 -0.00233 0.00598
O19 -0.00086 -0.00163 0.00725
O20 -0.00104 0.00122 0.00484
O21 0.00244 -0.00076 -0.00832
O22 0.00082 0.00297 -0.00225
O23 -0.00836 -0.00211 0.00098
O24 -0.00243 0.00637 -0.00504
O25 -0.00072 -0.00041 -0.00137
O26 -0.00760 0.00361 -0.00389
O27 0.00007 -0.00023 -0.00125
O28 0.00061 0.00166 -0.00266
O29 -0.00170 0.00028 -0.00879
O30 0.00243 -0.00079 -0.00206
O31 -0.00018 -0.00233 -0.00415
O32 0.00002 0.00031 -0.00333
O33 0.00036 -0.00122 -0.00365
O34 0.00091 0.00786 -0.00767
O35 -0.00007 -0.00029 -0.00193
O36 -0.00009 0.00192 -0.00268
Se1 0.00186 0.00463 -0.00340
Se2 0.00040 0.01100 -0.01622
Se3 0.00038 0.00015 -0.00303
Se4 -0.01109 -0.00251 0.02544
Se5 0.01850 -0.00464 0.00891
Se6 -0.01526 0.00623 0.00687
Se7 -0.00077 -0.00311 0.00446
Se8 0.00497 -0.00288 -0.00576
Se9 0.00084 0.00071 0.00500
Se10 -0.00230 0.00206 0.00389
Se11 0.00909 -0.01497 0.01965
Se12 -0.00008 -0.00071 0.00243
Pb1 -0.00196 0.00271 0.00262
Pb2 0.00032 -0.00565 0.01180
Ba1 -0.00070 0.00570 -0.00092
Ba2 0.00170 -0.00604 -0.00312
Ba3 -0.00076 -0.00762 0.00052
Ba4 -0.00001 -0.00718 0.00028
Ba5 0.00064 -0.00173 0.00069
Ba6 -0.00291 0.00170 -0.00909
Sr1 -0.00210 0.03813 -0.06781
Sr2 0.00097 0.00334 0.00580
Sr3 -0.00015 -0.00279 0.01315
Sr4 0.00014 0.00339 0.00215

Sr1 moved by 0.00066 0.00456 -0.01427; energy -160025.020179
O1 -0.00726 0.00277 0.00322
O2 -0.00034 -0.00103 -0.00129
O3 -0.00040 0.01440 -0.00127
O4 -0.00068 -0.00262 -0.00447
O5 -0.00045 -0.00166 -0.00277
O6 0.00048 0.00027 -0.00262
O7 -0.00018 0.00005 -0.00149
O8 0.00379 0.00752 -0.00062
O9 -0.00093 0.00103 -0.01231
O10 0.00071 -0.00138 -0.00080
O11 0.00055 0.00097 -0.00180
O12 0.00045 0.00139 -0.00229
O13 0.00166 0.00351 -0.00556
O14 0.00119 -0.00135 0.00255
O15 -0.00536 0.00399 -0.00226
O16 0.00056 0.00262 -0.00209
O17 -0.00015 0.00020 0.00163
O18 -0.00796 0.00353 -0.00582
O19 0.00138 0.00231 -0.00673
O20 0.00093 -0.00150 -0.00361
O21 -0.00283 0.00201 0.00968
O22 -0.00063 -0.00225 0.00170
O23 0.00940 0.00146 -0.00168
O24 0.00329 -0.00568 0.00580
O25 -0.00022 -0.00031 0.00070
O26 0.00556 -0.00218 0.00321
O27 -0.00028 0.00004 0.00206
O28 -0.00038 -0.00030 0.00145
O29 0.00097 -0.00028 0.00726
O30 0.00222 -0.00106 0.00194
O31 -0.00050 0.00210 0.00346
O32 0.00041 0.00123 0.00221
O33 0.00025 0.00053 0.00167
O34 -0.00204 -0.00446 0.00629
O35 -0.00085 0.00141 0.00036
O36 -0.00045 -0.00298 0.00228
Se1 -0.00110 -0.00370 0.00456
Se2 -0.00045 -0.01010 0.01404
Se3 -0.00021 -0.00081 0.00380
Se4 0.01028 0.00107 -0.02407
Se5 -0.02107 0.00307 -0.00954
Se6 0.01951 -0.00324 -0.00983
Se7 -0.00044 0.00059 -0.00364
Se8 -0.00542 0.00314 0.00413
Se9 0.00175 0.00056 -0.00269
Se10 -0.00243 0.00189 -0.00358
Se11 -0.00658 0.01284 -0.01602
Se12 -0.00018 0.00110 -0.00358
Pb1 0.00165 -0.00427 -0.00012
Pb2 -0.00062 0.00128 -0.00886
Ba1 0.00067 -0.00595 0.00015
Ba2 -0.00277 0.00478 0.00278
Ba3 0.00119 0.00716 0.00008
Ba4 0.00091 0.00790 0.00005
Ba5 -0.00052 0.00162 -0.00070
Ba6 0.00103 -0.00199 0.00864
Sr1 0.00395 -0.03662 0.06660
Sr2 -0.00156 -0.00328 -0.00524
Sr3 0.00053 0.00269 -0.01367
Sr4 -0.00003 -0.00406 -0.00126

Sr2 moved by 0.01500 0.00000 0.00000; energy -160025.020174
O1 -0.00682 0.00057 -0.00057
O2 -0.00171 -0.00042 -0.00054
O3 0.00934 0.00368 0.00364
O4 0.00393 0.00394 0.00158
O5 -0.00061 -0.00074 -0.00086
O6 -0.00431 0.00172 0.00015
O7 0.00819 0.00565 -0.00074
O8 -0.00204 -0.00255 -0.00389
O9 0.00050 0.00039 -0.00508
O10 0.00075 0.00073 -0.00013
O11 -0.00444 0.00103 0.00089
O12 -0.00055 -0.00342 0.00342
O13 0.00021 0.00040 0.00045
O14 0.00270 -0.00053 -0.00005
O15 -0.00010 -0.00114 0.00118
O16 -0.00049 -0.00082 -0.00060
O17 -0.00197 0.00155 0.00721
O18 0.00062 0.00021 0.00110
O19 -0.00038 0.00026 0.00025
O20 0.00101 0.00005 0.00060
O21 0.00049 0.00106 0.00053
O22 -0.00011 0.00570 -0.00565
O23 0.00027 -0.00012 0.00000
O24 -0.00123 -0.00085 0.00037
O25 0.00395 -0.00016 -0.00073
O26 -0.00189 0.00143 -0.00034
O27 -0.00269 -0.00250 0.00038
O28 -0.01127 -0.00142 0.00417
O29 0.00490 -0.00031 -0.00043
O30 0.00174 0.00014 0.00000
O31 0.00018 0.00089 0.00066
O32 0.00471 -0.00288 -0.00528
O33 -0.00086 -0.00078 -0.00043
O34 -0.00333 -0.00308 -0.00011
O35 0.00434 0.00211 -0.00038
O36 0.00083 0.00187 -0.00097
Se1 0.00420 0.00072 -0.01311
Se2 0.00272 -0.01132 0.00986
Se3 0.00122 0.00063 0.00182
Se4 0.01179 0.00963 0.00493
Se5 -0.00085 -0.00056 -0.00044
Se6 0.00080 0.00067 -0.00141
Se7 0.01586 0.00837 -0.01606
Se8 -0.00067 -0.00038 -0.00079
Se9 0.00353 -0.00891 0.00092
Se10 -0.00064 0.00358 -0.00087
Se11 -0.00053 -0.00634 0.00067
Se12 0.01296 0.00026 0.02444
Pb1 0.02030 0.00072 0.00000
Pb2 0.00526 -0.00842 0.00203
Ba1 0.00278 -0.00181 -0.00222
Ba2 0.00391 -0.00045 0.00013
Ba3 0.00071 -0.00001 0.00103
Ba4 -0.00613 -0.00091 -0.00097
Ba5 -0.00231 0.00202 0.00013
Ba6 0.00178 -0.00085 -0.00028
Sr1 -0.00176 0.00180 0.00117
Sr2 -0.07427 -0.00474 -0.01059
Sr3 -0.00201 0.00226 -0.00061
Sr4 -0.00250 0.00236 0.00042

Sr2 moved by -0.01500 0.00000 0.00000; energy -160025.020188
O1 0.00746 -0.00066 0.00030
O2 0.00138 -0.00010 0.00079
O3 -0.00973 -0.00373 -0.00404
O4 -0.00307 -0.00321 -0.00390
O5 0.00081 0.00041 0.00059
O6 0.00567 -0.00168 0.00037
O7 -0.00869 -0.00582 0.00105
O8 0.00230 0.00349 0.00401
O9 -0.00011 -0.00076 0.00566
O10 -0.00077 -0.00118 0.00012
O11 0.00442 -0.00099 -0.00074
O12 0.00038 0.00294 -0.00407
O13 -0.00136 0.00048 -0.00003
O14 -0.00143 0.00040 -0.00109
O15 -0.00075 -0.00199 0.00097
O16 0.00067 0.00083 0.00055
O17 0.00125 -0.00081 -0.00790
O18 -0.00286 0.00047 -0.00014
O19 0.00105 0.00043 0.00041
O20 -0.00114 -0.00031 0.00068
O21 -0.00086 0.00019 0.00083
O22 0.00033 -0.00495 0.00506
O23 0.00089 -0.00039 0.00002
O24 0.00204 0.00151 0.00040
O25 -0.00473 -0.00053 0.00021
O26 -0.00006 0.00000 -0.00034
O27 0.00247 0.00227 0.00043
O28 0.01117 0.00291 -0.00534
O29 -0.00560 0.00028 -0.00113
O30 0.00293 -0.00198 -0.00012
O31 -0.00090 -0.00112 -0.00133
O32 -0.00288 0.00423 0.00442
O33 0.00146 0.00008 -0.00155
O34 0.00217 0.00649 -0.00131
O35 -0.00532 -0.00099 -0.00120
O36 -0.00141 -0.00293 0.00054
Se1 -0.00339 0.00030 0.01430
Se2 -0.00278 0.01227 -0.01192
Se3 -0.00107 -0.00128 -0.00104
Se4 -0.01250 -0.01115 -0.00385
Se5 -0.00146 -0.00096 -0.00028
Se6 0.00325 0.00236 -0.00156
Se7 -0.01720 -0.01116 0.01714
Se8 0.00033 0.00055 -0.00084
Se9 -0.00078 0.01019 0.00139
Se10 -0.00409 0.00041 0.00117
Se11 0.00279 0.00438 0.00289
Se12 -0.01315 0.00022 -0.02514
Pb1 -0.02053 -0.00225 0.00243
Pb2 -0.00558 0.00397 0.00089
Ba1 -0.00281 0.00159 0.00142
Ba2 -0.00498 -0.00080 -0.00050
Ba3 -0.00026 -0.00040 -0.00039
Ba4 0.00703 0.00159 0.00122
Ba5 0.00239 -0.00212 -0.00011
Ba6 -0.00368 0.00053 -0.00011
Sr1 0.00351 -0.00085 -0.00209
Sr2 0.07275 0.00471 0.01121
Sr3 0.00241 -0.00235 0.00018
Sr4 0.00258 -0.00304 0.00043

Sr2 moved by -0.00212 0.01485 -0.00001; energy -160025.020141
O1 -0.00410 0.00205 -0.00103
O2 -0.00001 -0.00019 0.00025
O3 -0.00159 0.00559 -0.00066
O4 0.00199 -0.00135 -0.01026
O5 -0.00021 -0.00160 -0.00021
O6 0.00304 0.00017 0.00111
O7 0.00204 0.00897 0.00092
O8 -0.00144 -0.00120 -0.00304
O9 0.00098 0.00125 0.00391
O10 0.00005 -0.00213 0.00055
O11 -0.00335 0.00299 0.00160
O12 -0.00029 -0.00114 0.00235
O13 -0.00009 -0.00100 -0.00134
O14 -0.00699 0.00763 -0.00118
O15 -0.00035 -0.00229 0.00042
O16 -0.00019 -0.00019 -0.00088
O17 -0.00170 0.00326 0.00152
O18 -0.00091 0.00039 0.00167
O19 0.00037 0.00075 0.00022
O20 -0.00010 -0.00061 -0.00195
O21 -0.00015 -0.00130 0.00266
O22 0.00081 0.00345 0.00114
O23 0.00116 -0.00154 -0.00025
O24 0.00075 -0.00115 0.00233
O25 -0.00474 0.00852 0.00248
O26 0.00710 -0.00477 -0.00187
O27 -0.00111 -0.00132 -0.00003
O28 0.00379 0.01213 -0.00450
O29 -0.00142 0.00183 -0.00789
O30 0.00286 -0.00483 -0.00027
O31 0.00260 -0.00572 -0.00721
O32 -0.00035 0.00842 0.00194
O33 0.00033 -0.00137 -0.00120
O34 -0.00220 -0.00180 -0.00077
O35 0.00805 0.01241 0.00139
O36 0.00080 -0.01229 0.00413
Se1 0.00282 -0.00425 -0.00694
Se2 -0.00555 0.00303 -0.01109
Se3 0.00017 -0.00016 0.00058
Se4 0.00917 0.00352 0.00549
Se5 -0.00132 0.00141 -0.00084
Se6 0.00181 0.00149 -0.00320
Se7 0.00952 -0.01503 0.00111
Se8 -0.00086 0.00283 0.00137
Se9 -0.01876 0.02296 0.00261
Se10 -0.00376 0.00508 0.00034
Se11 -0.00571 0.01864 0.01818
Se12 0.00405 -0.00964 -0.00519
Pb1 -0.00115 -0.00722 0.00327
Pb2 -0.00733 0.00365 -0.00396
Ba1 -0.00152 -0.00110 0.00244
Ba2 -0.00077 -0.00067 -0.00254
Ba3 -0.00006 0.00399 -0.00061
Ba4 0.00015 -0.00123 -0.00332
Ba5 0.00329 0.00945 -0.00501
Ba6 -0.00268 -0.00100 0.00304
Sr1 0.00238 -0.00241 0.00193
Sr2 0.00544 -0.07906 0.01225
Sr3 0.00194 0.00930 -0.00389
Sr4 0.00332 0.00442 0.00791

Sr2 moved by 0.00212 -0.01485 0.00001; energy -160025.020142
O1 0.00480 -0.00218 0.00076
O2 -0.00033 -0.00031 0.00002
O3 0.00158 -0.00574 0.00079
O4 -0.00118 0.00201 0.00806
O5 0.00039 0.00128 -0.00003
O6 -0.00166 -0.00008 -0.00061
O7 -0.00277 -0.00939 -0.00035
O8 0.00169 0.00210 0.00312
O9 -0.00057 -0.00159 -0.00334
O10 -0.00007 0.00171 -0.00055
O11 0.00333 -0.00296 -0.00148
O12 0.00012 0.00069 -0.00302
O13 -0.00105 0.00189 0.00177
O14 0.00836 -0.00783 0.00004
O15 -0.00050 -0.00086 0.00172
O16 0.00036 0.00021 0.00083
O17 0.00100 -0.00253 -0.00215
O18 -0.00133 0.00028 -0.00073
O19 0.00030 -0.00007 0.00043
O20 -0.00002 0.00036 0.00323
O21 -0.00024 0.00253 -0.00134
O22 -0.00064 -0.00280 -0.00166
O23 0.00002 0.00104 0.00025
O24 0.00005 0.00179 -0.00156
O25 0.00391 -0.00920 -0.00299
O26 -0.00918 0.00625 0.00120
O27 0.00090 0.00116 0.00083
O28 -0.00370 -0.01069 0.00334
O29 0.00100 -0.00325 0.00643
O30 0.00177 0.00297 0.00014
O31 -0.00327 0.00543 0.00644
O32 0.00088 -0.00689 -0.00301
O33 0.00028 0.00070 -0.00078
O34 0.00104 0.00513 -0.00062
O35 -0.00914 -0.00923 -0.00275
O36 -0.00136 0.01119 -0.00454
Se1 -0.00203 0.00525 0.00828
Se2 0.00543 -0.00221 0.00907
Se3 0.00000 -0.00052 0.00017
Se4 -0.00983 -0.00485 -0.00439
Se5 -0.00100 -0.00291 0.00013
Se6 0.00224 0.00158 0.00026
Se7 -0.01063 0.01258 -0.00039
Se8 0.00052 -0.00268 -0.00302
Se9 0.02116 -0.02134 -0.00024
Se10 -0.00096 -0.00113 -0.00003
Se11 0.00813 -0.02101 -0.01498
Se12 -0.00445 0.01010 0.00387
Pb1 0.00081 0.00557 -0.00071
Pb2 0.00713 -0.00800 0.00695
Ba1 0.00146 0.00081 -0.00325
Ba2 -0.00031 -0.00057 0.00216
Ba3 0.00046 -0.00441 0.00121
Ba4 0.00075 0.00191 0.00357
Ba5 -0.00311 -0.00951 0.00493
Ba6 0.00082 0.00072 -0.00344
Sr1 -0.00066 0.00339 -0.00286
Sr2 -0.00594 0.07856 -0.01177
Sr3 -0.00162 -0.00942 0.00353
Sr4 -0.00316 -0.00507 -0.00694

Sr2 moved by -0.00066 -0.00456 0.01427; energy -160025.020070
O1 -0.00041 -0.00128 0.00177
O2 -0.00016 -0.00022 -0.00174
O3 0.00456 0.00219 0.00878
O4 0.00119 -0.01293 -0.00066
O5 0.00017 -0.00069 -0.00268
O6 -0.00633 0.00315 -0.00118
O7 -0.00359 -0.00801 0.00362
O8 -0.00017 0.00008 0.00204
O9 -0.00060 0.00009 -0.00859
O10 0.00031 0.00179 -0.00239
O11 0.00695 -0.00170 -0.00145
O12 0.00122 0.00578 -0.00698
O13 -0.00019 -0.00049 -0.00098
O14 0.00821 -0.00358 0.00611
O15 -0.00016 -0.00075 -0.00053
O16 0.00011 -0.00010 -0.00161
O17 0.00142 -0.00198 -0.00701
O18 -0.00147 0.00161 -0.00226
O19 -0.00016 -0.00035 -0.00247
O20 0.00027 -0.00201 -0.00305
O21 -0.00041 0.00107 -0.00076
O22 -0.00281 0.00478 -0.00423
O23 0.00033 -0.00031 -0.00089
O24 0.00121 0.00302 -0.00135
O25 -0.00713 0.00075 0.00740
O26 -0.00069 0.00089 0.00284
O27 -0.00099 -0.00244 0.00259
O28 0.00538 -0.00529 0.00614
O29 0.00005 -0.00048 0.01022
O30 0.00215 0.00053 0.00119
O31 -0.00117 0.00159 0.00363
O32 -0.00238 -0.00074 0.00890
O33 0.00081 0.00106 0.00158
O34 -0.00102 0.00007 0.00146
O35 -0.00292 -0.00183 0.00526
O36 -0.00095 0.00061 0.00047
Se1 -0.00998 -0.00198 0.02277
Se2 0.00900 -0.01419 0.01748
Se3 0.00022 -0.00048 0.00402
Se4 0.00101 0.00375 -0.00407
Se5 -0.00096 -0.00181 0.00253
Se6 0.00213 -0.00017 0.00150
Se7 -0.01940 0.00356 0.00662
Se8 -0.00087 0.00012 0.00268
Se9 0.00634 -0.00288 -0.00325
Se10 -0.00159 0.00222 -0.00322
Se11 0.00189 0.00853 -0.01158
Se12 0.02076 -0.00340 0.00545
Pb1 -0.00301 0.00318 -0.01145
Pb2 0.00157 -0.00748 -0.00143
Ba1 0.00001 0.00374 0.00097
Ba2 -0.00019 -0.00282 0.00715
Ba3 0.00085 -0.00216 0.00108
Ba4 -0.00019 -0.00265 0.01598
Ba5 -0.00127 -0.00758 0.00037
Ba6 -0.00214 0.00246 0.00109
Sr1 0.00194 0.00423 0.00518
Sr2 -0.00599 0.03429 -0.08236
Sr3 0.00013 -0.00721 -0.00035
Sr4 -0.00088 0.00485 -0.00036

Sr2 moved by 0.00066 0.00456 -0.01427; energy -160025.020059
O1 0.00105 0.00118 -0.00206
O2 -0.00018 -0.00031 0.00200
O3 -0.00528 -0.00221 -0.00951
O4 -0.00037 0.01376 -0.00172
O5 0.00001 0.00036 0.00241
O6 0.00778 -0.00311 0.00168
O7 0.00347 0.00814 -0.00365
O8 0.00042 0.00083 -0.00200
O9 0.00103 -0.00044 0.00919
O10 -0.00033 -0.00226 0.00238
O11 -0.00705 0.00175 0.00157
O12 -0.00142 -0.00627 0.00631
O13 -0.00094 0.00137 0.00139
O14 -0.00711 0.00302 -0.00671
O15 -0.00069 -0.00238 0.00268
O16 0.00006 0.00011 0.00157
O17 -0.00210 0.00270 0.00637
O18 -0.00079 -0.00090 0.00323
O19 0.00083 0.00105 0.00314
O20 -0.00038 0.00173 0.00432
O21 0.00002 0.00018 0.00215
O22 0.00293 -0.00410 0.00371
O23 0.00083 -0.00019 0.00091
O24 -0.00039 -0.00237 0.00215
O25 0.00647 -0.00117 -0.00723
O26 -0.00129 0.00055 -0.00353
O27 0.00078 0.00225 -0.00176
O28 -0.00527 0.00663 -0.00726
O29 -0.00074 0.00037 -0.01180
O30 0.00251 -0.00239 -0.00132
O31 0.00048 -0.00182 -0.00430
O32 0.00294 0.00232 -0.00993
O33 -0.00022 -0.00176 -0.00359
O34 -0.00016 0.00329 -0.00286
O35 0.00196 0.00300 -0.00684
O36 0.00040 -0.00166 -0.00091
Se1 0.01102 0.00304 -0.02175
Se2 -0.00930 0.01526 -0.01969
Se3 -0.00005 -0.00017 -0.00325
Se4 -0.00153 -0.00504 0.00529
Se5 -0.00135 0.00030 -0.00327
Se6 0.00195 0.00318 -0.00450
Se7 0.01800 -0.00606 -0.00586
Se8 0.00053 0.00006 -0.00432
Se9 -0.00366 0.00407 0.00557
Se10 -0.00314 0.00175 0.00354
Se11 0.00040 -0.01052 0.01523
Se12 -0.02077 0.00388 -0.00671
Pb1 0.00271 -0.00482 0.01409
Pb2 -0.00188 0.00314 0.00431
Ba1 -0.00005 -0.00398 -0.00181
Ba2 -0.00089 0.00158 -0.00755
Ba3 -0.00043 0.00178 -0.00042
Ba4 0.00108 0.00331 -0.01554
Ba5 0.00139 0.00756 -0.00033
Ba6 0.00027 -0.00279 -0.00145
Sr1 -0.00023 -0.00333 -0.00614
Sr2 0.00545 -0.03500 0.08329
Sr3 0.00024 0.00706 -0.00011
Sr4 0.00098 -0.00552 0.00119

Sr3 moved by 0.01500 0.00000 0.00000; energy -160025.020218
O1 -0.00449 0.00206 -0.00026
O2 -0.00060 -0.00008 0.00011
O3 0.00079 0.00109 -0.00017
O4 -0.00002 -0.00216 0.00249
O5 -0.00054 -0.00020 -0.00001
O6 0.00128 0.00000 0.00053
O7 -0.00131 -0.00080 -0.00029
O8 0.00055 0.00108 -0.00516
O9 0.00123 0.00005 0.00026
O10 0.00055 0.00028 0.00009
O11 -0.00156 -0.00015 -0.00075
O12 -0.00064 -0.00101 -0.00069
O13 0.00132 0.00033 0.00079
O14 0.00488 0.00156 -0.00032
O15 -0.00148 0.00396 -0.00412
O16 -0.00121 -0.00091 0.00027
O17 0.00009 0.00152 0.00090
O18 0.00364 -0.00038 -0.00178
O19 -0.00143 0.00154 0.00689
O20 0.00059 0.00043 0.00036
O21 0.00718 -0.00439 -0.00374
O22 -0.00238 -0.00239 -0.00019
O23 0.00270 0.00015 -0.00061
O24 -0.01251 -0.00027 0.00591
O25 -0.00066 -0.00037 -0.00030
O26 -0.00481 0.00157 0.00045
O27 -0.00314 -0.00413 0.00103
O28 0.00090 0.00348 -0.00143
O29 0.00614 0.00394 0.00098
O30 -0.00502 0.00011 -0.00027
O31 0.00604 -0.00025 0.00058
O32 -0.00090 0.00023 -0.00002
O33 -0.00202 -0.00296 -0.00464
O34 0.00642 0.00646 -0.00056
O35 -0.00189 0.00181 -0.00052
O36 0.00419 0.00320 0.00249
Se1 0.00167 0.00147 0.00177
Se2 -0.00035 0.00002 -0.00104
Se3 0.00050 -0.00009 0.00015
Se4 0.00193 -0.01342 0.01117
Se5 0.01416 0.00689 -0.01523
Se6 0.01377 0.00134 0.02400
Se7 0.00259 -0.01140 0.00014
Se8 -0.00154 -0.00091 -0.00061
Se9 -0.00022 -0.00534 -0.00026
Se10 0.00903 0.00992 0.00381
Se11 0.00435 -0.00122 -0.01142
Se12 0.00087 0.00217 -0.00168
Pb1 0.00088 -0.00099 0.00202
Pb2 0.02006 0.00010 -0.00061
Ba1 -0.00231 0.00215 -0.00085
Ba2 0.00215 -0.00216 -0.00194
Ba3 -0.00263 0.00125 0.00204
Ba4 -0.00228 0.00292 0.00004
Ba5 0.00289 -0.00086 -0.00033
Ba6 0.00352 0.00010 0.00039
Sr1 -0.00491 -0.00066 -0.00147
Sr2 -0.00253 0.00149 0.00060
Sr3 -0.06895 -0.00170 -0.00972
Sr4 0.00545 -0.00550 0.00073

Sr3 moved by -0.01500 0.00000 0.00000; energy -160025.020220
O1 0.00513 -0.00217 0.00000
O2 0.00025 -0.00044 0.00015
O3 -0.00074 -0.00126 0.00040
O4 0.00083 0.00294 -0.00477
O5 0.00072 -0.00012 -0.00026
O6 0.00011 0.00003 -0.00004
O7 0.00040 0.00028 0.00109
O8 -0.00029 -0.00015 0.00524
O9 -0.00084 -0.00043 0.00034
O10 -0.00056 -0.00071 -0.00010
O11 0.00152 0.00020 0.00086
O12 0.00047 0.00052 0.00006
O13 -0.00246 0.00055 -0.00037
O14 -0.00344 -0.00155 -0.00103
O15 0.00066 -0.00708 0.00622
O16 0.00138 0.00093 -0.00033
O17 -0.00083 -0.00078 -0.00152
O18 -0.00572 0.00107 0.00283
O19 0.00208 -0.00083 -0.00626
O20 -0.00070 -0.00069 0.00092
O21 -0.00600 0.00539 0.00544
O22 0.00257 0.00307 -0.00035
O23 -0.00177 -0.00082 0.00088
O24 0.01326 0.00098 -0.00520
O25 -0.00027 -0.00035 -0.00036
O26 0.00283 -0.00014 -0.00111
O27 0.00294 0.00396 -0.00023
O28 -0.00071 -0.00208 0.00019
O29 -0.00654 -0.00366 -0.00286
O30 0.00963 -0.00194 0.00015
O31 -0.00672 -0.00004 -0.00130
O32 0.00133 0.00131 -0.00109
O33 0.00263 0.00229 0.00269
O34 -0.00802 -0.00294 -0.00139
O35 0.00104 -0.00071 -0.00105
O36 -0.00466 -0.00436 -0.00297
Se1 -0.00085 -0.00049 -0.00055
Se2 0.00026 0.00098 -0.00099
Se3 -0.00033 -0.00057 0.00063
Se4 -0.00252 0.01203 -0.01004
Se5 -0.01656 -0.00863 0.01477
Se6 -0.00967 0.00176 -0.02652
Se7 -0.00360 0.00885 0.00065
Se8 0.00119 0.00106 -0.00103
Se9 0.00274 0.00674 0.00263
Se10 -0.01386 -0.00609 -0.00355
Se11 -0.00205 -0.00081 0.01491
Se12 -0.00113 -0.00175 0.00051
Pb1 -0.00116 -0.00061 0.00052
Pb2 -0.02026 -0.00437 0.00343
Ba1 0.00230 -0.00239 0.00002
Ba2 -0.00322 0.00094 0.00157
Ba3 0.00308 -0.00165 -0.00138
Ba4 0.00315 -0.00228 0.00021
Ba5 -0.00280 0.00075 0.00033
Ba6 -0.00539 -0.00042 -0.00076
Sr1 0.00665 0.00162 0.00052
Sr2 0.00190 -0.00148 -0.00004
Sr3 0.06800 0.00173 0.00914
Sr4 -0.00534 0.00477 0.00015

Sr3 moved by -0.00212 0.01485 -0.00001; energy -160025.020139
O1 0.00331 -0.00090 0.00080
O2 -0.00016 -0.00157 0.00000
O3 -0.00005 -0.00236 0.00084
O4 0.00019 -0.00074 0.00208
O5 0.00004 0.00026 -0.00052
O6 0.00096 -0.00147 -0.00109
O7 -0.00026 -0.00166 0.00015
O8 0.00092 0.00184 0.00408
O9 0.00024 -0.00057 -0.00185
O10 0.00005 -0.00080 -0.00082
O11 0.00026 0.00007 0.00034
O12 -0.00044 -0.00054 -0.00133
O13 -0.00017 0.00057 0.00148
O14 0.00965 0.01192 0.00132
O15 -0.00003 0.00093 0.00284
O16 -0.00009 -0.00102 0.00104
O17 0.00276 -0.00502 -0.00747
O18 -0.00576 0.00797 0.00154
O19 -0.00128 0.00299 0.00260
O20 0.00041 -0.00192 0.00236
O21 -0.00123 0.00889 0.00271
O22 -0.00114 -0.00083 -0.00065
O23 -0.00631 0.00693 -0.00101
O24 0.00516 0.01034 -0.00430
O25 -0.00039 -0.00339 -0.00021
O26 -0.00451 0.00409 0.00099
O27 -0.00156 -0.00331 0.00067
O28 0.00137 -0.01136 0.00353
O29 0.00057 0.00913 0.00209
O30 -0.00113 0.00127 -0.00090
O31 -0.00342 0.00051 -0.00820
O32 -0.00007 -0.00024 -0.00022
O33 -0.00114 -0.00243 -0.00392
O34 -0.00110 0.00686 0.00034
O35 0.00801 -0.00609 -0.00336
O36 0.00124 -0.00232 -0.00985
Se1 0.00036 0.00085 0.00080
Se2 -0.00073 0.00328 0.00095
Se3 0.00016 0.00118 0.00027
Se4 -0.00647 0.00323 -0.01021
Se5 0.00838 -0.01356 0.00052
Se6 0.00578 -0.00684 -0.00657
Se7 -0.02144 0.02075 0.00249
Se8 -0.00050 0.00006 -0.00233
Se9 -0.00537 0.02432 0.01899
Se10 0.00538 0.00587 0.00385
Se11 0.00413 -0.00681 -0.00722
Se12 -0.00085 0.00320 -0.00084
Pb1 -0.00081 0.00419 -0.00048
Pb2 -0.00092 -0.00901 0.00369
Ba1 0.00264 0.00971 -0.00463
Ba2 -0.00185 -0.00165 0.00248
Ba3 0.00222 -0.00321 0.00359
Ba4 0.00363 0.00567 0.00826
Ba5 -0.00238 -0.00091 0.00386
Ba6 -0.00121 -0.00019 -0.00259
Sr1 0.00055 -0.00059 -0.00365
Sr2 0.00233 0.00950 -0.00403
Sr3 0.00817 -0.07880 0.01040
Sr4 -0.00614 0.00371 -0.00372

Sr3 moved by 0.00212 -0.01485 0.00001; energy -160025.020144
O1 -0.00265 0.00085 -0.00107
O2 -0.00016 0.00106 0.00025
O3 0.00010 0.00220 -0.00059
O4 0.00061 0.00153 -0.00437
O5 0.00014 -0.00060 0.00024
O6 0.00044 0.00150 0.00161
O7 -0.00066 0.00115 0.00068
O8 -0.00065 -0.00089 -0.00401
O9 0.00015 0.00022 0.00246
O10 -0.00007 0.00035 0.00080
O11 -0.00031 0.00000 -0.00020
O12 0.00026 0.00007 0.00070
O13 -0.00096 0.00029 -0.00107
O14 -0.00837 -0.00985 -0.00248
O15 -0.00082 -0.00415 -0.00067
O16 0.00025 0.00102 -0.00110
O17 -0.00345 0.00570 0.00674
O18 0.00360 -0.00726 -0.00047
O19 0.00195 -0.00229 -0.00192
O20 -0.00054 0.00164 -0.00112
O21 0.00094 -0.00767 -0.00130
O22 0.00132 0.00159 0.00011
O23 0.00734 -0.00761 0.00120
O24 -0.00442 -0.00962 0.00511
O25 -0.00058 0.00267 -0.00046
O26 0.00251 -0.00266 -0.00168
O27 0.00134 0.00307 0.00016
O28 -0.00115 0.01272 -0.00475
O29 -0.00109 -0.00894 -0.00387
O30 0.00580 -0.00315 0.00078
O31 0.00308 -0.00219 0.00767
O32 0.00051 0.00181 -0.00089
O33 0.00174 0.00172 0.00192
O34 -0.00013 -0.00341 -0.00186
O35 -0.00898 0.00724 0.00181
O36 -0.00176 0.00105 0.00945
Se1 0.00046 0.00010 0.00039
Se2 0.00064 -0.00229 -0.00301
Se3 0.00000 -0.00182 0.00051
Se4 0.00582 -0.00475 0.01135
Se5 -0.01060 0.01211 -0.00132
Se6 -0.00187 0.00996 0.00345
Se7 0.02005 -0.02297 -0.00163
Se8 0.00016 0.00014 0.00072
Se9 0.00804 -0.02341 -0.01701
Se10 -0.01014 -0.00189 -0.00356
Se11 -0.00184 0.00476 0.01083
Se12 0.00061 -0.00282 -0.00032
Pb1 0.00048 -0.00581 0.00298
Pb2 0.00058 0.00458 -0.00073
Ba1 -0.00273 -0.00998 0.00387
Ba2 0.00075 0.00035 -0.00286
Ba3 -0.00180 0.00283 -0.00294
Ba4 -0.00269 -0.00499 -0.00786
Ba5 0.00253 0.00084 -0.00387
Ba6 -0.00068 -0.00011 0.00220
Sr1 0.00120 0.00155 0.00267
Sr2 -0.00287 -0.00945 0.00450
Sr3 -0.00775 0.07820 -0.01079
Sr4 0.00634 -0.00435 0.00465

Sr3 moved by -0.00066 -0.00456 0.01427; energy -160025.020144
O1 -0.00662 0.00389 -0.00137
O2 -0.00052 -0.00038 -0.00115
O3 0.00020 0.00267 -0.00229
O4 0.00199 0.00604 -0.00813
O5 -0.00036 -0.00078 -0.00282
O6 0.00108 -0.00076 -0.00090
O7 -0.00054 -0.00053 -0.00181
O8 -0.00070 0.00095 -0.00823
O9 0.00034 -0.00221 -0.00370
O10 0.00065 0.00079 -0.00199
O11 -0.00012 0.00012 -0.00195
O12 0.00013 -0.00001 -0.00185
O13 -0.00103 0.00193 -0.00282
O14 -0.00207 -0.00234 0.00539
O15 -0.00296 0.00341 -0.00273
O16 0.00060 0.00271 -0.00165
O17 -0.00122 0.00199 0.00418
O18 -0.00954 -0.00059 0.00512
O19 0.00237 -0.00210 -0.00711
O20 -0.00021 0.00018 -0.00111
O21 -0.00221 -0.00185 0.01037
O22 -0.00054 -0.00204 0.00204
O23 0.00653 -0.00457 0.00869
O24 0.00588 -0.00628 0.00598
O25 -0.00029 0.00024 0.00092
O26 0.00599 -0.00099 -0.00151
O27 -0.00063 -0.00124 0.00252
O28 -0.00067 0.00208 -0.00004
O29 -0.00039 -0.00567 -0.00138
O30 0.00182 -0.00185 0.00205
O31 0.00093 0.00003 0.01198
O32 0.00085 0.00210 0.00177
O33 0.00015 0.00002 0.00127
O34 0.00059 0.00529 0.00349
O35 -0.00068 0.00050 0.00209
O36 -0.00002 -0.01448 0.00197
Se1 0.00044 -0.00027 0.00390
Se2 -0.00037 0.00037 0.00277
Se3 0.00018 -0.00141 0.00326
Se4 0.00840 -0.01627 0.01805
Se5 -0.01924 0.00462 0.00613
Se6 0.02333 -0.00216 0.00457
Se7 0.00501 -0.00467 -0.00477
Se8 -0.00026 -0.00194 0.00293
Se9 0.00243 0.00955 -0.01437
Se10 -0.00144 0.00467 -0.00400
Se11 -0.00928 -0.00243 0.02415
Se12 0.00010 0.00059 -0.00371
Pb1 0.00090 -0.00375 0.00215
Pb2 -0.00302 0.00194 -0.01146
Ba1 -0.00055 -0.00769 -0.00029
Ba2 -0.00057 0.00338 0.00161
Ba3 0.00159 0.00378 0.00683
Ba4 -0.00023 0.00613 -0.00039
Ba5 -0.00132 0.00232 0.00115
Ba6 -0.00082 -0.00219 0.00713
Sr1 0.00048 -0.00222 0.01300
Sr2 -0.00128 -0.00663 0.00028
Sr3 -0.00518 0.03288 -0.07198
Sr4 0.00189 -0.00491 -0.00222

Sr3 moved by 0.00066 0.00456 -0.01427; energy -160025.020149
O1 0.00734 -0.00400 0.00109
O2 0.00018 -0.00013 0.00141
O3 -0.00014 -0.00287 0.00252
O4 -0.00121 -0.00529 0.00584
O5 0.00054 0.00047 0.00256
O6 0.00032 0.00079 0.00139
O7 -0.00038 0.00000 0.00261
O8 0.00099 -0.00001 0.00831
O9 0.00005 0.00183 0.00430
O10 -0.00067 -0.00121 0.00198
O11 0.00008 -0.00008 0.00208
O12 -0.00031 -0.00048 0.00122
O13 -0.00013 -0.00102 0.00325
O14 0.00352 0.00243 -0.00672
O15 0.00206 -0.00658 0.00490
O16 -0.00044 -0.00269 0.00160
O17 0.00050 -0.00125 -0.00480
O18 0.00749 0.00146 -0.00333
O19 -0.00168 0.00278 0.00776
O20 0.00009 -0.00043 0.00241
O21 0.00196 0.00310 -0.00890
O22 0.00073 0.00277 -0.00257
O23 -0.00586 0.00347 -0.00780
O24 -0.00513 0.00687 -0.00510
O25 -0.00065 -0.00096 -0.00158
O26 -0.00806 0.00244 0.00081
O27 0.00040 0.00101 -0.00169
O28 0.00088 -0.00066 -0.00121
O29 0.00027 0.00626 -0.00083
O30 0.00280 0.00000 -0.00219
O31 -0.00160 -0.00044 -0.01270
O32 -0.00043 -0.00055 -0.00290
O33 0.00045 -0.00073 -0.00330
O34 -0.00234 -0.00175 -0.00563
O35 -0.00020 0.00061 -0.00368
O36 -0.00048 0.01336 -0.00258
Se1 0.00039 0.00126 -0.00269
Se2 0.00027 0.00064 -0.00480
Se3 -0.00001 0.00074 -0.00249
Se4 -0.00920 0.01499 -0.01705
Se5 0.01672 -0.00608 -0.00687
Se6 -0.01901 0.00527 -0.00763
Se7 -0.00609 0.00203 0.00557
Se8 -0.00005 0.00207 -0.00458
Se9 0.00011 -0.00815 0.01680
Se10 -0.00323 -0.00065 0.00435
Se11 0.01181 0.00045 -0.02082
Se12 -0.00036 -0.00021 0.00256
Pb1 -0.00119 0.00218 0.00041
Pb2 0.00271 -0.00635 0.01448
Ba1 0.00051 0.00739 -0.00057
Ba2 -0.00051 -0.00461 -0.00201
Ba3 -0.00118 -0.00424 -0.00622
Ba4 0.00111 -0.00547 0.00063
Ba5 0.00144 -0.00242 -0.00112
Ba6 -0.00106 0.00187 -0.00751
Sr1 0.00124 0.00317 -0.01384
Sr2 0.00068 0.00669 0.00030
Sr3 0.00573 -0.03338 0.07151
Sr4 -0.00179 0.00426 0.00305

Sr4 moved by 0.01500 0.00000 0.00000; energy -160025.020187
O1 -0.00015 0.00060 -0.00024
O2 -0.00456 0.00211 -0.00088
O3 -0.00058 -0.00092 -0.00028
O4 0.00092 0.00089 -0.00081
O5 0.00071 0.00027 -0.00581
O6 -0.00087 -0.00040 -0.00041
O7 0.00048 -0.00015 0.00028
O8 -0.00058 0.00049 0.00029
O9 -0.00058 -0.00081 -0.00038
O10 -0.00087 -0.00363 0.00393
O11 0.00079 -0.00010 0.00032
O12 0.00074 0.00074 -0.00049
O13 -0.00505 0.00175 0.00192
O14 0.00042 0.00013 -0.00071
O15 0.00536 0.00174 0.00225
O16 0.00842 0.00444 0.00005
O17 -0.00159 -0.00031 0.00006
O18 -0.00257 0.00125 0.00084
O19 -0.00181 -0.00234 -0.00332
O20 0.00950 0.00464 0.00218
O21 0.00569 0.00244 0.00031
O22 0.00142 0.00287 -0.00114
O23 -0.00639 -0.00047 -0.00023
O24 -0.00175 -0.00421 0.00109
O25 0.00456 0.00166 0.00017
O26 0.00090 0.00076 0.00053
O27 -0.00773 -0.00442 0.00620
O28 -0.00243 -0.00189 -0.00076
O29 0.00059 0.00058 -0.00070
O30 0.00514 -0.00396 0.00145
O31 0.00218 -0.00446 -0.00887
O32 0.00069 0.00140 0.00076
O33 -0.00130 0.00079 0.00701
O34 -0.00191 0.00051 -0.00039
O35 0.00471 -0.00015 -0.00240
O36 -0.00036 0.00499 -0.00681
Se1 -0.00022 0.00012 0.00069
Se2 0.00105 0.00163 0.00029
Se3 0.00147 -0.01237 0.01130
Se4 0.00021 -0.00039 0.00024
Se5 0.00942 0.00837 0.00332
Se6 0.00059 -0.00468 -0.00241
Se7 0.00058 0.00055 -0.00048
Se8 0.00411 -0.00008 -0.01563
Se9 0.01310 0.00255 0.02731
Se10 0.01278 0.01319 -0.01790
Se11 -0.00025 -0.00199 0.00145
Se12 0.00187 -0.00962 -0.00093
Pb1 0.00264 -0.00263 -0.00077
Pb2 -0.00394 0.00128 0.00151
Ba1 0.01805 0.00137 -0.00114
Ba2 -0.00009 -0.00067 0.00050
Ba3 0.00520 0.00006 0.00093
Ba4 -0.00179 0.00250 0.00045
Ba5 -0.00674 -0.00126 -0.00075
Ba6 -0.00383 0.00125 0.00140
Sr1 0.00355 -0.00045 -0.00055
Sr2 -0.00283 0.00293 0.00012
Sr3 0.00558 -0.00554 0.00020
Sr4 -0.07266 -0.00297 -0.00416

Sr4 moved by -0.01500 0.00000 0.00000; energy -160025.020182
O1 0.00084 -0.00070 -0.00004
O2 0.00424 -0.00263 0.00113
O3 0.00062 0.00075 0.00051
O4 -0.00012 -0.00013 -0.00144
O5 -0.00053 -0.00060 0.00554
O6 0.00226 0.00044 0.00092
O7 -0.00139 -0.00036 0.00053
O8 0.00083 0.00043 -0.00020
O9 0.00097 0.00044 0.00099
O10 0.00085 0.00318 -0.00391
O11 -0.00082 0.00016 -0.00018
O12 -0.00091 -0.00122 -0.00014
O13 0.00388 -0.00086 -0.00151
O14 0.00106 -0.00013 -0.00062
O15 -0.00625 -0.00477 -0.00001
O16 -0.00781 -0.00457 0.00041
O17 0.00087 0.00104 -0.00073
O18 0.00026 -0.00055 0.00011
O19 0.00247 0.00301 0.00394
O20 -0.01002 -0.00523 -0.00044
O21 -0.00609 -0.00114 0.00104
O22 -0.00119 -0.00216 0.00062
O23 0.00759 -0.00007 0.00024
O24 0.00256 0.00483 -0.00030
O25 -0.00542 -0.00238 -0.00083
O26 -0.00291 0.00068 -0.00121
O27 0.00804 0.00407 -0.00552
O28 0.00266 0.00330 -0.00045
O29 -0.00130 -0.00057 -0.00085
O30 -0.00028 0.00218 -0.00171
O31 -0.00418 0.00447 0.00791
O32 -0.00022 0.00015 -0.00192
O33 0.00191 -0.00149 -0.00896
O34 0.00076 0.00285 -0.00101
O35 -0.00579 0.00125 0.00068
O36 -0.00021 -0.00609 0.00646
Se1 0.00105 0.00086 0.00051
Se2 -0.00112 -0.00064 -0.00234
Se3 -0.00131 0.01173 -0.01051
Se4 -0.00081 -0.00096 0.00090
Se5 -0.01164 -0.00974 -0.00399
Se6 0.00354 0.00759 -0.00059
Se7 -0.00175 -0.00312 0.00129
Se8 -0.00443 0.00021 0.01401
Se9 -0.01058 -0.00137 -0.02544
Se10 -0.01735 -0.00900 0.01792
Se11 0.00258 -0.00006 0.00205
Se12 -0.00230 0.01001 -0.00022
Pb1 -0.00296 0.00100 0.00329
Pb2 0.00361 -0.00567 0.00144
Ba1 -0.01814 -0.00171 0.00041
Ba2 -0.00101 -0.00058 -0.00089
Ba3 -0.00477 -0.00046 -0.00032
Ba4 0.00272 -0.00183 -0.00017
Ba5 0.00685 0.00116 0.00079
Ba6 0.00192 -0.00156 -0.00180
Sr1 -0.00180 0.00141 -0.00038
Sr2 0.00226 -0.00288 0.00045
Sr3 -0.00520 0.00552 -0.00063
Sr4 0.07343 0.00246 0.00512

Sr4 moved by -0.00212 0.01485 -0.00001; energy -160025.020168
O1 0.00001 -0.00179 0.00023
O2 0.00211 -0.00070 0.00127
O3 -0.00025 -0.00029 -0.00079
O4 0.00050 0.00013 -0.00150
O5 0.00067 0.00130 0.00394
O6 0.00116 0.00014 0.00017
O7 -0.00054 -0.00067 -0.00189
O8 -0.00006 0.00089 -0.00004
O9 -0.00003 -0.00173 -0.00013
O10 -0.00030 -0.00127 0.00288
O11 0.00029 -0.00124 -0.00150
O12 -0.00006 -0.00214 0.00022
O13 -0.00390 0.00398 0.00156
O14 0.00069 -0.00291 -0.00080
O15 -0.00055 -0.00230 -0.00487
O16 -0.00091 0.00525 0.00077
O17 -0.00042 -0.00111 -0.00067
O18 0.00664 -0.00509 -0.00186
O19 -0.00104 -0.00142 -0.00283
O20 0.00285 0.00989 0.00180
O21 -0.00231 -0.00507 -0.00296
O22 0.00110 -0.01165 0.00349
O23 -0.00206 0.00062 -0.00076
O24 -0.00082 -0.00317 0.00076
O25 0.00839 0.00876 0.00126
O26 -0.00031 0.00104 0.00102
O27 0.00290 0.01108 -0.00327
O28 -0.00094 -0.00048 -0.00141
O29 0.00023 -0.00168 0.00073
O30 -0.00501 0.00481 0.00028
O31 -0.00068 0.00890 0.00391
O32 0.00378 -0.00469 -0.00855
O33 -0.00072 0.00224 0.00032
O34 -0.00098 0.00087 0.00044
O35 -0.00602 0.00918 0.00058
O36 0.00033 0.00194 0.00179
Se1 0.00000 0.00286 0.00253
Se2 -0.00011 0.00072 -0.00060
Se3 -0.00509 0.00346 -0.00985
Se4 -0.00002 0.00073 0.00020
Se5 0.00550 0.00367 0.00333
Se6 -0.00542 0.02449 0.01369
Se7 -0.00109 0.00183 0.00085
Se8 0.00281 -0.00546 -0.00918
Se9 0.00580 -0.00950 -0.00487
Se10 0.00634 -0.01127 0.00127
Se11 0.00069 -0.00111 0.00028
Se12 -0.02016 0.02234 0.00222
Pb1 -0.00184 -0.00161 0.00483
Pb2 0.00347 0.00986 -0.00533
Ba1 -0.00141 -0.00483 0.00052
Ba2 -0.00068 0.00380 -0.00064
Ba3 -0.00024 -0.00035 -0.00211
Ba4 0.00310 0.00981 -0.00422
Ba5 0.00002 -0.00167 -0.00314
Ba6 0.00077 -0.00324 0.00270
Sr1 -0.00084 -0.00055 0.00300
Sr2 0.00271 0.00472 0.00740
Sr3 -0.00570 0.00403 -0.00424
Sr4 0.00762 -0.07440 0.00771

Sr4 moved by 0.00212 -0.01485 0.00001; energy -160025.020173
O1 0.00065 0.00168 -0.00049
O2 -0.00244 0.00014 -0.00102
O3 0.00030 0.00010 0.00102
O4 0.00031 0.00065 -0.00075
O5 -0.00050 -0.00165 -0.00419
O6 0.00023 -0.00012 0.00033
O7 -0.00037 0.00013 0.00268
O8 0.00031 0.00005 0.00015
O9 0.00042 0.00135 0.00070
O10 0.00028 0.00081 -0.00285
O11 -0.00034 0.00129 0.00161
O12 -0.00011 0.00165 -0.00087
O13 0.00275 -0.00308 -0.00113
O14 0.00083 0.00291 -0.00052
O15 -0.00036 -0.00056 0.00718
O16 0.00117 -0.00530 -0.00070
O17 -0.00030 0.00182 0.00000
O18 -0.00883 0.00576 0.00278
O19 0.00171 0.00212 0.00349
O20 -0.00318 -0.01030 -0.00024
O21 0.00172 0.00710 0.00419
O22 -0.00090 0.01239 -0.00402
O23 0.00322 -0.00110 0.00077
O24 0.00163 0.00386 0.00001
O25 -0.00917 -0.01148 -0.00216
O26 -0.00169 0.00042 -0.00168
O27 -0.00296 -0.01133 0.00401
O28 0.00117 0.00183 0.00021
O29 -0.00092 0.00171 -0.00224
O30 0.00976 -0.00646 -0.00057
O31 -0.00011 -0.00911 -0.00468
O32 -0.00337 0.00629 0.00751
O33 0.00132 -0.00294 -0.00234
O34 -0.00018 0.00253 -0.00184
O35 0.00501 -0.00812 -0.00230
O36 -0.00086 -0.00296 -0.00222
Se1 0.00083 -0.00187 -0.00131
Se2 0.00002 0.00030 -0.00142
Se3 0.00531 -0.00396 0.01063
Se4 -0.00057 -0.00210 0.00094
Se5 -0.00778 -0.00520 -0.00402
Se6 0.00938 -0.02112 -0.01630
Se7 -0.00011 -0.00436 -0.00005
Se8 -0.00311 0.00559 0.00741
Se9 -0.00309 0.01073 0.00734
Se10 -0.01115 0.01514 -0.00086
Se11 0.00164 -0.00098 0.00319
Se12 0.02010 -0.02230 -0.00346
Pb1 0.00157 0.00006 -0.00232
Pb2 -0.00370 -0.01419 0.00816
Ba1 0.00141 0.00463 -0.00135
Ba2 -0.00038 -0.00504 0.00028
Ba3 0.00067 -0.00006 0.00275
Ba4 -0.00226 -0.00918 0.00459
Ba5 0.00008 0.00157 0.00319
Ba6 -0.00264 0.00289 -0.00310
Sr1 0.00256 0.00148 -0.00392
Sr2 -0.00336 -0.00471 -0.00695
Sr3 0.00599 -0.00414 0.00377
Sr4 -0.00759 0.07472 -0.00703

Sr4 moved by -0.00066 -0.00456 0.01427; energy -160025.020114
O1 0.00050 -0.00074 -0.00145
O2 -0.00636 0.00328 -0.00183
O3 0.00002 -0.00013 -0.00141
O4 0.00096 0.00132 -0.00346
O5 -0.00049 0.00011 -0.00876
O6 0.00063 0.00003 -0.00156
O7 -0.00010 -0.00196 -0.00310
O8 -0.00020 -0.00033 -0.00302
O9 0.00025 -0.00070 -0.00227
O10 0.00175 0.00620 -0.00702
O11 0.00016 -0.00093 -0.00148
O12 0.00024 0.00191 -0.00287
O13 0.00598 -0.00185 -0.00256
O14 0.00106 0.00057 0.00072
O15 -0.00123 -0.01405 0.00622
O16 0.00242 0.00290 0.00514
O17 0.00033 0.00191 0.00256
O18 -0.00027 -0.00059 0.00329
O19 0.00005 0.00021 0.00248
O20 -0.00486 -0.00811 0.00331
O21 0.00034 0.00297 0.01297
O22 -0.00071 0.00133 0.00125
O23 -0.00001 -0.00088 0.00220
O24 0.00018 -0.00116 0.00240
O25 -0.00278 -0.00315 0.00608
O26 -0.00160 0.00215 -0.00322
O27 0.00413 -0.00423 0.00591
O28 -0.00064 -0.00187 0.00155
O29 -0.00072 0.00007 -0.00255
O30 0.00890 0.00009 0.00376
O31 -0.00211 -0.00187 0.00647
O32 -0.00083 0.00284 0.00381
O33 0.00173 -0.00279 -0.00780
O34 0.00015 0.00437 -0.00245
O35 -0.00775 0.00030 0.00316
O36 -0.00266 0.00427 -0.00517
Se1 -0.00006 0.00022 0.00413
Se2 0.00015 0.00046 0.00253
Se3 0.00794 -0.01474 0.01800
Se4 -0.00058 -0.00163 0.00362
Se5 0.00001 0.00243 -0.00437
Se6 0.00213 0.01201 -0.01738
Se7 -0.00057 -0.00078 -0.00316
Se8 -0.01130 -0.00200 0.02291
Se9 0.02072 -0.00276 0.00969
Se10 -0.01885 0.00531 0.00780
Se11 0.00135 -0.00300 0.00570
Se12 0.00441 -0.00276 -0.00584
Pb1 0.00006 0.00337 0.00271
Pb2 0.00038 -0.01233 0.00175
Ba1 -0.00206 0.00203 -0.00980
Ba2 0.00014 -0.00273 0.00042
Ba3 0.00054 -0.00235 0.00814
Ba4 -0.00055 -0.00691 0.00013
Ba5 -0.00084 -0.00291 0.01546
Ba6 0.00052 0.00406 0.00655
Sr1 -0.00055 0.00330 0.00087
Sr2 -0.00101 0.00545 -0.00039
Sr3 0.00179 -0.00482 -0.00290
Sr4 -0.00023 0.02957 -0.07785

Sr4 moved by 0.00066 0.00456 -0.01427; energy -160025.020102
O1 0.00018 0.00063 0.00116
O2 0.00598 -0.00380 0.00208
O3 0.00003 -0.00003 0.00164
O4 -0.00015 -0.00056 0.00120
O5 0.00064 -0.00045 0.00850
O6 0.00077 0.00002 0.00206
O7 -0.00081 0.00146 0.00391
O8 0.00045 0.00125 0.00310
O9 0.00014 0.00034 0.00288
O10 -0.00173 -0.00662 0.00704
O11 -0.00022 0.00099 0.00161
O12 -0.00041 -0.00236 0.00223
O13 -0.00707 0.00272 0.00299
O14 0.00044 -0.00057 -0.00205
O15 0.00030 0.01106 -0.00375
O16 -0.00167 -0.00306 -0.00446
O17 -0.00103 -0.00118 -0.00321
O18 -0.00199 0.00128 -0.00233
O19 0.00063 0.00050 -0.00177
O20 0.00394 0.00718 -0.00121
O21 -0.00073 -0.00158 -0.01163
O22 0.00091 -0.00065 -0.00176
O23 0.00120 0.00038 -0.00218
O24 0.00064 0.00184 -0.00163
O25 0.00189 0.00234 -0.00674
O26 -0.00040 -0.00072 0.00253
O27 -0.00420 0.00408 -0.00521
O28 0.00087 0.00325 -0.00277
O29 0.00002 -0.00007 0.00099
O30 -0.00395 -0.00150 -0.00451
O31 0.00128 0.00161 -0.00729
O32 0.00128 -0.00131 -0.00497
O33 -0.00115 0.00211 0.00579
O34 -0.00130 -0.00099 0.00103
O35 0.00662 0.00058 -0.00545
O36 0.00219 -0.00531 0.00474
Se1 0.00090 0.00074 -0.00292
Se2 -0.00024 0.00052 -0.00457
Se3 -0.00759 0.01400 -0.01708
Se4 -0.00003 0.00027 -0.00246
Se5 -0.00238 -0.00400 0.00360
Se6 0.00196 -0.00908 0.01431
Se7 -0.00062 -0.00177 0.00396
Se8 0.01075 0.00209 -0.02435
Se9 -0.01839 0.00398 -0.00729
Se10 0.01434 -0.00142 -0.00744
Se11 0.00096 0.00096 -0.00219
Se12 -0.00478 0.00326 0.00469
Pb1 -0.00037 -0.00498 -0.00015
Pb2 -0.00068 0.00803 0.00122
Ba1 0.00203 -0.00225 0.00890
Ba2 -0.00122 0.00146 -0.00082
Ba3 -0.00012 0.00194 -0.00750
Ba4 0.00145 0.00752 0.00012
Ba5 0.00097 0.00282 -0.01559
Ba6 -0.00238 -0.00431 -0.00689
Sr1 0.00228 -0.00233 -0.00183
Sr2 0.00042 -0.00542 0.00098
Sr3 -0.00141 0.00470 0.00251
Sr4 0.00056 -0.02956 0.07820
```

The force constants are Φ(iα, jβ) = −ΔF(jβ)/Δu(iα), with the forces at rest taken off. In the first cell the force on O1 changes by -0.35779 eV/Å along its shift, so its spring that way is 0.35779/0.015 = 23.853 eV/Å² from this one sense. The two senses are averaged, and symmetry supplies the other atoms.

An exact Φ is symmetric, and each row sums to zero over the atoms, since moving the whole crystal costs nothing. The raw one is asymmetric by 0.0012 eV/Å² in root mean square and 0.021 at most, and its sums miss zero by up to 0.00063. Both faults were taken out. That repair, weighted by the masses and applied to a mode's eigenvector, measures the mode's noise, which is taken as no less than the root-mean-square asymmetry divided by the mode's mean mass, weighted by the squared displacements. For the lowest mode its size is 9.84e-05 eV/Å²/amu, which is worth 521.47 × √9.84e-05 = 5.2 cm⁻¹. A mode whose frequency is under its own noise can't be told from zero.

Each site's own block of Φ gives the springs that hold it when all other atoms stand still, and the frequencies at which it would rattle alone:

| Site | Atoms | Principal springs (eV/Å²) | Lone frequencies (cm⁻¹) |
| --- | --- | --- | --- |
| O1 | 1 | 4.82 5.64 26.09 | 286 310 666 |
| O2 | 1 | 5.53 6.25 29.17 | 307 326 704 |
| O3 | 1 | 3.51 4.91 30.23 | 244 289 717 |
| O4 | 1 | 3.67 4.85 29.33 | 250 287 706 |
| O5 | 1 | 5.28 6.45 29.11 | 300 331 703 |
| O6 | 1 | 4.83 5.12 28.90 | 287 295 701 |
| O7 | 1 | 4.67 5.85 29.67 | 282 315 710 |
| O8 | 1 | 5.42 5.99 28.38 | 303 319 694 |
| O9 | 1 | 5.21 6.05 28.55 | 298 321 697 |
| O10 | 1 | 4.48 4.61 28.30 | 276 280 694 |
| O11 | 1 | 5.05 6.07 28.27 | 293 321 693 |
| O12 | 1 | 4.19 4.81 28.80 | 267 286 700 |
| O13 | 1 | 5.62 5.85 28.89 | 309 315 701 |
| O14 | 1 | 5.57 5.71 28.30 | 308 311 694 |
| O15 | 1 | 3.61 4.71 30.78 | 248 283 723 |
| O16 | 1 | 4.23 4.76 29.29 | 268 285 706 |
| O17 | 1 | 5.60 6.08 28.51 | 309 321 696 |
| O18 | 1 | 5.01 5.64 29.77 | 292 310 711 |
| O19 | 1 | 5.78 6.08 28.75 | 313 321 699 |
| O20 | 1 | 5.35 6.12 29.39 | 301 322 707 |
| O21 | 1 | 5.07 6.14 27.32 | 294 323 681 |
| O22 | 1 | 3.88 4.67 28.82 | 257 282 700 |
| O23 | 1 | 5.05 5.79 30.21 | 293 314 717 |
| O24 | 1 | 3.62 4.46 28.55 | 248 275 697 |
| O25 | 1 | 5.57 6.05 29.16 | 308 321 704 |
| O26 | 1 | 5.14 5.87 27.72 | 296 316 686 |
| O27 | 1 | 3.83 4.88 30.07 | 255 288 715 |
| O28 | 1 | 3.88 4.35 27.75 | 257 272 687 |
| O29 | 1 | 4.51 5.50 29.12 | 277 306 704 |
| O30 | 1 | 5.21 5.94 26.49 | 298 318 671 |
| O31 | 1 | 5.26 6.04 29.78 | 299 320 711 |
| O32 | 1 | 4.83 5.49 27.43 | 286 305 683 |
| O33 | 1 | 4.73 5.44 29.57 | 283 304 709 |
| O34 | 1 | 3.81 4.80 28.16 | 255 286 692 |
| O35 | 1 | 5.35 6.07 28.97 | 301 321 702 |
| O36 | 1 | 4.01 4.98 28.72 | 261 291 699 |
| Se1 | 1 | 34.65 35.50 37.98 | 345 350 362 |
| Se2 | 1 | 35.23 36.04 38.46 | 348 352 364 |
| Se3 | 1 | 35.56 36.75 38.08 | 350 356 362 |
| Se4 | 1 | 33.40 35.35 36.92 | 339 349 357 |
| Se5 | 1 | 34.67 36.54 38.02 | 346 355 362 |
| Se6 | 1 | 34.72 35.71 38.84 | 346 351 366 |
| Se7 | 1 | 34.24 35.70 36.81 | 343 351 356 |
| Se8 | 1 | 34.97 37.15 37.38 | 347 358 359 |
| Se9 | 1 | 34.67 36.38 37.28 | 346 354 358 |
| Se10 | 1 | 33.77 35.16 38.65 | 341 348 365 |
| Se11 | 1 | 34.80 35.11 38.50 | 346 348 364 |
| Se12 | 1 | 34.25 35.82 37.31 | 343 351 358 |
| Pb1 | 1 | 3.38 4.35 4.66 | 67 76 78 |
| Pb2 | 1 | 3.42 4.53 4.91 | 67 77 80 |
| Ba1 | 1 | 5.30 6.31 7.40 | 102 112 121 |
| Ba2 | 1 | 5.49 5.78 7.48 | 104 107 122 |
| Ba3 | 1 | 5.26 6.02 6.84 | 102 109 116 |
| Ba4 | 1 | 5.36 6.37 6.77 | 103 112 116 |
| Ba5 | 1 | 5.67 6.46 7.03 | 106 113 118 |
| Ba6 | 1 | 5.65 6.00 7.92 | 106 109 125 |
| Sr1 | 1 | 4.03 5.01 6.32 | 112 125 140 |
| Sr2 | 1 | 4.09 5.46 6.31 | 113 130 140 |
| Sr3 | 1 | 3.89 5.02 5.81 | 110 125 134 |
| Sr4 | 1 | 4.45 5.11 5.69 | 118 126 133 |

#### The modes

Dividing Φ by the square roots of the two masses gives the dynamical matrix, whose eigenvalues are the squared frequencies. Three are the crystal's rigid translations, which leaves 177 optical modes. The matrix was first split by the point group's representations, so that each mode has a label however close two frequencies lie. By symmetry the optical modes are 177A, allowed in both Raman and infrared spectra.

For the highest mode the eigenvalue is 2.4336 eV/Å²/amu, and 521.47 × √2.4336 = 813.5 cm⁻¹. These are transverse frequencies, without the field of a long polar wave. The number of atoms that take part is the inverse of the sum of the squares of their shares of the kinetic energy.

| Mode | cm⁻¹ | THz | Symmetry | Allowed in | Atoms taking part | Kinetic energy and motion |
| --- | --- | --- | --- | --- | --- | --- |
| 1 | 34.4 | 1.03 | A | Raman and infrared | 6.5 | Pb 53%, O 26% |
| 2 | 45.5 | 1.36 | A | Raman and infrared | 10.2 | Pb 38%, O 19%, Se 16% |
| 3 | 48.6 | 1.46 | A | Raman and infrared | 6.5 | Pb 52%, Ba 18% |
| 4 | 51.0 | 1.53 | A | Raman and infrared | 4.0 | Pb 64% |
| 5 | 53.8 | 1.61 | A | Raman and infrared | 5.0 | Pb 57% |
| 6 | 56.3 | 1.69 | A | Raman and infrared | 8.4 | Pb 45%, O 24% |
| 7 | 58.5 | 1.75 | A | Raman and infrared | 10.2 | Pb 40%, Ba 17%, O 17% |
| 8 | 62.2 | 1.87 | A | Raman and infrared | 11.1 | Pb 36%, Ba 22%, Se 19% |
| 9 | 63.2 | 1.90 | A | Raman and infrared | 22.2 | Ba 35%, Se 23%, O 20% |
| 10 | 64.9 | 1.95 | A | Raman and infrared | 14.7 | Ba 36%, Se 19%, Sr 17% |
| 11 | 68.9 | 2.07 | A | Raman and infrared | 13.9 | Ba 38%, Se 20%, Pb 16% |
| 12 | 69.7 | 2.09 | A | Raman and infrared | 25.1 | Se 30%, O 25%, Ba 21% |
| 13 | 70.7 | 2.12 | A | Raman and infrared | 27.2 | Se 28%, O 26%, Ba 21% |
| 14 | 73.8 | 2.21 | A | Raman and infrared | 18.2 | Ba 40%, Se 30%, O 21% |
| 15 | 74.4 | 2.23 | A | Raman and infrared | 21.0 | Ba 40%, Se 32% |
| 16 | 75.9 | 2.28 | A | Raman and infrared | 21.3 | Ba 43%, Se 25% |
| 17 | 76.6 | 2.30 | A | Raman and infrared | 20.4 | Se 31%, Ba 28%, Sr 19% |
| 18 | 78.6 | 2.36 | A | Raman and infrared | 24.6 | Ba 32%, Se 31%, O 21% |
| 19 | 79.4 | 2.38 | A | Raman and infrared | 17.2 | Ba 40%, Se 23%, O 18% |
| 20 | 82.0 | 2.46 | A | Raman and infrared | 18.8 | Ba 40%, Se 27%, O 18% |
| 21 | 83.2 | 2.49 | A | Raman and infrared | 21.8 | Ba 34%, Se 30%, O 25% |
| 22 | 83.7 | 2.51 | A | Raman and infrared | 18.3 | Ba 33%, Se 27%, O 21% |
| 23 | 85.0 | 2.55 | A | Raman and infrared | 19.1 | Ba 28%, Se 26%, Sr 25% |
| 24 | 87.3 | 2.62 | A | Raman and infrared | 19.8 | Ba 32%, Se 26%, O 19% |
| 25 | 87.7 | 2.63 | A | Raman and infrared | 24.4 | Se 31%, Ba 25%, O 23% |
| 26 | 87.8 | 2.63 | A | Raman and infrared | 19.6 | Ba 31%, Se 29%, O 24% |
| 27 | 91.1 | 2.73 | A | Raman and infrared | 14.5 | Ba 48%, Se 28%, O 17% |
| 28 | 92.1 | 2.76 | A | Raman and infrared | 17.1 | Ba 26%, Sr 25%, Se 24% |
| 29 | 93.7 | 2.81 | A | Raman and infrared | 24.1 | Se 38%, O 27%, Sr 17% |
| 30 | 96.5 | 2.89 | A | Raman and infrared | 21.2 | Se 46%, O 25%; shifts SeO₃ groups |
| 31 | 98.3 | 2.95 | A | Raman and infrared | 22.9 | Se 40%, O 28%, Ba 23%; shifts SeO₃ groups |
| 32 | 99.8 | 2.99 | A | Raman and infrared | 23.7 | Se 43%, O 21%, Ba 20%; shifts SeO₃ groups |
| 33 | 100.5 | 3.01 | A | Raman and infrared | 18.6 | Ba 32%, Se 29%, O 24% |
| 34 | 101.4 | 3.04 | A | Raman and infrared | 23.8 | Se 33%, Ba 27%, O 20% |
| 35 | 104.3 | 3.13 | A | Raman and infrared | 27.9 | Se 31%, Ba 28%, O 26% |
| 36 | 104.5 | 3.13 | A | Raman and infrared | 24.2 | Ba 34%, Se 29%, O 22% |
| 37 | 107.4 | 3.22 | A | Raman and infrared | 26.1 | Se 34%, O 26%, Ba 20% |
| 38 | 108.7 | 3.26 | A | Raman and infrared | 15.4 | Sr 31%, Se 30%, O 21% |
| 39 | 111.0 | 3.33 | A | Raman and infrared | 25.5 | Se 37%, O 30%, Ba 25% |
| 40 | 112.1 | 3.36 | A | Raman and infrared | 24.1 | Se 42%, O 24%, Sr 21% |
| 41 | 113.3 | 3.40 | A | Raman and infrared | 25.0 | Se 44%, O 28%, Ba 18%; shifts SeO₃ groups |
| 42 | 115.9 | 3.47 | A | Raman and infrared | 20.9 | Ba 35%, O 25%, Se 23% |
| 43 | 116.7 | 3.50 | A | Raman and infrared | 20.9 | Se 31%, Ba 29%, O 24% |
| 44 | 117.6 | 3.52 | A | Raman and infrared | 23.1 | Se 36%, Ba 27%, O 24% |
| 45 | 119.0 | 3.57 | A | Raman and infrared | 23.2 | Se 33%, Ba 31%, O 19% |
| 46 | 120.7 | 3.62 | A | Raman and infrared | 17.2 | Ba 39%, Se 30%, O 26% |
| 47 | 121.7 | 3.65 | A | Raman and infrared | 23.5 | Ba 38%, O 23%, Se 23% |
| 48 | 122.1 | 3.66 | A | Raman and infrared | 19.5 | Se 33%, Ba 27%, O 22% |
| 49 | 125.8 | 3.77 | A | Raman and infrared | 21.1 | Se 33%, O 29%, Sr 22% |
| 50 | 128.0 | 3.84 | A | Raman and infrared | 27.6 | Se 37%, O 28%, Ba 19% |
| 51 | 129.5 | 3.88 | A | Raman and infrared | 27.3 | O 41%, Se 30%, Ba 19% |
| 52 | 130.3 | 3.91 | A | Raman and infrared | 29.6 | Se 47%, O 30%; shifts SeO₃ groups |
| 53 | 131.5 | 3.94 | A | Raman and infrared | 17.9 | Se 36%, O 26%, Ba 24% |
| 54 | 132.5 | 3.97 | A | Raman and infrared | 23.3 | Se 46%, O 25%, Sr 16%; shifts SeO₃ groups |
| 55 | 134.5 | 4.03 | A | Raman and infrared | 22.1 | Se 44%, O 26%, Sr 16%; shifts SeO₃ groups |
| 56 | 135.2 | 4.05 | A | Raman and infrared | 30.7 | Se 40%, O 32%, Ba 18% |
| 57 | 136.3 | 4.09 | A | Raman and infrared | 23.8 | Se 48%, O 31%; shifts SeO₃ groups |
| 58 | 137.9 | 4.13 | A | Raman and infrared | 18.4 | Se 45%, O 24%, Sr 20% |
| 59 | 138.9 | 4.17 | A | Raman and infrared | 22.3 | Se 44%, O 31%, Ba 15%; shifts SeO₃ groups |
| 60 | 141.2 | 4.23 | A | Raman and infrared | 23.6 | Se 45%, O 31%, Ba 16%; shifts SeO₃ groups |
| 61 | 142.6 | 4.28 | A | Raman and infrared | 24.2 | Se 41%, O 29% |
| 62 | 143.4 | 4.30 | A | Raman and infrared | 24.7 | Se 38%, O 31%, Ba 17% |
| 63 | 144.4 | 4.33 | A | Raman and infrared | 25.4 | Se 49%, O 28%; shifts SeO₃ groups |
| 64 | 146.1 | 4.38 | A | Raman and infrared | 22.9 | Se 38%, O 31%, Ba 18%; shifts SeO₃ groups |
| 65 | 147.7 | 4.43 | A | Raman and infrared | 21.5 | Se 39%, O 28%, Sr 23% |
| 66 | 148.6 | 4.46 | A | Raman and infrared | 22.4 | Se 28%, O 27%, Sr 23% |
| 67 | 150.8 | 4.52 | A | Raman and infrared | 14.7 | Se 38%, O 24%, Ba 22% |
| 68 | 152.0 | 4.56 | A | Raman and infrared | 16.3 | Se 35%, Sr 30%, O 24% |
| 69 | 152.7 | 4.58 | A | Raman and infrared | 32.1 | O 38%, Se 34%, Sr 18% |
| 70 | 154.5 | 4.63 | A | Raman and infrared | 29.5 | O 58%, Se 22% |
| 71 | 158.2 | 4.74 | A | Raman and infrared | 28.8 | O 56%, Se 24% |
| 72 | 158.8 | 4.76 | A | Raman and infrared | 26.0 | O 58%, Sr 24% |
| 73 | 160.8 | 4.82 | A | Raman and infrared | 27.0 | O 67%, Sr 17%; turns SeO₃ groups |
| 74 | 162.4 | 4.87 | A | Raman and infrared | 25.4 | O 39%, Sr 27%, Se 19% |
| 75 | 165.1 | 4.95 | A | Raman and infrared | 22.5 | O 60%, Se 21% |
| 76 | 165.9 | 4.97 | A | Raman and infrared | 25.4 | O 73%, Se 16%; turns SeO₃ groups |
| 77 | 171.2 | 5.13 | A | Raman and infrared | 32.8 | O 73%; turns SeO₃ groups |
| 78 | 173.3 | 5.19 | A | Raman and infrared | 22.5 | O 85%; turns SeO₃ groups |
| 79 | 176.3 | 5.28 | A | Raman and infrared | 21.3 | O 82%; turns SeO₃ groups |
| 80 | 178.1 | 5.34 | A | Raman and infrared | 22.8 | O 77%; turns SeO₃ groups |
| 81 | 180.5 | 5.41 | A | Raman and infrared | 25.6 | O 80%; turns SeO₃ groups |
| 82 | 183.4 | 5.50 | A | Raman and infrared | 20.0 | O 88%; turns SeO₃ groups |
| 83 | 184.6 | 5.53 | A | Raman and infrared | 30.9 | O 86%; turns SeO₃ groups |
| 84 | 188.2 | 5.64 | A | Raman and infrared | 28.4 | O 88%; turns SeO₃ groups |
| 85 | 189.7 | 5.69 | A | Raman and infrared | 18.5 | O 87%; turns SeO₃ groups |
| 86 | 192.1 | 5.76 | A | Raman and infrared | 32.6 | O 87%; turns SeO₃ groups |
| 87 | 192.8 | 5.78 | A | Raman and infrared | 31.8 | O 80%; turns SeO₃ groups |
| 88 | 194.9 | 5.84 | A | Raman and infrared | 14.2 | O 85%; turns SeO₃ groups |
| 89 | 197.0 | 5.90 | A | Raman and infrared | 17.7 | O 85%; turns SeO₃ groups |
| 90 | 198.3 | 5.94 | A | Raman and infrared | 24.8 | O 92%; turns SeO₃ groups |
| 91 | 200.4 | 6.01 | A | Raman and infrared | 27.2 | O 92%; turns SeO₃ groups |
| 92 | 201.7 | 6.05 | A | Raman and infrared | 16.0 | O 88%; turns SeO₃ groups |
| 93 | 204.3 | 6.12 | A | Raman and infrared | 24.4 | O 90%; turns SeO₃ groups |
| 94 | 205.9 | 6.17 | A | Raman and infrared | 16.8 | O 91%; turns SeO₃ groups |
| 95 | 209.9 | 6.29 | A | Raman and infrared | 23.9 | O 92%; turns SeO₃ groups |
| 96 | 210.7 | 6.32 | A | Raman and infrared | 30.0 | O 91%; turns SeO₃ groups |
| 97 | 211.7 | 6.35 | A | Raman and infrared | 14.5 | O 93%; turns SeO₃ groups |
| 98 | 212.6 | 6.37 | A | Raman and infrared | 22.3 | O 93%; turns SeO₃ groups |
| 99 | 215.0 | 6.45 | A | Raman and infrared | 24.9 | O 91%; turns SeO₃ groups |
| 100 | 218.2 | 6.54 | A | Raman and infrared | 16.0 | O 93%; turns SeO₃ groups |
| 101 | 225.6 | 6.76 | A | Raman and infrared | 19.5 | O 93%; turns SeO₃ groups |
| 102 | 227.2 | 6.81 | A | Raman and infrared | 13.6 | O 93%; turns SeO₃ groups |
| 103 | 228.1 | 6.84 | A | Raman and infrared | 20.6 | O 93%; turns SeO₃ groups |
| 104 | 228.7 | 6.86 | A | Raman and infrared | 20.0 | O 94%; turns SeO₃ groups |
| 105 | 233.3 | 6.99 | A | Raman and infrared | 9.0 | O 95%; turns SeO₃ groups |
| 106 | 350.4 | 10.50 | A | Raman and infrared | 12.5 | O 91%; bends SeO₃ groups |
| 107 | 354.2 | 10.62 | A | Raman and infrared | 7.7 | O 90%; bends SeO₃ groups |
| 108 | 359.2 | 10.77 | A | Raman and infrared | 10.1 | O 90%; bends SeO₃ groups |
| 109 | 362.1 | 10.86 | A | Raman and infrared | 14.4 | O 90%; bends SeO₃ groups |
| 110 | 364.5 | 10.93 | A | Raman and infrared | 13.0 | O 90%; bends SeO₃ groups |
| 111 | 366.7 | 10.99 | A | Raman and infrared | 21.2 | O 90%; bends SeO₃ groups |
| 112 | 369.2 | 11.07 | A | Raman and infrared | 18.9 | O 91%; bends SeO₃ groups |
| 113 | 370.6 | 11.11 | A | Raman and infrared | 12.9 | O 91%; bends SeO₃ groups |
| 114 | 373.1 | 11.18 | A | Raman and infrared | 19.7 | O 91%; bends SeO₃ groups |
| 115 | 376.5 | 11.29 | A | Raman and infrared | 19.4 | O 91%; bends SeO₃ groups |
| 116 | 378.8 | 11.36 | A | Raman and infrared | 23.3 | O 91%; bends SeO₃ groups |
| 117 | 379.5 | 11.38 | A | Raman and infrared | 17.5 | O 91%; bends SeO₃ groups |
| 118 | 381.6 | 11.44 | A | Raman and infrared | 23.5 | O 91%; bends SeO₃ groups |
| 119 | 382.1 | 11.45 | A | Raman and infrared | 11.7 | O 91%; bends SeO₃ groups |
| 120 | 383.9 | 11.51 | A | Raman and infrared | 21.1 | O 91%; bends SeO₃ groups |
| 121 | 386.3 | 11.58 | A | Raman and infrared | 17.1 | O 91%; bends SeO₃ groups |
| 122 | 388.7 | 11.65 | A | Raman and infrared | 16.5 | O 91%; bends SeO₃ groups |
| 123 | 389.9 | 11.69 | A | Raman and infrared | 22.9 | O 91%; bends SeO₃ groups |
| 124 | 391.7 | 11.74 | A | Raman and infrared | 19.6 | O 92%; bends SeO₃ groups |
| 125 | 394.0 | 11.81 | A | Raman and infrared | 19.1 | O 92%; bends SeO₃ groups |
| 126 | 398.2 | 11.94 | A | Raman and infrared | 24.4 | O 91%; bends SeO₃ groups |
| 127 | 401.5 | 12.04 | A | Raman and infrared | 18.9 | O 92%; bends SeO₃ groups |
| 128 | 405.6 | 12.16 | A | Raman and infrared | 19.5 | O 93%; bends SeO₃ groups |
| 129 | 410.6 | 12.31 | A | Raman and infrared | 15.0 | O 92%; bends SeO₃ groups |
| 130 | 432.7 | 12.97 | A | Raman and infrared | 33.0 | O 74%, Se 26%; bends SeO₃ groups |
| 131 | 440.1 | 13.19 | A | Raman and infrared | 23.0 | O 78%, Se 22%; bends SeO₃ groups |
| 132 | 442.4 | 13.26 | A | Raman and infrared | 24.0 | O 79%, Se 21%; bends SeO₃ groups |
| 133 | 443.3 | 13.29 | A | Raman and infrared | 20.8 | O 78%, Se 21%; bends SeO₃ groups |
| 134 | 445.2 | 13.35 | A | Raman and infrared | 16.6 | O 78%, Se 22%; bends SeO₃ groups |
| 135 | 446.9 | 13.40 | A | Raman and infrared | 22.0 | O 80%, Se 20%; bends SeO₃ groups |
| 136 | 447.8 | 13.42 | A | Raman and infrared | 22.7 | O 79%, Se 21%; bends SeO₃ groups |
| 137 | 451.9 | 13.55 | A | Raman and infrared | 26.6 | O 80%, Se 19%; bends SeO₃ groups |
| 138 | 453.8 | 13.60 | A | Raman and infrared | 22.9 | O 81%, Se 19%; bends SeO₃ groups |
| 139 | 455.2 | 13.65 | A | Raman and infrared | 21.0 | O 81%, Se 19%; bends SeO₃ groups |
| 140 | 458.7 | 13.75 | A | Raman and infrared | 27.2 | O 81%, Se 18%; bends SeO₃ groups |
| 141 | 472.9 | 14.18 | A | Raman and infrared | 38.2 | O 84%, Se 15%; bends SeO₃ groups |
| 142 | 690.3 | 20.70 | A | Raman and infrared | 10.4 | O 80%, Se 19%; stretches Se–O out of phase |
| 143 | 700.0 | 20.98 | A | Raman and infrared | 7.3 | O 81%, Se 19%; stretches Se–O out of phase |
| 144 | 710.5 | 21.30 | A | Raman and infrared | 13.1 | O 81%, Se 19%; stretches Se–O out of phase |
| 145 | 714.8 | 21.43 | A | Raman and infrared | 16.9 | O 81%, Se 19%; stretches Se–O out of phase |
| 146 | 717.1 | 21.50 | A | Raman and infrared | 16.2 | O 81%, Se 19%; stretches Se–O out of phase |
| 147 | 718.6 | 21.54 | A | Raman and infrared | 17.7 | O 81%, Se 19%; stretches Se–O out of phase |
| 148 | 720.4 | 21.60 | A | Raman and infrared | 20.6 | O 81%, Se 19%; stretches Se–O out of phase |
| 149 | 723.2 | 21.68 | A | Raman and infrared | 14.8 | O 81%, Se 19%; stretches Se–O out of phase |
| 150 | 725.2 | 21.74 | A | Raman and infrared | 19.3 | O 81%, Se 19%; stretches Se–O out of phase |
| 151 | 727.6 | 21.81 | A | Raman and infrared | 16.8 | O 81%, Se 19%; stretches Se–O out of phase |
| 152 | 729.6 | 21.87 | A | Raman and infrared | 20.5 | O 81%, Se 19%; stretches Se–O out of phase |
| 153 | 731.4 | 21.93 | A | Raman and infrared | 21.1 | O 81%, Se 19%; stretches Se–O out of phase |
| 154 | 734.1 | 22.01 | A | Raman and infrared | 14.9 | O 82%, Se 18%; stretches Se–O out of phase |
| 155 | 737.7 | 22.12 | A | Raman and infrared | 17.4 | O 81%, Se 19%; stretches Se–O out of phase |
| 156 | 740.7 | 22.21 | A | Raman and infrared | 17.3 | O 81%, Se 19%; stretches Se–O out of phase |
| 157 | 744.2 | 22.31 | A | Raman and infrared | 20.7 | O 82%, Se 18%; stretches Se–O out of phase |
| 158 | 746.4 | 22.38 | A | Raman and infrared | 19.7 | O 81%, Se 18%; stretches Se–O out of phase |
| 159 | 752.2 | 22.55 | A | Raman and infrared | 10.9 | O 82%, Se 18%; stretches Se–O out of phase |
| 160 | 753.0 | 22.57 | A | Raman and infrared | 26.8 | O 82%, Se 18%; stretches Se–O out of phase |
| 161 | 759.8 | 22.78 | A | Raman and infrared | 15.6 | O 82%, Se 18%; stretches Se–O out of phase |
| 162 | 762.8 | 22.87 | A | Raman and infrared | 12.1 | O 82%, Se 18%; stretches Se–O out of phase |
| 163 | 768.0 | 23.02 | A | Raman and infrared | 21.8 | O 83%, Se 16%; stretches Se–O |
| 164 | 773.6 | 23.19 | A | Raman and infrared | 24.1 | O 83%, Se 16%; stretches Se–O |
| 165 | 780.6 | 23.40 | A | Raman and infrared | 26.8 | O 83%, Se 17%; stretches Se–O |
| 166 | 791.1 | 23.72 | A | Raman and infrared | 12.9 | O 88%; stretches Se–O symmetrically |
| 167 | 795.5 | 23.85 | A | Raman and infrared | 20.6 | O 89%; stretches Se–O symmetrically |
| 168 | 798.7 | 23.94 | A | Raman and infrared | 13.1 | O 88%; stretches Se–O |
| 169 | 800.0 | 23.98 | A | Raman and infrared | 13.1 | O 88%; stretches Se–O symmetrically |
| 170 | 803.2 | 24.08 | A | Raman and infrared | 12.7 | O 89%; stretches Se–O symmetrically |
| 171 | 803.8 | 24.10 | A | Raman and infrared | 20.3 | O 88%; stretches Se–O symmetrically |
| 172 | 805.5 | 24.15 | A | Raman and infrared | 12.2 | O 88%; stretches Se–O symmetrically |
| 173 | 807.0 | 24.19 | A | Raman and infrared | 16.4 | O 89%; stretches Se–O symmetrically |
| 174 | 807.3 | 24.20 | A | Raman and infrared | 13.0 | O 88%; stretches Se–O symmetrically |
| 175 | 808.2 | 24.23 | A | Raman and infrared | 7.1 | O 88%; stretches Se–O |
| 176 | 809.4 | 24.26 | A | Raman and infrared | 13.9 | O 88%; stretches Se–O |
| 177 | 813.5 | 24.39 | A | Raman and infrared | 7.5 | O 89%; stretches Se–O symmetrically |

The eigenvectors of the lowest and highest modes follow, weighted by mass and of unit length, with one partner of any degenerate set:

| Atom | 34 cm⁻¹ (A) | 46 cm⁻¹ (A) | 49 cm⁻¹ (A) | 809 cm⁻¹ (A) | 813 cm⁻¹ (A) |
| --- | --- | --- | --- | --- | --- |
| O1 | 0.052 -0.021 0.043 | -0.015 -0.016 -0.014 | -0.018 -0.032 -0.031 | -0.030 0.010 -0.003 | 0.017 -0.005 -0.006 |
| O2 | -0.026 0.018 -0.038 | -0.008 -0.004 0.024 | 0.035 -0.025 0.042 | 0.075 -0.024 0.003 | -0.032 0.018 -0.002 |
| O3 | -0.141 0.083 0.091 | -0.114 0.071 0.176 | 0.066 -0.063 -0.093 | 0.003 0.094 -0.048 | -0.009 -0.138 0.078 |
| O4 | -0.090 0.069 0.143 | -0.003 -0.038 -0.144 | 0.025 -0.023 -0.036 | 0.000 -0.053 0.027 | -0.002 -0.011 0.001 |
| O5 | 0.005 -0.004 0.008 | 0.003 -0.001 0.035 | 0.022 -0.057 0.052 | -0.018 0.065 0.175 | -0.002 0.003 -0.009 |
| O6 | -0.021 0.068 -0.075 | -0.012 0.044 0.005 | -0.012 -0.067 0.020 | 0.071 -0.023 0.009 | -0.088 0.029 0.006 |
| O7 | -0.052 0.029 -0.061 | -0.027 -0.032 0.032 | 0.013 -0.020 -0.026 | -0.006 0.022 0.074 | -0.006 0.020 0.083 |
| O8 | -0.013 0.013 -0.039 | -0.003 0.035 -0.032 | 0.011 -0.037 0.008 | -0.007 -0.004 0.004 | 0.000 0.003 -0.006 |
| O9 | 0.027 -0.032 0.040 | 0.015 -0.067 0.105 | -0.003 0.039 -0.042 | -0.009 0.053 0.158 | 0.008 -0.039 -0.098 |
| O10 | 0.029 -0.030 -0.035 | 0.007 -0.017 0.018 | -0.002 -0.011 0.058 | 0.026 0.144 -0.063 | 0.026 0.142 -0.071 |
| O11 | 0.032 -0.003 0.029 | 0.016 -0.009 0.050 | -0.015 -0.026 -0.039 | 0.041 -0.020 0.009 | 0.057 -0.025 0.008 |
| O12 | 0.045 -0.027 -0.069 | 0.016 -0.009 0.049 | -0.003 -0.018 -0.022 | -0.005 -0.032 0.028 | 0.002 0.027 -0.008 |
| O13 | 0.012 -0.021 0.021 | -0.011 -0.035 -0.011 | 0.015 -0.007 0.038 | 0.191 -0.081 0.008 | 0.074 -0.024 -0.003 |
| O14 | -0.026 0.020 -0.044 | 0.013 -0.005 0.028 | 0.024 -0.022 0.009 | -0.053 0.024 -0.004 | -0.006 0.004 0.000 |
| O15 | -0.127 0.056 0.132 | 0.024 -0.022 -0.106 | 0.079 -0.039 -0.055 | -0.002 -0.289 0.142 | -0.030 -0.490 0.240 |
| O16 | -0.045 0.033 0.022 | -0.010 0.000 0.039 | 0.027 -0.020 0.072 | 0.014 0.214 -0.112 | -0.005 -0.011 0.008 |
| O17 | 0.014 -0.002 0.011 | 0.009 -0.036 0.047 | 0.009 0.025 -0.040 | -0.001 -0.017 -0.057 | 0.000 0.002 -0.014 |
| O18 | -0.048 0.046 -0.039 | -0.006 -0.012 -0.009 | 0.028 -0.028 0.055 | -0.009 0.003 0.003 | -0.373 0.113 0.029 |
| O19 | -0.020 0.011 0.003 | -0.019 0.011 -0.043 | 0.012 -0.001 0.022 | 0.002 -0.080 -0.231 | 0.003 0.039 0.160 |
| O20 | -0.005 0.017 -0.023 | -0.006 -0.038 0.002 | 0.023 -0.023 0.053 | -0.017 0.082 0.242 | -0.009 0.040 0.104 |
| O21 | 0.006 -0.059 0.078 | -0.034 0.059 -0.071 | -0.019 0.038 -0.020 | 0.017 -0.029 -0.100 | 0.005 -0.068 -0.249 |
| O22 | 0.035 -0.044 -0.094 | -0.004 0.027 0.074 | 0.020 0.003 -0.042 | 0.013 0.059 -0.040 | 0.029 0.178 -0.101 |
| O23 | 0.001 -0.021 0.046 | -0.014 -0.006 -0.022 | 0.015 0.017 0.018 | -0.391 0.127 0.028 | 0.241 -0.078 -0.011 |
| O24 | 0.036 -0.019 -0.009 | 0.021 0.014 -0.041 | 0.008 0.022 0.031 | -0.020 -0.244 0.116 | 0.014 0.098 -0.051 |
| O25 | 0.015 -0.024 -0.014 | 0.006 0.011 0.043 | 0.013 0.017 0.014 | 0.030 -0.008 -0.008 | 0.058 -0.021 -0.004 |
| O26 | -0.025 0.017 -0.033 | -0.019 0.012 -0.034 | 0.001 -0.009 0.010 | -0.020 0.004 -0.013 | -0.032 0.013 -0.010 |
| O27 | -0.047 0.063 0.066 | -0.036 0.044 0.055 | -0.038 0.065 0.125 | 0.011 0.079 -0.047 | -0.033 -0.180 0.107 |
| O28 | -0.068 0.015 0.011 | 0.003 0.000 0.064 | 0.096 -0.003 -0.049 | 0.005 0.042 -0.028 | -0.001 0.000 0.000 |
| O29 | 0.062 -0.063 0.108 | -0.025 0.072 -0.095 | 0.016 0.026 -0.015 | 0.013 -0.038 -0.104 | 0.002 -0.016 -0.050 |
| O30 | -0.043 0.025 -0.024 | -0.006 0.030 -0.026 | -0.004 0.034 0.006 | 0.041 -0.020 0.005 | -0.083 0.034 -0.002 |
| O31 | -0.031 0.011 -0.043 | -0.011 0.008 0.042 | 0.029 -0.021 0.056 | 0.013 -0.099 -0.271 | -0.004 0.037 0.108 |
| O32 | 0.013 0.030 -0.063 | 0.014 -0.011 0.054 | -0.028 0.028 -0.029 | 0.005 -0.011 -0.046 | -0.002 0.022 0.050 |
| O33 | 0.016 0.007 0.044 | 0.009 -0.023 0.030 | 0.000 -0.065 0.077 | 0.000 0.017 0.055 | 0.005 -0.050 -0.145 |
| O34 | 0.095 -0.033 -0.048 | 0.005 -0.006 -0.050 | 0.016 -0.015 0.009 | -0.005 -0.021 0.005 | 0.010 0.074 -0.041 |
| O35 | 0.017 -0.020 0.026 | 0.007 0.039 0.042 | 0.010 0.001 0.017 | -0.130 0.059 -0.002 | 0.070 -0.032 0.001 |
| O36 | 0.043 -0.041 -0.057 | -0.013 0.037 0.052 | -0.001 0.014 0.069 | -0.019 -0.114 0.067 | 0.010 0.053 -0.032 |
| Se1 | 0.056 -0.016 -0.073 | 0.018 -0.043 0.080 | -0.035 -0.035 -0.075 | -0.013 0.012 -0.044 | -0.022 -0.009 -0.033 |
| Se2 | -0.064 0.076 0.024 | -0.047 0.017 0.174 | 0.019 -0.047 -0.055 | -0.031 -0.054 -0.048 | 0.041 0.060 0.008 |
| Se3 | -0.051 0.040 -0.003 | -0.014 -0.009 0.078 | 0.070 -0.081 0.100 | -0.038 -0.106 -0.029 | 0.015 -0.004 0.001 |
| Se4 | 0.112 -0.050 -0.054 | -0.002 0.014 -0.058 | -0.026 -0.042 0.004 | 0.014 0.004 -0.002 | -0.011 -0.027 0.019 |
| Se5 | 0.001 -0.014 0.025 | -0.021 0.045 -0.107 | 0.033 0.037 0.034 | 0.175 0.082 0.041 | -0.108 -0.025 -0.042 |
| Se6 | -0.116 0.030 0.125 | -0.003 0.013 -0.136 | 0.061 -0.027 -0.013 | 0.006 0.135 -0.016 | 0.175 0.188 -0.003 |
| Se7 | -0.062 0.009 0.010 | 0.019 -0.039 0.094 | 0.077 0.043 -0.087 | 0.021 -0.015 0.035 | 0.002 -0.004 0.006 |
| Se8 | 0.030 -0.034 -0.020 | -0.014 -0.059 -0.010 | 0.023 -0.040 0.111 | -0.089 -0.063 -0.079 | -0.040 -0.061 -0.017 |
| Se9 | 0.036 -0.040 -0.071 | 0.001 0.058 0.088 | 0.018 -0.005 0.112 | 0.065 0.066 0.086 | -0.034 -0.024 -0.032 |
| Se10 | -0.074 0.084 0.064 | -0.026 0.033 0.034 | -0.038 0.038 0.127 | -0.022 -0.032 -0.005 | 0.047 0.084 0.019 |
| Se11 | -0.053 0.018 0.144 | -0.047 0.032 -0.165 | 0.014 0.000 -0.021 | 0.007 0.036 0.034 | 0.012 0.004 0.023 |
| Se12 | 0.043 -0.021 -0.115 | 0.014 0.017 0.109 | 0.025 0.041 -0.059 | -0.018 -0.017 0.036 | -0.037 -0.071 0.019 |
| Pb1 | 0.518 -0.152 -0.166 | 0.336 -0.152 0.038 | -0.199 0.019 -0.535 | -0.001 -0.002 -0.001 | 0.001 0.002 -0.002 |
| Pb2 | -0.370 0.086 0.255 | -0.103 0.181 -0.450 | -0.284 0.334 -0.016 | -0.003 0.003 0.004 | -0.001 -0.005 0.008 |
| Ba1 | -0.013 0.007 -0.029 | -0.049 -0.061 0.023 | 0.054 0.034 0.154 | 0.002 -0.004 0.003 | -0.001 0.002 -0.002 |
| Ba2 | -0.008 0.024 -0.048 | -0.014 -0.018 0.126 | 0.060 -0.025 -0.170 | -0.003 0.004 -0.003 | -0.005 -0.005 -0.002 |
| Ba3 | -0.021 0.015 -0.012 | -0.036 0.018 0.077 | 0.026 -0.108 0.197 | -0.002 0.001 -0.005 | 0.000 -0.005 0.004 |
| Ba4 | 0.004 0.027 -0.060 | 0.016 -0.084 0.188 | 0.049 -0.009 -0.070 | 0.003 -0.003 -0.002 | 0.002 -0.006 0.002 |
| Ba5 | 0.052 -0.023 -0.010 | 0.035 -0.045 0.077 | 0.009 -0.016 0.167 | 0.004 -0.001 -0.002 | -0.001 -0.003 0.002 |
| Ba6 | -0.010 0.006 0.088 | -0.029 -0.011 -0.201 | 0.068 -0.156 -0.063 | 0.002 0.003 0.003 | 0.001 0.006 -0.004 |
| Sr1 | 0.043 -0.057 -0.053 | -0.013 -0.097 -0.234 | -0.035 0.012 0.094 | -0.001 0.006 -0.005 | -0.002 0.008 -0.002 |
| Sr2 | 0.075 -0.034 -0.123 | -0.032 0.126 0.214 | -0.072 0.045 0.026 | 0.001 -0.005 0.004 | -0.001 0.002 -0.001 |
| Sr3 | -0.096 -0.011 0.075 | -0.020 0.011 -0.105 | 0.010 -0.022 0.025 | 0.003 0.003 0.006 | 0.000 -0.001 0.000 |
| Sr4 | -0.002 -0.018 -0.049 | 0.018 0.039 0.063 | 0.075 0.017 0.126 | -0.005 -0.005 -0.003 | 0.003 0.008 -0.005 |

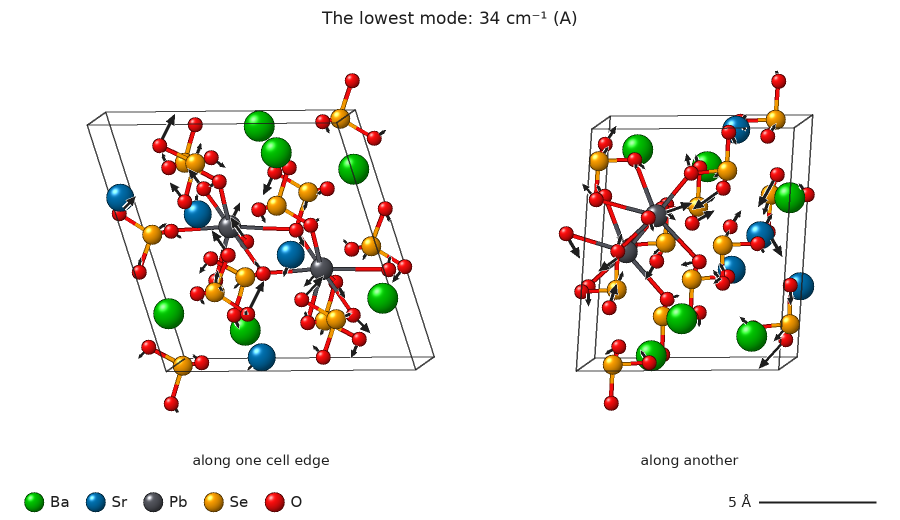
The lowest mode of ordering F1-209 (P1), at 34 cm⁻¹ (A). Its kinetic energy and motion: Pb 53%, O 26%. The arrows give the atoms' displacements, much enlarged and seen along two edges of the cell. Those under 15% of the largest are left out.

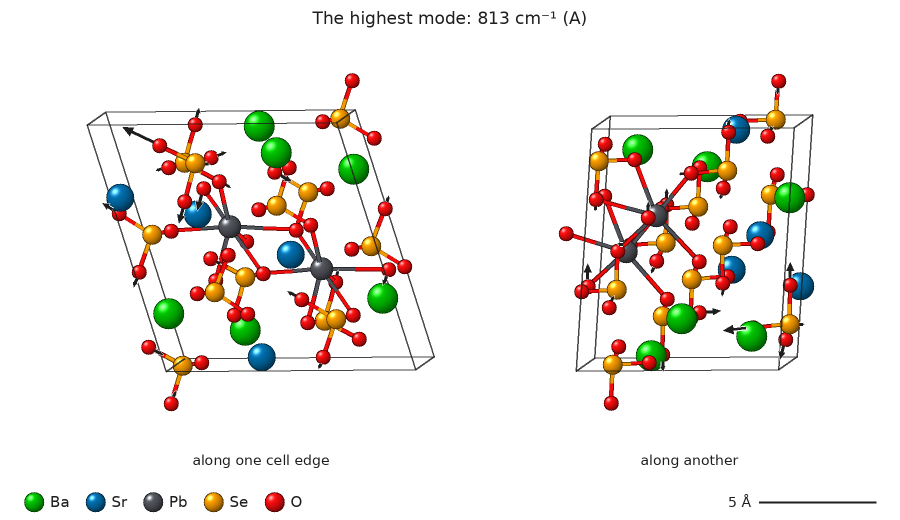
The highest mode of ordering F1-209 (P1), at 813 cm⁻¹ (A). Its kinetic energy and motion: O 89%; stretches Se–O symmetrically. The arrows give the atoms' displacements, much enlarged and seen along two edges of the cell. Those under 15% of the largest are left out.

#### Convergence and error bars

To test the settings, a mode was frozen in, by 0.03 Å for the atom that moves most, in both senses. The table has its normal coordinate Q in Å √amu, and the returned forces projected on it, in eV/(Å √amu). The frequency is 521.47 times the root of (F₋ − F₊)/2Q.

| Mode | k-mesh | Cutoff (eV) | Q | F₊ | F₋ | cm⁻¹ |
| --- | --- | --- | --- | --- | --- | --- |
| 51 cm⁻¹ (A) | 3×3×2 | 500 | 0.64177 | -0.006242 | 0.006084 | 51.10 |
| 51 cm⁻¹ (A) | 4×4×4 | 500 | 0.64177 | -0.006241 | 0.006085 | 51.10 |
| 51 cm⁻¹ (A) | 3×3×2 | 650 | 0.64177 | -0.006252 | 0.006075 | 51.10 |
| 813 cm⁻¹ (A) | 3×3×2 | 500 | 0.21957 | -0.564427 | 0.506383 | 814.31 |
| 813 cm⁻¹ (A) | 4×4×4 | 500 | 0.21957 | -0.564429 | 0.506380 | 814.30 |
| 813 cm⁻¹ (A) | 3×3×2 | 650 | 0.21957 | -0.563846 | 0.507389 | 814.47 |

So the mode at 51 cm⁻¹ (A) moves by 0.00 for the finer mesh, 0.00 for the higher cutoff, 0.07 for freezing the mode in place of single atoms and 0.15 for the noise in the force constants, which add in quadrature to ±0.2 cm⁻¹.

So the mode at 813 cm⁻¹ (A) moves by 0.00 for the finer mesh, 0.16 for the higher cutoff, 0.81 for freezing the mode in place of single atoms and 0.08 for the noise in the force constants, which add in quadrature to ±0.9 cm⁻¹.

The error bars are numerical, and rounded up. They leave out the functional's own error, which is usually the larger, and all effects of temperature.

#### Against the learned potential

The search kept no frequencies for this cell, so they can't be compared.

```
Our DFT code, r²SCAN+rVV10, a relaxation of the cell and the atoms: 60 atoms (P1 at rest), 3×3×2 k-points, 500 eV, 43 s on one NVIDIA GB200 GPU
Our DFT code, r²SCAN+rVV10, the forces and stress at rest: 60 atoms (P1 at rest), 3×3×2 k-points, 500 eV, 6 s on one NVIDIA GB200 GPU
Our DFT code, r²SCAN+rVV10, the forces of a displaced cell: 60 atoms (P1 at rest), 3×3×2 k-points, 500 eV, 5 s (median of 360 runs) on one NVIDIA GB200 GPU
Our DFT code, r²SCAN+rVV10, the forces of a frozen mode: 60 atoms (P1 at rest), 3×3×2 k-points, 500 eV, 5 s (median of 4 runs) on one NVIDIA GB200 GPU
Our DFT code, r²SCAN+rVV10, the forces of a frozen mode: 60 atoms (P1 at rest), 4×4×4 k-points, 500 eV, 10 s (median of 4 runs) on one NVIDIA GB200 GPU
Our DFT code, r²SCAN+rVV10, the forces of a frozen mode: 60 atoms (P1 at rest), 3×3×2 k-points, 650 eV, 7 s (median of 4 runs) on one NVIDIA GB200 GPU
Our DFT code, r²SCAN+rVV10, a relaxation of the cell and the atoms: 60 atoms (P1 at rest), 3×3×2 k-points, 500 eV, 38 s on one NVIDIA GB200 GPU
Our DFT code, r²SCAN+rVV10, the forces and stress at rest: 60 atoms (P1 at rest), 3×3×2 k-points, 500 eV, 5 s on one NVIDIA GB200 GPU
Our DFT code, r²SCAN+rVV10, the forces of a displaced cell: 60 atoms (P1 at rest), 3×3×2 k-points, 500 eV, 5 s (median of 360 runs) on one NVIDIA GB200 GPU
Our DFT code, r²SCAN+rVV10, the forces of a frozen mode: 60 atoms (P1 at rest), 3×3×2 k-points, 500 eV, 5 s (median of 4 runs) on one NVIDIA GB200 GPU
Our DFT code, r²SCAN+rVV10, the forces of a frozen mode: 60 atoms (P1 at rest), 4×4×4 k-points, 500 eV, 10 s (median of 4 runs) on one NVIDIA GB200 GPU
Our DFT code, r²SCAN+rVV10, the forces of a frozen mode: 60 atoms (P1 at rest), 3×3×2 k-points, 650 eV, 7 s (median of 4 runs) on one NVIDIA GB200 GPU
Our DFT code, r²SCAN+rVV10, a relaxation of the cell and the atoms: 60 atoms (P1 at rest), 3×3×2 k-points, 500 eV, 9 s on one NVIDIA H100 GPU
Our DFT code, r²SCAN+rVV10, the forces and stress at rest: 60 atoms (P1 at rest), 3×3×2 k-points, 500 eV, 5 s on one NVIDIA H100 GPU
Our DFT code, r²SCAN+rVV10, the forces of a displaced cell: 60 atoms (P1 at rest), 3×3×2 k-points, 500 eV, 5 s (median of 360 runs) on one NVIDIA H100 GPU
Our DFT code, r²SCAN+rVV10, the forces of a frozen mode: 60 atoms (P1 at rest), 3×3×2 k-points, 500 eV, 5 s (median of 4 runs) on one NVIDIA H100 GPU
Our DFT code, r²SCAN+rVV10, the forces of a frozen mode: 60 atoms (P1 at rest), 4×4×4 k-points, 500 eV, 7 s (median of 4 runs) on one NVIDIA H100 GPU
Our DFT code, r²SCAN+rVV10, the forces of a frozen mode: 60 atoms (P1 at rest), 3×3×2 k-points, 650 eV, 5 s (median of 4 runs) on one NVIDIA H100 GPU
```

### Limits

Only Γ was calculated, so these modes say nothing of distortions that enlarge the cell. They are harmonic, at 0 K.

## Infrared spectrum and reflectivity: polymorph F1 of Ba3Sr2PbSe6O18

Polymorph F1 of Ba3Sr2PbSe6O18 has several orderings, and each that is calculated stands for those nearest to it. At 300 K, ordering F1-1 (P1) stands for 42%, ordering F1-24 (P1) stands for 29% and ordering F1-209 (P1) stands for 22% of the polymorph. Orderings that stand for the other 7% weren't taken further.

### Ordering F1-1 (P1)

#### The lines

A vibration absorbs infrared light if it moves charge. Its dipole p is the sum over the atoms of the Born charge times the mass-weighted eigenvector over the root of the mass. The modes are from r²SCAN+rVV10 and the Born charges from r²SCAN, both in our DFT code. A line's strength, averaged over directions, is 974.88 |p|² in km/mol of cells, with p in e/√amu. For the strongest, at 694 cm⁻¹ (A), that is 974.88 × 6.25308 = 6096.0 km/mol, or 3048.0 for each of the cell's 2 formula units.

The log of the vibrations tells of the occupations.

| cm⁻¹ | µm | Symmetry | Strength (km/mol per formula unit) | Share of all (%) | Share along x, y, z (%) | Kinetic energy and motion |
| --- | --- | --- | --- | --- | --- | --- |
| 19.6 | 509.8 | A | 118 | 0.8 | 43 21 36 | O 57%, Se 21% |
| 41.2 | 243.0 | A | 0.0018 | 0.0 | 0 2 98 | Pb 54%, O 17% |
| 45.2 | 221.3 | A | 33.9 | 0.2 | 22 11 67 | O 30%, Sr 22%, Pb 18% |
| 49.9 | 200.3 | A | 0.0054 | 0.0 | 5 10 86 | Pb 84% |
| 56.1 | 178.3 | A | 0.0002 | 0.0 | 35 18 47 | Pb 70% |
| 56.7 | 176.2 | A | 34.6 | 0.2 | 30 7 63 | Pb 58% |
| 59.9 | 167.0 | A | 0.471 | 0.0 | 0 0 99 | Pb 34%, Ba 26%, Se 15% |
| 62.9 | 159.1 | A | 0.0015 | 0.0 | 67 1 32 | Ba 41%, Se 26%, O 23% |
| 64.9 | 154.0 | A | 17.2 | 0.1 | 34 61 5 | Pb 46%, Ba 22%, Se 15% |
| 66.5 | 150.3 | A | 0.0011 | 0.0 | 39 53 8 | Se 24%, O 24%, Sr 19% |
| 68.7 | 145.5 | A | 2.64 | 0.0 | 53 1 46 | Ba 51%, Se 21% |
| 71.4 | 140.0 | A | 0.0071 | 0.0 | 9 37 53 | Sr 30%, O 22%, Ba 21% |
| 72.9 | 137.2 | A | 41.5 | 0.3 | 9 62 30 | Se 31%, O 22%, Pb 21% |
| 73.2 | 136.6 | A | 0.0942 | 0.0 | 8 66 26 | Ba 35%, Se 34%, O 23% |
| 74.4 | 134.5 | A | 5.60 | 0.0 | 15 55 31 | Ba 52%, Se 18% |
| 75.0 | 133.3 | A | 0.0001 | 0.0 | 90 9 1 | Ba 40%, Se 36%, O 17% |
| 76.8 | 130.1 | A | 0.0005 | 0.0 | 0 100 0 | Ba 63%, Se 18% |
| 77.6 | 128.9 | A | 0.0002 | 0.0 | 11 89 0 | Ba 42%, Se 33%, O 18% |
| 79.8 | 125.4 | A | 3.57 | 0.0 | 10 1 88 | Ba 37%, Se 29%, O 18% |
| 82.0 | 121.9 | A | 2.91 | 0.0 | 19 47 34 | Ba 42%, Sr 22%, Se 19% |
| 83.2 | 120.3 | A | 0.0010 | 0.0 | 17 23 60 | Se 40%, O 25%, Ba 17% |
| 84.1 | 118.9 | A | 0.0006 | 0.0 | 28 12 60 | Sr 32%, Se 23%, Ba 22% |
| 85.4 | 117.1 | A | 4.39 | 0.0 | 30 18 52 | Sr 30%, Se 25%, Ba 21% |
| 87.1 | 114.7 | A | 0.0001 | 0.0 | 3 88 9 | Ba 39%, Se 33%, O 16% |
| 87.6 | 114.1 | A | 0.698 | 0.0 | 10 32 58 | Sr 33%, Ba 24%, Se 23% |
| 89.8 | 111.4 | A | 0.0007 | 0.0 | 14 46 41 | Ba 38%, Se 26%, Sr 18% |
| 92.5 | 108.1 | A | 11.4 | 0.1 | 6 23 71 | Ba 35%, Se 24%, Sr 24% |
| 94.1 | 106.3 | A | 0.0003 | 0.0 | 1 62 37 | Se 43%, Ba 26%, O 24%; shifts SeO₃ groups |
| 95.7 | 104.5 | A | 9.79 | 0.1 | 88 1 11 | Ba 39%, Se 29%, O 17% |
| 96.6 | 103.5 | A | 0.0004 | 0.0 | 7 83 10 | Se 53%, O 27%; shifts SeO₃ groups |
| 97.8 | 102.2 | A | 0.0008 | 0.0 | 40 54 6 | Se 32%, Sr 24%, O 20% |
| 102.6 | 97.5 | A | 0.0292 | 0.0 | 44 33 23 | Sr 33%, Se 31%, Ba 17% |
| 103.5 | 96.6 | A | 175 | 1.2 | 51 27 22 | Se 32%, O 32%, Ba 27% |
| 104.8 | 95.4 | A | 0.0126 | 0.0 | 89 11 0 | Se 42%, O 28%, Ba 23%; shifts SeO₃ groups |
| 105.3 | 95.0 | A | 117 | 0.8 | 38 30 32 | O 36%, Se 34%, Ba 23% |
| 105.6 | 94.7 | A | 57.4 | 0.4 | 45 50 5 | Se 38%, Ba 23%, O 22% |
| 111.5 | 89.7 | A | 0.0978 | 0.0 | 4 1 96 | Ba 34%, Se 30%, Sr 20% |
| 111.7 | 89.5 | A | 76.6 | 0.5 | 0 2 98 | Se 34%, O 33%, Ba 21% |
| 111.9 | 89.3 | A | 0.339 | 0.0 | 2 2 96 | Ba 36%, Sr 24%, O 21% |
| 113.3 | 88.3 | A | 0.181 | 0.0 | 24 16 61 | Ba 35%, Se 32%, O 21% |
| 113.4 | 88.2 | A | 19.8 | 0.1 | 43 22 35 | O 29%, Se 28%, Ba 23% |
| 114.4 | 87.4 | A | 0.0151 | 0.0 | 1 98 1 | Se 50%, O 25%; shifts SeO₃ groups |
| 115.2 | 86.8 | A | 21.0 | 0.1 | 9 69 22 | Se 38%, O 25%, Ba 23% |
| 115.9 | 86.3 | A | 0.0073 | 0.0 | 92 1 7 | Ba 37%, Se 28%, O 22% |
| 118.0 | 84.8 | A | 0.0067 | 0.0 | 14 35 51 | Ba 40%, Se 31%, O 25% |
| 120.6 | 82.9 | A | 9.22 | 0.1 | 2 0 98 | Se 44%, O 26%, Ba 26%; shifts SeO₃ groups |
| 122.5 | 81.6 | A | 287 | 2.0 | 60 28 11 | Ba 30%, Se 27%, O 26% |
| 122.7 | 81.5 | A | 4.05 | 0.0 | 59 31 10 | Se 34%, Ba 29%, O 20% |
| 124.9 | 80.0 | A | 26.9 | 0.2 | 0 22 77 | Se 42%, O 25%, Ba 22%; shifts SeO₃ groups |
| 128.5 | 77.8 | A | 22.6 | 0.2 | 100 0 0 | Se 40%, O 34%, Ba 19% |
| 130.3 | 76.7 | A | 0.0034 | 0.0 | 42 0 58 | Se 38%, O 30%, Ba 20%; shifts SeO₃ groups |
| 133.0 | 75.2 | A | 159 | 1.1 | 1 73 26 | Ba 36%, Se 31%, O 23% |
| 133.9 | 74.7 | A | 0.0275 | 0.0 | 0 73 27 | Se 39%, O 25%, Ba 19% |
| 134.5 | 74.3 | A | 73.4 | 0.5 | 1 66 34 | Se 57%, O 30%; shifts SeO₃ groups |
| 135.7 | 73.7 | A | 0.0742 | 0.0 | 30 9 61 | Se 44%, O 30%; shifts SeO₃ groups |
| 136.0 | 73.5 | A | 46.7 | 0.3 | 19 7 74 | Se 43%, O 26%, Ba 21%; shifts SeO₃ groups |
| 138.4 | 72.3 | A | 0.0056 | 0.0 | 80 13 7 | Se 55%, O 34%; shifts SeO₃ groups |
| 138.6 | 72.2 | A | 112 | 0.8 | 62 3 35 | Se 57%, O 26%; shifts SeO₃ groups |
| 139.9 | 71.5 | A | 5.47 | 0.0 | 20 58 22 | O 56%, Se 34% |
| 142.3 | 70.3 | A | 29.5 | 0.2 | 36 7 57 | Se 49%, O 29%; shifts SeO₃ groups |
| 142.8 | 70.0 | A | 0.0097 | 0.0 | 84 5 11 | Se 41%, O 27%, Ba 21%; shifts SeO₃ groups |
| 143.9 | 69.5 | A | 0.0180 | 0.0 | 6 23 71 | Se 38%, O 32% |
| 144.7 | 69.1 | A | 14.1 | 0.1 | 7 12 81 | Se 42%, O 30%, Ba 23%; shifts SeO₃ groups |
| 145.5 | 68.7 | A | 0.0361 | 0.0 | 68 32 0 | Sr 34%, Se 25%, O 23% |
| 147.5 | 67.8 | A | 223 | 1.5 | 45 2 52 | Se 37%, O 29%, Sr 19% |
| 149.3 | 67.0 | A | 0.0009 | 0.0 | 91 0 9 | Se 35%, Sr 33%, O 25% |
| 151.2 | 66.2 | A | 21.7 | 0.2 | 68 0 32 | Sr 36%, O 32%, Se 24% |
| 151.6 | 66.0 | A | 0.0130 | 0.0 | 49 1 50 | Se 60%, O 27%; shifts SeO₃ groups |
| 152.1 | 65.8 | A | 0.0089 | 0.0 | 24 3 72 | Se 33%, Sr 33%, O 22% |
| 155.4 | 64.3 | A | 118 | 0.8 | 27 17 55 | O 65%, Se 16%; turns SeO₃ groups |
| 157.6 | 63.4 | A | 0.0070 | 0.0 | 23 11 66 | O 49%, Se 23%, Sr 23% |
| 160.9 | 62.1 | A | 32.0 | 0.2 | 2 2 96 | O 53%, Sr 24%, Se 19% |
| 161.8 | 61.8 | A | 0.0134 | 0.0 | 10 0 90 | O 75%; turns SeO₃ groups |
| 164.6 | 60.7 | A | 55.8 | 0.4 | 12 55 33 | Sr 43%, O 28%, Se 19% |
| 166.6 | 60.0 | A | 0.0321 | 0.0 | 6 46 48 | O 82%; turns SeO₃ groups |
| 169.7 | 58.9 | A | 4.27 | 0.0 | 25 67 8 | O 55%, Sr 22%, Se 18%; turns SeO₃ groups |
| 173.5 | 57.6 | A | 0.0029 | 0.0 | 46 3 51 | O 77%; turns SeO₃ groups |
| 177.5 | 56.3 | A | 0.0011 | 0.0 | 85 3 11 | O 86%; turns SeO₃ groups |
| 178.3 | 56.1 | A | 71.5 | 0.5 | 62 9 29 | O 83%; turns SeO₃ groups |
| 179.2 | 55.8 | A | 92.2 | 0.6 | 24 32 44 | O 85%; turns SeO₃ groups |
| 181.2 | 55.2 | A | 0.0012 | 0.0 | 0 39 61 | O 85%; turns SeO₃ groups |
| 185.2 | 54.0 | A | 138 | 1.0 | 37 10 54 | O 83%; turns SeO₃ groups |
| 186.4 | 53.7 | A | 0.0516 | 0.0 | 30 5 65 | O 81%; turns SeO₃ groups |
| 188.0 | 53.2 | A | 140 | 1.0 | 39 5 56 | O 90%; turns SeO₃ groups |
| 189.1 | 52.9 | A | 27.3 | 0.2 | 6 94 0 | O 77%, Se 16%; turns SeO₃ groups |
| 190.9 | 52.4 | A | 0.0531 | 0.0 | 66 2 32 | O 87%; turns SeO₃ groups |
| 191.6 | 52.2 | A | 29.4 | 0.2 | 51 28 21 | O 86%; turns SeO₃ groups |
| 191.6 | 52.2 | A | 81.8 | 0.6 | 49 30 21 | O 86%; turns SeO₃ groups |
| 194.2 | 51.5 | A | 7.79 | 0.1 | 8 80 13 | O 89%; turns SeO₃ groups |
| 195.4 | 51.2 | A | 0.0012 | 0.0 | 24 6 70 | O 92%; turns SeO₃ groups |
| 196.6 | 50.9 | A | 0.0177 | 0.0 | 24 48 28 | O 94%; turns SeO₃ groups |
| 200.0 | 50.0 | A | 4.53 | 0.0 | 23 59 18 | O 91%; turns SeO₃ groups |
| 205.0 | 48.8 | A | 4.86 | 0.0 | 12 87 2 | O 88%; turns SeO₃ groups |
| 205.5 | 48.7 | A | 0.0287 | 0.0 | 44 29 27 | O 92%; turns SeO₃ groups |
| 209.0 | 47.8 | A | 0.0020 | 0.0 | 17 73 10 | O 93%; turns SeO₃ groups |
| 209.7 | 47.7 | A | 0.0001 | 0.0 | 2 73 25 | O 95%; turns SeO₃ groups |
| 212.8 | 47.0 | A | 0.0067 | 0.0 | 9 88 3 | O 92%; turns SeO₃ groups |
| 213.9 | 46.7 | A | 9.66 | 0.1 | 2 51 47 | O 93%; turns SeO₃ groups |
| 214.5 | 46.6 | A | 71.3 | 0.5 | 1 83 16 | O 89%; turns SeO₃ groups |
| 218.4 | 45.8 | A | 0.0471 | 0.0 | 2 54 44 | O 92%; turns SeO₃ groups |
| 220.4 | 45.4 | A | 41.1 | 0.3 | 0 62 38 | O 93%; turns SeO₃ groups |
| 223.7 | 44.7 | A | 0.0226 | 0.0 | 2 68 30 | O 95%; turns SeO₃ groups |
| 225.8 | 44.3 | A | 299 | 2.1 | 0 58 42 | O 92%; turns SeO₃ groups |
| 226.6 | 44.1 | A | 59.1 | 0.4 | 4 85 11 | O 95%; turns SeO₃ groups |
| 227.1 | 44.0 | A | 0.128 | 0.0 | 0 69 31 | O 94%; turns SeO₃ groups |
| 349.8 | 28.6 | A | 103 | 0.7 | 44 15 42 | O 90%; bends SeO₃ groups |
| 354.2 | 28.2 | A | 0.0009 | 0.0 | 2 96 2 | O 90%; bends SeO₃ groups |
| 358.2 | 27.9 | A | 0.0049 | 0.0 | 17 83 0 | O 89%; bends SeO₃ groups |
| 358.8 | 27.9 | A | 29.5 | 0.2 | 12 87 1 | O 90%; bends SeO₃ groups |
| 365.4 | 27.4 | A | 42.1 | 0.3 | 57 14 29 | O 90%; bends SeO₃ groups |
| 368.6 | 27.1 | A | 198 | 1.4 | 39 21 40 | O 91%; bends SeO₃ groups |
| 369.0 | 27.1 | A | 0.0118 | 0.0 | 21 9 70 | O 91%; bends SeO₃ groups |
| 374.0 | 26.7 | A | 0.0029 | 0.0 | 20 6 74 | O 91%; bends SeO₃ groups |
| 375.8 | 26.6 | A | 0.0025 | 0.0 | 5 76 19 | O 92%; bends SeO₃ groups |
| 376.7 | 26.5 | A | 27.9 | 0.2 | 27 13 59 | O 90%; bends SeO₃ groups |
| 377.9 | 26.5 | A | 0.0038 | 0.0 | 86 3 12 | O 90%; bends SeO₃ groups |
| 380.2 | 26.3 | A | 4.77 | 0.0 | 25 9 66 | O 91%; bends SeO₃ groups |
| 383.1 | 26.1 | A | 4.14 | 0.0 | 0 1 99 | O 91%; bends SeO₃ groups |
| 383.4 | 26.1 | A | 0.0026 | 0.0 | 27 11 61 | O 91%; bends SeO₃ groups |
| 384.8 | 26.0 | A | 0.0030 | 0.0 | 56 41 3 | O 91%; bends SeO₃ groups |
| 386.0 | 25.9 | A | 15.8 | 0.1 | 28 35 37 | O 91%; bends SeO₃ groups |
| 387.9 | 25.8 | A | 0.0001 | 0.0 | 61 3 36 | O 91%; bends SeO₃ groups |
| 389.6 | 25.7 | A | 45.1 | 0.3 | 0 68 32 | O 90%; bends SeO₃ groups |
| 394.3 | 25.4 | A | 0.0015 | 0.0 | 67 11 22 | O 93%; bends SeO₃ groups |
| 395.5 | 25.3 | A | 30.5 | 0.2 | 0 36 63 | O 92%; bends SeO₃ groups |
| 396.9 | 25.2 | A | 674 | 4.7 | 11 34 55 | O 90%; bends SeO₃ groups |
| 404.0 | 24.8 | A | 12.1 | 0.1 | 58 16 25 | O 94%; bends SeO₃ groups |
| 405.0 | 24.7 | A | 0.0004 | 0.0 | 45 51 3 | O 93%; bends SeO₃ groups |
| 407.4 | 24.5 | A | 0.0014 | 0.0 | 61 24 15 | O 92%; bends SeO₃ groups |
| 431.8 | 23.2 | A | 1278 | 8.9 | 55 31 13 | O 74%, Se 26%; bends SeO₃ groups |
| 440.0 | 22.7 | A | 80.2 | 0.6 | 48 45 7 | O 78%, Se 22%; bends SeO₃ groups |
| 441.8 | 22.6 | A | 0.0004 | 0.0 | 10 62 28 | O 78%, Se 21%; bends SeO₃ groups |
| 442.7 | 22.6 | A | 0.0007 | 0.0 | 0 85 15 | O 79%, Se 21%; bends SeO₃ groups |
| 444.6 | 22.5 | A | 10.9 | 0.1 | 27 70 3 | O 78%, Se 22%; bends SeO₃ groups |
| 445.6 | 22.4 | A | 0.0007 | 0.0 | 3 37 61 | O 79%, Se 21%; bends SeO₃ groups |
| 447.5 | 22.3 | A | 0 | 0.0 | 0 98 2 | O 79%, Se 21%; bends SeO₃ groups |
| 450.0 | 22.2 | A | 2.16 | 0.0 | 55 2 43 | O 80%, Se 20%; bends SeO₃ groups |
| 453.5 | 22.1 | A | 0.0007 | 0.0 | 98 2 1 | O 81%, Se 19%; bends SeO₃ groups |
| 456.8 | 21.9 | A | 2.05 | 0.0 | 52 25 23 | O 81%, Se 19%; bends SeO₃ groups |
| 458.1 | 21.8 | A | 0.0001 | 0.0 | 93 0 7 | O 81%, Se 18%; bends SeO₃ groups |
| 471.9 | 21.2 | A | 18.1 | 0.1 | 55 17 28 | O 84%, Se 15%; bends SeO₃ groups |
| 693.7 | 14.4 | A | 3048 | 21.1 | 40 15 45 | O 80%, Se 20%; stretches Se–O out of phase |
| 698.7 | 14.3 | A | 0.0985 | 0.0 | 40 23 37 | O 81%, Se 19%; stretches Se–O out of phase |
| 709.0 | 14.1 | A | 2137 | 14.8 | 9 71 20 | O 81%, Se 19%; stretches Se–O out of phase |
| 716.3 | 14.0 | A | 940 | 6.5 | 11 9 80 | O 81%, Se 19%; stretches Se–O out of phase |
| 716.4 | 14.0 | A | 21.5 | 0.1 | 6 17 77 | O 81%, Se 18%; stretches Se–O out of phase |
| 717.3 | 13.9 | A | 333 | 2.3 | 39 52 9 | O 81%, Se 19%; stretches Se–O out of phase |
| 721.2 | 13.9 | A | 0.0098 | 0.0 | 1 2 97 | O 81%, Se 19%; stretches Se–O out of phase |
| 724.7 | 13.8 | A | 94.9 | 0.7 | 0 33 67 | O 81%, Se 19%; stretches Se–O out of phase |
| 726.2 | 13.8 | A | 0.0058 | 0.0 | 4 42 53 | O 81%, Se 19%; stretches Se–O out of phase |
| 729.1 | 13.7 | A | 0.213 | 0.0 | 7 1 92 | O 82%, Se 18%; stretches Se–O out of phase |
| 729.6 | 13.7 | A | 167 | 1.2 | 0 12 87 | O 81%, Se 19%; stretches Se–O out of phase |
| 733.3 | 13.6 | A | 0.0361 | 0.0 | 24 74 2 | O 81%, Se 19%; stretches Se–O out of phase |
| 734.9 | 13.6 | A | 897 | 6.2 | 5 51 44 | O 81%, Se 19%; stretches Se–O out of phase |
| 737.6 | 13.6 | A | 9.53 | 0.1 | 70 17 13 | O 82%, Se 18%; stretches Se–O out of phase |
| 739.3 | 13.5 | A | 0.0124 | 0.0 | 2 39 59 | O 82%, Se 18%; stretches Se–O out of phase |
| 742.3 | 13.5 | A | 0.0033 | 0.0 | 1 16 83 | O 82%, Se 18%; stretches Se–O out of phase |
| 747.1 | 13.4 | A | 305 | 2.1 | 10 42 48 | O 82%, Se 18%; stretches Se–O out of phase |
| 751.5 | 13.3 | A | 2.38 | 0.0 | 43 0 57 | O 82%, Se 18%; stretches Se–O out of phase |
| 753.2 | 13.3 | A | 0.0098 | 0.0 | 3 41 56 | O 82%, Se 18%; stretches Se–O out of phase |
| 757.7 | 13.2 | A | 0.150 | 0.0 | 1 57 43 | O 82%, Se 18%; stretches Se–O out of phase |
| 758.0 | 13.2 | A | 26.3 | 0.2 | 1 57 42 | O 82%, Se 18%; stretches Se–O out of phase |
| 767.4 | 13.0 | A | 0.0040 | 0.0 | 21 57 23 | O 83%, Se 16%; stretches Se–O |
| 772.7 | 12.9 | A | 12.9 | 0.1 | 3 49 49 | O 83%, Se 17%; stretches Se–O out of phase |
| 781.2 | 12.8 | A | 0.0027 | 0.0 | 59 33 8 | O 83%, Se 17%; stretches Se–O |
| 792.3 | 12.6 | A | 621 | 4.3 | 60 9 31 | O 89%; stretches Se–O symmetrically |
| 797.5 | 12.5 | A | 0.394 | 0.0 | 21 39 41 | O 88%; stretches Se–O symmetrically |
| 797.6 | 12.5 | A | 6.59 | 0.0 | 39 32 29 | O 88%; stretches Se–O symmetrically |
| 800.5 | 12.5 | A | 69.9 | 0.5 | 44 25 30 | O 87%; stretches Se–O |
| 801.8 | 12.5 | A | 0.0029 | 0.0 | 73 26 0 | O 89%; stretches Se–O symmetrically |
| 802.9 | 12.5 | A | 0.0078 | 0.0 | 56 23 21 | O 87%; stretches Se–O |
| 805.0 | 12.4 | A | 5.23 | 0.0 | 100 0 0 | O 89%; stretches Se–O symmetrically |
| 806.5 | 12.4 | A | 0.0028 | 0.0 | 6 22 72 | O 88%; stretches Se–O symmetrically |
| 809.1 | 12.4 | A | 0.0956 | 0.0 | 7 66 27 | O 88%; stretches Se–O |
| 809.3 | 12.4 | A | 14.8 | 0.1 | 8 62 30 | O 89%; stretches Se–O symmetrically |
| 812.5 | 12.3 | A | 49.2 | 0.3 | 10 80 10 | O 89%; stretches Se–O symmetrically |
| 812.7 | 12.3 | A | 5.43 | 0.0 | 9 81 9 | O 88%; stretches Se–O |

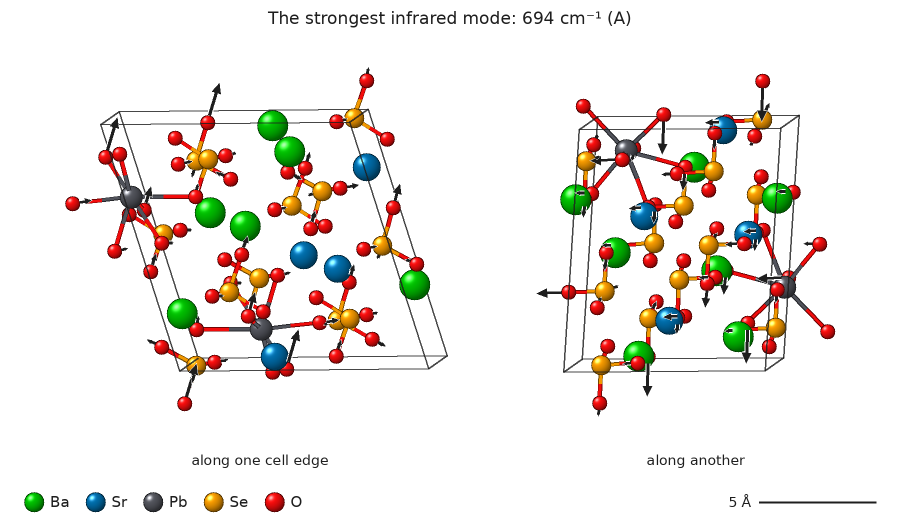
The strongest infrared mode of ordering F1-1 (P1), at 694 cm⁻¹ (A). Its kinetic energy and motion: O 80%, Se 20%; stretches Se–O out of phase. The arrows give the atoms' displacements, much enlarged and seen along two edges of the cell. Those under 15% of the largest are left out.

#### The spectrum

A line's oscillator tensor is S(αβ) = 4π(e²/4πε₀) p(α) p(β)/V, with e²/4πε₀ = 14.400 eV Å and V = 967.54 Å³, times 521.47² to put it in cm⁻². With ε∞, from the permittivity's run, in the last row:

| cm⁻¹ | S xx | yy | zz | yz | xz | xy |
| --- | --- | --- | --- | --- | --- | --- |
| 19.6 | 5328 | 2593 | 4405 | 3380 | -4845 | -3717 |
| 41.2 | 0 | 0 | 0 | 0 | 0 | 0 |
| 45.2 | 784 | 383 | 2369 | 953 | -1363 | -548 |
| 49.9 | 0 | 0 | 0 | 0 | 0 | 0 |
| 56.1 | 0 | 0 | 0 | 0 | 0 | 0 |
| 56.7 | 1097 | 236 | 2281 | -734 | 1582 | -509 |
| 59.9 | 0 | 0 | 49 | -3 | 3 | 0 |
| 62.9 | 0 | 0 | 0 | 0 | 0 | 0 |
| 64.9 | 616 | 1098 | 84 | -303 | -227 | 822 |
| 66.5 | 0 | 0 | 0 | 0 | 0 | 0 |
| 68.7 | 147 | 3 | 126 | -20 | 136 | -22 |
| 71.4 | 0 | 0 | 0 | 0 | 0 | 0 |
| 72.9 | 375 | 2672 | 1287 | -1855 | 694 | -1001 |
| 73.2 | 1 | 6 | 3 | -4 | 1 | -2 |
| 74.4 | 86 | 319 | 179 | -239 | -124 | 166 |
| 75.0 | 0 | 0 | 0 | 0 | 0 | 0 |
| 76.8 | 0 | 0 | 0 | 0 | 0 | 0 |
| 77.6 | 0 | 0 | 0 | 0 | 0 | 0 |
| 79.8 | 39 | 4 | 330 | 37 | 113 | 13 |
| 82.0 | 57 | 144 | 102 | -121 | -76 | 91 |
| 83.2 | 0 | 0 | 0 | 0 | 0 | 0 |
| 84.1 | 0 | 0 | 0 | 0 | 0 | 0 |
| 85.4 | 139 | 82 | 237 | -139 | 182 | -107 |
| 87.1 | 0 | 0 | 0 | 0 | 0 | 0 |
| 87.6 | 7 | 23 | 42 | 31 | 18 | 13 |
| 89.8 | 0 | 0 | 0 | 0 | 0 | 0 |
| 92.5 | 71 | 279 | 845 | -486 | 244 | -140 |
| 94.1 | 0 | 0 | 0 | 0 | 0 | 0 |
| 95.7 | 899 | 9 | 113 | -33 | -318 | 92 |
| 96.6 | 0 | 0 | 0 | 0 | 0 | 0 |
| 97.8 | 0 | 0 | 0 | 0 | 0 | 0 |
| 102.6 | 1 | 1 | 1 | 1 | -1 | -1 |
| 103.5 | 9259 | 4940 | 4086 | 4493 | -6151 | -6763 |
| 104.8 | 1 | 0 | 0 | 0 | 0 | 0 |
| 105.3 | 4582 | 3712 | 3920 | 3815 | -4238 | -4124 |
| 105.6 | 2702 | 3005 | 285 | 925 | 877 | 2849 |
| 111.5 | 0 | 0 | 10 | -1 | -2 | 0 |
| 111.7 | 20 | 123 | 7844 | -984 | 391 | -49 |
| 111.9 | 1 | 1 | 34 | -5 | 5 | -1 |
| 113.3 | 4 | 3 | 11 | -6 | -7 | 4 |
| 113.4 | 891 | 453 | 720 | -571 | -801 | 635 |
| 114.4 | 0 | 2 | 0 | 0 | 0 | 0 |
| 115.2 | 200 | 1503 | 485 | -853 | 311 | -548 |
| 115.9 | 1 | 0 | 0 | 0 | 0 | 0 |
| 118.0 | 0 | 0 | 0 | 0 | 0 | 0 |
| 120.6 | 23 | 1 | 938 | 26 | -147 | -4 |
| 122.5 | 18049 | 8472 | 3390 | 5359 | 7823 | 12365 |
| 122.7 | 248 | 131 | 44 | 76 | 104 | 180 |
| 124.9 | 13 | 630 | 2168 | -1169 | 169 | -91 |
| 128.5 | 2350 | 6 | 1 | -2 | -38 | 116 |
| 130.3 | 0 | 0 | 0 | 0 | 0 | 0 |
| 133.0 | 110 | 12208 | 4316 | -7259 | 689 | -1159 |
| 133.9 | 0 | 2 | 1 | -1 | 0 | 0 |
| 134.5 | 40 | 5019 | 2596 | -3609 | 321 | -446 |
| 135.7 | 2 | 1 | 5 | -2 | 3 | -1 |
| 136.0 | 939 | 325 | 3609 | -1083 | 1841 | -553 |
| 138.4 | 0 | 0 | 0 | 0 | 0 | 0 |
| 138.6 | 7298 | 331 | 4064 | 1160 | 5446 | 1554 |
| 139.9 | 114 | 333 | 123 | 203 | -118 | -195 |
| 142.3 | 1108 | 209 | 1760 | 607 | 1396 | 481 |
| 142.8 | 1 | 0 | 0 | 0 | 0 | 0 |
| 143.9 | 0 | 0 | 1 | -1 | 0 | 0 |
| 144.7 | 106 | 170 | 1192 | -450 | 355 | -134 |
| 145.5 | 3 | 1 | 0 | 0 | 0 | -2 |
| 147.5 | 10567 | 551 | 12136 | -2586 | 11325 | -2413 |
| 149.3 | 0 | 0 | 0 | 0 | 0 | 0 |
| 151.2 | 1549 | 1 | 716 | 29 | 1053 | 43 |
| 151.6 | 1 | 0 | 1 | 0 | 1 | 0 |
| 152.1 | 0 | 0 | 1 | 0 | 0 | 0 |
| 155.4 | 3356 | 2139 | 6771 | 3805 | -4767 | -2679 |
| 157.6 | 0 | 0 | 0 | 0 | 0 | 0 |
| 160.9 | 52 | 76 | 3216 | -493 | -408 | 63 |
| 161.8 | 0 | 0 | 1 | 0 | 0 | 0 |
| 164.6 | 711 | 3204 | 1902 | -2468 | 1163 | -1510 |
| 166.6 | 0 | 2 | 2 | -2 | 1 | -1 |
| 169.7 | 111 | 300 | 35 | -102 | 62 | -183 |
| 173.5 | 0 | 0 | 0 | 0 | 0 | 0 |
| 177.5 | 0 | 0 | 0 | 0 | 0 | 0 |
| 178.3 | 4642 | 642 | 2173 | 1181 | -3176 | -1726 |
| 179.2 | 2278 | 3108 | 4237 | 3629 | -3107 | -2661 |
| 181.2 | 0 | 0 | 0 | 0 | 0 | 0 |
| 185.2 | 5262 | 1368 | 7728 | 3251 | -6377 | -2683 |
| 186.4 | 2 | 0 | 4 | 1 | -2 | -1 |
| 188.0 | 5700 | 729 | 8203 | 2445 | -6838 | -2038 |
| 189.1 | 173 | 2665 | 5 | 114 | -29 | -679 |
| 190.9 | 4 | 0 | 2 | 0 | -3 | -1 |
| 191.6 | 1551 | 867 | 648 | 749 | -1002 | -1159 |
| 191.6 | 4204 | 2520 | 1812 | 2137 | -2760 | -3255 |
| 194.2 | 62 | 647 | 104 | 259 | -80 | -201 |
| 195.4 | 0 | 0 | 0 | 0 | 0 | 0 |
| 196.6 | 0 | 1 | 1 | 1 | 0 | -1 |
| 200.0 | 109 | 279 | 85 | -154 | -96 | 174 |
| 205.0 | 59 | 439 | 9 | -64 | 23 | -161 |
| 205.5 | 1 | 1 | 1 | 1 | -1 | -1 |
| 209.0 | 0 | 0 | 0 | 0 | 0 | 0 |
| 209.7 | 0 | 0 | 0 | 0 | 0 | 0 |
| 212.8 | 0 | 1 | 0 | 0 | 0 | 0 |
| 213.9 | 19 | 510 | 478 | -494 | -96 | 99 |
| 214.5 | 112 | 6153 | 1176 | -2690 | 362 | -828 |
| 218.4 | 0 | 3 | 2 | -2 | 0 | 1 |
| 220.4 | 20 | 2662 | 1609 | -2070 | -178 | 229 |
| 223.7 | 0 | 2 | 1 | -1 | 0 | 0 |
| 225.8 | 73 | 18052 | 13114 | -15386 | 981 | -1151 |
| 226.6 | 234 | 5227 | 707 | -1923 | 407 | -1107 |
| 227.1 | 0 | 9 | 4 | -6 | 0 | -1 |
| 349.8 | 4680 | 1579 | 4479 | 2659 | -4579 | -2719 |
| 354.2 | 0 | 0 | 0 | 0 | 0 | 0 |
| 358.2 | 0 | 0 | 0 | 0 | 0 | 0 |
| 358.8 | 364 | 2691 | 22 | 241 | 89 | 989 |
| 365.4 | 2493 | 615 | 1285 | 889 | -1790 | -1238 |
| 368.6 | 7987 | 4360 | 8350 | 6034 | -8166 | -5901 |
| 369.0 | 0 | 0 | 1 | 0 | 0 | 0 |
| 374.0 | 0 | 0 | 0 | 0 | 0 | 0 |
| 375.8 | 0 | 0 | 0 | 0 | 0 | 0 |
| 376.7 | 797 | 390 | 1725 | -820 | 1172 | -557 |
| 377.9 | 0 | 0 | 0 | 0 | 0 | 0 |
| 380.2 | 127 | 44 | 327 | -120 | 204 | -75 |
| 383.1 | 1 | 3 | 428 | -38 | -16 | 1 |
| 383.4 | 0 | 0 | 0 | 0 | 0 | 0 |
| 384.8 | 0 | 0 | 0 | 0 | 0 | 0 |
| 386.0 | 458 | 583 | 606 | -594 | 527 | -516 |
| 387.9 | 0 | 0 | 0 | 0 | 0 | 0 |
| 389.6 | 7 | 3201 | 1503 | -2193 | 101 | -148 |
| 394.3 | 0 | 0 | 0 | 0 | 0 | 0 |
| 395.5 | 14 | 1157 | 2010 | -1525 | -171 | 129 |
| 396.9 | 7822 | 23730 | 38735 | -30318 | 17406 | -13624 |
| 404.0 | 735 | 205 | 319 | -256 | 484 | -388 |
| 405.0 | 0 | 0 | 0 | 0 | 0 | 0 |
| 407.4 | 0 | 0 | 0 | 0 | 0 | 0 |
| 431.8 | 73793 | 41991 | 17574 | 27165 | 36012 | 55665 |
| 440.0 | 4007 | 3747 | 609 | 1511 | 1562 | 3875 |
| 441.8 | 0 | 0 | 0 | 0 | 0 | 0 |
| 442.7 | 0 | 0 | 0 | 0 | 0 | 0 |
| 444.6 | 311 | 791 | 33 | -161 | -101 | 496 |
| 445.6 | 0 | 0 | 0 | 0 | 0 | 0 |
| 447.5 | 0 | 0 | 0 | 0 | 0 | 0 |
| 450.0 | 125 | 4 | 96 | 20 | 110 | 23 |
| 453.5 | 0 | 0 | 0 | 0 | 0 | 0 |
| 456.8 | 111 | 54 | 49 | 52 | -74 | -78 |
| 458.1 | 0 | 0 | 0 | 0 | 0 | 0 |
| 471.9 | 1046 | 314 | 528 | 407 | 743 | 573 |
| 693.7 | 127407 | 49035 | 141572 | 83318 | -134303 | -79040 |
| 698.7 | 4 | 2 | 4 | 3 | -4 | -3 |
| 709.0 | 19722 | 158316 | 44874 | -84287 | 29749 | -55878 |
| 716.3 | 10547 | 8870 | 78609 | -26405 | -28794 | 9672 |
| 716.4 | 139 | 374 | 1725 | -804 | -489 | 228 |
| 717.3 | 13409 | 18192 | 3169 | 7593 | -6519 | -15618 |
| 721.2 | 0 | 0 | 1 | 0 | 0 | 0 |
| 724.7 | 22 | 3242 | 6639 | -4640 | -386 | 270 |
| 726.2 | 0 | 0 | 0 | 0 | 0 | 0 |
| 729.1 | 2 | 0 | 20 | -2 | -6 | 1 |
| 729.6 | 55 | 2165 | 15213 | -5738 | -915 | 345 |
| 733.3 | 1 | 3 | 0 | 0 | 0 | -2 |
| 734.9 | 4812 | 47825 | 40985 | -44273 | 14043 | -15169 |
| 737.6 | 698 | 171 | 125 | 146 | -296 | -345 |
| 739.3 | 0 | 1 | 1 | -1 | 0 | 0 |
| 742.3 | 0 | 0 | 0 | 0 | 0 | 0 |
| 747.1 | 3236 | 13265 | 15330 | -14260 | 7043 | -6551 |
| 751.5 | 107 | 1 | 141 | -10 | -123 | 9 |
| 753.2 | 0 | 0 | 1 | 0 | 0 | 0 |
| 757.7 | 0 | 9 | 7 | -8 | 1 | -1 |
| 758.0 | 26 | 1572 | 1148 | -1344 | 174 | -204 |
| 767.4 | 0 | 0 | 0 | 0 | 0 | 0 |
| 772.7 | 37 | 656 | 655 | 655 | -156 | -156 |
| 781.2 | 0 | 0 | 0 | 0 | 0 | 0 |
| 792.3 | 38908 | 5624 | 20233 | 10667 | 28057 | 14793 |
| 797.5 | 8 | 16 | 17 | 16 | -12 | -12 |
| 797.6 | 270 | 217 | 201 | 209 | -233 | -242 |
| 800.5 | 3239 | 1836 | 2215 | 2017 | 2679 | 2439 |
| 801.8 | 0 | 0 | 0 | 0 | 0 | 0 |
| 802.9 | 0 | 0 | 0 | 0 | 0 | 0 |
| 805.0 | 545 | 0 | 1 | 0 | 18 | -10 |
| 806.5 | 0 | 0 | 0 | 0 | 0 | 0 |
| 809.1 | 1 | 7 | 3 | -4 | -1 | 2 |
| 809.3 | 118 | 958 | 466 | -668 | -234 | 336 |
| 812.5 | 499 | 4131 | 509 | -1449 | -504 | 1435 |
| 812.7 | 53 | 460 | 53 | -156 | -53 | 157 |
| ε∞ | 3.353 | 3.479 | 3.526 | -0.115 | -0.065 | -0.137 |

Each line is a damped oscillator, which adds S/(ω₀² − ω² − iγω) to ε∞. A harmonic calculation gives no γ, so for drawing and tabulating the curves it is set to 3 cm⁻¹ plus 2% of ω₀, which is a setting and not a result. The peaks' heights rest on that, and their areas don't. With the complex index N = √ε, the reflectivity at normal incidence is |(N − 1)/(N + 1)|² and the absorption coefficient is 4πω Im N, with ω in cm⁻¹. Where a line is strong enough for its longitudinal frequency to lie well above it compared with the damping, the real part of the permittivity along its polarisation is negative over much of the range between the two, so light of that polarisation is strongly reflected there (a reststrahlen band), with a peak reflectivity that depends on the assumed damping. The permittivity has off-diagonal entries, which mix the polarisations, so these curves from its diagonal are approximate.

| cm⁻¹ | ε xx (real, imaginary) | ε yy (real, imaginary) | ε zz (real, imaginary) | Reflectivity along x, y, z (%) | Mean absorption (cm⁻¹) |
| --- | --- | --- | --- | --- | --- |
| 10 | 28.95, 2.23 | 18.95, 1.10 | 27.55, 1.87 | 47.2 39.3 46.3 | 21.4 |
| 20 | -6.04, 74.85 | 1.98, 36.45 | -1.15, 61.95 | 73.2 62.1 70.2 | 1352 |
| 30 | 1.29, 2.14 | 5.67, 1.08 | 5.49, 1.96 | 11.9 17.2 17.9 | 178 |
| 40 | 8.38, 1.23 | 9.32, 0.66 | 13.61, 2.35 | 24.0 25.7 33.3 | 107 |
| 50 | 8.51, 1.42 | 9.67, 0.75 | 8.08, 3.06 | 24.4 26.4 25.0 | 187 |
| 60 | 8.17, 2.13 | 11.81, 1.43 | 5.50, 3.64 | 24.2 30.4 21.4 | 331 |
| 70 | 9.74, 1.73 | 13.16, 4.26 | 11.27, 2.69 | 27.0 33.7 30.1 | 367 |
| 80 | 11.64, 1.12 | 8.50, 1.65 | 10.40, 2.24 | 30.0 24.5 28.4 | 265 |
| 90 | 15.49, 1.87 | 12.23, 1.53 | 13.81, 2.29 | 35.6 31.1 33.6 | 288 |
| 100 | 24.15, 9.69 | 19.30, 6.17 | 19.51, 5.59 | 45.9 41.0 40.9 | 958 |
| 110 | 3.37, 7.88 | 5.02, 6.27 | 13.43, 13.87 | 32.4 27.7 43.0 | 2098 |
| 120 | 18.55, 16.80 | 13.54, 9.60 | 9.93, 7.96 | 47.2 38.8 34.2 | 2120 |
| 130 | -0.95, 7.97 | 11.51, 11.90 | 11.99, 7.82 | 41.2 40.2 35.7 | 2605 |
| 140 | 0.93, 11.77 | -4.58, 5.58 | 4.25, 11.96 | 43.5 56.3 40.3 | 3997 |
| 150 | -4.62, 10.83 | 1.53, 2.25 | -2.28, 12.61 | 54.3 12.1 50.1 | 4010 |
| 160 | -2.10, 3.03 | 3.36, 2.50 | -1.18, 7.50 | 44.9 14.3 41.2 | 2974 |
| 170 | 2.60, 2.18 | 3.34, 2.11 | 1.89, 2.94 | 11.8 12.9 15.6 | 1480 |
| 180 | 2.71, 7.64 | 4.48, 4.33 | 4.40, 8.46 | 32.4 21.9 33.2 | 3152 |
| 190 | -2.84, 9.14 | 3.62, 5.81 | -4.55, 9.21 | 48.5 26.3 53.8 | 5160 |
| 200 | -2.81, 1.59 | 3.54, 1.88 | -1.24, 1.73 | 64.4 12.6 40.1 | 2945 |
| 210 | -0.44, 0.59 | 7.13, 3.09 | 2.25, 1.55 | 38.3 23.3 8.3 | 1604 |
| 220 | 0.72, 0.39 | 6.71, 7.00 | 4.17, 3.99 | 1.8 30.3 20.6 | 2156 |
| 230 | 1.31, 0.31 | -5.48, 6.99 | -2.97, 4.07 | 0.9 58.2 49.6 | 4638 |
| 240 | 1.91, 0.17 | -1.13, 1.17 | -0.13, 0.76 | 2.6 44.8 21.9 | 1917 |
| 250 | 2.35, 0.14 | 0.76, 0.49 | 1.20, 0.36 | 4.5 2.1 0.9 | 498 |
| 260 | 2.71, 0.12 | 1.75, 0.29 | 1.98, 0.24 | 6.0 2.2 3.0 | 249 |
| 270 | 3.01, 0.11 | 2.39, 0.21 | 2.53, 0.18 | 7.2 4.7 5.3 | 175 |
| 280 | 3.29, 0.10 | 2.86, 0.16 | 2.97, 0.16 | 8.4 6.6 7.1 | 143 |
| 290 | 3.54, 0.10 | 3.24, 0.14 | 3.35, 0.14 | 9.4 8.2 8.6 | 130 |
| 300 | 3.80, 0.11 | 3.58, 0.14 | 3.69, 0.14 | 10.4 9.5 10.0 | 128 |
| 310 | 4.07, 0.13 | 3.89, 0.14 | 4.04, 0.16 | 11.4 10.7 11.3 | 138 |
| 320 | 4.37, 0.16 | 4.21, 0.16 | 4.41, 0.19 | 12.5 11.9 12.6 | 162 |
| 330 | 4.75, 0.23 | 4.58, 0.20 | 4.85, 0.26 | 13.8 13.2 14.1 | 221 |
| 340 | 5.33, 0.49 | 5.05, 0.33 | 5.49, 0.52 | 15.8 14.8 16.3 | 414 |
| 350 | 5.24, 1.72 | 5.42, 0.92 | 5.51, 1.69 | 16.8 16.3 17.5 | 1357 |
| 360 | 5.53, 1.43 | 5.42, 1.43 | 6.03, 1.34 | 17.2 16.9 18.5 | 1323 |
| 370 | 4.02, 2.73 | 5.01, 1.75 | 5.14, 2.98 | 16.3 16.3 19.2 | 2583 |
| 380 | 4.35, 1.09 | 5.92, 1.29 | 5.78, 2.05 | 13.2 18.1 18.8 | 1501 |
| 390 | 5.51, 1.31 | 7.08, 3.43 | 7.79, 4.54 | 17.0 23.7 26.7 | 2756 |
| 400 | 4.81, 2.09 | 2.13, 4.86 | -0.45, 7.40 | 16.4 24.1 38.5 | 6213 |
| 410 | 6.09, 1.44 | 3.48, 1.57 | 0.81, 1.78 | 18.7 11.6 11.4 | 2500 |
| 420 | 8.74, 3.12 | 5.72, 2.09 | 2.78, 1.29 | 26.3 18.7 8.6 | 2333 |
| 430 | 7.47, 13.71 | 5.41, 8.05 | 3.16, 3.55 | 42.0 32.1 18.2 | 7879 |
| 440 | -3.78, 5.83 | -0.88, 3.77 | 0.95, 1.52 | 51.9 33.2 8.8 | 8305 |
| 450 | -1.36, 1.70 | 0.42, 1.16 | 1.86, 0.55 | 42.6 10.3 3.2 | 4088 |
| 460 | 0.24, 0.78 | 1.51, 0.53 | 2.45, 0.31 | 11.2 2.1 5.1 | 1641 |
| 470 | 1.10, 0.58 | 2.13, 0.36 | 2.84, 0.28 | 1.8 3.8 6.6 | 932 |
| 480 | 1.53, 0.34 | 2.52, 0.23 | 3.06, 0.19 | 1.6 5.2 7.5 | 533 |
| 490 | 1.96, 0.22 | 2.84, 0.17 | 3.31, 0.14 | 2.9 6.5 8.5 | 346 |
| 500 | 2.28, 0.17 | 3.09, 0.14 | 3.52, 0.12 | 4.2 7.6 9.3 | 268 |
| 510 | 2.53, 0.14 | 3.30, 0.12 | 3.70, 0.11 | 5.3 8.4 10.0 | 227 |
| 520 | 2.74, 0.12 | 3.48, 0.11 | 3.87, 0.11 | 6.1 9.1 10.6 | 204 |
| 530 | 2.93, 0.11 | 3.65, 0.11 | 4.03, 0.11 | 6.9 9.8 11.2 | 193 |
| 540 | 3.09, 0.10 | 3.81, 0.11 | 4.19, 0.11 | 7.6 10.4 11.8 | 188 |
| 550 | 3.25, 0.10 | 3.96, 0.11 | 4.35, 0.12 | 8.2 11.0 12.4 | 191 |
| 560 | 3.40, 0.10 | 4.12, 0.11 | 4.51, 0.12 | 8.8 11.5 13.0 | 198 |
| 570 | 3.55, 0.11 | 4.27, 0.12 | 4.68, 0.14 | 9.4 12.1 13.6 | 212 |
| 580 | 3.70, 0.11 | 4.44, 0.13 | 4.87, 0.15 | 10.0 12.7 14.2 | 231 |
| 590 | 3.86, 0.12 | 4.62, 0.15 | 5.08, 0.17 | 10.6 13.3 14.9 | 259 |
| 600 | 4.03, 0.14 | 4.82, 0.17 | 5.31, 0.20 | 11.3 14.0 15.6 | 297 |
| 610 | 4.23, 0.17 | 5.05, 0.20 | 5.59, 0.24 | 12.0 14.8 16.5 | 348 |
| 620 | 4.46, 0.20 | 5.31, 0.24 | 5.91, 0.30 | 12.8 15.6 17.4 | 420 |
| 630 | 4.74, 0.26 | 5.63, 0.30 | 6.31, 0.38 | 13.8 16.6 18.6 | 522 |
| 640 | 5.09, 0.34 | 6.03, 0.39 | 6.81, 0.50 | 14.9 17.8 20.0 | 674 |
| 650 | 5.56, 0.49 | 6.54, 0.53 | 7.49, 0.71 | 16.5 19.3 21.7 | 916 |
| 660 | 6.24, 0.77 | 7.25, 0.77 | 8.45, 1.08 | 18.6 21.2 24.1 | 1335 |
| 670 | 7.29, 1.41 | 8.29, 1.25 | 9.92, 1.89 | 21.7 23.8 27.4 | 2178 |
| 680 | 8.96, 3.29 | 9.89, 2.47 | 12.20, 4.18 | 26.8 27.7 32.5 | 4325 |
| 690 | 8.43, 9.68 | 11.23, 6.15 | 12.31, 11.72 | 35.9 33.1 40.3 | 11276 |
| 700 | -0.27, 8.22 | 9.82, 9.68 | 3.66, 11.39 | 39.6 36.6 39.7 | 16147 |
| 710 | -0.24, 5.20 | 2.66, 15.63 | 3.19, 11.37 | 32.6 46.9 40.1 | 18716 |
| 720 | -0.98, 3.52 | -2.79, 8.61 | -1.72, 10.13 | 33.7 47.9 46.3 | 19319 |
| 730 | -0.17, 1.82 | -1.29, 6.18 | -1.95, 7.35 | 21.7 39.5 43.8 | 15700 |
| 740 | 0.47, 1.28 | -2.72, 4.90 | -3.28, 5.22 | 10.5 46.7 49.8 | 15131 |
| 750 | 0.96, 0.91 | -2.35, 2.78 | -2.77, 3.06 | 4.2 48.6 51.4 | 12609 |
| 760 | 1.53, 0.65 | -1.38, 1.45 | -1.66, 1.61 | 2.6 45.8 48.6 | 9443 |
| 770 | 2.15, 0.70 | -0.44, 0.91 | -0.55, 1.10 | 4.7 30.7 31.2 | 6549 |
| 780 | 2.76, 1.22 | 0.26, 0.73 | 0.32, 1.12 | 8.3 10.5 11.3 | 4946 |
| 790 | 2.34, 2.74 | 0.68, 0.85 | 0.52, 1.77 | 14.4 5.2 13.4 | 6821 |
| 800 | 0.52, 1.96 | 0.75, 0.78 | -0.13, 1.30 | 14.5 4.2 20.0 | 7111 |
| 810 | 0.69, 0.86 | 0.88, 0.70 | 0.18, 0.68 | 5.2 3.0 12.4 | 4468 |
| 820 | 1.09, 0.43 | 0.93, 0.45 | 0.56, 0.40 | 1.1 1.3 3.4 | 2360 |
| 830 | 1.39, 0.26 | 1.18, 0.26 | 0.88, 0.27 | 1.0 0.5 0.6 | 1291 |
| 840 | 1.61, 0.18 | 1.40, 0.18 | 1.13, 0.20 | 1.5 0.8 0.3 | 853 |
| 850 | 1.78, 0.13 | 1.58, 0.14 | 1.33, 0.16 | 2.1 1.4 0.6 | 628 |
| 860 | 1.91, 0.11 | 1.72, 0.12 | 1.50, 0.13 | 2.6 1.9 1.1 | 492 |
| 870 | 2.02, 0.09 | 1.84, 0.10 | 1.64, 0.11 | 3.0 2.3 1.6 | 402 |
| 880 | 2.11, 0.07 | 1.95, 0.08 | 1.76, 0.10 | 3.4 2.8 2.0 | 337 |
| 890 | 2.19, 0.06 | 2.04, 0.07 | 1.87, 0.09 | 3.7 3.1 2.4 | 289 |
| 900 | 2.26, 0.05 | 2.12, 0.06 | 1.97, 0.08 | 4.0 3.5 2.8 | 252 |
| 910 | 2.32, 0.05 | 2.19, 0.06 | 2.05, 0.07 | 4.3 3.8 3.2 | 222 |
| 920 | 2.37, 0.04 | 2.26, 0.05 | 2.12, 0.06 | 4.5 4.0 3.5 | 198 |
| 930 | 2.42, 0.04 | 2.32, 0.05 | 2.19, 0.05 | 4.7 4.3 3.8 | 178 |
| 940 | 2.46, 0.03 | 2.37, 0.04 | 2.26, 0.05 | 4.9 4.5 4.0 | 161 |
| 950 | 2.50, 0.03 | 2.42, 0.04 | 2.31, 0.04 | 5.1 4.7 4.3 | 147 |

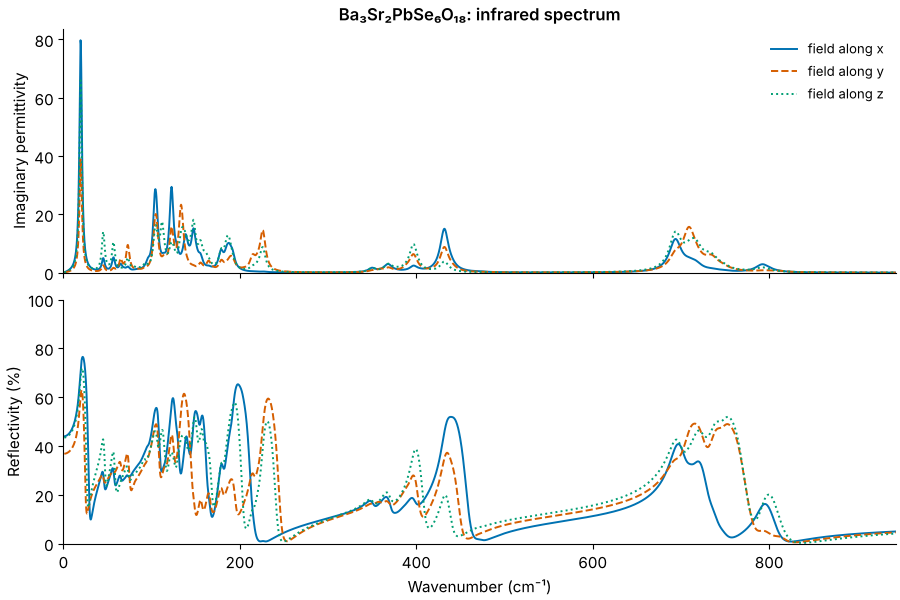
The imaginary permittivity (top) and the reflectivity at normal incidence (bottom) of ordering F1-1 (P1), for light polarised along each Cartesian axis. Each line has an assumed width of 3 cm⁻¹ plus 2% of its frequency.

Without damping, the widest bands of negative permittivity are 192–212 cm⁻¹ along x; 226–245 cm⁻¹ along y; 226–241 cm⁻¹ along z.

#### Error bars

The whole strength is 14423 ± 851 km/mol per formula unit. Worked out again, it changes by 850.5 with the Born charges raised by the program's estimate of their error. With the field's response in HSE06 instead it is 14268 km/mol per formula unit, which the error bar leaves out.

The error bars are numerical, and rounded up. They leave out the functional's own error, which is usually the larger, and all effects of temperature.

### Ordering F1-24 (P1)

#### The lines

A vibration absorbs infrared light if it moves charge. Its dipole p is the sum over the atoms of the Born charge times the mass-weighted eigenvector over the root of the mass. The modes are from r²SCAN+rVV10 and the Born charges from r²SCAN, both in our DFT code. A line's strength, averaged over directions, is 974.88 |p|² in km/mol of cells, with p in e/√amu. For the strongest, at 714 cm⁻¹ (A), that is 974.88 × 5.74265 = 5598.4 km/mol, or 2799.2 for each of the cell's 2 formula units.

| cm⁻¹ | µm | Symmetry | Strength (km/mol per formula unit) | Share of all (%) | Share along x, y, z (%) | Kinetic energy and motion |
| --- | --- | --- | --- | --- | --- | --- |
| 35.0 | 285.8 | A | 5.03 | 0.0 | 54 11 35 | Pb 56%, O 25% |
| 44.6 | 224.2 | A | 43.2 | 0.3 | 2 0 98 | Pb 53%, O 16% |
| 46.7 | 214.1 | A | 16.9 | 0.1 | 23 7 70 | O 26%, Pb 23%, Se 20% |
| 51.7 | 193.5 | A | 82.1 | 0.6 | 51 40 9 | Pb 57%, O 22% |
| 53.5 | 186.9 | A | 17.1 | 0.1 | 0 66 34 | Pb 67% |
| 55.9 | 178.9 | A | 11.8 | 0.1 | 68 12 20 | Pb 55%, Ba 18% |
| 59.9 | 167.1 | A | 20.7 | 0.1 | 10 1 89 | Pb 52%, Ba 17% |
| 63.0 | 158.7 | A | 13.9 | 0.1 | 10 19 72 | Ba 29%, O 24%, Se 22% |
| 64.0 | 156.3 | A | 15.9 | 0.1 | 17 7 77 | Pb 30%, Ba 23%, Se 21% |
| 64.5 | 155.0 | A | 11.0 | 0.1 | 85 6 8 | Ba 39%, Se 20%, O 18% |
| 68.3 | 146.5 | A | 1.36 | 0.0 | 23 6 72 | Ba 38%, Se 24%, O 19% |
| 70.4 | 142.0 | A | 2.53 | 0.0 | 26 44 30 | Ba 38%, Se 23%, O 17% |
| 71.4 | 140.0 | A | 6.11 | 0.0 | 12 46 42 | Ba 30%, Se 29%, O 17% |
| 73.3 | 136.5 | A | 4.04 | 0.0 | 40 53 7 | Ba 37%, Se 30%, O 17% |
| 74.9 | 133.5 | A | 14.6 | 0.1 | 5 43 52 | Ba 36%, Se 32%, O 19% |
| 75.9 | 131.7 | A | 16.9 | 0.1 | 23 68 9 | Ba 31%, Se 28%, O 19% |
| 77.1 | 129.7 | A | 4.78 | 0.0 | 1 49 50 | Ba 38%, Se 30%, O 21% |
| 78.9 | 126.7 | A | 4.81 | 0.0 | 91 0 9 | Ba 51%, Se 25% |
| 80.2 | 124.7 | A | 3.01 | 0.0 | 40 42 18 | Se 31%, Ba 28%, O 25% |
| 81.5 | 122.7 | A | 13.3 | 0.1 | 60 39 0 | Ba 31%, Se 29%, O 20% |
| 82.7 | 121.0 | A | 2.83 | 0.0 | 5 39 56 | Ba 54%, Sr 18% |
| 83.6 | 119.6 | A | 3.79 | 0.0 | 84 4 12 | Ba 34%, Se 24%, Sr 21% |
| 84.8 | 117.9 | A | 4.63 | 0.0 | 29 3 68 | Sr 30%, Se 29%, O 22% |
| 86.2 | 116.0 | A | 6.32 | 0.0 | 5 6 89 | Se 31%, Ba 27%, O 22% |
| 87.5 | 114.3 | A | 29.7 | 0.2 | 37 43 20 | Ba 31%, Se 26%, Sr 22% |
| 88.6 | 112.8 | A | 2.23 | 0.0 | 48 14 38 | Ba 31%, Se 30%, O 17% |
| 90.1 | 111.0 | A | 17.5 | 0.1 | 46 53 1 | Ba 38%, Se 33%, O 19% |
| 94.3 | 106.0 | A | 50.0 | 0.3 | 32 6 62 | Se 34%, O 25%, Ba 25% |
| 94.8 | 105.4 | A | 24.1 | 0.2 | 0 76 24 | Se 45%, O 25%, Ba 17%; shifts SeO₃ groups |
| 96.5 | 103.6 | A | 14.1 | 0.1 | 83 15 2 | Se 35%, O 27%, Ba 23% |
| 99.6 | 100.4 | A | 16.9 | 0.1 | 19 73 9 | Se 45%, O 25%; shifts SeO₃ groups |
| 99.8 | 100.2 | A | 6.56 | 0.0 | 0 98 2 | Se 38%, O 22%, Ba 21% |
| 101.7 | 98.3 | A | 38.8 | 0.3 | 3 3 94 | Se 30%, Ba 29%, O 23% |
| 103.1 | 96.9 | A | 18.3 | 0.1 | 57 43 0 | Se 36%, O 26%, Ba 23% |
| 103.7 | 96.4 | A | 19.9 | 0.1 | 1 14 85 | Ba 32%, Se 31%, O 21% |
| 105.0 | 95.2 | A | 123 | 0.8 | 48 18 34 | O 31%, Se 30%, Sr 21% |
| 107.5 | 93.0 | A | 8.61 | 0.1 | 82 17 0 | Se 34%, Sr 31%, O 22% |
| 109.4 | 91.4 | A | 41.7 | 0.3 | 35 1 65 | Se 33%, O 25%, Ba 23% |
| 111.1 | 90.0 | A | 50.8 | 0.4 | 75 4 22 | Sr 27%, Se 25%, O 24% |
| 113.1 | 88.4 | A | 8.00 | 0.1 | 1 95 3 | Se 42%, O 27%, Ba 20% |
| 114.4 | 87.4 | A | 9.75 | 0.1 | 67 18 15 | Se 30%, Ba 28%, O 25% |
| 114.4 | 87.4 | A | 14.1 | 0.1 | 6 93 1 | Se 39%, Ba 30%, O 23% |
| 116.5 | 85.8 | A | 13.2 | 0.1 | 29 5 67 | Ba 34%, Se 26%, O 20% |
| 118.0 | 84.7 | A | 27.3 | 0.2 | 41 10 50 | Ba 34%, Se 25%, O 20% |
| 119.6 | 83.6 | A | 15.5 | 0.1 | 78 19 3 | Se 43%, O 25%, Ba 22%; shifts SeO₃ groups |
| 121.8 | 82.1 | A | 2.16 | 0.0 | 39 49 12 | Ba 34%, Se 34%, O 24% |
| 122.0 | 82.0 | A | 5.38 | 0.0 | 1 59 39 | Se 37%, O 24%, Ba 24% |
| 125.0 | 80.0 | A | 55.9 | 0.4 | 33 61 6 | Se 33%, Ba 28%, O 26% |
| 125.5 | 79.7 | A | 200 | 1.4 | 68 19 14 | Se 32%, O 30%, Ba 26% |
| 127.4 | 78.5 | A | 14.9 | 0.1 | 35 1 64 | Se 34%, Ba 27%, O 24% |
| 128.8 | 77.6 | A | 46.9 | 0.3 | 1 66 33 | Se 41%, O 25%, Sr 17%; shifts SeO₃ groups |
| 131.7 | 75.9 | A | 46.1 | 0.3 | 4 81 15 | Se 44%, O 29%, Ba 15%; shifts SeO₃ groups |
| 133.5 | 74.9 | A | 112 | 0.8 | 1 60 39 | Se 39%, Ba 28%, O 24% |
| 133.8 | 74.7 | A | 3.36 | 0.0 | 40 25 35 | Se 36%, O 30%, Sr 19% |
| 135.0 | 74.1 | A | 11.5 | 0.1 | 27 5 68 | Se 39%, O 32%, Sr 20%; shifts SeO₃ groups |
| 135.8 | 73.7 | A | 5.45 | 0.0 | 22 51 26 | Se 50%, O 33%; shifts SeO₃ groups |
| 137.3 | 72.8 | A | 34.0 | 0.2 | 25 74 1 | Se 50%, O 25%; shifts SeO₃ groups |
| 138.6 | 72.2 | A | 6.84 | 0.0 | 50 0 50 | Se 46%, O 43%; shifts SeO₃ groups |
| 139.1 | 71.9 | A | 4.65 | 0.0 | 31 68 1 | Se 57%, O 29%; shifts SeO₃ groups |
| 142.6 | 70.2 | A | 3.61 | 0.0 | 0 89 11 | Se 44%, O 26%, Ba 18%; shifts SeO₃ groups |
| 144.1 | 69.4 | A | 42.6 | 0.3 | 40 1 58 | Se 39%, O 28%, Ba 20% |
| 144.7 | 69.1 | A | 42.7 | 0.3 | 60 1 40 | Se 42%, O 33%; shifts SeO₃ groups |
| 145.5 | 68.7 | A | 48.2 | 0.3 | 28 0 71 | O 33%, Se 27%, Ba 20% |
| 146.3 | 68.4 | A | 17.2 | 0.1 | 35 32 33 | Se 30%, O 30%, Ba 22% |
| 148.6 | 67.3 | A | 43.7 | 0.3 | 58 18 23 | Se 50%, O 29%; shifts SeO₃ groups |
| 148.8 | 67.2 | A | 17.8 | 0.1 | 78 3 19 | Se 36%, O 28%, Sr 20% |
| 149.5 | 66.9 | A | 71.1 | 0.5 | 35 0 65 | O 35%, Se 28%, Sr 23% |
| 151.1 | 66.2 | A | 102 | 0.7 | 35 0 65 | Se 38%, O 29%, Sr 19% |
| 153.3 | 65.2 | A | 4.19 | 0.0 | 70 0 29 | Se 37%, O 29%, Sr 25% |
| 154.9 | 64.6 | A | 3.66 | 0.0 | 79 21 0 | O 59%, Se 20%; turns SeO₃ groups |
| 156.9 | 63.7 | A | 11.9 | 0.1 | 75 24 1 | O 56%, Se 22%, Sr 15% |
| 159.2 | 62.8 | A | 123 | 0.9 | 34 23 43 | O 68%; turns SeO₃ groups |
| 161.7 | 61.8 | A | 19.1 | 0.1 | 35 2 63 | O 66%, Sr 17%; turns SeO₃ groups |
| 164.4 | 60.8 | A | 90.7 | 0.6 | 3 48 49 | Sr 50%, O 19%, Se 16% |
| 165.1 | 60.6 | A | 7.44 | 0.1 | 74 24 2 | O 65%, Se 22%; turns SeO₃ groups |
| 165.8 | 60.3 | A | 1.66 | 0.0 | 5 10 85 | O 73%; turns SeO₃ groups |
| 169.3 | 59.1 | A | 9.71 | 0.1 | 78 7 15 | O 79%; turns SeO₃ groups |
| 174.0 | 57.5 | A | 4.88 | 0.0 | 4 69 27 | O 75%, Se 16%; turns SeO₃ groups |
| 177.0 | 56.5 | A | 7.37 | 0.1 | 50 32 17 | O 85%; turns SeO₃ groups |
| 179.5 | 55.7 | A | 5.91 | 0.0 | 26 30 43 | O 84%; turns SeO₃ groups |
| 182.1 | 54.9 | A | 69.8 | 0.5 | 52 10 39 | O 81%; turns SeO₃ groups |
| 183.7 | 54.4 | A | 1.82 | 0.0 | 70 12 18 | O 88%; turns SeO₃ groups |
| 185.4 | 53.9 | A | 30.3 | 0.2 | 44 16 40 | O 84%; turns SeO₃ groups |
| 188.5 | 53.1 | A | 228 | 1.6 | 38 30 32 | O 84%; turns SeO₃ groups |
| 189.1 | 52.9 | A | 1.91 | 0.0 | 13 21 66 | O 82%; turns SeO₃ groups |
| 191.7 | 52.2 | A | 14.3 | 0.1 | 44 20 37 | O 84%; turns SeO₃ groups |
| 193.0 | 51.8 | A | 6.39 | 0.0 | 27 26 46 | O 82%; turns SeO₃ groups |
| 194.5 | 51.4 | A | 19.4 | 0.1 | 6 15 79 | O 82%; turns SeO₃ groups |
| 197.9 | 50.5 | A | 0.344 | 0.0 | 9 87 4 | O 94%; turns SeO₃ groups |
| 199.3 | 50.2 | A | 12.9 | 0.1 | 15 70 15 | O 91%; turns SeO₃ groups |
| 200.8 | 49.8 | A | 18.6 | 0.1 | 42 32 26 | O 89%; turns SeO₃ groups |
| 201.7 | 49.6 | A | 49.5 | 0.3 | 41 3 56 | O 93%; turns SeO₃ groups |
| 203.2 | 49.2 | A | 0.905 | 0.0 | 3 18 79 | O 89%; turns SeO₃ groups |
| 204.4 | 48.9 | A | 11.6 | 0.1 | 30 4 66 | O 91%; turns SeO₃ groups |
| 208.2 | 48.0 | A | 4.11 | 0.0 | 30 43 27 | O 94%; turns SeO₃ groups |
| 211.1 | 47.4 | A | 13.8 | 0.1 | 7 28 65 | O 93%; turns SeO₃ groups |
| 212.3 | 47.1 | A | 10.4 | 0.1 | 22 11 67 | O 91%; turns SeO₃ groups |
| 216.3 | 46.2 | A | 11.0 | 0.1 | 0 75 24 | O 94%; turns SeO₃ groups |
| 216.8 | 46.1 | A | 4.15 | 0.0 | 35 0 64 | O 91%; turns SeO₃ groups |
| 218.6 | 45.7 | A | 29.8 | 0.2 | 19 75 6 | O 93%; turns SeO₃ groups |
| 224.3 | 44.6 | A | 3.01 | 0.0 | 2 46 53 | O 94%; turns SeO₃ groups |
| 225.4 | 44.4 | A | 155 | 1.1 | 0 60 40 | O 93%; turns SeO₃ groups |
| 226.2 | 44.2 | A | 225 | 1.6 | 0 54 46 | O 92%; turns SeO₃ groups |
| 228.4 | 43.8 | A | 72.3 | 0.5 | 7 79 15 | O 94%; turns SeO₃ groups |
| 231.5 | 43.2 | A | 11.4 | 0.1 | 22 40 37 | O 95%; turns SeO₃ groups |
| 351.7 | 28.4 | A | 5.12 | 0.0 | 15 21 64 | O 91%; bends SeO₃ groups |
| 357.2 | 28.0 | A | 103 | 0.7 | 45 1 53 | O 90%; bends SeO₃ groups |
| 359.1 | 27.8 | A | 55.9 | 0.4 | 13 71 16 | O 89%; bends SeO₃ groups |
| 360.6 | 27.7 | A | 18.2 | 0.1 | 47 1 52 | O 91%; bends SeO₃ groups |
| 363.1 | 27.5 | A | 40.7 | 0.3 | 72 27 1 | O 90%; bends SeO₃ groups |
| 367.3 | 27.2 | A | 59.6 | 0.4 | 36 8 56 | O 90%; bends SeO₃ groups |
| 369.4 | 27.1 | A | 68.0 | 0.5 | 30 30 40 | O 91%; bends SeO₃ groups |
| 371.3 | 26.9 | A | 2.62 | 0.0 | 13 69 18 | O 91%; bends SeO₃ groups |
| 372.4 | 26.9 | A | 1.07 | 0.0 | 89 9 2 | O 91%; bends SeO₃ groups |
| 375.0 | 26.7 | A | 3.70 | 0.0 | 0 0 100 | O 91%; bends SeO₃ groups |
| 377.4 | 26.5 | A | 13.1 | 0.1 | 31 1 69 | O 91%; bends SeO₃ groups |
| 378.5 | 26.4 | A | 7.80 | 0.1 | 5 7 88 | O 90%; bends SeO₃ groups |
| 380.2 | 26.3 | A | 5.86 | 0.0 | 27 24 49 | O 91%; bends SeO₃ groups |
| 383.2 | 26.1 | A | 41.7 | 0.3 | 18 13 70 | O 91%; bends SeO₃ groups |
| 384.7 | 26.0 | A | 2.23 | 0.0 | 0 100 0 | O 91%; bends SeO₃ groups |
| 387.1 | 25.8 | A | 24.8 | 0.2 | 60 35 5 | O 91%; bends SeO₃ groups |
| 388.7 | 25.7 | A | 14.1 | 0.1 | 14 51 34 | O 91%; bends SeO₃ groups |
| 390.1 | 25.6 | A | 53.0 | 0.4 | 9 58 33 | O 92%; bends SeO₃ groups |
| 391.2 | 25.6 | A | 25.0 | 0.2 | 54 0 46 | O 91%; bends SeO₃ groups |
| 394.1 | 25.4 | A | 0.670 | 0.0 | 46 45 9 | O 92%; bends SeO₃ groups |
| 398.1 | 25.1 | A | 604 | 4.2 | 9 40 51 | O 91%; bends SeO₃ groups |
| 402.6 | 24.8 | A | 7.49 | 0.1 | 58 15 27 | O 92%; bends SeO₃ groups |
| 405.5 | 24.7 | A | 1.58 | 0.0 | 9 15 76 | O 93%; bends SeO₃ groups |
| 409.7 | 24.4 | A | 2.62 | 0.0 | 17 9 73 | O 93%; bends SeO₃ groups |
| 433.2 | 23.1 | A | 1318 | 9.1 | 55 32 14 | O 74%, Se 26%; bends SeO₃ groups |
| 439.1 | 22.8 | A | 14.7 | 0.1 | 51 47 3 | O 78%, Se 21%; bends SeO₃ groups |
| 442.2 | 22.6 | A | 31.6 | 0.2 | 37 55 8 | O 78%, Se 21%; bends SeO₃ groups |
| 444.3 | 22.5 | A | 1.38 | 0.0 | 37 24 38 | O 78%, Se 21%; bends SeO₃ groups |
| 445.3 | 22.5 | A | 2.07 | 0.0 | 28 9 63 | O 78%, Se 21%; bends SeO₃ groups |
| 446.6 | 22.4 | A | 0.801 | 0.0 | 30 15 56 | O 79%, Se 21%; bends SeO₃ groups |
| 448.8 | 22.3 | A | 2.98 | 0.0 | 18 81 2 | O 79%, Se 20%; bends SeO₃ groups |
| 452.7 | 22.1 | A | 0.644 | 0.0 | 12 85 2 | O 80%, Se 19%; bends SeO₃ groups |
| 453.0 | 22.1 | A | 0.233 | 0.0 | 3 20 77 | O 81%, Se 19%; bends SeO₃ groups |
| 456.9 | 21.9 | A | 0.958 | 0.0 | 21 29 50 | O 81%, Se 19%; bends SeO₃ groups |
| 458.3 | 21.8 | A | 0.693 | 0.0 | 92 0 8 | O 81%, Se 18%; bends SeO₃ groups |
| 472.6 | 21.2 | A | 7.25 | 0.1 | 61 16 22 | O 84%, Se 15%; bends SeO₃ groups |
| 686.2 | 14.6 | A | 1679 | 11.6 | 41 23 36 | O 81%, Se 19%; stretches Se–O out of phase |
| 700.7 | 14.3 | A | 1050 | 7.3 | 32 4 63 | O 80%, Se 20%; stretches Se–O out of phase |
| 709.1 | 14.1 | A | 282 | 2.0 | 26 70 4 | O 81%, Se 19%; stretches Se–O out of phase |
| 713.1 | 14.0 | A | 834 | 5.8 | 38 26 35 | O 81%, Se 19%; stretches Se–O out of phase |
| 714.3 | 14.0 | A | 2799 | 19.4 | 1 53 46 | O 81%, Se 19%; stretches Se–O out of phase |
| 716.9 | 13.9 | A | 22.0 | 0.2 | 2 24 75 | O 81%, Se 19%; stretches Se–O out of phase |
| 719.8 | 13.9 | A | 281 | 1.9 | 18 62 19 | O 81%, Se 19%; stretches Se–O out of phase |
| 722.5 | 13.8 | A | 139 | 1.0 | 61 7 32 | O 81%, Se 19%; stretches Se–O out of phase |
| 725.5 | 13.8 | A | 53.6 | 0.4 | 0 22 77 | O 81%, Se 19%; stretches Se–O out of phase |
| 726.5 | 13.8 | A | 63.1 | 0.4 | 20 14 66 | O 81%, Se 19%; stretches Se–O out of phase |
| 730.8 | 13.7 | A | 28.0 | 0.2 | 27 14 58 | O 81%, Se 19%; stretches Se–O out of phase |
| 731.2 | 13.7 | A | 60.7 | 0.4 | 54 27 19 | O 81%, Se 19%; stretches Se–O out of phase |
| 735.0 | 13.6 | A | 178 | 1.2 | 2 52 47 | O 81%, Se 19%; stretches Se–O out of phase |
| 739.1 | 13.5 | A | 35.2 | 0.2 | 0 8 92 | O 81%, Se 19%; stretches Se–O out of phase |
| 743.2 | 13.5 | A | 80.5 | 0.6 | 31 68 1 | O 81%, Se 19%; stretches Se–O out of phase |
| 746.4 | 13.4 | A | 159 | 1.1 | 0 56 44 | O 82%, Se 18%; stretches Se–O out of phase |
| 747.2 | 13.4 | A | 122 | 0.8 | 8 46 46 | O 82%, Se 18%; stretches Se–O out of phase |
| 750.5 | 13.3 | A | 128 | 0.9 | 8 54 39 | O 82%, Se 18%; stretches Se–O out of phase |
| 754.2 | 13.3 | A | 1.32 | 0.0 | 28 52 20 | O 82%, Se 18%; stretches Se–O out of phase |
| 759.0 | 13.2 | A | 6.13 | 0.0 | 50 50 0 | O 82%, Se 17%; stretches Se–O out of phase |
| 762.6 | 13.1 | A | 23.2 | 0.2 | 0 64 36 | O 82%, Se 18%; stretches Se–O out of phase |
| 768.6 | 13.0 | A | 4.51 | 0.0 | 13 47 41 | O 83%, Se 17%; stretches Se–O out of phase |
| 774.3 | 12.9 | A | 0.815 | 0.0 | 65 22 14 | O 83%, Se 17%; stretches Se–O |
| 781.2 | 12.8 | A | 0.871 | 0.0 | 36 22 42 | O 83%, Se 17%; stretches Se–O |
| 793.4 | 12.6 | A | 566 | 3.9 | 58 11 31 | O 89%; stretches Se–O symmetrically |
| 798.6 | 12.5 | A | 29.0 | 0.2 | 72 8 21 | O 88%; stretches Se–O symmetrically |
| 799.1 | 12.5 | A | 22.3 | 0.2 | 65 3 32 | O 88%; stretches Se–O symmetrically |
| 800.0 | 12.5 | A | 5.10 | 0.0 | 6 58 36 | O 88%; stretches Se–O symmetrically |
| 801.8 | 12.5 | A | 43.4 | 0.3 | 71 8 21 | O 88%; stretches Se–O symmetrically |
| 803.6 | 12.4 | A | 12.0 | 0.1 | 57 0 43 | O 88%; stretches Se–O symmetrically |
| 806.4 | 12.4 | A | 3.19 | 0.0 | 10 18 72 | O 88%; stretches Se–O symmetrically |
| 807.0 | 12.4 | A | 5.54 | 0.0 | 88 5 7 | O 88%; stretches Se–O |
| 807.4 | 12.4 | A | 5.47 | 0.0 | 73 7 20 | O 87%; stretches Se–O |
| 809.5 | 12.4 | A | 7.11 | 0.0 | 15 28 57 | O 88%; stretches Se–O |
| 812.0 | 12.3 | A | 38.6 | 0.3 | 6 75 19 | O 89%; stretches Se–O symmetrically |
| 813.4 | 12.3 | A | 10.4 | 0.1 | 22 76 2 | O 88%; stretches Se–O |

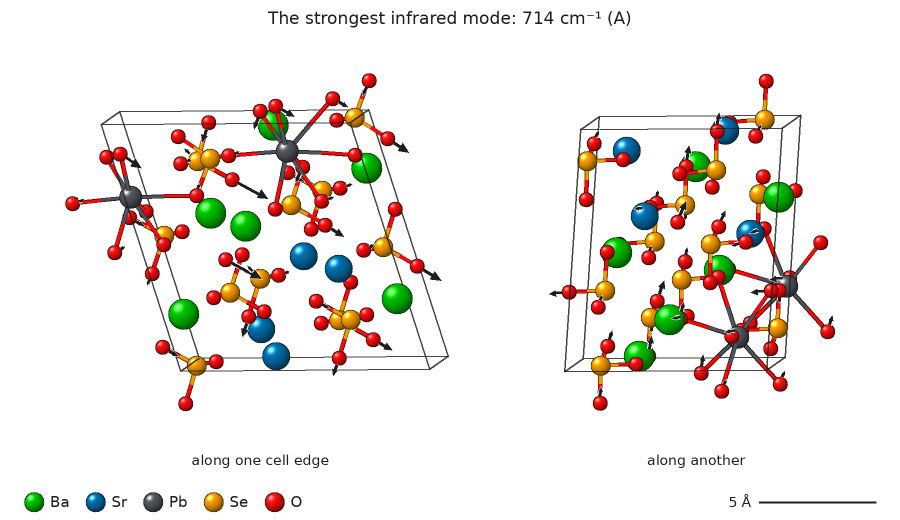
The strongest infrared mode of ordering F1-24 (P1), at 714 cm⁻¹ (A). Its kinetic energy and motion: O 81%, Se 19%; stretches Se–O out of phase. The arrows give the atoms' displacements, much enlarged and seen along two edges of the cell. Those under 15% of the largest are left out.

#### The spectrum

A line's oscillator tensor is S(αβ) = 4π(e²/4πε₀) p(α) p(β)/V, with e²/4πε₀ = 14.400 eV Å and V = 968.57 Å³, times 521.47² to put it in cm⁻². With ε∞, from the permittivity's run, in the last row:

| cm⁻¹ | S xx | yy | zz | yz | xz | xy |
| --- | --- | --- | --- | --- | --- | --- |
| 35.0 | 282 | 57 | 185 | 103 | -229 | -127 |
| 44.6 | 70 | 8 | 4423 | 184 | -557 | -23 |
| 46.7 | 401 | 126 | 1231 | 393 | -703 | -224 |
| 51.7 | 4361 | 3388 | 804 | 1651 | -1873 | -3844 |
| 53.5 | 0 | 1174 | 612 | -848 | 2 | -3 |
| 55.9 | 838 | 150 | 247 | -192 | -455 | 354 |
| 59.9 | 223 | 15 | 1918 | -170 | 654 | -58 |
| 63.0 | 138 | 271 | 1036 | -530 | 378 | -193 |
| 64.0 | 274 | 116 | 1268 | 383 | -589 | -178 |
| 64.5 | 982 | 70 | 98 | -83 | -309 | 263 |
| 68.3 | 32 | 8 | 102 | 28 | -57 | -16 |
| 70.4 | 70 | 115 | 79 | 96 | 74 | 90 |
| 71.4 | 79 | 293 | 265 | -279 | -145 | 152 |
| 73.3 | 169 | 223 | 29 | -80 | 70 | -194 |
| 74.9 | 75 | 657 | 785 | -718 | 243 | -222 |
| 75.9 | 403 | 1198 | 160 | 438 | -254 | -695 |
| 77.1 | 4 | 244 | 251 | -247 | 30 | -30 |
| 78.9 | 455 | 0 | 46 | 0 | -144 | 1 |
| 80.2 | 125 | 132 | 57 | -87 | -85 | 128 |
| 81.5 | 839 | 543 | 5 | 51 | -63 | -675 |
| 82.7 | 15 | 115 | 165 | -138 | -50 | 42 |
| 83.6 | 331 | 14 | 49 | 27 | 127 | 69 |
| 84.8 | 142 | 13 | 328 | -65 | 216 | -43 |
| 86.2 | 31 | 41 | 586 | -156 | 134 | -35 |
| 87.5 | 1132 | 1333 | 625 | 913 | -841 | -1229 |
| 88.6 | 112 | 32 | 89 | 54 | -99 | -60 |
| 90.1 | 833 | 973 | 22 | 148 | -137 | -900 |
| 94.3 | 1667 | 310 | 3230 | 1000 | -2320 | -718 |
| 94.8 | 11 | 1898 | 598 | 1066 | 83 | 147 |
| 96.5 | 1215 | 216 | 36 | 88 | -208 | -513 |
| 99.6 | 327 | 1277 | 152 | 441 | -223 | -647 |
| 99.8 | 0 | 672 | 11 | -85 | 2 | -13 |
| 101.7 | 111 | 114 | 3820 | 660 | -650 | -112 |
| 103.1 | 1080 | 819 | 4 | -56 | -64 | 940 |
| 103.7 | 16 | 286 | 1776 | -713 | -167 | 67 |
| 105.0 | 6107 | 2349 | 4312 | 3183 | -5131 | -3788 |
| 107.5 | 739 | 156 | 1 | 14 | -30 | -340 |
| 109.4 | 1502 | 27 | 2815 | 275 | 2056 | 201 |
| 111.1 | 3955 | 189 | 1155 | 467 | -2138 | -864 |
| 113.1 | 11 | 796 | 27 | 148 | -17 | -94 |
| 114.4 | 681 | 184 | 151 | 167 | -321 | -354 |
| 114.4 | 95 | 1362 | 14 | 136 | -36 | -360 |
| 116.5 | 391 | 66 | 913 | -246 | 598 | -161 |
| 118.0 | 1153 | 272 | 1419 | 621 | 1279 | 560 |
| 119.6 | 1264 | 309 | 47 | -121 | -244 | 625 |
| 121.8 | 88 | 110 | 27 | -54 | -49 | 98 |
| 122.0 | 8 | 332 | 220 | -270 | 41 | -51 |
| 125.0 | 1943 | 3525 | 358 | 1123 | 834 | 2617 |
| 125.5 | 14147 | 3885 | 2851 | 3328 | 6351 | 7413 |
| 127.4 | 548 | 15 | 992 | -123 | 737 | -92 |
| 128.8 | 49 | 3235 | 1603 | -2277 | 279 | -396 |
| 131.7 | 211 | 3884 | 707 | -1658 | -386 | 905 |
| 133.5 | 120 | 7000 | 4581 | -5663 | 741 | -916 |
| 133.8 | 141 | 87 | 123 | -103 | 131 | -110 |
| 135.0 | 321 | 60 | 820 | 221 | 513 | 139 |
| 135.8 | 127 | 292 | 148 | -208 | 137 | -193 |
| 137.3 | 881 | 2618 | 47 | -352 | -204 | 1519 |
| 138.6 | 355 | 3 | 356 | 31 | 355 | 31 |
| 139.1 | 150 | 330 | 4 | 36 | -24 | -223 |
| 142.6 | 1 | 333 | 42 | -119 | 5 | -15 |
| 144.1 | 1790 | 63 | 2589 | 403 | 2153 | 335 |
| 144.7 | 2649 | 39 | 1760 | 263 | 2160 | 322 |
| 145.5 | 1421 | 14 | 3594 | 220 | 2260 | 139 |
| 146.3 | 628 | 579 | 588 | -584 | 608 | -603 |
| 148.6 | 2660 | 838 | 1056 | -941 | 1676 | -1493 |
| 148.8 | 1446 | 64 | 343 | -148 | 705 | -304 |
| 149.5 | 2612 | 1 | 4793 | -50 | 3539 | -37 |
| 151.1 | 3693 | 1 | 6907 | 80 | 5051 | 59 |
| 153.3 | 308 | 1 | 128 | 13 | -198 | -21 |
| 154.9 | 302 | 79 | 0 | -3 | 6 | -154 |
| 156.9 | 930 | 302 | 8 | 49 | -87 | -529 |
| 159.2 | 4385 | 2880 | 5524 | 3988 | -4922 | -3553 |
| 161.7 | 687 | 46 | 1255 | 239 | -928 | -177 |
| 164.4 | 256 | 4586 | 4615 | -4601 | 1086 | -1083 |
| 165.1 | 573 | 187 | 15 | 53 | -93 | -327 |
| 165.8 | 9 | 17 | 147 | 50 | 37 | 13 |
| 169.3 | 792 | 67 | 153 | 101 | -348 | -230 |
| 174.0 | 18 | 351 | 139 | -221 | -50 | 80 |
| 177.0 | 388 | 248 | 132 | 181 | -227 | -310 |
| 179.5 | 162 | 186 | 268 | 223 | -209 | -174 |
| 182.1 | 3776 | 691 | 2804 | 1392 | -3254 | -1616 |
| 183.7 | 133 | 24 | 34 | 28 | -67 | -56 |
| 185.4 | 1379 | 513 | 1268 | 807 | -1322 | -842 |
| 188.5 | 9047 | 7125 | 7554 | 7336 | -8267 | -8029 |
| 189.1 | 26 | 41 | 132 | -74 | -59 | 33 |
| 191.7 | 652 | 296 | 545 | 402 | -596 | -439 |
| 193.0 | 183 | 176 | 307 | 233 | -237 | -179 |
| 194.5 | 128 | 299 | 1591 | -690 | -451 | 196 |
| 197.9 | 3 | 31 | 1 | 7 | 2 | 10 |
| 199.3 | 200 | 947 | 203 | 438 | -201 | -435 |
| 200.8 | 820 | 613 | 505 | 556 | -644 | -709 |
| 201.7 | 2136 | 149 | 2875 | 654 | -2478 | -564 |
| 203.2 | 3 | 17 | 74 | 36 | -15 | -7 |
| 204.4 | 360 | 52 | 793 | -202 | -534 | 136 |
| 208.2 | 128 | 185 | 116 | 147 | -122 | -154 |
| 211.1 | 105 | 397 | 940 | -610 | -314 | 204 |
| 212.3 | 234 | 124 | 727 | 301 | -412 | -171 |
| 216.3 | 5 | 861 | 278 | -490 | 36 | -64 |
| 216.8 | 153 | 2 | 277 | -21 | -206 | 15 |
| 218.6 | 583 | 2335 | 189 | -665 | 332 | -1167 |
| 224.3 | 5 | 143 | 166 | -154 | 30 | -28 |
| 225.4 | 19 | 9595 | 6490 | -7891 | 354 | -430 |
| 226.2 | 22 | 12651 | 10758 | -11666 | -485 | 526 |
| 228.4 | 500 | 5930 | 1102 | -2557 | 742 | -1721 |
| 231.5 | 262 | 482 | 446 | 463 | -342 | -355 |
| 351.7 | 80 | 113 | 340 | 196 | -165 | -95 |
| 357.2 | 4826 | 160 | 5733 | 956 | -5260 | -877 |
| 359.1 | 761 | 4126 | 938 | 1968 | -845 | -1772 |
| 360.6 | 891 | 25 | 982 | -157 | -936 | 150 |
| 363.1 | 3037 | 1153 | 47 | 233 | -378 | -1871 |
| 367.3 | 2229 | 501 | 3481 | 1321 | -2785 | -1057 |
| 369.4 | 2151 | 2100 | 2835 | 2440 | -2469 | -2125 |
| 371.3 | 35 | 190 | 48 | 96 | -41 | -82 |
| 372.4 | 99 | 10 | 2 | 5 | -14 | -32 |
| 375.0 | 2 | 0 | 384 | 0 | -25 | 0 |
| 377.4 | 419 | 7 | 934 | 82 | -626 | -55 |
| 378.5 | 44 | 56 | 714 | 199 | -177 | -49 |
| 380.2 | 162 | 148 | 300 | -211 | 221 | -155 |
| 383.2 | 765 | 554 | 3032 | -1296 | 1523 | -651 |
| 384.7 | 1 | 231 | 0 | -8 | 0 | -13 |
| 387.1 | 1555 | 893 | 136 | -348 | 460 | -1179 |
| 388.7 | 210 | 755 | 505 | -618 | 326 | -398 |
| 390.1 | 503 | 3199 | 1817 | -2411 | 956 | -1268 |
| 391.2 | 1402 | 5 | 1197 | -76 | 1295 | -83 |
| 394.1 | 32 | 31 | 7 | 14 | -14 | -32 |
| 398.1 | 5630 | 24961 | 32314 | -28401 | 13488 | -11854 |
| 402.6 | 451 | 116 | 214 | -157 | -311 | 229 |
| 405.5 | 16 | 25 | 125 | -56 | -44 | 20 |
| 409.7 | 47 | 26 | 201 | 72 | 97 | 35 |
| 433.2 | 75119 | 43314 | 18968 | 28663 | 37747 | 57041 |
| 439.1 | 773 | 713 | 42 | 173 | 180 | 743 |
| 442.2 | 1229 | 1797 | 263 | 687 | 568 | 1486 |
| 444.3 | 54 | 35 | 55 | 44 | 54 | 43 |
| 445.3 | 60 | 19 | 137 | -51 | 91 | -34 |
| 446.6 | 25 | 12 | 46 | 24 | -34 | -17 |
| 448.8 | 55 | 250 | 6 | 37 | 17 | 117 |
| 452.7 | 8 | 57 | 2 | -10 | -4 | 22 |
| 453.0 | 1 | 5 | 19 | 9 | -4 | -2 |
| 456.9 | 21 | 29 | 50 | 38 | 33 | 25 |
| 458.3 | 66 | 0 | 6 | 0 | 20 | -2 |
| 472.6 | 465 | 124 | 167 | 144 | 279 | 240 |
| 686.2 | 72208 | 40211 | 62621 | 50180 | -67244 | -53885 |
| 700.7 | 35484 | 4720 | 69270 | 18082 | -49578 | -12942 |
| 709.1 | 7590 | 20686 | 1160 | -4898 | 2967 | -12530 |
| 713.1 | 33407 | 23003 | 30491 | 26484 | -31916 | -27721 |
| 714.3 | 4323 | 153950 | 133472 | -143346 | 24020 | -25797 |
| 716.9 | 39 | 543 | 1710 | -964 | 260 | -146 |
| 719.8 | 5320 | 18298 | 5678 | -10193 | 5496 | -9867 |
| 722.5 | 8790 | 1024 | 4679 | 2189 | -6413 | -3001 |
| 725.5 | 26 | 1248 | 4308 | -2319 | -333 | 179 |
| 726.5 | 1295 | 916 | 4366 | 1999 | -2377 | -1089 |
| 730.8 | 798 | 420 | 1703 | 846 | -1166 | -579 |
| 731.2 | 3450 | 1693 | 1188 | 1418 | -2025 | -2417 |
| 735.0 | 294 | 9585 | 8706 | -9135 | 1599 | -1678 |
| 739.1 | 0 | 277 | 3387 | -968 | -11 | 3 |
| 743.2 | 2604 | 5709 | 73 | -646 | 436 | -3856 |
| 746.4 | 56 | 9264 | 7215 | -8176 | 638 | -723 |
| 747.2 | 1006 | 5840 | 5834 | -5837 | 2422 | -2424 |
| 750.5 | 1026 | 7170 | 5167 | -6087 | 2303 | -2712 |
| 754.2 | 38 | 72 | 28 | 45 | -33 | -52 |
| 759.0 | 321 | 317 | 1 | -19 | 20 | -319 |
| 762.6 | 5 | 1555 | 862 | -1158 | 67 | -90 |
| 768.6 | 59 | 220 | 190 | -205 | 106 | -114 |
| 774.3 | 55 | 18 | 12 | 15 | 25 | 32 |
| 781.2 | 33 | 20 | 38 | -27 | 36 | -25 |
| 793.4 | 34100 | 6704 | 18161 | 11034 | 24886 | 15120 |
| 798.6 | 2170 | 234 | 622 | 382 | 1162 | 713 |
| 799.1 | 1513 | 76 | 737 | 236 | 1056 | 339 |
| 800.0 | 31 | 311 | 191 | 243 | 76 | 97 |
| 801.8 | 3216 | 371 | 932 | 588 | 1731 | 1092 |
| 803.6 | 708 | 3 | 540 | -42 | 619 | -48 |
| 806.4 | 33 | 61 | 238 | 121 | -89 | -45 |
| 807.0 | 511 | 27 | 40 | -33 | 143 | -117 |
| 807.4 | 415 | 40 | 115 | 67 | 219 | 128 |
| 809.5 | 112 | 208 | 421 | -296 | 217 | -152 |
| 812.0 | 231 | 3018 | 779 | -1533 | -425 | 835 |
| 813.4 | 237 | 833 | 19 | 127 | 68 | 444 |
| ε∞ | 3.350 | 3.482 | 3.521 | -0.120 | -0.068 | -0.139 |

Each line is a damped oscillator, which adds S/(ω₀² − ω² − iγω) to ε∞. A harmonic calculation gives no γ, so for drawing and tabulating the curves it is set to 3 cm⁻¹ plus 2% of ω₀, which is a setting and not a result. The peaks' heights rest on that, and their areas don't. With the complex index N = √ε, the reflectivity at normal incidence is |(N − 1)/(N + 1)|² and the absorption coefficient is 4πω Im N, with ω in cm⁻¹. Where a line is strong enough for its longitudinal frequency to lie well above it compared with the damping, the real part of the permittivity along its polarisation is negative over much of the range between the two, so light of that polarisation is strongly reflected there (a reststrahlen band), with a peak reflectivity that depends on the assumed damping. The permittivity has off-diagonal entries, which mix the polarisations, so these curves from its diagonal are approximate.

| cm⁻¹ | ε xx (real, imaginary) | ε yy (real, imaginary) | ε zz (real, imaginary) | Reflectivity along x, y, z (%) | Mean absorption (cm⁻¹) |
| --- | --- | --- | --- | --- | --- |
| 10 | 12.65, 0.07 | 11.51, 0.05 | 15.27, 0.11 | 31.5 29.7 35.1 | 1.32 |
| 20 | 13.19, 0.18 | 11.90, 0.13 | 16.17, 0.29 | 32.3 30.3 36.2 | 6.57 |
| 30 | 14.64, 0.59 | 12.80, 0.31 | 18.59, 0.89 | 34.3 31.7 38.9 | 28.1 |
| 40 | 15.85, 1.32 | 14.56, 0.84 | 25.78, 5.08 | 35.9 34.2 45.5 | 129 |
| 50 | 22.77, 13.94 | 21.68, 11.63 | 8.06, 8.52 | 47.2 45.4 33.8 | 830 |
| 60 | 7.94, 4.22 | 7.41, 2.45 | 10.72, 11.59 | 26.4 23.0 39.5 | 694 |
| 70 | 9.69, 2.41 | 11.90, 2.96 | 8.03, 3.54 | 27.3 31.2 25.5 | 417 |
| 80 | 12.38, 4.87 | 9.48, 4.09 | 10.48, 2.85 | 33.2 28.6 29.0 | 592 |
| 90 | 12.14, 6.06 | 10.22, 6.00 | 13.70, 4.80 | 34.0 31.8 34.8 | 900 |
| 100 | 14.64, 7.00 | 9.20, 7.64 | 15.70, 10.72 | 37.4 33.2 41.2 | 1404 |
| 110 | 7.61, 13.68 | 8.45, 4.29 | 3.43, 10.59 | 41.9 27.3 38.4 | 2158 |
| 120 | 10.54, 10.24 | 12.34, 5.94 | 6.99, 5.47 | 37.7 34.1 27.4 | 1627 |
| 130 | -4.50, 8.68 | 6.77, 15.37 | 7.85, 8.90 | 53.7 44.3 34.4 | 3445 |
| 140 | 5.16, 5.95 | -3.28, 5.84 | 8.86, 6.69 | 27.0 49.3 31.4 | 2614 |
| 150 | -1.00, 13.80 | 1.63, 2.79 | 2.07, 17.36 | 49.1 15.1 49.4 | 4017 |
| 160 | -2.77, 7.38 | 3.85, 5.24 | -0.37, 10.00 | 47.1 24.5 43.0 | 3845 |
| 170 | -0.08, 2.61 | 1.79, 2.22 | -1.05, 3.10 | 23.2 11.7 33.9 | 2392 |
| 180 | 4.17, 4.57 | 5.04, 2.29 | 4.37, 4.08 | 22.5 17.4 21.1 | 1809 |
| 190 | -2.79, 7.83 | 1.98, 5.85 | -0.09, 7.41 | 47.4 28.0 37.5 | 4569 |
| 200 | -0.67, 3.14 | 3.44, 2.43 | 1.51, 4.01 | 30.2 14.3 21.7 | 2674 |
| 210 | -0.44, 1.14 | 5.92, 2.06 | 2.23, 2.64 | 28.0 19.1 13.9 | 1859 |
| 220 | 0.53, 0.82 | 8.75, 6.33 | 5.16, 4.00 | 6.5 30.7 21.8 | 2132 |
| 230 | 1.18, 0.65 | -5.52, 9.38 | -3.88, 5.70 | 2.2 56.8 52.6 | 5274 |
| 240 | 1.72, 0.23 | -1.58, 1.41 | -0.76, 0.98 | 2.0 50.0 39.2 | 2464 |
| 250 | 2.24, 0.15 | 0.56, 0.55 | 0.85, 0.43 | 4.0 4.2 1.4 | 638 |
| 260 | 2.62, 0.12 | 1.64, 0.31 | 1.75, 0.27 | 5.6 1.8 2.1 | 284 |
| 270 | 2.94, 0.11 | 2.31, 0.22 | 2.35, 0.20 | 7.0 4.4 4.5 | 190 |
| 280 | 3.22, 0.10 | 2.81, 0.17 | 2.83, 0.16 | 8.1 6.4 6.5 | 151 |
| 290 | 3.48, 0.10 | 3.20, 0.15 | 3.22, 0.15 | 9.2 8.0 8.1 | 134 |
| 300 | 3.74, 0.11 | 3.54, 0.14 | 3.58, 0.15 | 10.1 9.4 9.5 | 130 |
| 310 | 4.00, 0.12 | 3.86, 0.14 | 3.93, 0.16 | 11.1 10.6 10.9 | 137 |
| 320 | 4.28, 0.15 | 4.17, 0.15 | 4.29, 0.18 | 12.2 11.8 12.2 | 156 |
| 330 | 4.63, 0.20 | 4.52, 0.19 | 4.72, 0.24 | 13.4 13.0 13.7 | 201 |
| 340 | 5.11, 0.33 | 4.95, 0.27 | 5.30, 0.39 | 15.0 14.5 15.6 | 313 |
| 350 | 5.92, 0.91 | 5.59, 0.60 | 6.21, 1.07 | 17.8 16.6 18.7 | 772 |
| 360 | 5.12, 2.60 | 5.40, 1.81 | 5.29, 2.56 | 18.3 17.4 18.6 | 2239 |
| 370 | 3.95, 1.94 | 5.08, 1.46 | 4.80, 2.49 | 13.9 16.0 17.3 | 2087 |
| 380 | 4.71, 1.20 | 6.09, 1.34 | 5.53, 2.32 | 14.5 18.6 18.6 | 1635 |
| 390 | 5.09, 1.73 | 6.86, 3.28 | 6.44, 3.82 | 16.5 23.1 23.3 | 2796 |
| 400 | 4.71, 2.00 | 2.63, 5.72 | 0.94, 7.18 | 15.9 26.7 34.1 | 5997 |
| 410 | 5.85, 1.31 | 3.15, 1.69 | 1.06, 1.78 | 17.9 11.0 10.2 | 2473 |
| 420 | 8.27, 2.64 | 5.37, 1.87 | 2.91, 1.20 | 24.9 17.4 8.7 | 2101 |
| 430 | 9.35, 11.64 | 6.43, 6.94 | 3.83, 3.22 | 39.1 30.0 17.6 | 6605 |
| 440 | -4.19, 6.75 | -1.17, 4.25 | 0.85, 1.88 | 53.1 36.0 11.8 | 9051 |
| 450 | -1.57, 1.82 | 0.30, 1.26 | 1.77, 0.61 | 45.0 12.5 3.1 | 4417 |
| 460 | 0.12, 0.80 | 1.42, 0.55 | 2.40, 0.32 | 14.1 2.0 4.9 | 1768 |
| 470 | 1.03, 0.50 | 2.08, 0.34 | 2.81, 0.23 | 1.4 3.6 6.5 | 838 |
| 480 | 1.55, 0.32 | 2.50, 0.23 | 3.09, 0.17 | 1.6 5.2 7.6 | 497 |
| 490 | 1.97, 0.22 | 2.83, 0.17 | 3.33, 0.14 | 2.9 6.5 8.6 | 339 |
| 500 | 2.28, 0.17 | 3.08, 0.14 | 3.54, 0.12 | 4.2 7.5 9.4 | 266 |
| 510 | 2.53, 0.14 | 3.29, 0.12 | 3.72, 0.11 | 5.2 8.4 10.1 | 226 |
| 520 | 2.74, 0.12 | 3.48, 0.11 | 3.89, 0.11 | 6.1 9.1 10.7 | 204 |
| 530 | 2.92, 0.11 | 3.65, 0.11 | 4.05, 0.11 | 6.9 9.8 11.3 | 192 |
| 540 | 3.09, 0.10 | 3.81, 0.11 | 4.21, 0.11 | 7.6 10.4 11.9 | 188 |
| 550 | 3.24, 0.10 | 3.96, 0.11 | 4.37, 0.12 | 8.2 11.0 12.4 | 191 |
| 560 | 3.39, 0.10 | 4.12, 0.11 | 4.53, 0.13 | 8.8 11.5 13.0 | 198 |
| 570 | 3.54, 0.10 | 4.28, 0.12 | 4.71, 0.14 | 9.4 12.1 13.6 | 212 |
| 580 | 3.69, 0.11 | 4.44, 0.13 | 4.90, 0.15 | 9.9 12.7 14.3 | 232 |
| 590 | 3.85, 0.12 | 4.62, 0.15 | 5.10, 0.18 | 10.5 13.3 14.9 | 260 |
| 600 | 4.02, 0.14 | 4.82, 0.17 | 5.34, 0.21 | 11.2 14.0 15.7 | 298 |
| 610 | 4.21, 0.17 | 5.05, 0.20 | 5.62, 0.25 | 11.9 14.8 16.6 | 351 |
| 620 | 4.44, 0.20 | 5.32, 0.24 | 5.95, 0.30 | 12.7 15.6 17.5 | 425 |
| 630 | 4.72, 0.26 | 5.64, 0.30 | 6.35, 0.39 | 13.7 16.6 18.7 | 531 |
| 640 | 5.08, 0.36 | 6.05, 0.40 | 6.88, 0.52 | 14.9 17.9 20.1 | 693 |
| 650 | 5.57, 0.52 | 6.58, 0.55 | 7.58, 0.74 | 16.5 19.4 22.0 | 958 |
| 660 | 6.29, 0.87 | 7.32, 0.84 | 8.58, 1.16 | 18.8 21.4 24.4 | 1450 |
| 670 | 7.42, 1.76 | 8.41, 1.49 | 10.11, 2.17 | 22.3 24.2 27.9 | 2570 |
| 680 | 8.44, 4.85 | 9.66, 3.49 | 11.84, 5.33 | 28.1 28.2 33.0 | 6019 |
| 690 | 3.91, 6.98 | 8.24, 5.21 | 9.21, 8.52 | 29.7 28.4 34.5 | 10380 |
| 700 | 2.95, 6.11 | 10.20, 6.49 | 8.46, 11.31 | 27.7 32.4 38.5 | 11844 |
| 710 | 1.52, 5.92 | 8.95, 14.93 | 5.28, 15.03 | 29.1 43.4 44.4 | 17486 |
| 720 | -0.54, 4.33 | -4.06, 12.88 | -4.95, 12.14 | 31.9 53.9 55.5 | 22722 |
| 730 | -0.41, 2.35 | -3.66, 5.72 | -4.40, 5.86 | 26.0 51.4 55.0 | 18009 |
| 740 | 0.35, 1.38 | -2.09, 4.00 | -2.92, 3.79 | 12.6 42.9 49.9 | 13987 |
| 750 | 0.89, 0.97 | -2.10, 3.18 | -2.37, 2.80 | 4.9 44.5 48.7 | 12308 |
| 760 | 1.46, 0.69 | -1.50, 1.66 | -1.53, 1.52 | 2.6 45.6 47.7 | 9564 |
| 770 | 2.05, 0.68 | -0.61, 0.98 | -0.53, 1.02 | 4.3 34.7 31.7 | 6732 |
| 780 | 2.66, 1.08 | 0.15, 0.74 | 0.32, 0.99 | 7.6 13.3 10.5 | 4811 |
| 790 | 2.59, 2.44 | 0.61, 0.86 | 0.67, 1.57 | 13.0 5.9 10.8 | 6246 |
| 800 | 0.75, 2.19 | 0.63, 0.76 | 0.02, 1.35 | 14.5 5.0 17.4 | 7116 |
| 810 | 0.66, 1.00 | 0.83, 0.62 | 0.21, 0.73 | 6.6 2.6 11.6 | 4639 |
| 820 | 1.04, 0.48 | 0.94, 0.40 | 0.56, 0.42 | 1.3 1.0 3.4 | 2393 |
| 830 | 1.37, 0.28 | 1.19, 0.24 | 0.88, 0.27 | 0.9 0.5 0.6 | 1301 |
| 840 | 1.60, 0.19 | 1.40, 0.18 | 1.14, 0.20 | 1.5 0.8 0.3 | 857 |
| 850 | 1.77, 0.14 | 1.58, 0.14 | 1.34, 0.16 | 2.1 1.4 0.6 | 630 |
| 860 | 1.91, 0.11 | 1.72, 0.11 | 1.50, 0.13 | 2.6 1.9 1.1 | 493 |
| 870 | 2.02, 0.09 | 1.84, 0.10 | 1.64, 0.11 | 3.0 2.3 1.6 | 403 |
| 880 | 2.11, 0.07 | 1.95, 0.08 | 1.77, 0.10 | 3.4 2.7 2.0 | 338 |
| 890 | 2.19, 0.06 | 2.04, 0.07 | 1.87, 0.08 | 3.7 3.1 2.4 | 289 |
| 900 | 2.26, 0.05 | 2.12, 0.06 | 1.96, 0.07 | 4.0 3.4 2.8 | 252 |
| 910 | 2.32, 0.05 | 2.19, 0.06 | 2.05, 0.07 | 4.3 3.8 3.2 | 222 |
| 920 | 2.37, 0.04 | 2.26, 0.05 | 2.12, 0.06 | 4.5 4.0 3.5 | 198 |
| 930 | 2.42, 0.04 | 2.31, 0.05 | 2.19, 0.05 | 4.7 4.3 3.8 | 178 |
| 940 | 2.46, 0.03 | 2.37, 0.04 | 2.25, 0.05 | 4.9 4.5 4.0 | 161 |
| 950 | 2.50, 0.03 | 2.42, 0.04 | 2.31, 0.04 | 5.1 4.7 4.3 | 147 |

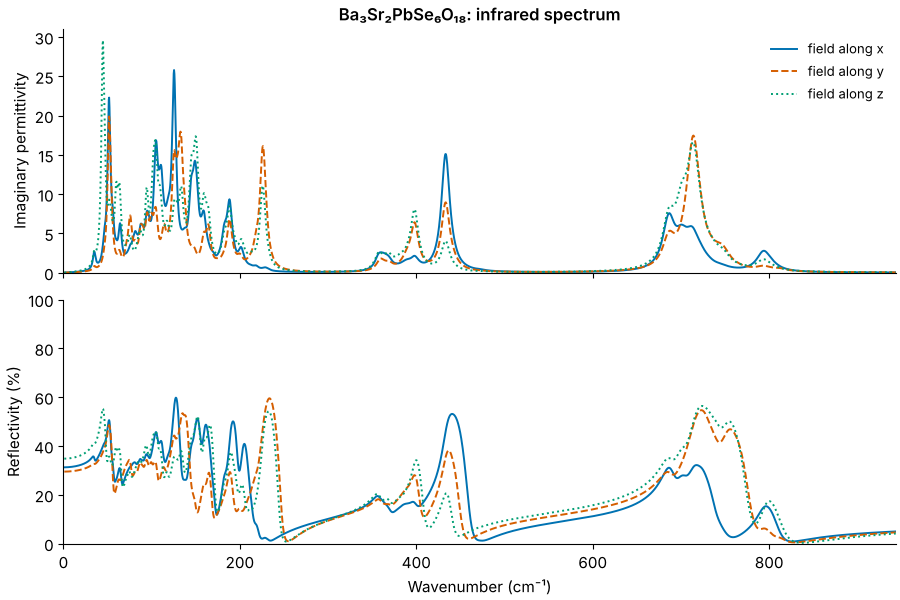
The imaginary permittivity (top) and the reflectivity at normal incidence (bottom) of ordering F1-24 (P1), for light polarised along each Cartesian axis. Each line has an assumed width of 3 cm⁻¹ plus 2% of its frequency.

Without damping, the widest bands of negative permittivity are 446–458 cm⁻¹ along x; 229–247 cm⁻¹ along y; 226–244 cm⁻¹ along z.

#### Error bars

The whole strength is 14431 ± 842 km/mol per formula unit. Worked out again, it changes by 841.1 with the Born charges raised by the program's estimate of their error. With the field's response in HSE06 instead it is 14271 km/mol per formula unit, which the error bar leaves out.

The error bars are numerical, and rounded up. They leave out the functional's own error, which is usually the larger, and all effects of temperature.

### Ordering F1-209 (P1)

#### The lines

A vibration absorbs infrared light if it moves charge. Its dipole p is the sum over the atoms of the Born charge times the mass-weighted eigenvector over the root of the mass. The modes are from r²SCAN+rVV10 and the Born charges from r²SCAN, both in our DFT code. A line's strength, averaged over directions, is 974.88 |p|² in km/mol of cells, with p in e/√amu. For the strongest, at 690 cm⁻¹ (A), that is 974.88 × 5.49706 = 5359.0 km/mol, or 2679.5 for each of the cell's 2 formula units.

| cm⁻¹ | µm | Symmetry | Strength (km/mol per formula unit) | Share of all (%) | Share along x, y, z (%) | Kinetic energy and motion |
| --- | --- | --- | --- | --- | --- | --- |
| 34.4 | 291.1 | A | 9.57 | 0.1 | 56 33 11 | Pb 53%, O 26% |
| 45.5 | 219.7 | A | 14.7 | 0.1 | 21 6 73 | Pb 38%, O 19%, Se 16% |
| 48.6 | 205.6 | A | 31.8 | 0.2 | 52 29 19 | Pb 52%, Ba 18% |
| 51.0 | 196.0 | A | 56.2 | 0.4 | 76 20 4 | Pb 64% |
| 53.8 | 186.0 | A | 17.6 | 0.1 | 2 94 4 | Pb 57% |
| 56.3 | 177.6 | A | 33.1 | 0.2 | 0 30 70 | Pb 45%, O 24% |
| 58.5 | 170.9 | A | 5.88 | 0.0 | 14 6 81 | Pb 40%, Ba 17%, O 17% |
| 62.2 | 160.7 | A | 7.89 | 0.1 | 6 56 38 | Pb 36%, Ba 22%, Se 19% |
| 63.2 | 158.2 | A | 3.34 | 0.0 | 36 45 19 | Ba 35%, Se 23%, O 20% |
| 64.9 | 154.0 | A | 1.42 | 0.0 | 40 40 19 | Ba 36%, Se 19%, Sr 17% |
| 68.9 | 145.1 | A | 5.72 | 0.0 | 0 6 93 | Ba 38%, Se 20%, Pb 16% |
| 69.7 | 143.5 | A | 8.48 | 0.1 | 73 5 21 | Se 30%, O 25%, Ba 21% |
| 70.7 | 141.5 | A | 18.3 | 0.1 | 7 51 42 | Se 28%, O 26%, Ba 21% |
| 73.8 | 135.4 | A | 12.2 | 0.1 | 10 38 52 | Ba 40%, Se 30%, O 21% |
| 74.4 | 134.4 | A | 9.57 | 0.1 | 11 67 22 | Ba 40%, Se 32% |
| 75.9 | 131.7 | A | 3.06 | 0.0 | 6 76 18 | Ba 43%, Se 25% |
| 76.6 | 130.6 | A | 4.79 | 0.0 | 71 0 29 | Se 31%, Ba 28%, Sr 19% |
| 78.6 | 127.2 | A | 11.8 | 0.1 | 62 31 7 | Ba 32%, Se 31%, O 21% |
| 79.4 | 126.0 | A | 20.9 | 0.1 | 37 42 21 | Ba 40%, Se 23%, O 18% |
| 82.0 | 121.9 | A | 17.7 | 0.1 | 29 23 48 | Ba 40%, Se 27%, O 18% |
| 83.2 | 120.2 | A | 13.4 | 0.1 | 36 22 42 | Ba 34%, Se 30%, O 25% |
| 83.7 | 119.4 | A | 12.4 | 0.1 | 98 0 2 | Ba 33%, Se 27%, O 21% |
| 85.0 | 117.7 | A | 19.2 | 0.1 | 43 53 4 | Ba 28%, Se 26%, Sr 25% |
| 87.3 | 114.6 | A | 29.9 | 0.2 | 35 36 30 | Ba 32%, Se 26%, O 19% |
| 87.7 | 114.0 | A | 31.0 | 0.2 | 59 14 28 | Se 31%, Ba 25%, O 23% |
| 87.8 | 113.8 | A | 44.3 | 0.3 | 2 11 87 | Ba 31%, Se 29%, O 24% |
| 91.1 | 109.8 | A | 13.0 | 0.1 | 22 75 3 | Ba 48%, Se 28%, O 17% |
| 92.1 | 108.6 | A | 4.64 | 0.0 | 7 77 16 | Ba 26%, Sr 25%, Se 24% |
| 93.7 | 106.7 | A | 2.09 | 0.0 | 78 0 22 | Se 38%, O 27%, Sr 17% |
| 96.5 | 103.6 | A | 14.5 | 0.1 | 64 16 20 | Se 46%, O 25%; shifts SeO₃ groups |
| 98.3 | 101.7 | A | 23.6 | 0.2 | 26 52 22 | Se 40%, O 28%, Ba 23%; shifts SeO₃ groups |
| 99.8 | 100.2 | A | 12.7 | 0.1 | 31 67 2 | Se 43%, O 21%, Ba 20%; shifts SeO₃ groups |
| 100.5 | 99.5 | A | 51.6 | 0.4 | 71 2 27 | Ba 32%, Se 29%, O 24% |
| 101.4 | 98.6 | A | 1.92 | 0.0 | 55 36 9 | Se 33%, Ba 27%, O 20% |
| 104.3 | 95.9 | A | 38.5 | 0.3 | 2 41 58 | Se 31%, Ba 28%, O 26% |
| 104.5 | 95.7 | A | 7.01 | 0.0 | 0 73 27 | Ba 34%, Se 29%, O 22% |
| 107.4 | 93.1 | A | 47.1 | 0.3 | 20 23 57 | Se 34%, O 26%, Ba 20% |
| 108.7 | 92.0 | A | 32.8 | 0.2 | 89 9 3 | Sr 31%, Se 30%, O 21% |
| 111.0 | 90.1 | A | 20.9 | 0.1 | 28 29 43 | Se 37%, O 30%, Ba 25% |
| 112.1 | 89.2 | A | 30.7 | 0.2 | 3 36 61 | Se 42%, O 24%, Sr 21% |
| 113.3 | 88.2 | A | 17.6 | 0.1 | 14 4 82 | Se 44%, O 28%, Ba 18%; shifts SeO₃ groups |
| 115.9 | 86.3 | A | 4.16 | 0.0 | 5 86 9 | Ba 35%, O 25%, Se 23% |
| 116.7 | 85.7 | A | 6.94 | 0.0 | 93 3 4 | Se 31%, Ba 29%, O 24% |
| 117.6 | 85.1 | A | 53.5 | 0.4 | 87 12 1 | Se 36%, Ba 27%, O 24% |
| 119.0 | 84.0 | A | 29.7 | 0.2 | 28 1 71 | Se 33%, Ba 31%, O 19% |
| 120.7 | 82.9 | A | 90.2 | 0.6 | 27 34 39 | Ba 39%, Se 30%, O 26% |
| 121.7 | 82.2 | A | 16.6 | 0.1 | 0 1 99 | Ba 38%, O 23%, Se 23% |
| 122.1 | 81.9 | A | 24.4 | 0.2 | 1 2 97 | Se 33%, Ba 27%, O 22% |
| 125.8 | 79.5 | A | 71.8 | 0.5 | 62 0 38 | Se 33%, O 29%, Sr 22% |
| 128.0 | 78.1 | A | 9.35 | 0.1 | 77 1 22 | Se 37%, O 28%, Ba 19% |
| 129.5 | 77.2 | A | 21.9 | 0.2 | 33 45 21 | O 41%, Se 30%, Ba 19% |
| 130.3 | 76.8 | A | 25.8 | 0.2 | 7 83 10 | Se 47%, O 30%; shifts SeO₃ groups |
| 131.5 | 76.0 | A | 92.5 | 0.6 | 43 57 0 | Se 36%, O 26%, Ba 24% |
| 132.5 | 75.5 | A | 26.0 | 0.2 | 30 12 58 | Se 46%, O 25%, Sr 16%; shifts SeO₃ groups |
| 134.5 | 74.4 | A | 74.5 | 0.5 | 0 52 47 | Se 44%, O 26%, Sr 16%; shifts SeO₃ groups |
| 135.2 | 74.0 | A | 98.3 | 0.7 | 0 56 44 | Se 40%, O 32%, Ba 18% |
| 136.3 | 73.4 | A | 45.0 | 0.3 | 32 55 13 | Se 48%, O 31%; shifts SeO₃ groups |
| 137.9 | 72.5 | A | 10.6 | 0.1 | 12 88 0 | Se 45%, O 24%, Sr 20% |
| 138.9 | 72.0 | A | 22.0 | 0.2 | 13 5 82 | Se 44%, O 31%, Ba 15%; shifts SeO₃ groups |
| 141.2 | 70.8 | A | 22.1 | 0.2 | 49 12 40 | Se 45%, O 31%, Ba 16%; shifts SeO₃ groups |
| 142.6 | 70.1 | A | 58.7 | 0.4 | 29 0 70 | Se 41%, O 29% |
| 143.4 | 69.8 | A | 44.5 | 0.3 | 34 5 62 | Se 38%, O 31%, Ba 17% |
| 144.4 | 69.2 | A | 4.55 | 0.0 | 19 41 39 | Se 49%, O 28%; shifts SeO₃ groups |
| 146.1 | 68.5 | A | 10.2 | 0.1 | 87 6 7 | Se 38%, O 31%, Ba 18%; shifts SeO₃ groups |
| 147.7 | 67.7 | A | 18.8 | 0.1 | 29 65 6 | Se 39%, O 28%, Sr 23% |
| 148.6 | 67.3 | A | 5.68 | 0.0 | 28 60 12 | Se 28%, O 27%, Sr 23% |
| 150.8 | 66.3 | A | 1.12 | 0.0 | 28 43 29 | Se 38%, O 24%, Ba 22% |
| 152.0 | 65.8 | A | 196 | 1.4 | 48 4 48 | Se 35%, Sr 30%, O 24% |
| 152.7 | 65.5 | A | 27.8 | 0.2 | 32 1 67 | O 38%, Se 34%, Sr 18% |
| 154.5 | 64.7 | A | 2.12 | 0.0 | 72 3 25 | O 58%, Se 22% |
| 158.2 | 63.2 | A | 23.4 | 0.2 | 9 4 87 | O 56%, Se 24% |
| 158.8 | 63.0 | A | 43.6 | 0.3 | 19 34 47 | O 58%, Sr 24% |
| 160.8 | 62.2 | A | 3.19 | 0.0 | 6 74 20 | O 67%, Sr 17%; turns SeO₃ groups |
| 162.4 | 61.6 | A | 46.8 | 0.3 | 59 41 0 | O 39%, Sr 27%, Se 19% |
| 165.1 | 60.6 | A | 46.9 | 0.3 | 39 3 58 | O 60%, Se 21% |
| 165.9 | 60.3 | A | 17.0 | 0.1 | 76 1 23 | O 73%, Se 16%; turns SeO₃ groups |
| 171.2 | 58.4 | A | 0.309 | 0.0 | 77 2 22 | O 73%; turns SeO₃ groups |
| 173.3 | 57.7 | A | 25.2 | 0.2 | 11 45 45 | O 85%; turns SeO₃ groups |
| 176.3 | 56.7 | A | 52.7 | 0.4 | 52 6 42 | O 82%; turns SeO₃ groups |
| 178.1 | 56.1 | A | 12.3 | 0.1 | 21 10 68 | O 77%; turns SeO₃ groups |
| 180.5 | 55.4 | A | 60.5 | 0.4 | 35 14 50 | O 80%; turns SeO₃ groups |
| 183.4 | 54.5 | A | 52.7 | 0.4 | 43 32 24 | O 88%; turns SeO₃ groups |
| 184.6 | 54.2 | A | 2.67 | 0.0 | 1 86 13 | O 86%; turns SeO₃ groups |
| 188.2 | 53.1 | A | 3.07 | 0.0 | 83 10 6 | O 88%; turns SeO₃ groups |
| 189.7 | 52.7 | A | 113 | 0.8 | 45 24 31 | O 87%; turns SeO₃ groups |
| 192.1 | 52.1 | A | 11.4 | 0.1 | 25 6 69 | O 87%; turns SeO₃ groups |
| 192.8 | 51.9 | A | 37.1 | 0.3 | 46 53 1 | O 80%; turns SeO₃ groups |
| 194.9 | 51.3 | A | 42.2 | 0.3 | 52 1 47 | O 85%; turns SeO₃ groups |
| 197.0 | 50.8 | A | 0.486 | 0.0 | 42 44 15 | O 85%; turns SeO₃ groups |
| 198.3 | 50.4 | A | 5.85 | 0.0 | 16 5 79 | O 92%; turns SeO₃ groups |
| 200.4 | 49.9 | A | 3.85 | 0.0 | 1 20 79 | O 92%; turns SeO₃ groups |
| 201.7 | 49.6 | A | 15.1 | 0.1 | 28 1 71 | O 88%; turns SeO₃ groups |
| 204.3 | 49.0 | A | 31.2 | 0.2 | 2 76 22 | O 90%; turns SeO₃ groups |
| 205.9 | 48.6 | A | 64.0 | 0.4 | 31 0 69 | O 91%; turns SeO₃ groups |
| 209.9 | 47.6 | A | 20.1 | 0.1 | 23 4 73 | O 92%; turns SeO₃ groups |
| 210.7 | 47.5 | A | 41.8 | 0.3 | 11 88 1 | O 91%; turns SeO₃ groups |
| 211.7 | 47.2 | A | 11.1 | 0.1 | 26 74 0 | O 93%; turns SeO₃ groups |
| 212.6 | 47.0 | A | 7.97 | 0.1 | 21 45 34 | O 93%; turns SeO₃ groups |
| 215.0 | 46.5 | A | 4.31 | 0.0 | 9 18 73 | O 91%; turns SeO₃ groups |
| 218.2 | 45.8 | A | 7.90 | 0.1 | 1 90 10 | O 93%; turns SeO₃ groups |
| 225.6 | 44.3 | A | 48.7 | 0.3 | 8 73 19 | O 93%; turns SeO₃ groups |
| 227.2 | 44.0 | A | 24.7 | 0.2 | 10 87 3 | O 93%; turns SeO₃ groups |
| 228.1 | 43.8 | A | 295 | 2.0 | 0 63 36 | O 93%; turns SeO₃ groups |
| 228.7 | 43.7 | A | 37.9 | 0.3 | 3 28 69 | O 94%; turns SeO₃ groups |
| 233.3 | 42.9 | A | 9.48 | 0.1 | 1 66 33 | O 95%; turns SeO₃ groups |
| 350.4 | 28.5 | A | 1.14 | 0.0 | 18 52 30 | O 91%; bends SeO₃ groups |
| 354.2 | 28.2 | A | 55.1 | 0.4 | 50 2 47 | O 90%; bends SeO₃ groups |
| 359.2 | 27.8 | A | 141 | 1.0 | 47 31 22 | O 90%; bends SeO₃ groups |
| 362.1 | 27.6 | A | 44.3 | 0.3 | 16 57 27 | O 90%; bends SeO₃ groups |
| 364.5 | 27.4 | A | 4.72 | 0.0 | 36 48 16 | O 90%; bends SeO₃ groups |
| 366.7 | 27.3 | A | 36.2 | 0.3 | 22 17 61 | O 90%; bends SeO₃ groups |
| 369.2 | 27.1 | A | 20.8 | 0.1 | 46 16 38 | O 91%; bends SeO₃ groups |
| 370.6 | 27.0 | A | 2.12 | 0.0 | 4 4 92 | O 91%; bends SeO₃ groups |
| 373.1 | 26.8 | A | 4.83 | 0.0 | 38 30 32 | O 91%; bends SeO₃ groups |
| 376.5 | 26.6 | A | 11.9 | 0.1 | 45 11 44 | O 91%; bends SeO₃ groups |
| 378.8 | 26.4 | A | 26.1 | 0.2 | 1 0 99 | O 91%; bends SeO₃ groups |
| 379.5 | 26.4 | A | 26.7 | 0.2 | 43 1 56 | O 91%; bends SeO₃ groups |
| 381.6 | 26.2 | A | 9.92 | 0.1 | 0 18 82 | O 91%; bends SeO₃ groups |
| 382.1 | 26.2 | A | 25.2 | 0.2 | 25 29 45 | O 91%; bends SeO₃ groups |
| 383.9 | 26.0 | A | 41.5 | 0.3 | 20 26 54 | O 91%; bends SeO₃ groups |
| 386.3 | 25.9 | A | 4.05 | 0.0 | 19 80 0 | O 91%; bends SeO₃ groups |
| 388.7 | 25.7 | A | 9.81 | 0.1 | 28 19 53 | O 91%; bends SeO₃ groups |
| 389.9 | 25.6 | A | 7.64 | 0.1 | 19 33 48 | O 91%; bends SeO₃ groups |
| 391.7 | 25.5 | A | 125 | 0.9 | 17 29 54 | O 92%; bends SeO₃ groups |
| 394.0 | 25.4 | A | 30.5 | 0.2 | 1 60 40 | O 92%; bends SeO₃ groups |
| 398.2 | 25.1 | A | 404 | 2.8 | 8 39 53 | O 91%; bends SeO₃ groups |
| 401.5 | 24.9 | A | 103 | 0.7 | 8 48 44 | O 92%; bends SeO₃ groups |
| 405.6 | 24.7 | A | 16.0 | 0.1 | 29 30 41 | O 93%; bends SeO₃ groups |
| 410.6 | 24.4 | A | 2.15 | 0.0 | 14 11 75 | O 92%; bends SeO₃ groups |
| 432.7 | 23.1 | A | 1264 | 8.8 | 56 30 14 | O 74%, Se 26%; bends SeO₃ groups |
| 440.1 | 22.7 | A | 99.2 | 0.7 | 50 36 14 | O 78%, Se 22%; bends SeO₃ groups |
| 442.4 | 22.6 | A | 16.4 | 0.1 | 33 65 2 | O 79%, Se 21%; bends SeO₃ groups |
| 443.3 | 22.6 | A | 1.56 | 0.0 | 41 55 4 | O 78%, Se 21%; bends SeO₃ groups |
| 445.2 | 22.5 | A | 1.77 | 0.0 | 24 5 70 | O 78%, Se 22%; bends SeO₃ groups |
| 446.9 | 22.4 | A | 1.60 | 0.0 | 10 22 68 | O 80%, Se 20%; bends SeO₃ groups |
| 447.8 | 22.3 | A | 4.26 | 0.0 | 79 3 18 | O 79%, Se 21%; bends SeO₃ groups |
| 451.9 | 22.1 | A | 2.57 | 0.0 | 47 51 2 | O 80%, Se 19%; bends SeO₃ groups |
| 453.8 | 22.0 | A | 0.221 | 0.0 | 4 0 96 | O 81%, Se 19%; bends SeO₃ groups |
| 455.2 | 22.0 | A | 1.25 | 0.0 | 97 2 1 | O 81%, Se 19%; bends SeO₃ groups |
| 458.7 | 21.8 | A | 3.82 | 0.0 | 33 36 32 | O 81%, Se 18%; bends SeO₃ groups |
| 472.9 | 21.1 | A | 0.659 | 0.0 | 64 11 26 | O 84%, Se 15%; bends SeO₃ groups |
| 690.3 | 14.5 | A | 2679 | 18.6 | 44 27 28 | O 80%, Se 19%; stretches Se–O out of phase |
| 700.0 | 14.3 | A | 52.5 | 0.4 | 42 26 33 | O 81%, Se 19%; stretches Se–O out of phase |
| 710.5 | 14.1 | A | 749 | 5.2 | 4 11 85 | O 81%, Se 19%; stretches Se–O out of phase |
| 714.8 | 14.0 | A | 660 | 4.6 | 32 1 68 | O 81%, Se 19%; stretches Se–O out of phase |
| 717.1 | 13.9 | A | 1601 | 11.1 | 1 48 51 | O 81%, Se 19%; stretches Se–O out of phase |
| 718.6 | 13.9 | A | 129 | 0.9 | 1 40 59 | O 81%, Se 19%; stretches Se–O out of phase |
| 720.4 | 13.9 | A | 404 | 2.8 | 18 74 8 | O 81%, Se 19%; stretches Se–O out of phase |
| 723.2 | 13.8 | A | 442 | 3.1 | 29 70 1 | O 81%, Se 19%; stretches Se–O out of phase |
| 725.2 | 13.8 | A | 383 | 2.7 | 4 55 40 | O 81%, Se 19%; stretches Se–O out of phase |
| 727.6 | 13.7 | A | 451 | 3.1 | 1 62 37 | O 81%, Se 19%; stretches Se–O out of phase |
| 729.6 | 13.7 | A | 92.0 | 0.6 | 6 47 47 | O 81%, Se 19%; stretches Se–O out of phase |
| 731.4 | 13.7 | A | 116 | 0.8 | 22 1 77 | O 81%, Se 19%; stretches Se–O out of phase |
| 734.1 | 13.6 | A | 16.9 | 0.1 | 40 55 5 | O 82%, Se 18%; stretches Se–O out of phase |
| 737.7 | 13.6 | A | 26.0 | 0.2 | 8 0 92 | O 81%, Se 19%; stretches Se–O out of phase |
| 740.7 | 13.5 | A | 27.8 | 0.2 | 18 1 82 | O 81%, Se 19%; stretches Se–O out of phase |
| 744.2 | 13.4 | A | 73.8 | 0.5 | 20 79 2 | O 82%, Se 18%; stretches Se–O out of phase |
| 746.4 | 13.4 | A | 57.3 | 0.4 | 5 61 34 | O 81%, Se 18%; stretches Se–O out of phase |
| 752.2 | 13.3 | A | 8.83 | 0.1 | 1 99 0 | O 82%, Se 18%; stretches Se–O out of phase |
| 753.0 | 13.3 | A | 28.5 | 0.2 | 0 17 83 | O 82%, Se 18%; stretches Se–O out of phase |
| 759.8 | 13.2 | A | 3.56 | 0.0 | 85 3 12 | O 82%, Se 18%; stretches Se–O out of phase |
| 762.8 | 13.1 | A | 13.9 | 0.1 | 50 43 7 | O 82%, Se 18%; stretches Se–O out of phase |
| 768.0 | 13.0 | A | 20.5 | 0.1 | 14 64 23 | O 83%, Se 16%; stretches Se–O |
| 773.6 | 12.9 | A | 4.09 | 0.0 | 72 15 13 | O 83%, Se 16%; stretches Se–O |
| 780.6 | 12.8 | A | 8.63 | 0.1 | 2 97 1 | O 83%, Se 17%; stretches Se–O |
| 791.1 | 12.6 | A | 293 | 2.0 | 56 7 37 | O 88%; stretches Se–O symmetrically |
| 795.5 | 12.6 | A | 270 | 1.9 | 57 14 29 | O 89%; stretches Se–O symmetrically |
| 798.7 | 12.5 | A | 58.6 | 0.4 | 57 25 18 | O 88%; stretches Se–O |
| 800.0 | 12.5 | A | 5.49 | 0.0 | 46 17 37 | O 88%; stretches Se–O symmetrically |
| 803.2 | 12.4 | A | 13.2 | 0.1 | 75 5 19 | O 89%; stretches Se–O symmetrically |
| 803.8 | 12.4 | A | 5.66 | 0.0 | 57 16 27 | O 88%; stretches Se–O symmetrically |
| 805.5 | 12.4 | A | 33.5 | 0.2 | 46 16 38 | O 88%; stretches Se–O symmetrically |
| 807.0 | 12.4 | A | 4.84 | 0.0 | 48 16 36 | O 89%; stretches Se–O symmetrically |
| 807.3 | 12.4 | A | 2.64 | 0.0 | 36 64 1 | O 88%; stretches Se–O symmetrically |
| 808.2 | 12.4 | A | 6.30 | 0.0 | 2 62 36 | O 88%; stretches Se–O |
| 809.4 | 12.4 | A | 3.33 | 0.0 | 73 23 5 | O 88%; stretches Se–O |
| 813.5 | 12.3 | A | 18.0 | 0.1 | 1 73 26 | O 89%; stretches Se–O symmetrically |

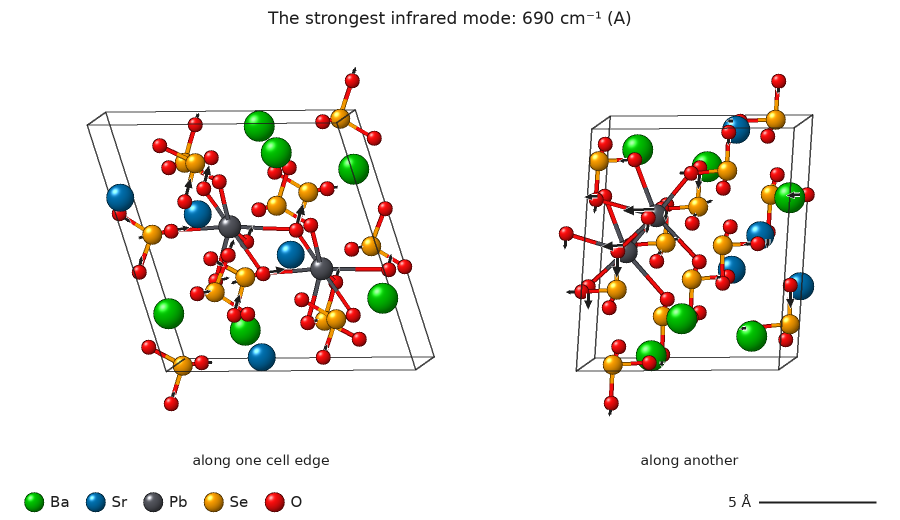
The strongest infrared mode of ordering F1-209 (P1), at 690 cm⁻¹ (A). Its kinetic energy and motion: O 80%, Se 19%; stretches Se–O out of phase. The arrows give the atoms' displacements, much enlarged and seen along two edges of the cell. Those under 15% of the largest are left out.

#### The spectrum

A line's oscillator tensor is S(αβ) = 4π(e²/4πε₀) p(α) p(β)/V, with e²/4πε₀ = 14.400 eV Å and V = 968.86 Å³, times 521.47² to put it in cm⁻². With ε∞, from the permittivity's run, in the last row:

| cm⁻¹ | S xx | yy | zz | yz | xz | xy |
| --- | --- | --- | --- | --- | --- | --- |
| 34.4 | 559 | 326 | 113 | 192 | -251 | -427 |
| 45.5 | 323 | 86 | 1118 | 311 | -601 | -167 |
| 48.6 | 1713 | 973 | 622 | -778 | 1032 | -1291 |
| 51.0 | 4431 | 1182 | 238 | 531 | -1027 | -2289 |
| 53.8 | 28 | 1728 | 77 | 364 | -46 | -220 |
| 56.3 | 16 | 1022 | 2413 | -1570 | 195 | -127 |
| 58.5 | 84 | 34 | 495 | -130 | -204 | 53 |
| 62.2 | 53 | 461 | 308 | 377 | 127 | 156 |
| 63.2 | 125 | 158 | 65 | -102 | 90 | -141 |
| 64.9 | 60 | 60 | 28 | -41 | -41 | 60 |
| 68.9 | 3 | 38 | 556 | -146 | -38 | 10 |
| 69.7 | 647 | 48 | 189 | -95 | -349 | 176 |
| 70.7 | 130 | 967 | 808 | -884 | -324 | 355 |
| 73.8 | 133 | 479 | 655 | -560 | 295 | -252 |
| 74.4 | 112 | 669 | 216 | -380 | 156 | -274 |
| 75.9 | 19 | 243 | 56 | 117 | 33 | 69 |
| 76.6 | 355 | 0 | 144 | -4 | -226 | 6 |
| 78.6 | 765 | 386 | 83 | 179 | -253 | -543 |
| 79.4 | 806 | 920 | 457 | 648 | -607 | -861 |
| 82.0 | 533 | 423 | 889 | 613 | -689 | -475 |
| 83.2 | 504 | 302 | 593 | -423 | -546 | 390 |
| 83.7 | 1267 | 0 | 30 | 3 | 194 | 21 |
| 85.0 | 869 | 1055 | 73 | 278 | -252 | -957 |
| 87.3 | 1079 | 1113 | 922 | 1013 | -997 | -1095 |
| 87.7 | 1892 | 439 | 900 | 629 | -1305 | -911 |
| 87.8 | 112 | 503 | 3999 | 1418 | -669 | -237 |
| 91.1 | 299 | 1020 | 37 | 195 | -106 | -553 |
| 92.1 | 32 | 374 | 78 | 171 | -50 | -110 |
| 93.7 | 169 | 1 | 47 | -6 | -90 | 10 |
| 96.5 | 966 | 243 | 299 | 269 | -538 | -484 |
| 98.3 | 644 | 1272 | 547 | 834 | -593 | -905 |
| 99.8 | 410 | 889 | 25 | 149 | 102 | 604 |
| 100.5 | 3846 | 104 | 1431 | -386 | -2346 | 632 |
| 101.4 | 110 | 72 | 18 | 36 | -44 | -89 |
| 104.3 | 66 | 1630 | 2318 | 1944 | -392 | -329 |
| 104.5 | 3 | 530 | 197 | 323 | 25 | 42 |
| 107.4 | 976 | 1126 | 2805 | 1777 | -1655 | -1049 |
| 108.7 | 3023 | 304 | 87 | 162 | -512 | -959 |
| 111.0 | 605 | 626 | 944 | -769 | 756 | -616 |
| 112.1 | 104 | 1139 | 1960 | 1494 | 451 | 344 |
| 113.3 | 249 | 80 | 1502 | -346 | -611 | 141 |
| 115.9 | 21 | 374 | 40 | -121 | 29 | -88 |
| 116.7 | 673 | 23 | 28 | -25 | 136 | -125 |
| 117.6 | 4831 | 693 | 50 | 187 | 493 | 1829 |
| 119.0 | 868 | 16 | 2209 | -189 | 1385 | -119 |
| 120.7 | 2497 | 3204 | 3697 | 3442 | 3039 | 2829 |
| 121.7 | 6 | 16 | 1706 | 166 | -99 | -10 |
| 122.1 | 25 | 60 | 2453 | -384 | 247 | -39 |
| 125.8 | 4636 | 22 | 2824 | 251 | 3618 | 321 |
| 128.0 | 752 | 6 | 216 | -36 | -403 | 67 |
| 129.5 | 755 | 1038 | 490 | -713 | -608 | 885 |
| 130.3 | 192 | 2227 | 267 | -772 | -227 | 655 |
| 131.5 | 4160 | 5475 | 4 | -146 | -127 | 4772 |
| 132.5 | 812 | 318 | 1575 | -708 | 1131 | -509 |
| 134.5 | 32 | 4063 | 3666 | -3859 | -345 | 363 |
| 135.2 | 3 | 5689 | 4548 | -5087 | 109 | -122 |
| 136.3 | 1508 | 2577 | 599 | 1242 | 950 | 1971 |
| 137.9 | 136 | 965 | 1 | 38 | 14 | 362 |
| 138.9 | 291 | 124 | 1874 | -483 | 739 | -190 |
| 141.2 | 1123 | 266 | 912 | 493 | 1012 | 547 |
| 142.6 | 1793 | 18 | 4302 | 280 | 2777 | 181 |
| 143.4 | 1557 | 213 | 2865 | -782 | 2112 | -576 |
| 144.4 | 92 | 195 | 187 | 191 | -131 | -134 |
| 146.1 | 930 | 62 | 74 | -68 | 263 | -240 |
| 147.7 | 561 | 1277 | 116 | 384 | -255 | -847 |
| 148.6 | 166 | 356 | 70 | -158 | 108 | -243 |
| 150.8 | 32 | 50 | 34 | 41 | -33 | -40 |
| 152.0 | 9878 | 771 | 9823 | -2752 | 9850 | -2760 |
| 152.7 | 925 | 21 | 1950 | 203 | -1343 | -140 |
| 154.5 | 158 | 7 | 56 | 19 | 94 | 32 |
| 158.2 | 212 | 100 | 2131 | -461 | 673 | -146 |
| 158.8 | 847 | 1547 | 2150 | 1824 | -1349 | -1145 |
| 160.8 | 20 | 245 | 67 | -128 | 37 | -71 |
| 162.4 | 2859 | 2002 | 11 | -151 | 180 | -2392 |
| 165.1 | 1906 | 157 | 2818 | 666 | -2318 | -547 |
| 165.9 | 1344 | 19 | 413 | 87 | -745 | -158 |
| 171.2 | 25 | 1 | 7 | -2 | -13 | 4 |
| 173.3 | 285 | 1169 | 1170 | 1170 | -577 | -577 |
| 176.3 | 2881 | 306 | 2302 | 839 | -2576 | -938 |
| 178.1 | 275 | 130 | 879 | 337 | 492 | 189 |
| 180.5 | 2221 | 905 | 3179 | 1696 | -2657 | -1418 |
| 183.4 | 2387 | 1782 | 1320 | 1533 | -1775 | -2062 |
| 184.6 | 3 | 240 | 36 | 92 | -11 | -28 |
| 188.2 | 267 | 32 | 21 | 26 | -74 | -93 |
| 189.7 | 5298 | 2800 | 3720 | 3228 | -4440 | -3852 |
| 192.1 | 293 | 71 | 820 | 241 | -491 | -144 |
| 192.8 | 1783 | 2054 | 32 | 256 | -239 | -1914 |
| 194.9 | 2276 | 53 | 2072 | 332 | -2172 | -347 |
| 197.0 | 21 | 22 | 7 | -13 | -12 | 22 |
| 198.3 | 98 | 29 | 483 | -117 | -217 | 53 |
| 200.4 | 4 | 82 | 315 | -161 | 34 | -17 |
| 201.7 | 446 | 17 | 1114 | 138 | -705 | -87 |
| 204.3 | 72 | 2460 | 721 | -1331 | 228 | -421 |
| 205.9 | 2070 | 30 | 4573 | 368 | -3077 | -248 |
| 209.9 | 489 | 74 | 1535 | -337 | -867 | 190 |
| 210.7 | 491 | 3842 | 23 | -299 | 107 | -1373 |
| 211.7 | 299 | 856 | 4 | -55 | 33 | -506 |
| 212.6 | 178 | 370 | 282 | 323 | -224 | -257 |
| 215.0 | 39 | 82 | 327 | -164 | 113 | -57 |
| 218.2 | 4 | 738 | 81 | -244 | -19 | 57 |
| 225.6 | 401 | 3732 | 946 | -1879 | 616 | -1223 |
| 227.2 | 245 | 2237 | 87 | -442 | 146 | -740 |
| 228.1 | 75 | 19454 | 11163 | -14736 | 915 | -1207 |
| 228.7 | 117 | 1113 | 2723 | -1741 | -565 | 361 |
| 233.3 | 12 | 652 | 324 | -460 | 61 | -87 |
| 350.4 | 21 | 61 | 36 | 47 | 28 | 36 |
| 354.2 | 2888 | 131 | 2720 | -597 | -2803 | 616 |
| 359.2 | 6853 | 4537 | 3289 | 3863 | -4748 | -5576 |
| 362.1 | 730 | 2623 | 1261 | 1819 | -960 | -1384 |
| 364.5 | 177 | 237 | 78 | -136 | -117 | 205 |
| 366.7 | 835 | 626 | 2308 | 1203 | -1388 | -723 |
| 369.2 | 991 | 357 | 823 | 542 | -903 | -594 |
| 370.6 | 8 | 9 | 204 | -42 | 41 | -8 |
| 373.1 | 193 | 151 | 160 | 155 | 175 | 171 |
| 376.5 | 560 | 134 | 546 | 271 | -553 | -274 |
| 378.8 | 16 | 1 | 2701 | 38 | -211 | -3 |
| 379.5 | 1200 | 36 | 1544 | 237 | -1361 | -209 |
| 381.6 | 0 | 183 | 850 | -394 | 16 | -7 |
| 382.1 | 664 | 774 | 1193 | 961 | -890 | -717 |
| 383.9 | 866 | 1131 | 2327 | -1622 | 1419 | -989 |
| 386.3 | 82 | 338 | 1 | 22 | -11 | -167 |
| 388.7 | 283 | 195 | 544 | -326 | 393 | -235 |
| 389.9 | 153 | 264 | 379 | -316 | 241 | -201 |
| 391.7 | 2271 | 3736 | 7018 | -5121 | 3992 | -2913 |
| 394.0 | 19 | 1895 | 1263 | -1547 | 153 | -188 |
| 398.2 | 3441 | 16305 | 22376 | -19101 | 8774 | -7490 |
| 401.5 | 845 | 5186 | 4694 | -4934 | 1992 | -2094 |
| 405.6 | 487 | 493 | 684 | -581 | 577 | -490 |
| 410.6 | 31 | 25 | 168 | 64 | 72 | 28 |
| 432.7 | 73705 | 40141 | 17868 | 26781 | 36290 | 54393 |
| 440.1 | 5202 | 3694 | 1437 | 2304 | 2734 | 4384 |
| 442.4 | 565 | 1111 | 29 | 179 | 128 | 792 |
| 443.3 | 66 | 89 | 7 | 24 | 21 | 77 |
| 445.2 | 45 | 10 | 130 | -36 | -76 | 21 |
| 446.9 | 17 | 36 | 114 | -64 | 44 | -25 |
| 447.8 | 352 | 13 | 78 | 32 | 166 | 69 |
| 451.9 | 126 | 137 | 5 | 27 | 25 | 131 |
| 453.8 | 1 | 0 | 22 | 2 | 4 | 0 |
| 455.2 | 126 | 3 | 1 | -2 | 13 | -19 |
| 458.7 | 130 | 142 | 126 | 134 | 128 | 136 |
| 472.9 | 44 | 7 | 18 | 11 | 28 | 18 |
| 690.3 | 123821 | 76292 | 79071 | 77669 | -98948 | -97194 |
| 700.0 | 2292 | 1397 | 1780 | 1577 | -2020 | -1789 |
| 710.5 | 3241 | 8848 | 65944 | -24155 | -14620 | 5355 |
| 714.8 | 21678 | 642 | 46483 | 5464 | -31743 | -3732 |
| 717.1 | 2081 | 79361 | 85365 | -82308 | 13329 | -12852 |
| 718.6 | 121 | 5353 | 7976 | -6534 | 984 | -806 |
| 720.4 | 7558 | 31041 | 3509 | -10436 | 5150 | -15316 |
| 723.2 | 13324 | 32098 | 665 | -4620 | 2976 | -20681 |
| 725.2 | 1751 | 22073 | 16066 | -18831 | 5304 | -6217 |
| 727.6 | 394 | 29319 | 17288 | -22513 | 2610 | -3400 |
| 729.6 | 551 | 4509 | 4522 | -4515 | 1578 | -1576 |
| 731.4 | 2603 | 162 | 9299 | -1226 | -4920 | 649 |
| 734.1 | 706 | 969 | 82 | 281 | -240 | -827 |
| 737.7 | 215 | 0 | 2498 | 25 | -732 | -7 |
| 740.7 | 508 | 26 | 2358 | 246 | -1094 | -114 |
| 744.2 | 1514 | 6041 | 130 | -885 | 443 | -3024 |
| 746.4 | 277 | 3636 | 2061 | -2737 | 756 | -1004 |
| 752.2 | 10 | 909 | 0 | -9 | -1 | 97 |
| 753.0 | 2 | 513 | 2456 | -1122 | -64 | 29 |
| 759.8 | 314 | 11 | 45 | 23 | 119 | 59 |
| 762.8 | 724 | 618 | 103 | -253 | 274 | -669 |
| 768.0 | 289 | 1364 | 486 | 814 | 375 | 628 |
| 773.6 | 308 | 63 | 55 | 59 | 130 | 139 |
| 780.6 | 20 | 868 | 11 | -98 | 15 | -130 |
| 791.1 | 17187 | 2022 | 11346 | 4789 | 13964 | 5895 |
| 795.5 | 15938 | 3955 | 8207 | 5697 | 11437 | 7939 |
| 798.7 | 3488 | 1502 | 1117 | 1295 | 1974 | 2289 |
| 800.0 | 263 | 95 | 214 | 143 | 237 | 158 |
| 803.2 | 1035 | 71 | 267 | 137 | 526 | 271 |
| 803.8 | 336 | 95 | 159 | 123 | 231 | 179 |
| 805.5 | 1590 | 558 | 1343 | 866 | 1462 | 942 |
| 807.0 | 242 | 79 | 183 | -120 | -210 | 139 |
| 807.3 | 98 | 175 | 2 | -17 | -13 | 131 |
| 808.2 | 10 | 409 | 237 | 311 | 50 | 65 |
| 809.4 | 253 | 78 | 16 | -35 | -63 | 141 |
| 813.5 | 24 | 1371 | 483 | -814 | -107 | 181 |
| ε∞ | 3.346 | 3.475 | 3.516 | -0.118 | -0.067 | -0.137 |

Each line is a damped oscillator, which adds S/(ω₀² − ω² − iγω) to ε∞. A harmonic calculation gives no γ, so for drawing and tabulating the curves it is set to 3 cm⁻¹ plus 2% of ω₀, which is a setting and not a result. The peaks' heights rest on that, and their areas don't. With the complex index N = √ε, the reflectivity at normal incidence is |(N − 1)/(N + 1)|² and the absorption coefficient is 4πω Im N, with ω in cm⁻¹. Where a line is strong enough for its longitudinal frequency to lie well above it compared with the damping, the real part of the permittivity along its polarisation is negative over much of the range between the two, so light of that polarisation is strongly reflected there (a reststrahlen band), with a peak reflectivity that depends on the assumed damping. The permittivity has off-diagonal entries, which mix the polarisations, so these curves from its diagonal are approximate.

| cm⁻¹ | ε xx (real, imaginary) | ε yy (real, imaginary) | ε zz (real, imaginary) | Reflectivity along x, y, z (%) | Mean absorption (cm⁻¹) |
| --- | --- | --- | --- | --- | --- |
| 10 | 13.30, 0.09 | 11.99, 0.06 | 13.37, 0.06 | 32.5 30.4 32.5 | 1.25 |
| 20 | 14.04, 0.24 | 12.49, 0.17 | 13.84, 0.16 | 33.5 31.2 33.2 | 6.40 |
| 30 | 16.30, 1.08 | 13.95, 0.67 | 15.01, 0.45 | 36.4 33.4 34.8 | 35.5 |
| 40 | 16.92, 1.91 | 14.48, 1.12 | 17.15, 1.36 | 37.3 34.2 37.4 | 90.9 |
| 50 | 15.88, 24.01 | 16.14, 10.68 | 14.09, 5.62 | 51.8 41.4 35.8 | 951 |
| 60 | 7.22, 2.37 | 7.55, 3.88 | 8.78, 5.37 | 22.5 25.3 29.3 | 500 |
| 70 | 11.64, 4.06 | 12.00, 5.18 | 13.32, 6.37 | 31.6 33.0 35.6 | 636 |
| 80 | 13.31, 8.04 | 9.84, 6.38 | 14.99, 5.79 | 37.1 31.9 36.8 | 926 |
| 90 | 6.08, 6.98 | 7.12, 6.61 | 5.11, 9.07 | 29.9 29.7 34.4 | 1519 |
| 100 | 9.49, 11.88 | 8.28, 6.50 | 13.34, 7.21 | 39.5 30.5 36.3 | 1552 |
| 110 | 7.03, 9.13 | 7.71, 5.78 | 11.19, 9.83 | 34.6 28.7 37.5 | 1770 |
| 120 | 4.85, 12.38 | 9.55, 7.68 | 11.72, 15.74 | 40.7 33.5 44.5 | 2617 |
| 130 | 3.71, 11.07 | 13.91, 15.31 | 8.58, 9.33 | 39.1 44.6 35.4 | 2869 |
| 140 | 4.30, 7.08 | -5.21, 7.46 | 4.23, 12.32 | 29.8 56.7 41.0 | 3626 |
| 150 | 5.48, 11.14 | 0.37, 3.57 | 5.21, 12.17 | 38.3 24.0 40.2 | 3226 |
| 160 | 0.33, 5.88 | 2.49, 3.89 | -2.65, 7.16 | 32.3 19.7 46.4 | 3328 |
| 170 | 0.15, 3.31 | 3.34, 1.77 | 0.79, 3.54 | 24.2 11.8 21.8 | 2077 |
| 180 | 1.65, 5.40 | 4.78, 2.77 | 1.34, 6.01 | 27.0 17.9 29.8 | 2696 |
| 190 | 0.32, 6.97 | 4.20, 4.21 | 1.52, 5.34 | 35.2 21.3 27.1 | 3327 |
| 200 | -1.18, 2.44 | 4.85, 2.19 | 1.96, 3.77 | 35.9 16.7 19.6 | 2472 |
| 210 | -0.63, 2.06 | 5.43, 4.65 | 0.15, 3.68 | 28.7 23.8 25.7 | 3022 |
| 220 | 0.46, 0.64 | 7.11, 4.27 | 3.21, 2.40 | 6.1 25.2 13.7 | 1664 |
| 230 | 1.03, 0.55 | -4.32, 11.71 | -2.26, 7.19 | 1.6 53.9 44.9 | 5175 |
| 240 | 1.74, 0.22 | -1.79, 1.60 | -0.69, 1.04 | 2.0 51.0 36.0 | 2530 |
| 250 | 2.25, 0.15 | 0.49, 0.58 | 0.92, 0.42 | 4.0 5.3 1.2 | 660 |
| 260 | 2.64, 0.13 | 1.60, 0.32 | 1.79, 0.26 | 5.7 1.7 2.3 | 285 |
| 270 | 2.96, 0.11 | 2.29, 0.22 | 2.39, 0.19 | 7.0 4.3 4.7 | 189 |
| 280 | 3.24, 0.10 | 2.79, 0.17 | 2.85, 0.16 | 8.2 6.3 6.6 | 150 |
| 290 | 3.50, 0.10 | 3.19, 0.15 | 3.23, 0.15 | 9.2 8.0 8.2 | 134 |
| 300 | 3.75, 0.11 | 3.53, 0.14 | 3.58, 0.14 | 10.2 9.3 9.6 | 130 |
| 310 | 4.02, 0.12 | 3.85, 0.14 | 3.92, 0.15 | 11.2 10.6 10.8 | 136 |
| 320 | 4.31, 0.15 | 4.17, 0.15 | 4.28, 0.18 | 12.2 11.7 12.2 | 157 |
| 330 | 4.66, 0.21 | 4.52, 0.19 | 4.70, 0.23 | 13.5 13.0 13.6 | 203 |
| 340 | 5.18, 0.37 | 4.97, 0.29 | 5.26, 0.38 | 15.2 14.5 15.5 | 323 |
| 350 | 5.99, 1.16 | 5.65, 0.66 | 6.09, 1.05 | 18.2 16.8 18.3 | 857 |
| 360 | 4.53, 2.74 | 5.35, 2.23 | 5.55, 2.20 | 17.4 18.0 18.4 | 2336 |
| 370 | 4.21, 1.36 | 4.85, 1.17 | 5.44, 1.97 | 13.3 14.9 17.8 | 1561 |
| 380 | 4.80, 1.35 | 6.01, 1.41 | 5.96, 3.16 | 15.0 18.5 21.2 | 1939 |
| 390 | 5.16, 1.53 | 6.77, 3.11 | 6.13, 4.54 | 16.3 22.6 24.4 | 2912 |
| 400 | 5.07, 1.75 | 3.30, 5.41 | 1.31, 6.74 | 16.4 25.1 32.1 | 5499 |
| 410 | 6.14, 1.36 | 3.10, 1.81 | 0.96, 1.90 | 18.8 11.3 11.4 | 2631 |
| 420 | 8.63, 2.82 | 5.32, 1.92 | 2.84, 1.24 | 25.7 17.4 8.7 | 2188 |
| 430 | 9.00, 12.51 | 6.00, 7.07 | 3.62, 3.34 | 40.3 30.0 17.8 | 6981 |
| 440 | -3.87, 6.86 | -0.84, 4.15 | 0.92, 1.89 | 51.6 33.5 11.6 | 8818 |
| 450 | -1.65, 1.96 | 0.35, 1.24 | 1.71, 0.65 | 45.1 11.6 3.1 | 4483 |
| 460 | 0.01, 0.84 | 1.44, 0.56 | 2.34, 0.34 | 17.0 2.0 4.6 | 1892 |
| 470 | 0.96, 0.46 | 2.09, 0.32 | 2.75, 0.21 | 1.3 3.6 6.2 | 794 |
| 480 | 1.56, 0.30 | 2.52, 0.22 | 3.05, 0.16 | 1.5 5.2 7.4 | 470 |
| 490 | 1.98, 0.21 | 2.84, 0.17 | 3.29, 0.13 | 3.0 6.5 8.4 | 334 |
| 500 | 2.29, 0.17 | 3.09, 0.14 | 3.49, 0.12 | 4.2 7.6 9.2 | 265 |
| 510 | 2.54, 0.14 | 3.29, 0.12 | 3.68, 0.11 | 5.3 8.4 9.9 | 226 |
| 520 | 2.76, 0.12 | 3.48, 0.11 | 3.84, 0.11 | 6.2 9.1 10.5 | 204 |
| 530 | 2.94, 0.11 | 3.65, 0.11 | 4.00, 0.11 | 7.0 9.8 11.1 | 192 |
| 540 | 3.11, 0.10 | 3.80, 0.11 | 4.15, 0.11 | 7.6 10.4 11.7 | 188 |
| 550 | 3.27, 0.10 | 3.96, 0.11 | 4.31, 0.11 | 8.3 11.0 12.2 | 190 |
| 560 | 3.42, 0.10 | 4.11, 0.11 | 4.47, 0.12 | 8.9 11.5 12.8 | 198 |
| 570 | 3.57, 0.11 | 4.27, 0.12 | 4.64, 0.13 | 9.5 12.1 13.4 | 212 |
| 580 | 3.72, 0.12 | 4.44, 0.13 | 4.82, 0.15 | 10.1 12.7 14.0 | 231 |
| 590 | 3.89, 0.13 | 4.62, 0.15 | 5.02, 0.17 | 10.7 13.3 14.7 | 259 |
| 600 | 4.07, 0.15 | 4.82, 0.17 | 5.25, 0.20 | 11.4 14.0 15.4 | 297 |
| 610 | 4.27, 0.17 | 5.05, 0.20 | 5.51, 0.23 | 12.1 14.8 16.2 | 349 |
| 620 | 4.51, 0.21 | 5.31, 0.24 | 5.82, 0.28 | 13.0 15.6 17.2 | 422 |
| 630 | 4.81, 0.28 | 5.64, 0.31 | 6.20, 0.36 | 14.0 16.6 18.3 | 526 |
| 640 | 5.18, 0.37 | 6.05, 0.40 | 6.68, 0.47 | 15.3 17.9 19.6 | 684 |
| 650 | 5.70, 0.55 | 6.59, 0.56 | 7.31, 0.66 | 16.9 19.4 21.3 | 940 |
| 660 | 6.46, 0.90 | 7.34, 0.85 | 8.21, 1.00 | 19.2 21.4 23.5 | 1400 |
| 670 | 7.66, 1.75 | 8.47, 1.50 | 9.54, 1.75 | 22.8 24.3 26.6 | 2391 |
| 680 | 9.36, 4.56 | 10.08, 3.46 | 11.47, 3.93 | 29.0 28.8 31.3 | 5225 |
| 690 | 4.83, 11.17 | 8.14, 7.99 | 9.91, 9.04 | 38.6 33.0 35.7 | 13058 |
| 700 | -0.38, 5.65 | 6.31, 5.80 | 8.62, 8.16 | 34.4 27.4 33.6 | 11952 |
| 710 | 1.16, 4.16 | 8.66, 8.71 | 8.26, 14.78 | 23.3 34.5 43.3 | 13931 |
| 720 | 0.13, 4.23 | 2.42, 14.67 | -2.91, 15.10 | 27.8 45.9 53.3 | 20963 |
| 730 | -0.50, 2.47 | -4.92, 9.35 | -5.68, 8.19 | 27.3 55.0 57.9 | 20821 |
| 740 | 0.20, 1.32 | -3.86, 4.10 | -4.43, 3.89 | 14.3 55.8 60.2 | 16135 |
| 750 | 0.87, 0.84 | -2.53, 2.34 | -2.74, 2.16 | 4.0 53.3 57.2 | 12265 |
| 760 | 1.48, 0.68 | -1.35, 1.34 | -1.49, 1.33 | 2.7 46.8 49.8 | 9132 |
| 770 | 1.99, 0.71 | -0.49, 0.94 | -0.47, 0.99 | 4.2 31.6 30.5 | 6493 |
| 780 | 2.55, 1.09 | 0.17, 0.76 | 0.36, 1.03 | 7.3 12.8 10.3 | 4881 |
| 790 | 2.36, 2.31 | 0.59, 0.83 | 0.58, 1.64 | 12.2 5.9 11.9 | 6317 |
| 800 | 0.79, 2.02 | 0.60, 0.78 | -0.01, 1.34 | 13.2 5.4 17.8 | 6996 |
| 810 | 0.70, 0.93 | 0.77, 0.54 | 0.18, 0.73 | 5.7 2.4 12.3 | 4427 |
| 820 | 1.08, 0.45 | 0.98, 0.34 | 0.55, 0.41 | 1.1 0.7 3.5 | 2206 |
| 830 | 1.39, 0.26 | 1.22, 0.22 | 0.87, 0.27 | 1.0 0.5 0.6 | 1235 |
| 840 | 1.61, 0.18 | 1.43, 0.17 | 1.13, 0.20 | 1.5 0.9 0.3 | 828 |
| 850 | 1.78, 0.13 | 1.59, 0.13 | 1.33, 0.16 | 2.1 1.4 0.6 | 614 |
| 860 | 1.91, 0.10 | 1.73, 0.11 | 1.50, 0.13 | 2.6 1.9 1.1 | 484 |
| 870 | 2.02, 0.09 | 1.85, 0.09 | 1.64, 0.11 | 3.0 2.4 1.5 | 396 |
| 880 | 2.11, 0.07 | 1.95, 0.08 | 1.76, 0.10 | 3.4 2.8 2.0 | 334 |
| 890 | 2.19, 0.06 | 2.04, 0.07 | 1.87, 0.08 | 3.7 3.1 2.4 | 286 |
| 900 | 2.25, 0.05 | 2.12, 0.06 | 1.96, 0.07 | 4.0 3.5 2.8 | 250 |
| 910 | 2.31, 0.05 | 2.20, 0.06 | 2.04, 0.07 | 4.3 3.8 3.1 | 220 |
| 920 | 2.37, 0.04 | 2.26, 0.05 | 2.12, 0.06 | 4.5 4.0 3.5 | 197 |
| 930 | 2.41, 0.04 | 2.32, 0.05 | 2.19, 0.05 | 4.7 4.3 3.7 | 177 |
| 940 | 2.46, 0.03 | 2.37, 0.04 | 2.25, 0.05 | 4.9 4.5 4.0 | 160 |
| 950 | 2.49, 0.03 | 2.42, 0.04 | 2.31, 0.04 | 5.0 4.7 4.2 | 146 |

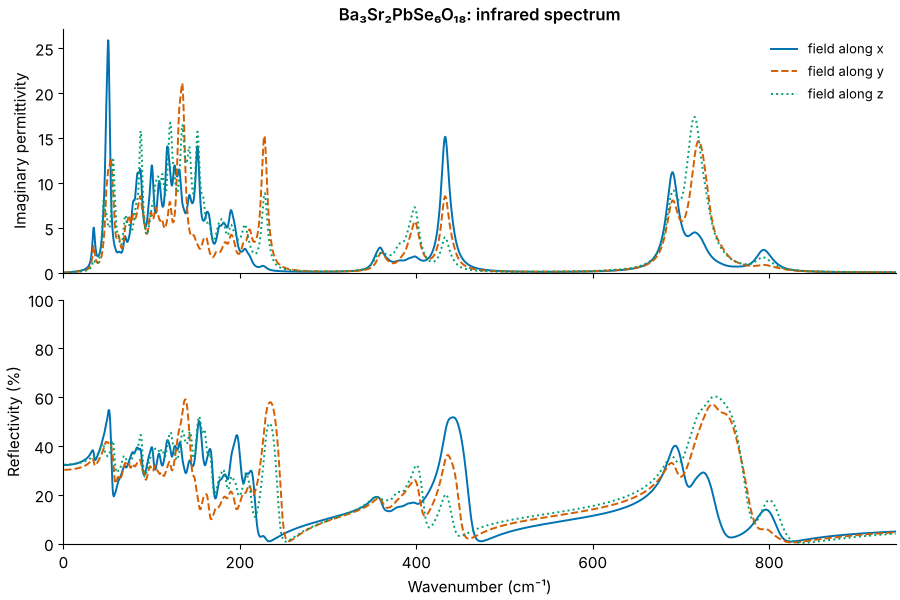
The imaginary permittivity (top) and the reflectivity at normal incidence (bottom) of ordering F1-209 (P1), for light polarised along each Cartesian axis. Each line has an assumed width of 3 cm⁻¹ plus 2% of its frequency.

Without damping, the widest bands of negative permittivity are 448–461 cm⁻¹ along x; 747–762 cm⁻¹ along y; 732–746 cm⁻¹ along z.

#### Error bars

The whole strength is 14416 ± 43 km/mol per formula unit. Worked out again, it changes by 42.7 with the Born charges raised by the program's estimate of their error. With the field's response in HSE06 instead it is 14261 km/mol per formula unit, which the error bar leaves out.

The error bars are numerical, and rounded up. They leave out the functional's own error, which is usually the larger, and all effects of temperature.

### The polymorph's average

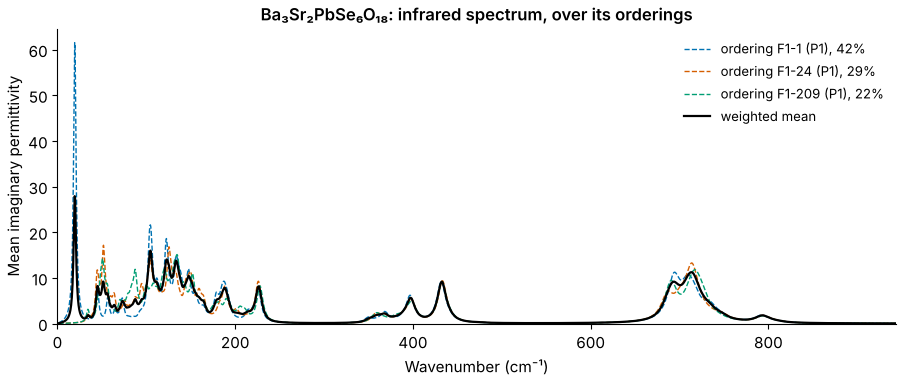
The infrared spectrum of each ordering that was calculated, with the share of the polymorph that it stands for at 300 K, and their mean, weighted by those shares alone. Real disorder would also widen the lines.

### Limits

Widths are assumed. Overtones, combinations, free carriers and the shifts that a powder's grains cause are left out.

## Raman spectrum: polymorph F1 of Ba3Sr2PbSe6O18

Polymorph F1 of Ba3Sr2PbSe6O18 has several orderings, and each that is calculated stands for those nearest to it. At 300 K, ordering F1-1 (P1) stands for 42%, ordering F1-24 (P1) stands for 29% and ordering F1-209 (P1) stands for 22% of the polymorph. Orderings that stand for the other 7% weren't taken further.

### Ordering F1-1 (P1)

#### The Raman tensors

A vibration scatters light if it changes the polarisability. The modes are from r²SCAN+rVV10. Third-order perturbation theory in r²SCAN, in our DFT code, gives how a shift of each atom changes the cell's polarisability. It bounds its own error by the change between its k-meshes and by a sum rule.

The log of the vibrations tells of the occupations.

It returned these slopes of the polarisability in Å², for a shift of each atom along each axis, and 1.01 Å² as its estimate of any one's error. They were then made to sum to zero over the atoms, and averaged over the symmetry.

| Atom | Shift | xx | yy | zz | yz | xz | xy |
| --- | --- | --- | --- | --- | --- | --- | --- |
| O1 | x | -4.8780 | -2.5305 | -5.4545 | -0.3124 | 0.3371 | 1.5330 |
| O1 | y | 1.5801 | 3.3688 | 1.5396 | 0.6752 | 0.2415 | -2.2683 |
| O1 | z | 0.8802 | 1.0472 | 0.3233 | 0.3623 | -2.3638 | 0.0399 |
| O2 | x | 7.0974 | 2.9537 | 4.2584 | 0.0159 | -0.2607 | -2.3222 |
| O2 | y | -1.4024 | -3.7639 | -0.3042 | -0.6128 | 0.2309 | 2.6259 |
| O2 | z | -0.1802 | -0.6356 | 0.2775 | -0.1350 | 2.3741 | 0.0956 |
| O3 | x | -0.9827 | -1.3591 | -0.3340 | 0.3964 | 1.2665 | -1.2901 |
| O3 | y | -1.9843 | -12.7386 | -4.4411 | 4.7723 | 1.2646 | -1.2907 |
| O3 | z | 1.3558 | 5.4270 | 3.3954 | -3.9270 | -0.4298 | 0.5706 |
| O4 | x | 0.9120 | 0.6697 | -0.1472 | -0.4436 | -1.7237 | 1.2354 |
| O4 | y | 2.1908 | 12.2772 | 4.3733 | -4.4245 | -1.4861 | 0.2391 |
| O4 | z | -1.4384 | -4.8503 | -3.1295 | 3.6900 | 0.6515 | -0.3348 |
| O5 | x | 0.5779 | -1.0152 | -0.5410 | -0.0119 | 2.6258 | -0.0084 |
| O5 | y | -0.1814 | 3.6946 | 0.4439 | 1.9684 | -0.1675 | -1.3888 |
| O5 | z | 3.4905 | 3.6024 | 7.4687 | -0.0909 | -0.9445 | -1.0679 |
| O6 | x | -6.6905 | -2.7664 | -3.9381 | -0.2514 | 0.6045 | 2.3164 |
| O6 | y | 0.9907 | 3.0429 | 0.3303 | 0.6909 | -0.1896 | -2.5373 |
| O6 | z | 0.2326 | 0.4507 | -0.2173 | 0.0755 | -2.3543 | 0.0370 |
| O7 | x | 0.0676 | -0.1998 | -0.3432 | -0.0737 | 2.0991 | 0.2198 |
| O7 | y | 0.5868 | 2.8629 | 0.9833 | 1.9931 | -0.1539 | -0.8693 |
| O7 | z | 3.3774 | 2.7104 | 8.9823 | 0.8921 | -1.0227 | -0.8223 |
| O8 | x | 0.6351 | 0.9844 | 1.3155 | 0.1205 | -2.3401 | -0.0233 |
| O8 | y | -1.0376 | -2.5600 | -0.4278 | -1.3967 | 0.1574 | 1.1369 |
| O8 | z | -4.7928 | -2.1330 | -6.5033 | 0.0644 | 0.4095 | 1.3743 |
| O9 | x | -0.3658 | 0.6235 | 0.3050 | -0.0447 | -2.5882 | -0.2710 |
| O9 | y | -0.8247 | -2.9649 | -1.5847 | -1.7840 | 0.0450 | 0.9712 |
| O9 | z | -3.4349 | -1.9853 | -7.9322 | -0.7574 | 1.2789 | 0.9992 |
| O10 | x | -1.7897 | -1.1707 | -0.6386 | 0.4336 | 1.7534 | -1.3713 |
| O10 | y | -2.1448 | -12.3012 | -5.1573 | 4.3807 | 1.5017 | -0.7325 |
| O10 | z | 1.8232 | 4.4890 | 3.6186 | -3.9950 | -0.4205 | 0.4032 |
| O11 | x | 5.9325 | 5.1120 | 2.7742 | 0.0847 | -0.7868 | -2.3747 |
| O11 | y | -0.1171 | -3.4545 | 1.0632 | -0.5343 | 0.1936 | 3.0402 |
| O11 | z | 0.3541 | -0.1519 | 0.7706 | 0.2086 | 2.0352 | -0.2610 |
| O12 | x | 1.4057 | 1.8182 | 0.2269 | -0.4172 | -1.6278 | 1.1735 |
| O12 | y | 1.9649 | 13.4173 | 4.8554 | -4.1130 | -1.0942 | 0.1837 |
| O12 | z | -1.3904 | -5.0178 | -3.5507 | 4.1737 | 0.3324 | -0.0422 |
| O13 | x | -7.7254 | -2.6810 | -3.9920 | 0.2389 | 0.7429 | 2.1778 |
| O13 | y | 1.8458 | 3.0016 | 0.7279 | 0.4191 | 0.1093 | -2.5283 |
| O13 | z | 0.0676 | -0.0230 | -0.2849 | 0.3679 | -2.2374 | 0.2729 |
| O14 | x | 6.6795 | 2.7679 | 3.9390 | 0.2480 | -0.5938 | -2.3138 |
| O14 | y | -0.9895 | -3.0497 | -0.3255 | -0.6850 | 0.1901 | 2.5370 |
| O14 | z | -0.2226 | -0.4498 | 0.2398 | -0.0714 | 2.3522 | -0.0374 |
| O15 | x | -1.8293 | -1.9756 | -0.9003 | 0.4386 | 1.3932 | -0.8548 |
| O15 | y | -1.4386 | -10.9631 | -5.6240 | 4.3320 | 0.3759 | -0.3363 |
| O15 | z | 1.6575 | 4.2636 | 4.1707 | -4.2666 | 0.3256 | -0.0898 |
| O16 | x | 1.8319 | 1.9772 | 0.8996 | -0.4383 | -1.3955 | 0.8540 |
| O16 | y | 1.4432 | 10.9616 | 5.6180 | -4.3372 | -0.3749 | 0.3383 |
| O16 | z | -1.6603 | -4.2630 | -4.1655 | 4.2652 | -0.3230 | 0.0906 |
| O17 | x | 0.3486 | -0.6267 | -0.3073 | 0.0397 | 2.5844 | 0.2805 |
| O17 | y | 0.8319 | 2.9776 | 1.5952 | 1.7911 | -0.0509 | -0.9772 |
| O17 | z | 3.4317 | 1.9853 | 7.9370 | 0.7688 | -1.2846 | -1.0037 |
| O18 | x | -7.1036 | -2.9536 | -4.2612 | -0.0168 | 0.2636 | 2.3260 |
| O18 | y | 1.4064 | 3.7619 | 0.3075 | 0.6122 | -0.2299 | -2.6275 |
| O18 | z | 0.1822 | 0.6341 | -0.2683 | 0.1386 | -2.3753 | -0.0961 |
| O19 | x | 1.4346 | 0.2287 | 0.3246 | 0.2816 | 2.2290 | 0.0013 |
| O19 | y | 0.7818 | 3.5480 | 1.3619 | 1.4418 | -0.1217 | -0.6218 |
| O19 | z | 2.5555 | 1.8383 | 8.2533 | -0.4568 | -2.2847 | -0.0839 |
| O20 | x | -1.4306 | -0.2298 | -0.3233 | -0.2819 | -2.2292 | -0.0022 |
| O20 | y | -0.7835 | -3.5553 | -1.3640 | -1.4433 | 0.1230 | 0.6225 |
| O20 | z | -2.5499 | -1.8356 | -8.2588 | 0.4558 | 2.2872 | 0.0849 |
| O21 | x | -0.5842 | 1.0134 | 0.5399 | 0.0104 | -2.6261 | 0.0124 |
| O21 | y | 0.1855 | -3.6875 | -0.4400 | -1.9645 | 0.1659 | 1.3856 |
| O21 | z | -3.4932 | -3.6019 | -7.4642 | 0.0967 | 0.9415 | 1.0672 |
| O22 | x | -1.4061 | -1.8150 | -0.2248 | 0.4166 | 1.6299 | -1.1750 |
| O22 | y | -1.9638 | -13.4194 | -4.8556 | 4.1152 | 1.0925 | -0.1822 |
| O22 | z | 1.3888 | 5.0156 | 3.5494 | -4.1737 | -0.3330 | 0.0426 |
| O23 | x | 7.7270 | 2.6807 | 3.9892 | -0.2398 | -0.7457 | -2.1765 |
| O23 | y | -1.8421 | -3.0002 | -0.7256 | -0.4194 | -0.1104 | 2.5297 |
| O23 | z | -0.0683 | 0.0232 | 0.2789 | -0.3686 | 2.2365 | -0.2741 |
| O24 | x | 1.7916 | 1.1725 | 0.6401 | -0.4346 | -1.7520 | 1.3711 |
| O24 | y | 2.1416 | 12.2929 | 5.1576 | -4.3792 | -1.5021 | 0.7323 |
| O24 | z | -1.8243 | -4.4913 | -3.6263 | 3.9988 | 0.4205 | -0.4042 |
| O25 | x | -5.9309 | -5.1106 | -2.7706 | -0.0845 | 0.7816 | 2.3738 |
| O25 | y | 0.1199 | 3.4575 | -1.0608 | 0.5318 | -0.1956 | -3.0389 |
| O25 | z | -0.3595 | 0.1462 | -0.7792 | -0.2105 | -2.0350 | 0.2634 |
| O26 | x | 6.1301 | 2.6172 | 4.7734 | -0.9226 | -1.5918 | -1.3772 |
| O26 | y | -1.0255 | -3.5997 | -0.6178 | -0.3435 | -0.0293 | 2.2883 |
| O26 | z | -0.4599 | -0.3268 | 0.4368 | 0.1680 | 2.9950 | -0.3511 |
| O27 | x | -0.9078 | -0.6793 | 0.1452 | 0.4458 | 1.7153 | -1.2328 |
| O27 | y | -2.1845 | -12.2817 | -4.3739 | 4.4242 | 1.4850 | -0.2437 |
| O27 | z | 1.4336 | 4.8489 | 3.1310 | -3.6916 | -0.6451 | 0.3368 |
| O28 | x | 0.9897 | 1.3709 | 0.3386 | -0.3985 | -1.2772 | 1.2880 |
| O28 | y | 1.9805 | 12.7324 | 4.4409 | -4.7753 | -1.2588 | 1.2978 |
| O28 | z | -1.3573 | -5.4424 | -3.4040 | 3.9240 | 0.4369 | -0.5704 |
| O29 | x | 0.2986 | -0.4772 | -0.4139 | 0.0699 | 2.4802 | 0.0327 |
| O29 | y | 0.7689 | 2.7858 | 1.3320 | 1.8460 | 0.0573 | -1.2420 |
| O29 | z | 3.1813 | 1.9536 | 8.2044 | 0.6593 | -0.8757 | -1.0472 |
| O30 | x | -6.1468 | -2.6146 | -4.7765 | 0.9244 | 1.6061 | 1.3767 |
| O30 | y | 1.0252 | 3.5951 | 0.6176 | 0.3461 | 0.0305 | -2.2886 |
| O30 | z | 0.4707 | 0.3275 | -0.4234 | -0.1672 | -3.0010 | 0.3514 |
| O31 | x | -0.6310 | -0.9854 | -1.3166 | -0.1209 | 2.3372 | 0.0204 |
| O31 | y | 1.0346 | 2.5508 | 0.4237 | 1.3959 | -0.1549 | -1.1342 |
| O31 | z | 4.7914 | 2.1284 | 6.4994 | -0.0685 | -0.4052 | -1.3735 |
| O32 | x | -0.0613 | 0.1981 | 0.3461 | 0.0741 | -2.0980 | -0.2217 |
| O32 | y | -0.5924 | -2.8707 | -0.9863 | -1.9934 | 0.1547 | 0.8705 |
| O32 | z | -3.3768 | -2.7107 | -8.9810 | -0.8925 | 1.0266 | 0.8220 |
| O33 | x | -0.3070 | 0.4753 | 0.4110 | -0.0719 | -2.4799 | -0.0278 |
| O33 | y | -0.7657 | -2.7823 | -1.3289 | -1.8447 | -0.0584 | 1.2381 |
| O33 | z | -3.1817 | -1.9543 | -8.2018 | -0.6542 | 0.8737 | 1.0459 |
| O34 | x | -1.5543 | -1.2857 | -0.4758 | 0.4275 | 1.9522 | -1.4426 |
| O34 | y | -1.5070 | -12.1643 | -4.5804 | 4.7210 | 1.8856 | -0.4036 |
| O34 | z | 1.1260 | 4.4429 | 3.7246 | -4.3189 | -0.7159 | 0.2409 |
| O35 | x | 4.8844 | 2.5397 | 5.4564 | 0.3107 | -0.3425 | -1.5326 |
| O35 | y | -1.5796 | -3.3687 | -1.5394 | -0.6786 | -0.2406 | 2.2710 |
| O35 | z | -0.8806 | -1.0495 | -0.3323 | -0.3645 | 2.3665 | -0.0395 |
| O36 | x | 1.5564 | 1.2903 | 0.4786 | -0.4291 | -1.9502 | 1.4432 |
| O36 | y | 1.5068 | 12.1715 | 4.5786 | -4.7221 | -1.8868 | 0.4048 |
| O36 | z | -1.1277 | -4.4443 | -3.7283 | 4.3222 | 0.7141 | -0.2416 |
| Se1 | x | -9.1153 | -8.0106 | -2.1882 | 1.0291 | 0.6889 | 2.7239 |
| Se1 | y | -0.7182 | -12.4988 | -6.4655 | 3.3134 | 1.3135 | -2.3530 |
| Se1 | z | -1.3315 | 2.6525 | -7.0947 | -4.6182 | -1.1176 | 1.1468 |
| Se2 | x | 9.4669 | 3.9488 | 3.5090 | -0.5003 | -0.0559 | -1.7262 |
| Se2 | y | 0.9074 | 12.6288 | 6.8818 | -3.5599 | -1.0936 | 2.6704 |
| Se2 | z | 1.0232 | -3.3201 | 6.7243 | 5.4032 | 1.2235 | -1.4009 |
| Se3 | x | -8.7087 | -4.4888 | -3.8994 | 1.2038 | -0.4113 | 1.7863 |
| Se3 | y | -0.2131 | -12.1011 | -7.2117 | 3.6612 | -0.0294 | -1.7391 |
| Se3 | z | -0.6473 | 1.3462 | -4.7490 | -4.4052 | -0.3930 | 1.3576 |
| Se4 | x | 9.6838 | 5.2202 | 5.3352 | -0.6309 | 0.1217 | -0.9216 |
| Se4 | y | 0.6422 | 12.7970 | 4.4723 | -3.5420 | -2.1875 | 3.0612 |
| Se4 | z | 3.0669 | -2.3339 | 6.6262 | 4.1294 | 2.2330 | -1.8901 |
| Se5 | x | -9.8971 | -4.9764 | -4.2277 | 0.9650 | 0.0120 | 1.0341 |
| Se5 | y | -0.7285 | -12.6711 | -6.9147 | 3.5241 | 2.2645 | -3.4351 |
| Se5 | z | -0.9801 | 2.2415 | -7.5228 | -3.2907 | 0.0467 | 0.4953 |
| Se6 | x | 8.7186 | 4.4863 | 3.9040 | -1.1968 | 0.4090 | -1.7901 |
| Se6 | y | 0.2017 | 12.1052 | 7.2159 | -3.6605 | 0.0320 | 1.7400 |
| Se6 | z | 0.6451 | -1.3488 | 4.7343 | 4.3936 | 0.3965 | -1.3538 |
| Se7 | x | -9.4524 | -3.9655 | -3.5042 | 0.5205 | 0.0507 | 1.7162 |
| Se7 | y | -0.9182 | -12.6129 | -6.8971 | 3.5450 | 1.0971 | -2.6687 |
| Se7 | z | -1.0345 | 3.3376 | -6.7254 | -5.4305 | -1.2193 | 1.4136 |
| Se8 | x | 9.8887 | 4.9789 | 4.2215 | -0.9693 | -0.0085 | -1.0305 |
| Se8 | y | 0.7363 | 12.6727 | 6.9189 | -3.5237 | -2.2681 | 3.4358 |
| Se8 | z | 0.9829 | -2.2413 | 7.5418 | 3.2958 | -0.0487 | -0.4988 |
| Se9 | x | -9.7057 | -5.2266 | -5.3467 | 0.6257 | -0.1185 | 0.9275 |
| Se9 | y | -0.6306 | -12.8159 | -4.4601 | 3.5507 | 2.1829 | -3.0657 |
| Se9 | z | -3.0604 | 2.3412 | -6.6093 | -4.1118 | -2.2352 | 1.8833 |
| Se10 | x | 10.4773 | 3.8460 | 4.0606 | -1.5052 | -0.8004 | -0.9685 |
| Se10 | y | 0.8311 | 11.7612 | 5.9738 | -3.2956 | -1.1395 | 1.7960 |
| Se10 | z | 0.7781 | -3.0503 | 5.9631 | 4.8359 | 1.7121 | -1.2285 |
| Se11 | x | -10.4562 | -3.8521 | -4.0528 | 1.5112 | 0.7894 | 0.9647 |
| Se11 | y | -0.8476 | -11.7513 | -5.9773 | 3.2893 | 1.1486 | -1.7911 |
| Se11 | z | -0.7842 | 3.0515 | -5.9765 | -4.8429 | -1.7114 | 1.2311 |
| Se12 | x | 9.1009 | 8.0133 | 2.1794 | -1.0351 | -0.6860 | -2.7177 |
| Se12 | y | 0.7327 | 12.5008 | 6.4719 | -3.3131 | -1.3162 | 2.3507 |
| Se12 | z | 1.3436 | -2.6463 | 7.1021 | 4.6260 | 1.1156 | -1.1544 |
| Sr1 | x | 0.0905 | 0.5494 | 0.3622 | 0.3526 | -1.0005 | 0.0068 |
| Sr1 | y | 0.4791 | 0.2513 | -0.6988 | 0.6564 | 0.4576 | 0.0248 |
| Sr1 | z | 0.1823 | 1.0096 | -0.3248 | -0.1189 | -0.4143 | -1.0549 |
| Sr2 | x | -0.0568 | 0.2580 | -0.9025 | -0.0806 | 0.8302 | -0.3478 |
| Sr2 | y | -0.6605 | 0.1213 | 0.4851 | -0.5123 | -0.0403 | -0.4412 |
| Sr2 | z | 0.0421 | -1.0301 | -0.1009 | 0.0419 | 0.5977 | 0.7009 |
| Sr3 | x | 0.0567 | -0.2540 | 0.9053 | 0.0798 | -0.8288 | 0.3433 |
| Sr3 | y | 0.6585 | -0.1244 | -0.4881 | 0.5151 | 0.0411 | 0.4395 |
| Sr3 | z | -0.0463 | 1.0252 | 0.0968 | -0.0396 | -0.5981 | -0.6989 |
| Sr4 | x | -0.0899 | -0.5432 | -0.3589 | -0.3554 | 1.0040 | -0.0080 |
| Sr4 | y | -0.4793 | -0.2456 | 0.6955 | -0.6543 | -0.4572 | -0.0244 |
| Sr4 | z | -0.1830 | -1.0129 | 0.3183 | 0.1209 | 0.4135 | 1.0561 |
| Ba1 | x | -0.1509 | -0.1668 | -0.8484 | 0.1720 | 1.0988 | -0.6024 |
| Ba1 | y | -0.4574 | 0.5116 | 1.2339 | -1.3887 | -0.5897 | -0.4899 |
| Ba1 | z | 0.0605 | -1.9572 | -0.0921 | 0.4802 | 0.7981 | 1.0842 |
| Ba2 | x | 0.0990 | 0.8094 | 0.5242 | 0.3497 | -1.1238 | 0.2426 |
| Ba2 | y | 0.6753 | -0.3109 | -1.1669 | 1.3044 | -0.1699 | 0.2062 |
| Ba2 | z | -0.2941 | 2.2904 | 0.3272 | -0.6258 | -0.8144 | -0.8441 |
| Ba3 | x | -0.0947 | -0.8123 | -0.5258 | -0.3487 | 1.1249 | -0.2448 |
| Ba3 | y | -0.6795 | 0.3115 | 1.1636 | -1.3047 | 0.1684 | -0.2068 |
| Ba3 | z | 0.2957 | -2.2874 | -0.3292 | 0.6210 | 0.8139 | 0.8426 |
| Ba4 | x | 0.1567 | 0.1639 | 0.8405 | -0.1684 | -1.0940 | 0.6000 |
| Ba4 | y | 0.4561 | -0.5027 | -1.2352 | 1.3887 | 0.5901 | 0.4881 |
| Ba4 | z | -0.0583 | 1.9643 | 0.0846 | -0.4828 | -0.8015 | -1.0862 |
| Ba5 | x | -0.1743 | -0.7976 | -0.4952 | -0.2045 | 1.4163 | -0.1470 |
| Ba5 | y | -0.9310 | 0.6496 | 0.9707 | -1.5207 | 0.4390 | -0.5708 |
| Ba5 | z | -0.4690 | -1.3317 | 0.0189 | 0.6571 | 0.6330 | 0.3538 |
| Ba6 | x | 0.1792 | 0.7947 | 0.4941 | 0.2052 | -1.4154 | 0.1456 |
| Ba6 | y | 0.9290 | -0.6463 | -0.9731 | 1.5205 | -0.4397 | 0.5701 |
| Ba6 | z | 0.4707 | 1.3359 | -0.0198 | -0.6621 | -0.6341 | -0.3539 |
| Pb1 | x | -2.2073 | -0.8371 | -1.8319 | -0.1760 | 1.3315 | -1.3016 |
| Pb1 | y | -2.3683 | -3.0354 | -0.0307 | -2.0188 | 0.0253 | -1.3404 |
| Pb1 | z | 0.0354 | -1.3978 | 0.0123 | -0.4572 | 0.1783 | 1.0584 |
| Pb2 | x | 2.2155 | 0.8448 | 1.8427 | 0.1732 | -1.3274 | 1.2974 |
| Pb2 | y | 2.3622 | 3.0308 | 0.0231 | 2.0200 | -0.0277 | 1.3420 |
| Pb2 | z | -0.0387 | 1.3937 | -0.0166 | 0.4590 | -0.1805 | -1.0569 |

Summing over the atoms with a mode's eigenvector, over the roots of the masses, gives its Raman tensor, in Å²/√amu. A degenerate mode has one for each partner.

| cm⁻¹ | Symmetry | xx | yy | zz | yz | xz | xy |
| --- | --- | --- | --- | --- | --- | --- | --- |
| 19.6 | A | -0.001 | 0.003 | 0.002 | -0.003 | 0.002 | 0.000 |
| 41.2 | A | 0.065 | -0.141 | 0.071 | -0.071 | -0.009 | -0.019 |
| 45.2 | A | -0.002 | 0.002 | -0.001 | 0.002 | 0.003 | -0.001 |
| 49.9 | A | -0.095 | -0.010 | -0.042 | 0.097 | 0.121 | -0.087 |
| 56.1 | A | 0.146 | 0.130 | -0.020 | 0.126 | -0.020 | 0.139 |
| 56.7 | A | 0.000 | -0.001 | 0.000 | 0.000 | 0.000 | 0.000 |
| 59.9 | A | 0.000 | -0.001 | 0.000 | -0.001 | 0.000 | -0.001 |
| 62.9 | A | -0.024 | -0.018 | -0.018 | 0.058 | 0.074 | -0.008 |
| 64.9 | A | 0.001 | 0.000 | -0.001 | 0.000 | 0.000 | 0.000 |
| 66.5 | A | 0.056 | -0.174 | -0.080 | -0.060 | 0.033 | 0.056 |
| 68.7 | A | 0.000 | -0.001 | -0.001 | 0.000 | 0.000 | 0.000 |
| 71.4 | A | -0.144 | 0.011 | 0.037 | -0.027 | 0.026 | -0.058 |
| 72.9 | A | -0.006 | 0.002 | 0.009 | 0.005 | 0.003 | 0.005 |
| 73.2 | A | 0.097 | -0.030 | -0.184 | -0.107 | -0.063 | -0.126 |
| 74.4 | A | 0.001 | 0.000 | -0.001 | 0.000 | 0.000 | -0.001 |
| 75.0 | A | -0.197 | -0.067 | 0.184 | -0.035 | -0.097 | -0.124 |
| 76.8 | A | -0.058 | 0.076 | 0.108 | 0.124 | -0.069 | 0.073 |
| 77.6 | A | -0.321 | -0.049 | 0.270 | 0.053 | 0.005 | 0.132 |
| 79.8 | A | 0.000 | 0.001 | 0.000 | 0.000 | 0.000 | 0.000 |
| 82.0 | A | -0.002 | 0.001 | 0.002 | 0.001 | 0.000 | 0.002 |
| 83.2 | A | -0.090 | 0.047 | 0.105 | 0.047 | -0.054 | 0.077 |
| 84.1 | A | -0.060 | -0.087 | 0.015 | -0.026 | 0.033 | -0.043 |
| 85.4 | A | -0.001 | -0.001 | 0.000 | 0.001 | 0.000 | 0.000 |
| 87.1 | A | 0.199 | -0.086 | 0.001 | 0.132 | 0.096 | 0.044 |
| 87.6 | A | 0.002 | -0.003 | 0.001 | 0.002 | 0.004 | 0.001 |
| 89.8 | A | 0.005 | 0.036 | -0.067 | -0.111 | -0.114 | -0.058 |
| 92.5 | A | 0.000 | 0.001 | 0.000 | 0.000 | -0.001 | 0.000 |
| 94.1 | A | 0.054 | 0.255 | -0.078 | -0.039 | -0.117 | -0.021 |
| 95.7 | A | 0.000 | 0.002 | -0.001 | -0.001 | -0.001 | 0.000 |
| 96.6 | A | -0.064 | -0.056 | 0.249 | -0.020 | -0.013 | 0.083 |
| 97.8 | A | 0.130 | -0.274 | 0.097 | -0.038 | 0.266 | -0.078 |
| 102.6 | A | -0.173 | 0.029 | -0.114 | -0.065 | -0.155 | 0.057 |
| 103.5 | A | 0.001 | 0.000 | 0.000 | 0.000 | 0.002 | -0.001 |
| 104.8 | A | 0.072 | -0.069 | -0.011 | 0.067 | -0.042 | 0.048 |
| 105.3 | A | 0.000 | -0.002 | -0.002 | 0.001 | 0.000 | 0.001 |
| 105.6 | A | -0.001 | 0.001 | 0.000 | -0.001 | 0.002 | -0.001 |
| 111.5 | A | -0.098 | 0.003 | 0.115 | -0.196 | 0.102 | 0.032 |
| 111.7 | A | -0.001 | -0.002 | -0.007 | 0.016 | -0.004 | 0.003 |
| 111.9 | A | 0.034 | 0.029 | -0.002 | -0.167 | 0.057 | -0.072 |
| 113.3 | A | 0.081 | 0.000 | 0.219 | 0.138 | -0.323 | 0.133 |
| 113.4 | A | -0.004 | 0.001 | -0.022 | -0.010 | 0.026 | -0.012 |
| 114.4 | A | -0.025 | -0.085 | 0.147 | -0.015 | 0.026 | 0.054 |
| 115.2 | A | 0.003 | 0.003 | -0.009 | 0.002 | -0.002 | -0.003 |
| 115.9 | A | 0.241 | 0.314 | -0.448 | 0.110 | 0.047 | -0.254 |
| 118.0 | A | 0.103 | 0.125 | 0.150 | -0.060 | 0.077 | -0.018 |
| 120.6 | A | 0.000 | 0.001 | -0.001 | 0.000 | 0.000 | -0.001 |
| 122.5 | A | 0.000 | 0.018 | 0.025 | -0.008 | 0.013 | -0.012 |
| 122.7 | A | 0.000 | 0.137 | 0.216 | -0.075 | 0.108 | -0.093 |
| 124.9 | A | 0.000 | -0.002 | 0.000 | 0.000 | -0.001 | 0.001 |
| 128.5 | A | -0.003 | 0.001 | 0.003 | 0.000 | -0.001 | 0.001 |
| 130.3 | A | -0.171 | 0.112 | 0.232 | 0.003 | -0.018 | 0.037 |
| 133.0 | A | -0.003 | -0.003 | 0.000 | 0.000 | 0.002 | -0.001 |
| 133.9 | A | 0.233 | 0.249 | -0.004 | 0.022 | -0.120 | -0.056 |
| 134.5 | A | 0.001 | 0.002 | -0.001 | 0.000 | 0.000 | -0.002 |
| 135.7 | A | 0.038 | -0.122 | 0.062 | -0.090 | 0.047 | -0.180 |
| 136.0 | A | -0.002 | 0.004 | -0.001 | 0.003 | -0.002 | 0.007 |
| 138.4 | A | -0.149 | -0.138 | -0.025 | -0.023 | 0.047 | 0.088 |
| 138.6 | A | 0.000 | -0.001 | 0.000 | -0.001 | -0.001 | 0.001 |
| 139.9 | A | 0.002 | 0.002 | 0.001 | 0.002 | -0.003 | -0.001 |
| 142.3 | A | 0.000 | -0.003 | -0.004 | -0.002 | 0.005 | 0.000 |
| 142.8 | A | 0.062 | -0.074 | -0.141 | -0.055 | 0.176 | 0.012 |
| 143.9 | A | 0.145 | 0.052 | 0.079 | 0.070 | 0.120 | -0.002 |
| 144.7 | A | 0.003 | 0.000 | 0.001 | 0.001 | 0.005 | 0.000 |
| 145.5 | A | 0.117 | 0.237 | 0.123 | -0.003 | -0.060 | 0.005 |
| 147.5 | A | -0.002 | -0.002 | 0.000 | 0.000 | 0.000 | 0.001 |
| 149.3 | A | -0.307 | -0.203 | -0.083 | 0.036 | 0.126 | 0.007 |
| 151.2 | A | -0.004 | -0.004 | -0.006 | -0.001 | 0.001 | 0.005 |
| 151.6 | A | -0.264 | -0.019 | -0.187 | -0.056 | -0.045 | 0.154 |
| 152.1 | A | 0.125 | 0.435 | 0.196 | -0.079 | -0.241 | -0.095 |
| 155.4 | A | -0.003 | -0.003 | -0.003 | 0.001 | -0.001 | 0.002 |
| 157.6 | A | 0.030 | 0.068 | 0.057 | 0.067 | -0.119 | 0.076 |
| 160.9 | A | 0.003 | -0.004 | 0.008 | -0.004 | -0.007 | 0.006 |
| 161.8 | A | 0.184 | -0.294 | 0.321 | -0.163 | -0.212 | 0.219 |
| 164.6 | A | 0.001 | -0.002 | 0.001 | -0.002 | -0.001 | 0.002 |
| 166.6 | A | 0.007 | 0.081 | 0.054 | 0.034 | -0.016 | -0.027 |
| 169.7 | A | -0.001 | 0.000 | -0.001 | 0.001 | 0.001 | -0.001 |
| 173.5 | A | -0.033 | 0.047 | 0.059 | 0.005 | -0.131 | 0.019 |
| 177.5 | A | -0.028 | 0.131 | -0.036 | -0.010 | -0.159 | -0.018 |
| 178.3 | A | 0.000 | -0.001 | -0.002 | 0.000 | 0.001 | -0.001 |
| 179.2 | A | 0.001 | 0.001 | 0.001 | 0.000 | 0.000 | 0.000 |
| 181.2 | A | -0.058 | -0.304 | 0.020 | -0.067 | 0.132 | 0.125 |
| 185.2 | A | 0.002 | 0.001 | 0.000 | 0.000 | 0.000 | 0.000 |
| 186.4 | A | -0.127 | 0.115 | -0.096 | 0.012 | -0.131 | -0.046 |
| 188.0 | A | 0.002 | 0.004 | 0.004 | 0.000 | -0.004 | 0.002 |
| 189.1 | A | -0.001 | 0.005 | -0.003 | 0.000 | 0.000 | -0.001 |
| 190.9 | A | 0.013 | 0.071 | -0.227 | 0.046 | 0.012 | -0.104 |
| 191.6 | A | -0.049 | 0.148 | 0.089 | -0.050 | -0.028 | 0.060 |
| 191.6 | A | -0.030 | 0.086 | 0.050 | -0.029 | -0.014 | 0.034 |
| 194.2 | A | 0.001 | 0.009 | 0.004 | -0.002 | -0.005 | 0.002 |
| 195.4 | A | -0.068 | -0.179 | -0.042 | 0.033 | 0.083 | -0.033 |
| 196.6 | A | -0.033 | -0.369 | -0.158 | 0.077 | 0.160 | -0.023 |
| 200.0 | A | 0.000 | -0.001 | 0.003 | -0.001 | -0.001 | 0.002 |
| 205.0 | A | 0.002 | 0.014 | -0.001 | -0.001 | -0.008 | 0.001 |
| 205.5 | A | 0.117 | 0.657 | 0.037 | -0.080 | -0.345 | 0.071 |
| 209.0 | A | -0.122 | 0.516 | -0.176 | 0.169 | -0.934 | 0.293 |
| 209.7 | A | -0.259 | -0.805 | 0.906 | -0.236 | -0.045 | 0.437 |
| 212.8 | A | 0.162 | 0.115 | 0.218 | 0.133 | -0.304 | 0.291 |
| 213.9 | A | 0.002 | 0.004 | -0.001 | 0.000 | -0.001 | 0.000 |
| 214.5 | A | 0.002 | 0.002 | 0.000 | 0.001 | 0.002 | 0.000 |
| 218.4 | A | -0.150 | -0.128 | -0.135 | -0.124 | 0.180 | -0.108 |
| 220.4 | A | 0.006 | 0.006 | 0.005 | 0.004 | -0.006 | 0.003 |
| 223.7 | A | -0.174 | -0.042 | -0.054 | -0.022 | 0.007 | 0.005 |
| 225.8 | A | 0.005 | 0.000 | 0.003 | 0.001 | 0.002 | 0.000 |
| 226.6 | A | -0.008 | -0.002 | -0.005 | -0.003 | 0.000 | -0.001 |
| 227.1 | A | 0.339 | 0.073 | 0.159 | 0.107 | 0.048 | 0.034 |
| 349.8 | A | -0.002 | -0.003 | -0.001 | 0.001 | 0.004 | -0.002 |
| 354.2 | A | -0.808 | 1.236 | -0.521 | 0.802 | 0.450 | -0.556 |
| 358.2 | A | -0.059 | -0.489 | 0.293 | -0.179 | 1.194 | -0.398 |
| 358.8 | A | 0.004 | 0.002 | -0.002 | -0.001 | -0.016 | 0.007 |
| 365.4 | A | -0.003 | 0.010 | -0.004 | 0.003 | 0.002 | -0.001 |
| 368.6 | A | -0.001 | 0.001 | -0.004 | 0.003 | -0.003 | 0.000 |
| 369.0 | A | 0.376 | -0.942 | 0.321 | -0.455 | -0.194 | 0.343 |
| 374.0 | A | 0.361 | -0.834 | 0.395 | -0.478 | 0.021 | 0.291 |
| 375.8 | A | -1.149 | 1.807 | -0.781 | 1.112 | 1.094 | -1.055 |
| 376.7 | A | 0.008 | -0.018 | 0.010 | -0.009 | -0.003 | 0.006 |
| 377.9 | A | -0.102 | 0.345 | -0.038 | 0.199 | 0.170 | -0.251 |
| 380.2 | A | 0.001 | 0.001 | 0.000 | 0.000 | -0.004 | 0.002 |
| 383.1 | A | -0.003 | -0.023 | 0.004 | -0.008 | 0.006 | 0.004 |
| 383.4 | A | 0.064 | -0.832 | 0.134 | -0.306 | -0.039 | 0.248 |
| 384.8 | A | -0.165 | -1.403 | 0.640 | -0.659 | 2.093 | -0.390 |
| 386.0 | A | 0.002 | 0.009 | -0.002 | 0.004 | -0.012 | 0.002 |
| 387.9 | A | 0.390 | -0.326 | 0.516 | -0.280 | 0.038 | 0.118 |
| 389.6 | A | 0.002 | 0.002 | -0.003 | 0.000 | 0.002 | -0.003 |
| 394.3 | A | 0.069 | 0.168 | -0.163 | 0.128 | -0.636 | 0.146 |
| 395.5 | A | -0.001 | 0.002 | 0.000 | 0.001 | -0.002 | 0.000 |
| 396.9 | A | 0.004 | -0.004 | 0.000 | -0.003 | -0.003 | 0.002 |
| 404.0 | A | 0.001 | 0.004 | -0.002 | 0.001 | -0.001 | -0.003 |
| 405.0 | A | 0.114 | 0.156 | 0.082 | 0.080 | 0.099 | -0.039 |
| 407.4 | A | -0.024 | 0.410 | 0.023 | -0.048 | -0.435 | -0.100 |
| 431.8 | A | 0.002 | -0.003 | 0.001 | -0.002 | -0.002 | 0.001 |
| 440.0 | A | 0.002 | -0.003 | 0.000 | 0.000 | 0.002 | 0.004 |
| 441.8 | A | 0.095 | -0.143 | 0.064 | 0.079 | 0.176 | 0.328 |
| 442.7 | A | -0.520 | 0.060 | -0.004 | -0.183 | -0.670 | -0.613 |
| 444.6 | A | 0.001 | -0.002 | 0.000 | 0.001 | 0.002 | 0.002 |
| 445.6 | A | -0.070 | -0.165 | 0.029 | 0.052 | -0.199 | -0.112 |
| 447.5 | A | 0.668 | -0.076 | -0.159 | 0.427 | 0.741 | 0.728 |
| 450.0 | A | 0.003 | 0.001 | -0.001 | 0.004 | 0.007 | 0.004 |
| 453.5 | A | 0.696 | 0.311 | 0.113 | 0.226 | 0.552 | 0.544 |
| 456.8 | A | -0.001 | -0.001 | 0.000 | 0.000 | 0.001 | 0.000 |
| 458.1 | A | -0.513 | -0.342 | -0.394 | -0.091 | -0.237 | -0.299 |
| 471.9 | A | 0.000 | 0.002 | -0.002 | 0.001 | 0.001 | -0.001 |
| 693.7 | A | 0.007 | 0.006 | -0.005 | -0.002 | 0.002 | -0.003 |
| 698.7 | A | 0.852 | 0.808 | -1.132 | -0.227 | 0.280 | -0.463 |
| 709.0 | A | -0.002 | -0.005 | 0.004 | 0.001 | 0.001 | 0.002 |
| 716.3 | A | 0.060 | -0.269 | -0.149 | 0.179 | -0.020 | -0.106 |
| 716.4 | A | -0.408 | 1.680 | 0.987 | -1.131 | 0.166 | 0.688 |
| 717.3 | A | -0.001 | 0.028 | 0.013 | -0.023 | 0.009 | 0.011 |
| 721.2 | A | -0.978 | 0.711 | 0.773 | 0.084 | 0.084 | 0.233 |
| 724.7 | A | 0.006 | -0.052 | -0.014 | 0.028 | 0.008 | -0.012 |
| 726.2 | A | 1.655 | 0.567 | -2.376 | -0.525 | 0.074 | -0.832 |
| 729.1 | A | -0.501 | 7.439 | 1.590 | -4.352 | -0.906 | 1.494 |
| 729.6 | A | -0.011 | 0.289 | 0.048 | -0.173 | -0.028 | 0.053 |
| 733.3 | A | 1.091 | 0.675 | -0.746 | -0.734 | 0.352 | -0.306 |
| 734.9 | A | -0.017 | -0.003 | 0.014 | 0.010 | -0.001 | 0.003 |
| 737.6 | A | -0.005 | 0.009 | 0.003 | -0.005 | -0.004 | 0.002 |
| 739.3 | A | 0.020 | 5.268 | 0.984 | -2.398 | -0.419 | 0.529 |
| 742.3 | A | 0.271 | -1.756 | 0.028 | 0.852 | 0.095 | -0.393 |
| 747.1 | A | 0.005 | -0.010 | -0.013 | 0.000 | 0.001 | -0.003 |
| 751.5 | A | 0.000 | 0.011 | 0.022 | -0.002 | -0.007 | 0.006 |
| 753.2 | A | 0.330 | -0.758 | -1.092 | 0.160 | 0.308 | -0.479 |
| 757.7 | A | 0.408 | 1.616 | 0.137 | -0.972 | -0.337 | 0.098 |
| 758.0 | A | -0.025 | -0.144 | -0.010 | 0.086 | 0.029 | -0.013 |
| 767.4 | A | -0.075 | -0.284 | 0.141 | -0.060 | -0.209 | 0.268 |
| 772.7 | A | 0.001 | -0.001 | 0.002 | -0.002 | 0.002 | 0.000 |
| 781.2 | A | 1.298 | 0.786 | 1.322 | 0.403 | -0.340 | -0.680 |
| 792.3 | A | 0.010 | 0.010 | 0.012 | -0.003 | -0.002 | -0.002 |
| 797.5 | A | -0.852 | -0.743 | -0.706 | 0.174 | 0.292 | 0.066 |
| 797.6 | A | 0.207 | 0.181 | 0.171 | -0.042 | -0.071 | -0.016 |
| 800.5 | A | -0.016 | -0.013 | -0.015 | 0.005 | -0.003 | 0.006 |
| 801.8 | A | 4.420 | 5.016 | 5.568 | -0.343 | -1.127 | -1.196 |
| 802.9 | A | -3.266 | -2.756 | -3.195 | 0.520 | 0.350 | 0.962 |
| 805.0 | A | 0.009 | 0.020 | 0.022 | -0.005 | -0.006 | 0.000 |
| 806.5 | A | -3.373 | -4.537 | -5.075 | 0.886 | 0.623 | 1.016 |
| 809.1 | A | -1.311 | -2.271 | -2.359 | -0.051 | 0.067 | 0.594 |
| 809.3 | A | -0.133 | -0.231 | -0.227 | 0.006 | 0.009 | 0.053 |
| 812.5 | A | 0.806 | 1.565 | 1.162 | -0.453 | -0.182 | -0.106 |
| 812.7 | A | 2.364 | 4.609 | 3.403 | -1.343 | -0.536 | -0.304 |

#### The lines of a powder

A powder sees only a tensor's mean a and its anisotropy γ, summed in squares over any partners. The activity, here for each primitive cell, is 45a² + 7γ², and the depolarisation ratio is 3γ²/(45a² + 4γ²), which is 0.75 unless the mode keeps the whole symmetry. For the strongest line, at 729 cm⁻¹ (A), a² = 8.0805 and γ² = 116.7955 Å⁴/amu, so 45a² + 7γ² = 1181.19. A line's area is the activity times (ν₀ − ν)⁴ (n + 1)/ν, where ν₀ is the laser's 18,797 cm⁻¹ and n is the mode's occupation, here 0.031 at 300 K. These modes include polar ones. Light that is sent straight back makes a wave along its own path, whose field mixes those modes and moves some of their scattering to other frequencies. So the waves were found for 300 directions, and each one's scattering was shared among the modes that it is made of, with a weight of 1/(1 + (Δ/15 cm⁻¹)⁴) for its distance Δ from each. That usually lowers a polar line's activity, and mixing can raise it. The depolarisation ratios are those of the plain tensors. For this line the activity that is seen becomes 1158.73. As the share of the light that is sent straight back, this line's is 105 × 10⁻⁹ per cm and steradian.

| cm⁻¹ | Symmetry | a² | γ² | Activity (Å⁴/amu) | Activity seen | Depolarisation | Area (strongest = 100) | Kinetic energy and motion |
| --- | --- | --- | --- | --- | --- | --- | --- | --- |
| 19.6 | A | 0 | 0 | 0.0004 | 0.0004 | 0.55 | 0.0 | O 57%, Se 21% |
| 41.2 | A | 0 | 0.0602 | 0.421 | 0.422 | 0.75 | 4.1 | Pb 54%, O 17% |
| 45.2 | A | 0 | 0 | 0.0003 | 0.0040 | 0.65 | 0.0 | O 30%, Sr 22%, Pb 18% |
| 49.9 | A | 0.0024 | 0.100 | 0.809 | 0.806 | 0.59 | 5.4 | Pb 84% |
| 56.1 | A | 0.0072 | 0.132 | 1.25 | 1.25 | 0.46 | 6.7 | Pb 70% |
| 56.7 | A | 0 | 0 | 0 | 0.0002 | 0.35 | 0.0 | Pb 58% |
| 59.9 | A | 0 | 0 | 0.0001 | 0.0001 | 0.52 | 0.0 | Pb 34%, Ba 26%, Se 15% |
| 62.9 | A | 0.0004 | 0.0269 | 0.206 | 0.207 | 0.64 | 0.9 | Ba 41%, Se 26%, O 23% |
| 64.9 | A | 0 | 0 | 0 | 0.0001 | 0.72 | 0.0 | Pb 46%, Ba 22%, Se 15% |
| 66.5 | A | 0.0043 | 0.0636 | 0.640 | 0.641 | 0.42 | 2.5 | Se 24%, O 24%, Sr 19% |
| 68.7 | A | 0 | 0 | 0 | 0 | 0.32 | 0.0 | Ba 51%, Se 21% |
| 71.4 | A | 0.0010 | 0.0429 | 0.346 | 0.346 | 0.59 | 1.2 | Sr 30%, O 22%, Ba 21% |
| 72.9 | A | 0 | 0.0003 | 0.0025 | 0.0195 | 0.68 | 0.1 | Se 31%, O 22%, Pb 21% |
| 73.2 | A | 0.0015 | 0.154 | 1.14 | 1.13 | 0.67 | 3.7 | Ba 35%, Se 34%, O 23% |
| 74.4 | A | 0 | 0 | 0 | 0.0018 | 0.70 | 0.0 | Ba 52%, Se 18% |
| 75.0 | A | 0.0007 | 0.191 | 1.37 | 1.37 | 0.72 | 4.2 | Ba 40%, Se 36%, O 17% |
| 76.8 | A | 0.0018 | 0.0994 | 0.775 | 0.775 | 0.63 | 2.3 | Ba 63%, Se 18% |
| 77.6 | A | 0.0011 | 0.323 | 2.31 | 2.31 | 0.72 | 6.7 | Ba 42%, Se 33%, O 18% |
| 79.8 | A | 0 | 0 | 0 | 0 | 0.65 | 0.0 | Ba 37%, Se 29%, O 18% |
| 82.0 | A | 0 | 0 | 0.0001 | 0.0002 | 0.73 | 0.0 | Ba 42%, Sr 22%, Se 19% |
| 83.2 | A | 0.0004 | 0.0632 | 0.462 | 0.461 | 0.70 | 1.2 | Se 40%, O 25%, Ba 17% |
| 84.1 | A | 0.0019 | 0.0191 | 0.221 | 0.221 | 0.35 | 0.6 | Sr 32%, Se 23%, Ba 22% |
| 85.4 | A | 0 | 0 | 0.0001 | 0.0001 | 0.44 | 0.0 | Sr 30%, Se 25%, Ba 21% |
| 87.1 | A | 0.0014 | 0.150 | 1.11 | 1.11 | 0.68 | 2.6 | Ba 39%, Se 33%, O 16% |
| 87.6 | A | 0 | 0.0001 | 0.0007 | 0.0007 | 0.75 | 0.0 | Sr 33%, Ba 24%, Se 23% |
| 89.8 | A | 0.0001 | 0.0946 | 0.666 | 0.667 | 0.74 | 1.5 | Ba 38%, Se 26%, Sr 18% |
| 92.5 | A | 0 | 0 | 0 | 0 | 0.69 | 0.0 | Ba 35%, Se 24%, Sr 24% |
| 94.1 | A | 0.0059 | 0.131 | 1.18 | 1.18 | 0.50 | 2.4 | Se 43%, Ba 26%, O 24%; shifts SeO₃ groups |
| 95.7 | A | 0 | 0 | 0.0001 | 0.0001 | 0.74 | 0.0 | Ba 39%, Se 29%, O 17% |
| 96.6 | A | 0.0018 | 0.118 | 0.909 | 0.909 | 0.64 | 1.8 | Se 53%, O 27%; shifts SeO₃ groups |
| 97.8 | A | 0.0002 | 0.385 | 2.71 | 2.71 | 0.74 | 5.2 | Se 32%, Sr 24%, O 20% |
| 102.6 | A | 0.0073 | 0.127 | 1.22 | 1.22 | 0.45 | 2.1 | Sr 33%, Se 31%, Ba 17% |
| 103.5 | A | 0 | 0 | 0.0001 | 0.0027 | 0.58 | 0.0 | Se 32%, O 32%, Ba 27% |
| 104.8 | A | 0 | 0.0405 | 0.284 | 0.284 | 0.75 | 0.5 | Se 42%, O 28%, Ba 23%; shifts SeO₃ groups |
| 105.3 | A | 0 | 0 | 0.0002 | 0.0029 | 0.18 | 0.0 | O 36%, Se 34%, Ba 23% |
| 105.6 | A | 0 | 0 | 0.0002 | 0.0010 | 0.75 | 0.0 | Se 38%, Ba 23%, O 22% |
| 111.5 | A | 0 | 0.184 | 1.29 | 1.28 | 0.75 | 1.9 | Ba 34%, Se 30%, Sr 20% |
| 111.7 | A | 0 | 0.0008 | 0.0062 | 0.0554 | 0.66 | 0.1 | Se 34%, O 33%, Ba 21% |
| 111.9 | A | 0.0004 | 0.110 | 0.788 | 0.769 | 0.72 | 1.2 | Ba 36%, Sr 24%, O 21% |
| 113.3 | A | 0.0101 | 0.460 | 3.67 | 3.58 | 0.60 | 5.3 | Ba 35%, Se 32%, O 21% |
| 113.4 | A | 0.0001 | 0.0032 | 0.0257 | 0.0950 | 0.61 | 0.1 | O 29%, Se 28%, Ba 23% |
| 114.4 | A | 0.0002 | 0.0547 | 0.390 | 0.386 | 0.73 | 0.6 | Se 50%, O 25%; shifts SeO₃ groups |
| 115.2 | A | 0 | 0.0002 | 0.0014 | 0.0317 | 0.71 | 0.0 | Se 38%, O 25%, Ba 23% |
| 115.9 | A | 0.0013 | 0.767 | 5.42 | 5.38 | 0.74 | 7.6 | Ba 37%, Se 28%, O 22% |
| 118.0 | A | 0.0159 | 0.0312 | 0.933 | 0.930 | 0.11 | 1.3 | Ba 40%, Se 31%, O 25% |
| 120.6 | A | 0 | 0 | 0.0001 | 0.0010 | 0.74 | 0.0 | Se 44%, O 26%, Ba 26%; shifts SeO₃ groups |
| 122.5 | A | 0.0002 | 0.0016 | 0.0207 | 0.0373 | 0.30 | 0.0 | Ba 30%, Se 27%, O 26% |
| 122.7 | A | 0.0138 | 0.114 | 1.42 | 1.41 | 0.32 | 1.8 | Se 34%, Ba 29%, O 20% |
| 124.9 | A | 0 | 0 | 0 | 0.0007 | 0.49 | 0.0 | Se 42%, O 25%, Ba 22%; shifts SeO₃ groups |
| 128.5 | A | 0 | 0 | 0.0002 | 0.0027 | 0.75 | 0.0 | Se 40%, O 34%, Ba 19% |
| 130.3 | A | 0.0033 | 0.133 | 1.08 | 1.08 | 0.59 | 1.2 | Se 38%, O 30%, Ba 20%; shifts SeO₃ groups |
| 133.0 | A | 0 | 0 | 0.0003 | 0.0330 | 0.23 | 0.0 | Ba 36%, Se 31%, O 23% |
| 133.9 | A | 0.0254 | 0.114 | 1.94 | 1.88 | 0.21 | 2.1 | Se 39%, O 25%, Ba 19% |
| 134.5 | A | 0 | 0 | 0.0002 | 0.0243 | 0.64 | 0.0 | Se 57%, O 30%; shifts SeO₃ groups |
| 135.7 | A | 0.0001 | 0.158 | 1.11 | 1.09 | 0.75 | 1.2 | Se 44%, O 30%; shifts SeO₃ groups |
| 136.0 | A | 0 | 0.0002 | 0.0015 | 0.0155 | 0.75 | 0.0 | Se 43%, O 26%, Ba 21%; shifts SeO₃ groups |
| 138.4 | A | 0.0108 | 0.0457 | 0.807 | 0.804 | 0.20 | 0.8 | Se 55%, O 34%; shifts SeO₃ groups |
| 138.6 | A | 0 | 0 | 0 | 0.0039 | 0.72 | 0.0 | Se 57%, O 26%; shifts SeO₃ groups |
| 139.9 | A | 0 | 0 | 0.0003 | 0.0006 | 0.45 | 0.0 | O 56%, Se 34% |
| 142.3 | A | 0 | 0.0001 | 0.0008 | 0.0105 | 0.48 | 0.0 | Se 49%, O 29%; shifts SeO₃ groups |
| 142.8 | A | 0.0026 | 0.134 | 1.06 | 1.04 | 0.62 | 1.0 | Se 41%, O 27%, Ba 21%; shifts SeO₃ groups |
| 143.9 | A | 0.0085 | 0.0646 | 0.834 | 0.826 | 0.30 | 0.8 | Se 38%, O 32% |
| 144.7 | A | 0 | 0.0001 | 0.0007 | 0.0087 | 0.61 | 0.0 | Se 42%, O 30%, Ba 23%; shifts SeO₃ groups |
| 145.5 | A | 0.0254 | 0.0244 | 1.31 | 1.31 | 0.06 | 1.2 | Sr 34%, Se 25%, O 23% |
| 147.5 | A | 0 | 0 | 0.0001 | 0.0136 | 0.30 | 0.0 | Se 37%, O 29%, Sr 19% |
| 149.3 | A | 0.0390 | 0.0891 | 2.38 | 2.37 | 0.13 | 2.2 | Se 35%, Sr 33%, O 25% |
| 151.2 | A | 0 | 0.0001 | 0.0016 | 0.0185 | 0.21 | 0.0 | Sr 36%, O 32%, Se 24% |
| 151.6 | A | 0.0246 | 0.134 | 2.05 | 2.03 | 0.25 | 1.8 | Se 60%, O 27%; shifts SeO₃ groups |
| 152.1 | A | 0.0636 | 0.299 | 4.96 | 4.94 | 0.22 | 4.3 | Se 33%, Sr 33%, O 22% |
| 155.4 | A | 0 | 0 | 0.0005 | 0.0131 | 0.12 | 0.0 | O 65%, Se 16%; turns SeO₃ groups |
| 157.6 | A | 0.0027 | 0.0747 | 0.644 | 0.642 | 0.53 | 0.5 | O 49%, Se 23%, Sr 23% |
| 160.9 | A | 0 | 0.0004 | 0.0031 | 0.0274 | 0.65 | 0.0 | O 53%, Sr 24%, Se 19% |
| 161.8 | A | 0.0050 | 0.671 | 4.92 | 4.88 | 0.69 | 3.9 | O 75%; turns SeO₃ groups |
| 164.6 | A | 0 | 0 | 0.0002 | 0.0097 | 0.75 | 0.0 | Sr 43%, O 28%, Se 19% |
| 166.6 | A | 0.0022 | 0.0105 | 0.174 | 0.171 | 0.22 | 0.1 | O 82%; turns SeO₃ groups |
| 169.7 | A | 0 | 0 | 0.0001 | 0.0002 | 0.58 | 0.0 | O 55%, Sr 22%, Se 18%; turns SeO₃ groups |
| 173.5 | A | 0.0006 | 0.0602 | 0.448 | 0.447 | 0.67 | 0.3 | O 77%; turns SeO₃ groups |
| 177.5 | A | 0.0005 | 0.104 | 0.752 | 0.751 | 0.71 | 0.5 | O 86%; turns SeO₃ groups |
| 178.3 | A | 0 | 0 | 0.0001 | 0.0019 | 0.42 | 0.0 | O 83%; turns SeO₃ groups |
| 179.2 | A | 0 | 0 | 0 | 0.0043 | 0.07 | 0.0 | O 85%; turns SeO₃ groups |
| 181.2 | A | 0.0131 | 0.199 | 1.98 | 1.97 | 0.43 | 1.3 | O 85%; turns SeO₃ groups |
| 185.2 | A | 0 | 0 | 0.0001 | 0.0378 | 0.07 | 0.0 | O 83%; turns SeO₃ groups |
| 186.4 | A | 0.0013 | 0.110 | 0.831 | 0.776 | 0.66 | 0.5 | O 81%; turns SeO₃ groups |
| 188.0 | A | 0 | 0.0001 | 0.0008 | 0.0301 | 0.28 | 0.0 | O 90%; turns SeO₃ groups |
| 189.1 | A | 0 | 0.0001 | 0.0004 | 0.0051 | 0.73 | 0.0 | O 77%, Se 16%; turns SeO₃ groups |
| 190.9 | A | 0.0023 | 0.114 | 0.900 | 0.882 | 0.61 | 0.5 | O 87%; turns SeO₃ groups |
| 191.6 | A | 0.0039 | 0.0511 | 0.534 | 0.524 | 0.40 | 0.3 | O 86%; turns SeO₃ groups |
| 191.6 | A | 0.0012 | 0.0174 | 0.177 | 0.216 | 0.42 | 0.1 | O 86%; turns SeO₃ groups |
| 194.2 | A | 0 | 0.0001 | 0.0020 | 0.0073 | 0.27 | 0.0 | O 89%; turns SeO₃ groups |
| 195.4 | A | 0.0093 | 0.0430 | 0.719 | 0.715 | 0.22 | 0.4 | O 92%; turns SeO₃ groups |
| 196.6 | A | 0.0348 | 0.182 | 2.84 | 2.83 | 0.24 | 1.6 | O 94%; turns SeO₃ groups |
| 200.0 | A | 0 | 0 | 0.0002 | 0.0039 | 0.60 | 0.0 | O 91%; turns SeO₃ groups |
| 205.0 | A | 0 | 0.0004 | 0.0037 | 0.0934 | 0.43 | 0.0 | O 88%; turns SeO₃ groups |
| 205.5 | A | 0.0729 | 0.733 | 8.41 | 8.29 | 0.35 | 4.4 | O 92%; turns SeO₃ groups |
| 209.0 | A | 0.0052 | 3.41 | 24.1 | 23.9 | 0.74 | 12.3 | O 93%; turns SeO₃ groups |
| 209.7 | A | 0.0028 | 3.04 | 21.4 | 21.4 | 0.74 | 11.0 | O 95%; turns SeO₃ groups |
| 212.8 | A | 0.0272 | 0.592 | 5.37 | 5.35 | 0.49 | 2.7 | O 92%; turns SeO₃ groups |
| 213.9 | A | 0 | 0 | 0.0003 | 0.0086 | 0.35 | 0.0 | O 93%; turns SeO₃ groups |
| 214.5 | A | 0 | 0 | 0.0002 | 0.0502 | 0.36 | 0.0 | O 89%; turns SeO₃ groups |
| 218.4 | A | 0.0190 | 0.179 | 2.11 | 2.10 | 0.34 | 1.0 | O 92%; turns SeO₃ groups |
| 220.4 | A | 0 | 0.0002 | 0.0027 | 0.0058 | 0.25 | 0.0 | O 93%; turns SeO₃ groups |
| 223.7 | A | 0.0080 | 0.0176 | 0.485 | 0.484 | 0.12 | 0.2 | O 95%; turns SeO₃ groups |
| 225.8 | A | 0 | 0 | 0.0005 | 0.0082 | 0.22 | 0.0 | O 92%; turns SeO₃ groups |
| 226.6 | A | 0 | 0.0001 | 0.0015 | 0.0087 | 0.13 | 0.0 | O 95%; turns SeO₃ groups |
| 227.1 | A | 0.0362 | 0.0999 | 2.33 | 2.32 | 0.15 | 1.0 | O 94%; turns SeO₃ groups |
| 349.8 | A | 0 | 0.0001 | 0.0006 | 0.0014 | 0.46 | 0.0 | O 90%; bends SeO₃ groups |
| 354.2 | A | 0.0010 | 7.14 | 50.0 | 50.1 | 0.75 | 11.5 | O 90%; bends SeO₃ groups |
| 358.2 | A | 0.0073 | 5.31 | 37.5 | 37.5 | 0.74 | 8.4 | O 89%; bends SeO₃ groups |
| 358.8 | A | 0 | 0.0009 | 0.0065 | 0.0049 | 0.74 | 0.0 | O 90%; bends SeO₃ groups |
| 365.4 | A | 0 | 0.0002 | 0.0016 | 0.0148 | 0.70 | 0.0 | O 90%; bends SeO₃ groups |
| 368.6 | A | 0 | 0.0001 | 0.0006 | 0.299 | 0.64 | 0.1 | O 91%; bends SeO₃ groups |
| 369.0 | A | 0.0066 | 2.76 | 19.6 | 19.5 | 0.73 | 4.2 | O 91%; bends SeO₃ groups |
| 374.0 | A | 0.0007 | 2.41 | 16.9 | 16.9 | 0.75 | 3.6 | O 91%; bends SeO₃ groups |
| 375.8 | A | 0.0017 | 18.4 | 129 | 129 | 0.75 | 27.1 | O 92%; bends SeO₃ groups |
| 376.7 | A | 0 | 0.0011 | 0.0079 | 0.0518 | 0.75 | 0.0 | O 90%; bends SeO₃ groups |
| 377.9 | A | 0.0047 | 0.570 | 4.20 | 4.20 | 0.69 | 0.9 | O 90%; bends SeO₃ groups |
| 380.2 | A | 0 | 0.0001 | 0.0004 | 0.0009 | 0.68 | 0.0 | O 91%; bends SeO₃ groups |
| 383.1 | A | 0.0001 | 0.0009 | 0.0087 | 0.0111 | 0.45 | 0.0 | O 91%; bends SeO₃ groups |
| 383.4 | A | 0.0447 | 1.34 | 11.4 | 11.4 | 0.55 | 2.3 | O 91%; bends SeO₃ groups |
| 384.8 | A | 0.0957 | 18.1 | 131 | 131 | 0.71 | 26.5 | O 91%; bends SeO₃ groups |
| 386.0 | A | 0 | 0.0006 | 0.0045 | 0.0042 | 0.62 | 0.0 | O 91%; bends SeO₃ groups |
| 387.9 | A | 0.0374 | 0.900 | 7.98 | 7.99 | 0.51 | 1.6 | O 91%; bends SeO₃ groups |
| 389.6 | A | 0 | 0.0001 | 0.0004 | 0.0007 | 0.68 | 0.0 | O 90%; bends SeO₃ groups |
| 394.3 | A | 0.0006 | 1.41 | 9.91 | 9.89 | 0.75 | 1.9 | O 93%; bends SeO₃ groups |
| 395.5 | A | 0 | 0 | 0.0001 | 0.0002 | 0.74 | 0.0 | O 92%; bends SeO₃ groups |
| 396.9 | A | 0 | 0.0001 | 0.0008 | 0.0037 | 0.75 | 0.0 | O 90%; bends SeO₃ groups |
| 404.0 | A | 0 | 0 | 0.0004 | 0.0013 | 0.59 | 0.0 | O 94%; bends SeO₃ groups |
| 405.0 | A | 0.0137 | 0.0575 | 1.02 | 1.02 | 0.20 | 0.2 | O 93%; bends SeO₃ groups |
| 407.4 | A | 0.0186 | 0.777 | 6.27 | 6.27 | 0.59 | 1.2 | O 92%; bends SeO₃ groups |
| 431.8 | A | 0 | 0 | 0.0003 | 0.0155 | 0.75 | 0.0 | O 74%, Se 26%; bends SeO₃ groups |
| 440.0 | A | 0 | 0.0001 | 0.0006 | 0.0104 | 0.75 | 0.0 | O 78%, Se 22%; bends SeO₃ groups |
| 441.8 | A | 0 | 0.485 | 3.40 | 3.40 | 0.75 | 0.6 | O 78%, Se 21%; bends SeO₃ groups |
| 442.7 | A | 0.0240 | 2.88 | 21.2 | 21.2 | 0.69 | 3.5 | O 79%, Se 21%; bends SeO₃ groups |
| 444.6 | A | 0 | 0 | 0.0002 | 0.0033 | 0.74 | 0.0 | O 78%, Se 22%; bends SeO₃ groups |
| 445.6 | A | 0.0047 | 0.193 | 1.56 | 1.56 | 0.59 | 0.3 | O 79%, Se 21%; bends SeO₃ groups |
| 447.5 | A | 0.0209 | 4.41 | 31.8 | 31.8 | 0.71 | 5.2 | O 79%, Se 21%; bends SeO₃ groups |
| 450.0 | A | 0 | 0.0002 | 0.0018 | 0.0028 | 0.71 | 0.0 | O 80%, Se 20%; bends SeO₃ groups |
| 453.5 | A | 0.139 | 2.22 | 21.8 | 21.8 | 0.44 | 3.5 | O 81%, Se 19%; bends SeO₃ groups |
| 456.8 | A | 0 | 0 | 0 | 0.0014 | 0.36 | 0.0 | O 81%, Se 19%; bends SeO₃ groups |
| 458.1 | A | 0.173 | 0.485 | 11.2 | 11.2 | 0.15 | 1.8 | O 81%, Se 18%; bends SeO₃ groups |
| 471.9 | A | 0 | 0 | 0.0001 | 0.0002 | 0.73 | 0.0 | O 84%, Se 15%; bends SeO₃ groups |
| 693.7 | A | 0 | 0.0002 | 0.0016 | 0.0870 | 0.51 | 0.0 | O 80%, Se 20%; stretches Se–O out of phase |
| 698.7 | A | 0.0310 | 4.88 | 35.6 | 35.5 | 0.70 | 3.2 | O 81%, Se 19%; stretches Se–O out of phase |
| 709.0 | A | 0 | 0.0001 | 0.0006 | 0.128 | 0.66 | 0.0 | O 81%, Se 19%; stretches Se–O out of phase |
| 716.3 | A | 0.0142 | 0.214 | 2.14 | 3.78 | 0.43 | 0.3 | O 81%, Se 19%; stretches Se–O out of phase |
| 716.4 | A | 0.567 | 8.73 | 86.6 | 85.2 | 0.43 | 7.5 | O 81%, Se 18%; stretches Se–O out of phase |
| 717.3 | A | 0.0002 | 0.0028 | 0.0280 | 0.584 | 0.43 | 0.1 | O 81%, Se 19%; stretches Se–O out of phase |
| 721.2 | A | 0.0285 | 3.17 | 23.4 | 23.4 | 0.68 | 2.1 | O 81%, Se 19%; stretches Se–O out of phase |
| 724.7 | A | 0.0004 | 0.0056 | 0.0565 | 0.296 | 0.42 | 0.0 | O 81%, Se 19%; stretches Se–O out of phase |
| 726.2 | A | 0.0027 | 16.0 | 112 | 112 | 0.75 | 9.7 | O 81%, Se 19%; stretches Se–O out of phase |
| 729.1 | A | 8.08 | 117 | 1181 | 1159 | 0.42 | 100.0 | O 82%, Se 18%; stretches Se–O out of phase |
| 729.6 | A | 0.0118 | 0.177 | 1.77 | 24.5 | 0.43 | 2.1 | O 81%, Se 19%; stretches Se–O out of phase |
| 733.3 | A | 0.116 | 5.05 | 40.6 | 40.2 | 0.60 | 3.4 | O 81%, Se 19%; stretches Se–O out of phase |
| 734.9 | A | 0 | 0.0011 | 0.0077 | 1.20 | 0.73 | 0.1 | O 81%, Se 19%; stretches Se–O out of phase |
| 737.6 | A | 0 | 0.0003 | 0.0023 | 0.0550 | 0.62 | 0.0 | O 82%, Se 18%; stretches Se–O out of phase |
| 739.3 | A | 4.37 | 42.0 | 491 | 492 | 0.35 | 41.7 | O 82%, Se 18%; stretches Se–O out of phase |
| 742.3 | A | 0.236 | 6.34 | 55.0 | 55.2 | 0.53 | 4.7 | O 82%, Se 18%; stretches Se–O out of phase |
| 747.1 | A | 0 | 0.0003 | 0.0037 | 0.0688 | 0.33 | 0.0 | O 82%, Se 18%; stretches Se–O out of phase |
| 751.5 | A | 0.0001 | 0.0006 | 0.0095 | 0.0113 | 0.23 | 0.0 | O 82%, Se 18%; stretches Se–O out of phase |
| 753.2 | A | 0.256 | 2.71 | 30.5 | 30.5 | 0.36 | 2.5 | O 82%, Se 18%; stretches Se–O out of phase |
| 757.7 | A | 0.519 | 5.06 | 58.8 | 55.1 | 0.35 | 4.5 | O 82%, Se 18%; stretches Se–O out of phase |
| 758.0 | A | 0.0036 | 0.0414 | 0.451 | 4.13 | 0.38 | 0.3 | O 82%, Se 18%; stretches Se–O out of phase |
| 767.4 | A | 0.0053 | 0.494 | 3.70 | 3.69 | 0.67 | 0.3 | O 83%, Se 16%; stretches Se–O |
| 772.7 | A | 0 | 0 | 0.0003 | 0.0045 | 0.67 | 0.0 | O 83%, Se 17%; stretches Se–O out of phase |
| 781.2 | A | 1.29 | 2.49 | 75.5 | 75.3 | 0.11 | 6.0 | O 83%, Se 17%; stretches Se–O |
| 792.3 | A | 0.0001 | 0.0001 | 0.0057 | 1.71 | 0.03 | 0.1 | O 89%; stretches Se–O symmetrically |
| 797.5 | A | 0.588 | 0.376 | 29.1 | 26.8 | 0.04 | 2.1 | O 88%; stretches Se–O symmetrically |
| 797.6 | A | 0.0348 | 0.0220 | 1.72 | 4.11 | 0.04 | 0.3 | O 88%; stretches Se–O symmetrically |
| 800.5 | A | 0.0002 | 0.0002 | 0.0115 | 5.98 | 0.07 | 0.5 | O 87%; stretches Se–O |
| 801.8 | A | 25.0 | 9.44 | 1192 | 1186 | 0.02 | 90.8 | O 89%; stretches Se–O symmetrically |
| 802.9 | A | 9.44 | 4.19 | 454 | 452 | 0.03 | 34.5 | O 87%; stretches Se–O |
| 805.0 | A | 0.0003 | 0.0003 | 0.0154 | 0.899 | 0.07 | 0.1 | O 89%; stretches Se–O symmetrically |
| 806.5 | A | 18.7 | 8.89 | 905 | 902 | 0.03 | 68.5 | O 88%; stretches Se–O symmetrically |
| 809.1 | A | 3.92 | 2.09 | 191 | 189 | 0.03 | 14.3 | O 88%; stretches Se–O |
| 809.3 | A | 0.0389 | 0.0179 | 1.87 | 4.28 | 0.03 | 0.3 | O 89%; stretches Se–O symmetrically |
| 812.5 | A | 1.39 | 1.18 | 70.7 | 101 | 0.05 | 7.6 | O 89%; stretches Se–O symmetrically |
| 812.7 | A | 12.0 | 10.3 | 611 | 580 | 0.05 | 43.6 | O 88%; stretches Se–O |

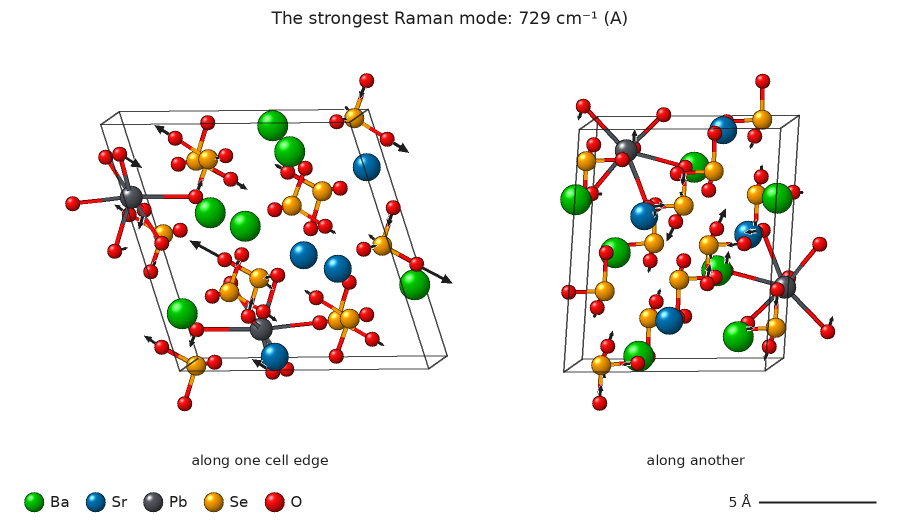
The strongest Raman mode of ordering F1-1 (P1), at 729 cm⁻¹ (A). Its kinetic energy and motion: O 82%, Se 18%; stretches Se–O out of phase. The arrows give the atoms' displacements, much enlarged and seen along two edges of the cell. Those under 15% of the largest are left out.

With each line a Lorentzian of 6 cm⁻¹, an assumed width, the spectrum's peaks are as follows, in % of the tallest.

| cm⁻¹ | Height |
| --- | --- |
| 41 | 3.4 |
| 50 | 5.0 |
| 56 | 5.8 |
| 76 | 9.9 |
| 87 | 4.5 |
| 97 | 6.6 |
| 115 | 9.8 |
| 134 | 3.4 |
| 152 | 5.8 |
| 162 | 3.5 |
| 181 | 1.7 |
| 197 | 2.8 |
| 209 | 17.2 |
| 226 | 1.5 |
| 355 | 10.4 |
| 376 | 22.7 |
| 385 | 21.6 |
| 407 | 1.6 |
| 447 | 5.0 |
| 453 | 3.7 |
| 699 | 3.4 |
| 729 | 73.9 |
| 739 | 35.7 |
| 753 | 5.9 |
| 757 | 6.2 |
| 782 | 7.2 |
| 802 | 100.0 |

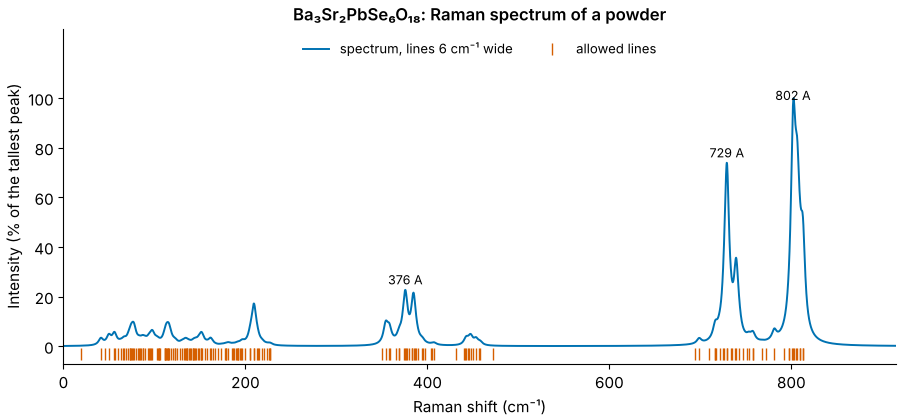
The Stokes Raman spectrum of a powder of ordering F1-1 (P1), for a laser at 532 nm and 300 K, with resonance left out, with an assumed width of 6 cm⁻¹. The ticks mark every real line that symmetry allows.

#### Error bars

The program's estimate of 1.01 Å² is 7% of the largest slope, 13.4 Å². An area goes as a slope's square, so the strongest lines' areas are within about 15%, and weak lines' less well.

The error bars are numerical, and rounded up. They leave out the functional's own error, which is usually the larger, and all effects of temperature.

### Ordering F1-24 (P1)

#### The Raman tensors

A vibration scatters light if it changes the polarisability. The modes are from r²SCAN+rVV10. Third-order perturbation theory in r²SCAN, in our DFT code, gives how a shift of each atom changes the cell's polarisability. It bounds its own error by the change between its k-meshes and by a sum rule.

It returned these slopes of the polarisability in Å², for a shift of each atom along each axis, and 1.04 Å² as its estimate of any one's error. They were then made to sum to zero over the atoms, and averaged over the symmetry.

| Atom | Shift | xx | yy | zz | yz | xz | xy |
| --- | --- | --- | --- | --- | --- | --- | --- |
| O1 | x | -7.0576 | -2.8677 | -3.7625 | 0.3688 | 0.7919 | 2.2065 |
| O1 | y | 1.6571 | 3.1879 | 0.5947 | 0.2824 | 0.0749 | -2.7258 |
| O1 | z | -0.1047 | -0.0389 | -0.5250 | 0.3457 | -2.3697 | 0.2911 |
| O2 | x | 6.6455 | 2.4974 | 4.3203 | -0.3565 | -0.2131 | -2.4154 |
| O2 | y | -1.4957 | -3.7829 | -0.4558 | -0.3859 | -0.0085 | 2.6361 |
| O2 | z | -0.0214 | -0.3495 | 0.7461 | -0.0268 | 2.5395 | -0.0804 |
| O3 | x | -0.8695 | -1.2118 | -0.4517 | 0.5142 | 1.3382 | -1.3823 |
| O3 | y | -2.2594 | -13.5144 | -5.6067 | 5.3705 | 1.6334 | -1.0850 |
| O3 | z | 1.6330 | 5.4543 | 3.6997 | -4.0826 | -0.1527 | 0.4092 |
| O4 | x | 0.8356 | 1.3353 | 0.3723 | -0.4632 | -1.2708 | 1.2289 |
| O4 | y | 1.6260 | 13.6172 | 5.0473 | -5.4603 | -1.3670 | 0.6223 |
| O4 | z | -1.0951 | -5.7721 | -3.8330 | 4.3204 | 0.5125 | -0.3646 |
| O5 | x | 0.3833 | -0.6169 | -0.2137 | 0.0198 | 2.5121 | 0.0461 |
| O5 | y | 0.7350 | 2.9305 | 1.8635 | 1.8337 | 0.0467 | -1.2023 |
| O5 | z | 3.6822 | 2.2275 | 8.5020 | 0.6585 | -0.7840 | -0.9852 |
| O6 | x | -7.8403 | -2.5508 | -4.5231 | -0.3909 | 0.6657 | 2.2845 |
| O6 | y | 1.1905 | 2.7888 | 0.4451 | 0.8443 | -0.1508 | -2.4815 |
| O6 | z | 0.5370 | 0.5043 | 0.3003 | 0.2813 | -2.5004 | -0.0886 |
| O7 | x | 0.4118 | -0.3429 | -0.0946 | -0.0754 | 2.2219 | 0.0952 |
| O7 | y | 0.4043 | 2.4853 | 1.0226 | 1.7755 | 0.0067 | -0.8444 |
| O7 | z | 3.1866 | 2.5853 | 9.2379 | 0.5432 | -0.8228 | -0.7054 |
| O8 | x | -0.3359 | 0.2712 | 0.1173 | 0.0574 | -2.3085 | -0.1765 |
| O8 | y | -0.3465 | -2.8367 | -0.7545 | -1.9538 | 0.1075 | 0.8457 |
| O8 | z | -2.9725 | -2.8564 | -8.9994 | -0.5544 | 1.0101 | 0.8390 |
| O9 | x | -1.4751 | -0.1543 | 0.1641 | -0.2395 | -2.7373 | -0.1424 |
| O9 | y | -1.3740 | -3.5112 | -2.0830 | -1.2165 | 0.1550 | 0.6015 |
| O9 | z | -3.0831 | -1.0986 | -8.1145 | 0.1188 | 2.7363 | 0.2295 |
| O10 | x | -2.0352 | -1.6999 | -1.0064 | 0.4383 | 1.9105 | -1.1070 |
| O10 | y | -1.4687 | -11.5707 | -5.1600 | 3.2646 | 1.7679 | -0.3220 |
| O10 | z | 2.0602 | 4.0899 | 4.2172 | -3.8710 | -0.3933 | 0.1843 |
| O11 | x | 7.0785 | 3.1235 | 4.0474 | -0.4066 | -0.6994 | -2.0139 |
| O11 | y | -1.6116 | -3.6396 | -0.4734 | -0.4196 | 0.0562 | 2.5212 |
| O11 | z | 0.3224 | -0.0139 | 0.6366 | -0.2742 | 2.3319 | -0.3079 |
| O12 | x | 2.0246 | 1.6750 | 0.8046 | -0.4459 | -1.3417 | 1.0255 |
| O12 | y | 1.8672 | 10.7637 | 5.8209 | -4.6349 | -0.0370 | 0.0047 |
| O12 | z | -1.0089 | -3.7811 | -3.3073 | 4.1697 | -0.3155 | 0.2665 |
| O13 | x | -7.0817 | -3.1274 | -4.3308 | -0.0288 | 0.6873 | 2.1349 |
| O13 | y | 2.0589 | 3.9617 | 0.9566 | 0.5869 | -0.0682 | -2.7675 |
| O13 | z | 0.1765 | 0.3079 | 0.2881 | 0.4644 | -2.4776 | 0.0358 |
| O14 | x | 5.1782 | 2.2185 | 5.3238 | 0.6015 | -0.2698 | -1.6438 |
| O14 | y | -0.5702 | -2.9147 | -0.8466 | -0.8874 | -0.0154 | 2.0749 |
| O14 | z | -1.0955 | -1.5755 | -0.4080 | 0.0046 | 2.1424 | 0.0903 |
| O15 | x | -1.0629 | -2.0703 | -0.3849 | 0.4320 | 1.4799 | -0.8404 |
| O15 | y | -1.5483 | -13.0960 | -4.4812 | 3.9261 | 1.2620 | -0.4989 |
| O15 | z | 1.7731 | 5.6204 | 4.3562 | -3.8274 | -0.6069 | 0.2632 |
| O16 | x | 1.9928 | 1.8998 | 0.7730 | -0.6184 | -1.5040 | 0.9616 |
| O16 | y | 2.1612 | 11.7011 | 5.2958 | -5.0762 | -0.3139 | 0.4499 |
| O16 | z | -1.3072 | -4.4924 | -3.1552 | 4.0293 | -0.1301 | 0.0139 |
| O17 | x | -0.2879 | -1.3909 | -1.3160 | 0.1006 | 2.4484 | -0.2689 |
| O17 | y | 0.8658 | 2.7714 | 0.6444 | 1.2020 | -0.0496 | -1.3385 |
| O17 | z | 4.6696 | 1.3953 | 5.7018 | -0.2224 | -0.3668 | -1.4828 |
| O18 | x | -5.6225 | -4.5907 | -3.0230 | -0.6025 | 0.6642 | 2.7456 |
| O18 | y | -0.0804 | 2.6569 | -1.2834 | 0.7368 | -0.5230 | -3.1096 |
| O18 | z | 0.1461 | 0.7693 | -0.3756 | -0.3070 | -1.9918 | -0.1310 |
| O19 | x | 0.0409 | -0.4321 | -0.1059 | -0.1365 | 2.0274 | 0.1681 |
| O19 | y | 0.3378 | 2.6485 | 0.5395 | 1.7046 | -0.1294 | -1.0352 |
| O19 | z | 2.9101 | 2.5493 | 8.2800 | 0.2724 | -0.9950 | -1.1108 |
| O20 | x | -1.3704 | -0.0188 | 0.1488 | -0.3293 | -2.5217 | 0.0619 |
| O20 | y | -0.5568 | -3.9250 | -0.9185 | -1.1013 | 0.1656 | 0.5847 |
| O20 | z | -3.2986 | -2.3567 | -7.1532 | 0.9754 | 2.5010 | -0.0773 |
| O21 | x | -0.2006 | 1.0432 | 0.5262 | 0.0758 | -2.5806 | -0.2008 |
| O21 | y | -0.3734 | -4.7866 | -0.9485 | -2.4067 | 0.2511 | 1.6162 |
| O21 | z | -3.6352 | -3.6024 | -7.1941 | -0.6426 | 1.0063 | 1.1764 |
| O22 | x | -1.5705 | -0.9161 | 0.2019 | 0.3334 | 2.0637 | -1.2475 |
| O22 | y | -2.5594 | -12.7243 | -4.5937 | 3.4974 | 1.6174 | 0.1641 |
| O22 | z | 1.7524 | 4.1683 | 2.8880 | -3.8045 | -0.6236 | 0.1942 |
| O23 | x | 6.8705 | 2.8406 | 3.2207 | -0.3475 | -0.6702 | -2.2073 |
| O23 | y | -1.0495 | -3.1538 | -0.2253 | -0.3756 | -0.1507 | 2.5014 |
| O23 | z | 0.1300 | 0.1807 | 0.7092 | -0.1373 | 2.2078 | -0.4209 |
| O24 | x | 1.4666 | 1.1662 | 0.2903 | -0.4025 | -1.4506 | 1.3037 |
| O24 | y | 1.9076 | 11.9819 | 4.0484 | -3.9842 | -1.2621 | 0.7353 |
| O24 | z | -1.4615 | -4.4063 | -2.9463 | 3.9002 | 0.3563 | -0.5148 |
| O25 | x | -5.4870 | -5.5584 | -2.9888 | 0.6737 | 1.1643 | 1.7465 |
| O25 | y | -0.3518 | 3.3119 | -0.9357 | 0.5270 | 0.0231 | -2.8234 |
| O25 | z | -0.2375 | 0.0334 | -0.9260 | -0.3850 | -2.1090 | 0.4176 |
| O26 | x | 6.5923 | 2.6267 | 4.3891 | 0.3211 | -0.7331 | -2.1928 |
| O26 | y | -1.0751 | -2.9724 | -0.4099 | -0.7432 | 0.2167 | 2.4180 |
| O26 | z | -0.2451 | -0.5928 | -0.1212 | -0.2655 | 2.4810 | -0.0198 |
| O27 | x | -1.5179 | -0.8846 | 0.1368 | 0.4564 | 2.1050 | -1.4858 |
| O27 | y | -2.4243 | -11.7602 | -4.4784 | 4.4496 | 1.6725 | -0.5184 |
| O27 | z | 1.4599 | 4.1162 | 2.8304 | -3.7665 | -0.4967 | 0.3356 |
| O28 | x | 0.7349 | 0.8171 | 0.2746 | -0.2928 | -1.2055 | 1.3319 |
| O28 | y | 1.5282 | 12.8257 | 4.6041 | -4.8437 | -1.6578 | 0.5732 |
| O28 | z | -1.3509 | -5.5311 | -3.8956 | 4.2483 | 0.5636 | -0.4636 |
| O29 | x | 0.5013 | -0.4150 | -0.3774 | 0.0818 | 2.5651 | 0.0972 |
| O29 | y | 0.7110 | 2.6562 | 1.4076 | 1.8233 | 0.0369 | -1.0340 |
| O29 | z | 3.3136 | 1.8697 | 8.2945 | 0.7248 | -1.0223 | -0.9592 |
| O30 | x | -6.0191 | -3.4153 | -4.5151 | 0.7676 | 1.3341 | 1.3931 |
| O30 | y | 1.0332 | 4.2070 | 0.5965 | 0.4678 | -0.0102 | -2.5250 |
| O30 | z | 0.3752 | 0.4333 | -0.6221 | -0.0851 | -2.9279 | 0.2495 |
| O31 | x | -0.1707 | -0.9093 | -1.0725 | 0.0208 | 2.5238 | -0.1483 |
| O31 | y | 0.8766 | 3.2412 | 0.6039 | 1.5407 | -0.0590 | -1.3876 |
| O31 | z | 4.4884 | 2.1817 | 6.1464 | -0.1449 | -0.5014 | -1.3282 |
| O32 | x | 0.0134 | 0.3210 | 0.4712 | 0.1147 | -2.1862 | -0.2241 |
| O32 | y | -0.4250 | -2.8468 | -0.8250 | -1.9746 | 0.1654 | 1.1469 |
| O32 | z | -3.0447 | -2.7324 | -9.1069 | -0.5662 | 0.9568 | 0.8824 |
| O33 | x | -0.1903 | 0.4228 | 0.7000 | -0.1013 | -2.6866 | -0.0485 |
| O33 | y | -0.7174 | -2.4525 | -1.2713 | -1.6877 | -0.0279 | 1.0202 |
| O33 | z | -3.3782 | -1.9875 | -8.6627 | -0.3007 | 1.0918 | 0.7793 |
| O34 | x | -1.6880 | -1.2864 | -0.3813 | 0.4251 | 1.8254 | -1.4046 |
| O34 | y | -1.8787 | -11.6706 | -4.5669 | 4.2108 | 1.4472 | -0.7820 |
| O34 | z | 1.3576 | 4.1200 | 3.2493 | -3.9862 | -0.4163 | 0.3219 |
| O35 | x | 4.7874 | 2.3175 | 5.9975 | 0.1657 | -0.2874 | -1.6197 |
| O35 | y | -1.6649 | -3.2331 | -1.7431 | -0.5556 | -0.2345 | 2.2552 |
| O35 | z | -0.8379 | -1.0623 | -0.5354 | -0.3300 | 2.3325 | -0.0814 |
| O36 | x | 1.4565 | 1.3001 | 0.5686 | -0.3772 | -1.9671 | 1.3571 |
| O36 | y | 1.2524 | 12.2502 | 4.7415 | -4.6958 | -1.6259 | 0.1229 |
| O36 | z | -1.0816 | -4.4698 | -3.9352 | 4.2952 | 0.7240 | -0.1852 |
| Se1 | x | -9.1392 | -5.0483 | -3.9805 | 1.7320 | 0.0660 | 1.8230 |
| Se1 | y | -0.2985 | -11.8339 | -7.4987 | 4.2700 | 0.0486 | -2.0959 |
| Se1 | z | -0.9771 | 2.2857 | -6.8211 | -4.7260 | -0.6142 | 1.2167 |
| Se2 | x | 9.3821 | 3.2410 | 3.9797 | -0.1534 | 0.1520 | -1.6846 |
| Se2 | y | 0.9006 | 12.3477 | 8.1854 | -4.4071 | -2.0533 | 2.6504 |
| Se2 | z | 0.9109 | -3.2233 | 8.2034 | 4.0371 | -0.5135 | -0.3421 |
| Se3 | x | -9.4518 | -4.5554 | -4.0553 | 1.4222 | -0.3380 | 1.8276 |
| Se3 | y | -1.2316 | -11.7369 | -6.9733 | 3.8694 | 0.0363 | -2.4685 |
| Se3 | z | -0.9922 | 2.9760 | -5.1986 | -4.7952 | -0.8212 | 1.1814 |
| Se4 | x | 9.8035 | 5.1947 | 3.5166 | -1.5183 | -0.5409 | -1.5051 |
| Se4 | y | 0.1938 | 12.4616 | 6.3714 | -3.4833 | -1.6087 | 3.1587 |
| Se4 | z | 0.9137 | -1.8774 | 8.0931 | 4.7740 | 1.3500 | -1.3845 |
| Se5 | x | -9.5515 | -4.9663 | -2.8211 | 1.1245 | 0.0862 | 1.0955 |
| Se5 | y | -1.1888 | -13.5948 | -5.4677 | 2.9881 | 1.4872 | -3.0682 |
| Se5 | z | -1.3083 | 1.8463 | -6.8231 | -4.0809 | -1.2007 | 1.6432 |
| Se6 | x | 8.5083 | 7.1798 | 2.2252 | -0.3576 | -0.2434 | -2.7606 |
| Se6 | y | 0.6621 | 12.2210 | 6.3934 | -2.7353 | -1.0011 | 2.0744 |
| Se6 | z | 1.2681 | -2.5075 | 5.1090 | 4.8420 | 1.1995 | -1.4334 |
| Se7 | x | -9.2893 | -3.5085 | -4.9226 | -0.0957 | -0.5171 | 0.9686 |
| Se7 | y | -1.3091 | -12.8216 | -5.2938 | 3.5280 | 1.5469 | -2.3790 |
| Se7 | z | -2.7340 | 3.5893 | -5.8966 | -4.4763 | -2.1968 | 1.9290 |
| Se8 | x | 9.1202 | 5.6682 | 4.4641 | -0.7634 | -0.1951 | -1.8272 |
| Se8 | y | -0.3695 | 12.4173 | 6.9422 | -3.0617 | -2.4589 | 2.8557 |
| Se8 | z | 1.1603 | -1.4355 | 6.8949 | 2.2284 | -0.3250 | -0.1092 |
| Se9 | x | -9.6026 | -5.0928 | -6.2683 | 0.8441 | -0.1828 | 1.0779 |
| Se9 | y | -0.3134 | -12.4004 | -4.7992 | 3.7159 | 2.0854 | -2.4570 |
| Se9 | z | -2.6375 | 2.6001 | -6.0791 | -4.2034 | -2.2228 | 1.8982 |
| Se10 | x | 10.1067 | 5.0973 | 3.5695 | -1.6410 | -0.7143 | -1.0056 |
| Se10 | y | 1.0477 | 11.2475 | 5.5519 | -3.2306 | -1.5035 | 2.4083 |
| Se10 | z | 0.9902 | -2.0440 | 6.6089 | 4.1710 | 1.3636 | -1.1047 |
| Se11 | x | -9.3345 | -3.7510 | -3.9183 | 0.2505 | 0.2142 | 1.4963 |
| Se11 | y | -0.4651 | -13.1600 | -6.9502 | 3.8417 | 1.1766 | -2.0015 |
| Se11 | z | -1.0691 | 3.3464 | -6.2382 | -5.2784 | -1.2860 | 1.1732 |
| Se12 | x | 9.3668 | 8.0417 | 2.2282 | -1.6093 | -0.6208 | -1.9917 |
| Se12 | y | 1.4572 | 10.9546 | 5.6823 | -2.8513 | -1.8053 | 1.8826 |
| Se12 | z | 0.9489 | -2.0694 | 6.9130 | 3.8411 | 1.3744 | -1.0617 |
| Sr1 | x | 0.4703 | 0.6840 | 0.7829 | 0.2429 | -0.9671 | 0.1317 |
| Sr1 | y | 0.4597 | 0.3091 | -0.9069 | 0.9119 | 0.1356 | 0.1915 |
| Sr1 | z | 0.1488 | 0.7987 | 0.0130 | -0.2091 | -0.5017 | -0.7088 |
| Sr2 | x | 0.1385 | -0.4472 | 0.8365 | 0.1409 | -0.8173 | 0.4567 |
| Sr2 | y | 0.4937 | -0.0995 | -0.8349 | 0.8022 | 0.3259 | 0.4466 |
| Sr2 | z | 0.0582 | 1.3292 | -0.4074 | 0.1268 | -0.6339 | -0.9380 |
| Sr3 | x | -0.2341 | -0.7258 | -0.6356 | -0.2327 | 1.1058 | -0.1407 |
| Sr3 | y | -0.6685 | 0.1202 | 0.6469 | -0.5966 | -0.2304 | -0.1944 |
| Sr3 | z | -0.3828 | -0.9024 | 0.5999 | 0.0582 | 0.3072 | 0.7999 |
| Sr4 | x | -0.1188 | 0.0032 | -0.8248 | -0.1987 | 0.7271 | -0.3246 |
| Sr4 | y | -0.5006 | -0.4830 | 0.6916 | -0.8301 | 0.0507 | -0.2719 |
| Sr4 | z | -0.4620 | -0.6119 | 0.0011 | 0.1739 | 0.5303 | 0.5613 |
| Ba1 | x | 0.0590 | -0.2771 | -0.8313 | -0.1807 | 1.0568 | -0.1964 |
| Ba1 | y | -0.7228 | 0.0436 | 0.7521 | -0.8640 | 0.3287 | -0.1262 |
| Ba1 | z | 0.3303 | -1.6153 | -0.2355 | 0.3398 | 0.7298 | 0.7803 |
| Ba2 | x | 0.0990 | -0.0725 | -0.8671 | 0.2130 | 1.1467 | -0.4239 |
| Ba2 | y | -0.4381 | 0.9760 | 0.7651 | -1.1196 | -0.2805 | -0.5459 |
| Ba2 | z | 0.0293 | -1.3085 | -0.2899 | 0.5236 | 0.7788 | 0.7755 |
| Ba3 | x | 0.4411 | 0.2858 | 0.6464 | -0.0250 | -1.1286 | 0.0843 |
| Ba3 | y | 0.4838 | -0.3236 | -1.1761 | 1.2317 | -0.0099 | 0.4506 |
| Ba3 | z | -0.3885 | 2.0581 | 0.0780 | -0.5998 | -0.8583 | -0.7498 |
| Ba4 | x | -0.1194 | -1.0452 | -0.3299 | -0.3328 | 1.0237 | -0.1634 |
| Ba4 | y | -0.7143 | -0.1389 | 1.0744 | -1.0046 | -0.0669 | 0.0244 |
| Ba4 | z | 0.2191 | -2.5618 | -0.0124 | 0.5051 | 0.7231 | 1.1703 |
| Ba5 | x | -0.3247 | -0.3734 | -0.8117 | 0.0876 | 1.3678 | -0.1847 |
| Ba5 | y | -0.4597 | 0.2667 | 1.2219 | -1.5264 | 0.2573 | -0.5522 |
| Ba5 | z | -0.2144 | -1.3226 | 0.0404 | 0.5147 | 0.6978 | 0.4785 |
| Ba6 | x | 0.2308 | 0.7728 | 0.4049 | 0.2357 | -1.2207 | 0.2706 |
| Ba6 | y | 0.8428 | -0.6252 | -0.7958 | 1.3936 | -0.1058 | 0.4123 |
| Ba6 | z | 0.1513 | 1.0402 | 0.3667 | -0.4897 | -0.6323 | -0.7120 |
| Pb1 | x | 2.3564 | 1.0593 | 1.9403 | -0.0226 | -1.4879 | 2.0720 |
| Pb1 | y | 2.3979 | 3.9039 | -0.4270 | 2.0068 | 0.8417 | 1.8071 |
| Pb1 | z | -0.3713 | 2.4741 | -0.3565 | 0.5839 | -0.4737 | -1.5862 |
| Pb2 | x | 1.9524 | 1.2196 | 1.3713 | 0.4837 | -1.6678 | 1.4861 |
| Pb2 | y | 3.3589 | 4.3530 | 0.6737 | 1.5108 | -0.2122 | 1.3846 |
| Pb2 | z | -0.3061 | 1.2484 | -0.8302 | 0.3673 | -0.2647 | -1.1496 |

Summing over the atoms with a mode's eigenvector, over the roots of the masses, gives its Raman tensor, in Å²/√amu. A degenerate mode has one for each partner.

| cm⁻¹ | Symmetry | xx | yy | zz | yz | xz | xy |
| --- | --- | --- | --- | --- | --- | --- | --- |
| 35.0 | A | -0.027 | 0.049 | -0.032 | 0.060 | 0.026 | -0.057 |
| 44.6 | A | -0.084 | 0.242 | -0.011 | -0.034 | -0.035 | -0.042 |
| 46.7 | A | -0.040 | -0.102 | 0.036 | -0.008 | -0.012 | -0.019 |
| 51.7 | A | -0.012 | 0.087 | -0.090 | 0.129 | 0.084 | 0.000 |
| 53.5 | A | 0.123 | 0.192 | -0.032 | 0.092 | 0.010 | 0.092 |
| 55.9 | A | -0.164 | -0.142 | -0.038 | -0.040 | 0.097 | -0.194 |
| 59.9 | A | -0.036 | 0.015 | -0.002 | -0.042 | -0.034 | 0.019 |
| 63.0 | A | -0.035 | 0.007 | -0.008 | -0.079 | -0.112 | -0.078 |
| 64.0 | A | -0.126 | 0.197 | 0.041 | 0.101 | 0.052 | -0.069 |
| 64.5 | A | 0.079 | 0.096 | 0.006 | 0.043 | -0.027 | 0.053 |
| 68.3 | A | -0.076 | -0.023 | 0.035 | 0.022 | 0.048 | -0.025 |
| 70.4 | A | -0.003 | 0.044 | -0.096 | -0.031 | -0.028 | -0.057 |
| 71.4 | A | 0.068 | 0.074 | 0.071 | 0.072 | 0.045 | 0.191 |
| 73.3 | A | 0.317 | 0.014 | -0.224 | -0.074 | 0.056 | 0.009 |
| 74.9 | A | 0.053 | 0.062 | -0.177 | 0.009 | 0.020 | 0.029 |
| 75.9 | A | -0.090 | -0.153 | 0.034 | 0.003 | 0.031 | 0.097 |
| 77.1 | A | 0.117 | -0.016 | -0.158 | -0.073 | 0.071 | -0.097 |
| 78.9 | A | -0.107 | 0.007 | 0.043 | 0.076 | 0.073 | 0.103 |
| 80.2 | A | 0.097 | -0.047 | -0.089 | 0.041 | 0.045 | -0.059 |
| 81.5 | A | -0.145 | -0.028 | 0.127 | -0.048 | -0.095 | 0.053 |
| 82.7 | A | -0.030 | -0.037 | 0.045 | 0.001 | -0.018 | 0.000 |
| 83.6 | A | -0.037 | -0.061 | 0.045 | 0.003 | 0.108 | -0.027 |
| 84.8 | A | -0.150 | -0.055 | 0.076 | -0.016 | 0.027 | 0.026 |
| 86.2 | A | 0.006 | 0.053 | -0.021 | -0.058 | 0.061 | -0.069 |
| 87.5 | A | 0.093 | -0.003 | -0.118 | 0.069 | 0.122 | -0.073 |
| 88.6 | A | -0.089 | 0.049 | -0.095 | -0.091 | -0.058 | -0.010 |
| 90.1 | A | 0.035 | 0.132 | -0.066 | 0.045 | 0.040 | -0.072 |
| 94.3 | A | 0.112 | 0.185 | -0.177 | -0.010 | 0.003 | -0.134 |
| 94.8 | A | 0.088 | 0.321 | -0.219 | 0.046 | -0.170 | -0.008 |
| 96.5 | A | -0.032 | 0.099 | -0.088 | -0.014 | -0.111 | 0.019 |
| 99.6 | A | 0.140 | -0.115 | -0.010 | -0.048 | 0.155 | -0.080 |
| 99.8 | A | -0.123 | -0.140 | -0.121 | -0.099 | -0.063 | 0.017 |
| 101.7 | A | 0.077 | -0.156 | 0.120 | -0.024 | 0.168 | -0.022 |
| 103.1 | A | -0.204 | -0.176 | -0.113 | -0.003 | 0.030 | -0.032 |
| 103.7 | A | -0.025 | 0.018 | -0.051 | -0.001 | 0.151 | -0.130 |
| 105.0 | A | 0.057 | 0.013 | 0.005 | -0.010 | 0.023 | -0.040 |
| 107.5 | A | 0.123 | 0.144 | -0.100 | 0.033 | 0.059 | -0.067 |
| 109.4 | A | 0.068 | 0.020 | 0.102 | 0.004 | -0.038 | 0.004 |
| 111.1 | A | 0.096 | -0.022 | -0.128 | 0.044 | 0.025 | -0.046 |
| 113.1 | A | -0.057 | 0.065 | 0.229 | -0.032 | -0.100 | 0.167 |
| 114.4 | A | -0.083 | -0.177 | 0.044 | 0.081 | -0.058 | 0.025 |
| 114.4 | A | 0.087 | 0.177 | -0.045 | 0.126 | -0.090 | -0.042 |
| 116.5 | A | -0.136 | -0.079 | 0.147 | -0.051 | 0.004 | 0.078 |
| 118.0 | A | -0.047 | 0.047 | 0.387 | 0.097 | -0.114 | 0.120 |
| 119.6 | A | -0.032 | 0.028 | -0.201 | 0.020 | 0.011 | -0.049 |
| 121.8 | A | -0.026 | 0.006 | 0.229 | -0.120 | 0.160 | 0.028 |
| 122.0 | A | -0.060 | 0.132 | 0.072 | -0.049 | 0.060 | -0.145 |
| 125.0 | A | -0.116 | -0.289 | -0.038 | -0.050 | -0.031 | 0.018 |
| 125.5 | A | 0.152 | 0.097 | 0.067 | -0.030 | -0.016 | -0.025 |
| 127.4 | A | 0.012 | -0.065 | -0.162 | 0.087 | -0.055 | 0.034 |
| 128.8 | A | -0.206 | -0.156 | -0.112 | -0.099 | 0.194 | -0.046 |
| 131.7 | A | 0.019 | 0.048 | -0.007 | -0.113 | 0.145 | -0.025 |
| 133.5 | A | 0.041 | 0.197 | -0.082 | 0.002 | -0.110 | -0.058 |
| 133.8 | A | -0.089 | -0.143 | -0.002 | 0.008 | -0.040 | -0.005 |
| 135.0 | A | 0.015 | -0.005 | 0.057 | 0.001 | 0.016 | 0.004 |
| 135.8 | A | -0.014 | 0.068 | 0.073 | 0.017 | 0.039 | -0.033 |
| 137.3 | A | -0.067 | -0.171 | -0.169 | 0.035 | 0.065 | 0.034 |
| 138.6 | A | 0.052 | 0.037 | 0.179 | -0.063 | 0.055 | 0.032 |
| 139.1 | A | 0.110 | -0.029 | 0.083 | -0.034 | 0.060 | -0.011 |
| 142.6 | A | 0.098 | 0.071 | 0.043 | -0.080 | -0.012 | 0.008 |
| 144.1 | A | 0.119 | 0.056 | 0.037 | 0.044 | -0.118 | -0.015 |
| 144.7 | A | 0.003 | -0.081 | -0.158 | -0.017 | 0.018 | -0.052 |
| 145.5 | A | 0.033 | 0.171 | -0.127 | -0.042 | -0.018 | -0.025 |
| 146.3 | A | 0.035 | 0.102 | -0.071 | 0.048 | 0.014 | 0.019 |
| 148.6 | A | -0.078 | 0.258 | 0.166 | -0.183 | -0.076 | 0.026 |
| 148.8 | A | 0.033 | -0.236 | -0.154 | 0.027 | 0.154 | 0.033 |
| 149.5 | A | 0.162 | 0.202 | 0.156 | 0.011 | -0.052 | -0.093 |
| 151.1 | A | 0.154 | 0.302 | 0.186 | -0.057 | -0.217 | -0.068 |
| 153.3 | A | -0.067 | -0.222 | 0.069 | 0.099 | 0.018 | -0.038 |
| 154.9 | A | 0.036 | -0.257 | 0.265 | -0.014 | -0.061 | 0.069 |
| 156.9 | A | 0.012 | 0.072 | 0.059 | 0.013 | 0.073 | -0.107 |
| 159.2 | A | -0.020 | 0.064 | 0.056 | 0.069 | 0.002 | -0.001 |
| 161.7 | A | 0.060 | -0.072 | 0.046 | -0.094 | 0.019 | 0.054 |
| 164.4 | A | 0.054 | -0.027 | 0.018 | -0.011 | 0.052 | 0.023 |
| 165.1 | A | -0.101 | -0.031 | -0.103 | 0.085 | -0.104 | -0.003 |
| 165.8 | A | 0.024 | 0.116 | 0.009 | -0.047 | 0.284 | -0.034 |
| 169.3 | A | -0.059 | 0.062 | -0.166 | 0.143 | 0.045 | -0.142 |
| 174.0 | A | 0.024 | 0.165 | 0.175 | -0.020 | 0.073 | 0.005 |
| 177.0 | A | -0.043 | -0.080 | 0.066 | -0.030 | 0.006 | 0.032 |
| 179.5 | A | -0.056 | -0.093 | -0.116 | 0.072 | -0.009 | -0.067 |
| 182.1 | A | -0.071 | -0.108 | -0.075 | 0.129 | -0.002 | -0.061 |
| 183.7 | A | 0.027 | 0.013 | 0.007 | -0.029 | 0.056 | 0.023 |
| 185.4 | A | 0.039 | 0.001 | 0.016 | -0.022 | -0.012 | -0.011 |
| 188.5 | A | -0.018 | -0.134 | -0.094 | 0.058 | -0.028 | -0.017 |
| 189.1 | A | -0.006 | 0.040 | 0.117 | -0.039 | -0.133 | 0.088 |
| 191.7 | A | -0.009 | -0.058 | -0.023 | -0.028 | 0.026 | -0.049 |
| 193.0 | A | -0.007 | 0.084 | 0.125 | -0.019 | -0.045 | 0.073 |
| 194.5 | A | -0.087 | 0.126 | -0.117 | 0.030 | -0.203 | 0.033 |
| 197.9 | A | -0.096 | 0.075 | 0.078 | -0.014 | -0.150 | 0.043 |
| 199.3 | A | 0.046 | 0.149 | -0.005 | 0.071 | 0.021 | -0.027 |
| 200.8 | A | -0.042 | -0.088 | -0.081 | 0.043 | 0.075 | -0.018 |
| 201.7 | A | -0.031 | -0.313 | 0.027 | 0.036 | 0.139 | 0.054 |
| 203.2 | A | 0.036 | -0.187 | 0.153 | 0.104 | 0.045 | -0.001 |
| 204.4 | A | -0.084 | 0.462 | -0.130 | 0.018 | -0.522 | 0.084 |
| 208.2 | A | -0.253 | -0.883 | 0.845 | -0.238 | 0.065 | 0.415 |
| 211.1 | A | -0.014 | -0.377 | -0.196 | -0.112 | 0.759 | -0.355 |
| 212.3 | A | 0.073 | -0.220 | 0.047 | -0.086 | 0.473 | -0.208 |
| 216.3 | A | 0.161 | 0.142 | 0.105 | 0.073 | -0.029 | 0.040 |
| 216.8 | A | -0.098 | -0.143 | -0.007 | -0.084 | 0.093 | -0.015 |
| 218.6 | A | -0.120 | -0.165 | -0.263 | -0.016 | 0.026 | -0.030 |
| 224.3 | A | 0.050 | 0.045 | -0.174 | -0.031 | 0.024 | -0.067 |
| 225.4 | A | 0.050 | -0.009 | 0.021 | 0.062 | 0.031 | -0.076 |
| 226.2 | A | 0.359 | 0.370 | 0.119 | 0.102 | -0.116 | 0.077 |
| 228.4 | A | -0.001 | 0.188 | 0.074 | 0.035 | -0.100 | 0.096 |
| 231.5 | A | -0.269 | 0.035 | -0.173 | 0.010 | -0.038 | 0.003 |
| 351.7 | A | 0.018 | 0.005 | -0.089 | -0.025 | 0.077 | -0.030 |
| 357.2 | A | -0.623 | 0.441 | -0.093 | 0.368 | 0.809 | -0.537 |
| 359.1 | A | -0.093 | 0.789 | -0.342 | 0.310 | -0.794 | 0.162 |
| 360.6 | A | -0.561 | 1.181 | -0.544 | 0.619 | -0.183 | -0.328 |
| 363.1 | A | 0.127 | -0.446 | 0.023 | -0.222 | -0.134 | 0.184 |
| 367.3 | A | -0.051 | 0.088 | -0.092 | 0.016 | -0.022 | 0.024 |
| 369.4 | A | 0.648 | -0.871 | 0.302 | -0.602 | -0.756 | 0.641 |
| 371.3 | A | -0.011 | -0.158 | -0.010 | 0.007 | -0.112 | -0.021 |
| 372.4 | A | -0.785 | 0.990 | -0.567 | 0.715 | 1.038 | -0.852 |
| 375.0 | A | -0.522 | 1.131 | -0.311 | 0.497 | 0.471 | -0.452 |
| 377.4 | A | 0.378 | -0.622 | 0.351 | -0.358 | -0.068 | 0.255 |
| 378.5 | A | 0.069 | 0.514 | -0.106 | 0.090 | -0.450 | 0.022 |
| 380.2 | A | -0.185 | 0.997 | -0.247 | 0.466 | -0.400 | -0.277 |
| 383.2 | A | -0.291 | 0.053 | 0.088 | -0.029 | 1.225 | -0.453 |
| 384.7 | A | 0.244 | -1.435 | 0.494 | -0.710 | 1.088 | 0.034 |
| 387.1 | A | -0.149 | 0.299 | -0.300 | 0.240 | -0.229 | -0.058 |
| 388.7 | A | 0.106 | -0.083 | 0.288 | -0.178 | 0.436 | -0.086 |
| 390.1 | A | -0.265 | -0.131 | -0.222 | 0.157 | 0.671 | -0.219 |
| 391.2 | A | -0.077 | 0.130 | -0.046 | 0.054 | 0.086 | -0.069 |
| 394.1 | A | -0.004 | 0.543 | -0.425 | 0.355 | -0.696 | 0.068 |
| 398.1 | A | -0.085 | -0.455 | 0.188 | -0.190 | 0.550 | -0.176 |
| 402.6 | A | -0.042 | -0.019 | -0.151 | 0.125 | 0.061 | 0.055 |
| 405.5 | A | -0.039 | 0.285 | -0.005 | 0.070 | 0.006 | -0.119 |
| 409.7 | A | 0.075 | -0.149 | -0.253 | 0.207 | 0.053 | 0.163 |
| 433.2 | A | 0.031 | 0.270 | 0.082 | -0.053 | -0.122 | -0.029 |
| 439.1 | A | -0.152 | 0.000 | -0.060 | -0.047 | -0.290 | -0.220 |
| 442.2 | A | -0.425 | -0.062 | -0.067 | -0.148 | -0.417 | -0.347 |
| 444.3 | A | -0.350 | -0.058 | 0.016 | -0.176 | -0.421 | -0.351 |
| 445.3 | A | 0.150 | 0.004 | -0.014 | 0.118 | 0.113 | 0.125 |
| 446.6 | A | -0.074 | -0.043 | -0.194 | 0.149 | 0.082 | 0.053 |
| 448.8 | A | 0.705 | -0.065 | -0.004 | 0.317 | 0.657 | 0.691 |
| 452.7 | A | -0.079 | 0.071 | 0.046 | -0.029 | -0.030 | 0.020 |
| 453.0 | A | -0.751 | -0.400 | -0.182 | -0.233 | -0.791 | -0.686 |
| 456.9 | A | -0.094 | -0.085 | -0.009 | -0.023 | 0.078 | -0.004 |
| 458.3 | A | 0.138 | 0.165 | 0.257 | -0.043 | 0.016 | 0.099 |
| 472.6 | A | 0.004 | -0.032 | -0.016 | -0.010 | -0.027 | -0.011 |
| 686.2 | A | -0.853 | -0.432 | 1.226 | -0.021 | -0.319 | 0.727 |
| 700.7 | A | 0.119 | 0.476 | -0.325 | -0.078 | 0.108 | -0.072 |
| 709.1 | A | -0.433 | 2.348 | 0.771 | -1.659 | 0.270 | 0.536 |
| 713.1 | A | 0.192 | 1.606 | 0.257 | -0.868 | 0.098 | 0.177 |
| 714.3 | A | 0.126 | 1.473 | 0.322 | -0.815 | -0.120 | 0.047 |
| 716.9 | A | 0.733 | 0.168 | -0.635 | -0.085 | 0.035 | -0.546 |
| 719.8 | A | -0.224 | -0.346 | 1.077 | 0.338 | -0.258 | 0.104 |
| 722.5 | A | -0.337 | 0.386 | 0.575 | -0.122 | -0.082 | 0.221 |
| 725.5 | A | -0.220 | 0.534 | -0.095 | -0.309 | -0.017 | 0.374 |
| 726.5 | A | 0.331 | 2.697 | -0.210 | -1.718 | -0.242 | 0.129 |
| 730.8 | A | -1.081 | -0.307 | 1.846 | 0.234 | -0.128 | 0.487 |
| 731.2 | A | -0.685 | 6.169 | 1.559 | -3.372 | -0.868 | 1.405 |
| 735.0 | A | -0.207 | -4.095 | -0.341 | 2.237 | 0.335 | -0.549 |
| 739.1 | A | -0.662 | 1.342 | 0.620 | -0.628 | -0.244 | 0.495 |
| 743.2 | A | 1.023 | -1.769 | -1.535 | 0.451 | 0.269 | -0.514 |
| 746.4 | A | -0.222 | 0.495 | -0.428 | -0.391 | 0.128 | 0.080 |
| 747.2 | A | -0.854 | -2.810 | -0.519 | 1.592 | 0.334 | -0.089 |
| 750.5 | A | -0.361 | -1.077 | -0.131 | 0.560 | 0.124 | 0.019 |
| 754.2 | A | -0.240 | -0.199 | 0.062 | 0.064 | 0.036 | 0.063 |
| 759.0 | A | -0.603 | 0.056 | 1.034 | 0.205 | 0.157 | 0.248 |
| 762.6 | A | -0.350 | 0.251 | 0.241 | -0.070 | -0.081 | 0.183 |
| 768.6 | A | 0.690 | 0.974 | -0.202 | -0.627 | -0.037 | -0.206 |
| 774.3 | A | 0.230 | 0.605 | 0.618 | -0.053 | -0.097 | -0.174 |
| 781.2 | A | -1.475 | -0.067 | -0.966 | -0.591 | 0.195 | 0.578 |
| 793.4 | A | 0.825 | 1.971 | 0.996 | -0.277 | -0.667 | -0.131 |
| 798.6 | A | -1.246 | -2.276 | -1.866 | 0.257 | 0.293 | 0.388 |
| 799.1 | A | -0.331 | -0.587 | -0.314 | 0.361 | -0.006 | 0.021 |
| 800.0 | A | -0.812 | 0.417 | -0.562 | -0.172 | -0.005 | 0.227 |
| 801.8 | A | 2.983 | 3.656 | 3.701 | -0.688 | -0.550 | -0.852 |
| 803.6 | A | -0.729 | -0.866 | -1.176 | 0.317 | 0.171 | 0.090 |
| 806.4 | A | 3.007 | 2.650 | 3.637 | -0.420 | -0.632 | -0.778 |
| 807.0 | A | -3.928 | -5.055 | -5.672 | 0.361 | 0.665 | 1.350 |
| 807.4 | A | -1.925 | -2.596 | -2.487 | 0.402 | 0.322 | 0.500 |
| 809.5 | A | -1.313 | -1.056 | -1.518 | 0.056 | 0.252 | 0.421 |
| 812.0 | A | -1.813 | -2.912 | -2.543 | 0.823 | 0.449 | 0.302 |
| 813.4 | A | 1.599 | 3.820 | 2.622 | -1.292 | -0.576 | -0.143 |

#### The lines of a powder

A powder sees only a tensor's mean a and its anisotropy γ, summed in squares over any partners. The activity, here for each primitive cell, is 45a² + 7γ², and the depolarisation ratio is 3γ²/(45a² + 4γ²), which is 0.75 unless the mode keeps the whole symmetry. For the strongest line, at 807 cm⁻¹ (A), a² = 23.8617 and γ² = 9.5259 Å⁴/amu, so 45a² + 7γ² = 1140.46. A line's area is the activity times (ν₀ − ν)⁴ (n + 1)/ν, where ν₀ is the laser's 18,797 cm⁻¹ and n is the mode's occupation, here 0.021 at 300 K. These modes include polar ones. Light that is sent straight back makes a wave along its own path, whose field mixes those modes and moves some of their scattering to other frequencies. So the waves were found for 300 directions, and each one's scattering was shared among the modes that it is made of, with a weight of 1/(1 + (Δ/15 cm⁻¹)⁴) for its distance Δ from each. That usually lowers a polar line's activity, and mixing can raise it. The depolarisation ratios are those of the plain tensors. For this line the activity that is seen becomes 783.24. As the share of the light that is sent straight back, this line's is 62.6 × 10⁻⁹ per cm and steradian.

| cm⁻¹ | Symmetry | a² | γ² | Activity (Å⁴/amu) | Activity seen | Depolarisation | Area (strongest = 100) | Kinetic energy and motion |
| --- | --- | --- | --- | --- | --- | --- | --- | --- |
| 35.0 | A | 0 | 0.0291 | 0.204 | 0.230 | 0.75 | 5.1 | Pb 56%, O 25% |
| 44.6 | A | 0.0024 | 0.100 | 0.811 | 0.692 | 0.59 | 9.6 | Pb 53%, O 16% |
| 46.7 | A | 0.0012 | 0.0160 | 0.167 | 0.305 | 0.40 | 3.9 | O 26%, Pb 23%, Se 20% |
| 51.7 | A | 0 | 0.0948 | 0.664 | 0.718 | 0.75 | 7.5 | Pb 57%, O 22% |
| 53.5 | A | 0.0089 | 0.0906 | 1.03 | 0.797 | 0.36 | 7.8 | Pb 67% |
| 55.9 | A | 0.0132 | 0.160 | 1.71 | 1.43 | 0.39 | 12.9 | Pb 55%, Ba 18% |
| 59.9 | A | 0.0001 | 0.0120 | 0.0869 | 0.160 | 0.71 | 1.3 | Pb 52%, Ba 17% |
| 63.0 | A | 0.0001 | 0.0761 | 0.539 | 0.570 | 0.73 | 4.1 | Ba 29%, O 24%, Se 22% |
| 64.0 | A | 0.0014 | 0.131 | 0.981 | 0.829 | 0.67 | 5.8 | Pb 30%, Ba 23%, Se 21% |
| 64.5 | A | 0.0037 | 0.0228 | 0.324 | 0.407 | 0.27 | 2.8 | Ba 39%, Se 20%, O 18% |
| 68.3 | A | 0.0005 | 0.0197 | 0.158 | 0.190 | 0.59 | 1.2 | Ba 38%, Se 24%, O 19% |
| 70.4 | A | 0.0003 | 0.0303 | 0.227 | 0.255 | 0.67 | 1.5 | Ba 38%, Se 23%, O 17% |
| 71.4 | A | 0.0050 | 0.131 | 1.14 | 1.14 | 0.52 | 6.5 | Ba 30%, Se 29%, O 17% |
| 73.3 | A | 0.0013 | 0.247 | 1.79 | 1.83 | 0.71 | 10.0 | Ba 37%, Se 30%, O 17% |
| 74.9 | A | 0.0004 | 0.0591 | 0.433 | 0.426 | 0.69 | 2.2 | Ba 36%, Se 32%, O 19% |
| 75.9 | A | 0.0049 | 0.0581 | 0.626 | 0.636 | 0.39 | 3.2 | Ba 31%, Se 28%, O 19% |
| 77.1 | A | 0.0004 | 0.116 | 0.827 | 0.826 | 0.72 | 4.1 | Ba 38%, Se 30%, O 21% |
| 78.9 | A | 0.0004 | 0.0831 | 0.599 | 0.539 | 0.71 | 2.6 | Ba 51%, Se 25% |
| 80.2 | A | 0.0002 | 0.0499 | 0.357 | 0.371 | 0.72 | 1.7 | Se 31%, Ba 28%, O 25% |
| 81.5 | A | 0.0002 | 0.0983 | 0.699 | 0.606 | 0.73 | 2.7 | Ba 31%, Se 29%, O 20% |
| 82.7 | A | 0.0001 | 0.0071 | 0.0523 | 0.0741 | 0.69 | 0.3 | Ba 54%, Sr 18% |
| 83.6 | A | 0.0003 | 0.0464 | 0.339 | 0.312 | 0.70 | 1.3 | Ba 34%, Se 24%, Sr 21% |
| 84.8 | A | 0.0019 | 0.0439 | 0.391 | 0.374 | 0.51 | 1.6 | Sr 30%, Se 29%, O 22% |
| 86.2 | A | 0.0002 | 0.0398 | 0.286 | 0.308 | 0.72 | 1.2 | Se 31%, Ba 27%, O 22% |
| 87.5 | A | 0.0001 | 0.109 | 0.764 | 0.767 | 0.74 | 3.0 | Ba 31%, Se 26%, Sr 22% |
| 88.6 | A | 0.0020 | 0.0554 | 0.478 | 0.393 | 0.53 | 1.5 | Ba 31%, Se 30%, O 17% |
| 90.1 | A | 0.0011 | 0.0560 | 0.443 | 0.559 | 0.61 | 2.1 | Ba 38%, Se 33%, O 19% |
| 94.3 | A | 0.0016 | 0.164 | 1.22 | 1.60 | 0.68 | 5.5 | Se 34%, O 25%, Ba 25% |
| 94.8 | A | 0.0040 | 0.313 | 2.37 | 1.95 | 0.66 | 6.6 | Se 45%, O 25%, Ba 17%; shifts SeO₃ groups |
| 96.5 | A | 0 | 0.0663 | 0.466 | 0.587 | 0.74 | 1.9 | Se 35%, O 27%, Ba 23% |
| 99.6 | A | 0 | 0.148 | 1.04 | 1.03 | 0.75 | 3.2 | Se 45%, O 25%; shifts SeO₃ groups |
| 99.8 | A | 0.0164 | 0.0425 | 1.04 | 1.10 | 0.14 | 3.4 | Se 38%, O 22%, Ba 21% |
| 101.7 | A | 0.0002 | 0.153 | 1.08 | 0.948 | 0.74 | 2.8 | Se 30%, Ba 29%, O 23% |
| 103.1 | A | 0.0271 | 0.0122 | 1.30 | 1.21 | 0.03 | 3.5 | Se 36%, O 26%, Ba 23% |
| 103.7 | A | 0.0004 | 0.123 | 0.877 | 0.946 | 0.73 | 2.7 | Ba 32%, Se 31%, O 21% |
| 105.0 | A | 0.0006 | 0.0090 | 0.0910 | 0.367 | 0.42 | 1.0 | O 31%, Se 30%, Sr 21% |
| 107.5 | A | 0.0031 | 0.0820 | 0.713 | 0.643 | 0.53 | 1.7 | Se 34%, Sr 31%, O 22% |
| 109.4 | A | 0.0040 | 0.0095 | 0.247 | 0.309 | 0.13 | 0.8 | Se 33%, O 25%, Ba 23% |
| 111.1 | A | 0.0003 | 0.0520 | 0.378 | 0.433 | 0.70 | 1.1 | Sr 27%, Se 25%, O 24% |
| 113.1 | A | 0.0062 | 0.178 | 1.53 | 1.25 | 0.54 | 3.1 | Se 42%, O 27%, Ba 20% |
| 114.4 | A | 0.0052 | 0.0688 | 0.715 | 0.798 | 0.41 | 1.9 | Se 30%, Ba 28%, O 25% |
| 114.4 | A | 0.0054 | 0.115 | 1.04 | 1.17 | 0.49 | 2.8 | Se 39%, Ba 30%, O 23% |
| 116.5 | A | 0.0005 | 0.0934 | 0.677 | 0.709 | 0.71 | 1.7 | Ba 34%, Se 26%, O 20% |
| 118.0 | A | 0.0167 | 0.267 | 2.62 | 2.03 | 0.44 | 4.7 | Ba 34%, Se 25%, O 20% |
| 119.6 | A | 0.0047 | 0.0507 | 0.565 | 0.847 | 0.37 | 1.9 | Se 43%, O 25%, Ba 22%; shifts SeO₃ groups |
| 121.8 | A | 0.0049 | 0.180 | 1.48 | 1.38 | 0.58 | 3.0 | Ba 34%, Se 34%, O 24% |
| 122.0 | A | 0.0023 | 0.110 | 0.871 | 0.986 | 0.61 | 2.1 | Se 37%, O 24%, Ba 24% |
| 125.0 | A | 0.0218 | 0.0608 | 1.40 | 1.08 | 0.15 | 2.2 | Se 33%, Ba 28%, O 26% |
| 125.5 | A | 0.0111 | 0.0109 | 0.575 | 0.876 | 0.06 | 1.8 | Se 32%, O 30%, Ba 26% |
| 127.4 | A | 0.0052 | 0.0577 | 0.636 | 0.676 | 0.37 | 1.4 | Se 34%, Ba 27%, O 24% |
| 128.8 | A | 0.0249 | 0.155 | 2.21 | 1.60 | 0.27 | 3.2 | Se 41%, O 25%, Sr 17%; shifts SeO₃ groups |
| 131.7 | A | 0.0004 | 0.105 | 0.752 | 0.704 | 0.72 | 1.3 | Se 44%, O 29%, Ba 15%; shifts SeO₃ groups |
| 133.5 | A | 0.0027 | 0.105 | 0.856 | 0.871 | 0.58 | 1.6 | Se 39%, Ba 28%, O 24% |
| 133.8 | A | 0.0061 | 0.0203 | 0.417 | 0.600 | 0.17 | 1.1 | Se 36%, O 30%, Sr 19% |
| 135.0 | A | 0.0005 | 0.0039 | 0.0492 | 0.410 | 0.31 | 0.7 | Se 39%, O 32%, Sr 20%; shifts SeO₃ groups |
| 135.8 | A | 0.0018 | 0.0158 | 0.192 | 0.463 | 0.33 | 0.8 | Se 50%, O 33%; shifts SeO₃ groups |
| 137.3 | A | 0.0184 | 0.0305 | 1.04 | 0.720 | 0.10 | 1.3 | Se 50%, O 25%; shifts SeO₃ groups |
| 138.6 | A | 0.0080 | 0.0421 | 0.654 | 0.600 | 0.24 | 1.0 | Se 46%, O 43%; shifts SeO₃ groups |
| 139.1 | A | 0.0030 | 0.0311 | 0.353 | 0.430 | 0.36 | 0.7 | Se 57%, O 29%; shifts SeO₃ groups |
| 142.6 | A | 0.0050 | 0.0222 | 0.381 | 0.457 | 0.21 | 0.8 | Se 44%, O 26%, Ba 18%; shifts SeO₃ groups |
| 144.1 | A | 0.0050 | 0.0537 | 0.602 | 0.574 | 0.37 | 0.9 | Se 39%, O 28%, Ba 20% |
| 144.7 | A | 0.0062 | 0.0292 | 0.483 | 0.744 | 0.22 | 1.2 | Se 42%, O 33%; shifts SeO₃ groups |
| 145.5 | A | 0.0006 | 0.0749 | 0.553 | 1.03 | 0.68 | 1.6 | O 33%, Se 27%, Ba 20% |
| 146.3 | A | 0.0005 | 0.0314 | 0.241 | 0.869 | 0.64 | 1.4 | Se 30%, O 30%, Ba 22% |
| 148.6 | A | 0.0133 | 0.210 | 2.07 | 2.05 | 0.44 | 3.1 | Se 50%, O 29%; shifts SeO₃ groups |
| 148.8 | A | 0.0142 | 0.134 | 1.57 | 2.06 | 0.34 | 3.2 | Se 36%, O 28%, Sr 20% |
| 149.5 | A | 0.0301 | 0.0364 | 1.61 | 1.26 | 0.07 | 1.9 | O 35%, Se 28%, Sr 23% |
| 151.1 | A | 0.0459 | 0.183 | 3.34 | 1.42 | 0.20 | 2.1 | Se 38%, O 29%, Sr 19% |
| 153.3 | A | 0.0054 | 0.0979 | 0.927 | 0.999 | 0.46 | 1.5 | Se 37%, O 29%, Sr 25% |
| 154.9 | A | 0.0002 | 0.232 | 1.63 | 1.52 | 0.74 | 2.2 | O 59%, Se 20%; turns SeO₃ groups |
| 156.9 | A | 0.0023 | 0.0539 | 0.480 | 0.505 | 0.51 | 0.7 | O 56%, Se 22%, Sr 15% |
| 159.2 | A | 0.0011 | 0.0208 | 0.196 | 0.415 | 0.47 | 0.6 | O 68%; turns SeO₃ groups |
| 161.7 | A | 0.0001 | 0.0518 | 0.369 | 0.389 | 0.73 | 0.5 | O 66%, Sr 17%; turns SeO₃ groups |
| 164.4 | A | 0.0002 | 0.0151 | 0.116 | 0.390 | 0.64 | 0.5 | Sr 50%, O 19%, Se 16% |
| 165.1 | A | 0.0061 | 0.0594 | 0.692 | 0.672 | 0.35 | 0.9 | O 65%, Se 22%; turns SeO₃ groups |
| 165.8 | A | 0.0025 | 0.262 | 1.95 | 1.77 | 0.68 | 2.3 | O 73%; turns SeO₃ groups |
| 169.3 | A | 0.0030 | 0.166 | 1.30 | 1.12 | 0.63 | 1.4 | O 79%; turns SeO₃ groups |
| 174.0 | A | 0.0146 | 0.0385 | 0.929 | 0.829 | 0.14 | 1.0 | O 75%, Se 16%; turns SeO₃ groups |
| 177.0 | A | 0.0004 | 0.0231 | 0.178 | 0.203 | 0.64 | 0.2 | O 85%; turns SeO₃ groups |
| 179.5 | A | 0.0077 | 0.0322 | 0.574 | 0.600 | 0.20 | 0.7 | O 84%; turns SeO₃ groups |
| 182.1 | A | 0.0072 | 0.0619 | 0.756 | 0.685 | 0.33 | 0.7 | O 81%; turns SeO₃ groups |
| 183.7 | A | 0.0002 | 0.0140 | 0.109 | 0.159 | 0.63 | 0.2 | O 88%; turns SeO₃ groups |
| 185.4 | A | 0.0003 | 0.0034 | 0.0388 | 0.230 | 0.35 | 0.2 | O 84%; turns SeO₃ groups |
| 188.5 | A | 0.0067 | 0.0240 | 0.470 | 0.481 | 0.18 | 0.5 | O 84%; turns SeO₃ groups |
| 189.1 | A | 0.0025 | 0.0923 | 0.759 | 0.750 | 0.57 | 0.8 | O 82%; turns SeO₃ groups |
| 191.7 | A | 0.0009 | 0.0135 | 0.135 | 0.229 | 0.43 | 0.2 | O 84%; turns SeO₃ groups |
| 193.0 | A | 0.0045 | 0.0369 | 0.462 | 0.506 | 0.32 | 0.5 | O 82%; turns SeO₃ groups |
| 194.5 | A | 0.0007 | 0.183 | 1.31 | 1.19 | 0.72 | 1.2 | O 82%; turns SeO₃ groups |
| 197.9 | A | 0.0004 | 0.103 | 0.738 | 0.681 | 0.72 | 0.6 | O 94%; turns SeO₃ groups |
| 199.3 | A | 0.0040 | 0.0372 | 0.441 | 0.508 | 0.34 | 0.5 | O 91%; turns SeO₃ groups |
| 200.8 | A | 0.0049 | 0.0252 | 0.399 | 0.931 | 0.23 | 0.9 | O 89%; turns SeO₃ groups |
| 201.7 | A | 0.0112 | 0.170 | 1.69 | 2.22 | 0.43 | 2.0 | O 93%; turns SeO₃ groups |
| 203.2 | A | 0 | 0.128 | 0.899 | 1.23 | 0.75 | 1.1 | O 89%; turns SeO₃ groups |
| 204.4 | A | 0.0068 | 1.17 | 8.46 | 7.48 | 0.70 | 6.7 | O 91%; turns SeO₃ groups |
| 208.2 | A | 0.0094 | 2.99 | 21.4 | 19.3 | 0.72 | 16.9 | O 94%; turns SeO₃ groups |
| 211.1 | A | 0.0383 | 2.24 | 17.4 | 16.9 | 0.63 | 14.4 | O 93%; turns SeO₃ groups |
| 212.3 | A | 0.0011 | 0.901 | 6.36 | 7.35 | 0.74 | 6.2 | O 91%; turns SeO₃ groups |
| 216.3 | A | 0.0185 | 0.0255 | 1.01 | 0.824 | 0.08 | 0.7 | O 94%; turns SeO₃ groups |
| 216.8 | A | 0.0069 | 0.0622 | 0.744 | 0.824 | 0.33 | 0.7 | O 91%; turns SeO₃ groups |
| 218.6 | A | 0.0333 | 0.0215 | 1.65 | 1.39 | 0.04 | 1.1 | O 93%; turns SeO₃ groups |
| 224.3 | A | 0.0007 | 0.0672 | 0.501 | 0.543 | 0.67 | 0.4 | O 94%; turns SeO₃ groups |
| 225.4 | A | 0.0004 | 0.0339 | 0.257 | 1.60 | 0.66 | 1.2 | O 93%; turns SeO₃ groups |
| 226.2 | A | 0.0799 | 0.150 | 4.64 | 1.77 | 0.11 | 1.4 | O 92%; turns SeO₃ groups |
| 228.4 | A | 0.0076 | 0.0883 | 0.961 | 0.905 | 0.38 | 0.7 | O 94%; turns SeO₃ groups |
| 231.5 | A | 0.0185 | 0.0769 | 1.37 | 1.53 | 0.20 | 1.1 | O 95%; turns SeO₃ groups |
| 351.7 | A | 0.0005 | 0.0328 | 0.251 | 0.274 | 0.64 | 0.1 | O 91%; bends SeO₃ groups |
| 357.2 | A | 0.0084 | 4.09 | 29.0 | 34.2 | 0.73 | 13.0 | O 90%; bends SeO₃ groups |
| 359.1 | A | 0.0140 | 3.32 | 23.8 | 23.5 | 0.72 | 8.9 | O 89%; bends SeO₃ groups |
| 360.6 | A | 0.0006 | 4.58 | 32.1 | 26.7 | 0.75 | 10.0 | O 91%; bends SeO₃ groups |
| 363.1 | A | 0.0097 | 0.584 | 4.52 | 6.47 | 0.63 | 2.4 | O 90%; bends SeO₃ groups |
| 367.3 | A | 0.0003 | 0.0306 | 0.229 | 4.34 | 0.67 | 1.6 | O 90%; bends SeO₃ groups |
| 369.4 | A | 0.0007 | 5.93 | 41.6 | 35.8 | 0.75 | 13.0 | O 91%; bends SeO₃ groups |
| 371.3 | A | 0.0035 | 0.0608 | 0.585 | 4.32 | 0.45 | 1.6 | O 91%; bends SeO₃ groups |
| 372.4 | A | 0.0146 | 9.75 | 68.9 | 66.1 | 0.74 | 23.7 | O 91%; bends SeO₃ groups |
| 375.0 | A | 0.0099 | 4.45 | 31.6 | 30.7 | 0.73 | 10.9 | O 91%; bends SeO₃ groups |
| 377.4 | A | 0.0013 | 1.57 | 11.0 | 10.8 | 0.74 | 3.8 | O 91%; bends SeO₃ groups |
| 378.5 | A | 0.0253 | 0.938 | 7.71 | 8.50 | 0.58 | 3.0 | O 90%; bends SeO₃ groups |
| 380.2 | A | 0.0355 | 2.84 | 21.4 | 20.9 | 0.66 | 7.3 | O 91%; bends SeO₃ groups |
| 383.2 | A | 0.0025 | 5.25 | 36.9 | 38.4 | 0.75 | 13.2 | O 91%; bends SeO₃ groups |
| 384.7 | A | 0.0540 | 8.37 | 61.0 | 61.6 | 0.70 | 21.1 | O 91%; bends SeO₃ groups |
| 387.1 | A | 0.0025 | 0.631 | 4.53 | 4.76 | 0.72 | 1.6 | O 91%; bends SeO₃ groups |
| 388.7 | A | 0.0107 | 0.790 | 6.01 | 8.62 | 0.65 | 2.9 | O 91%; bends SeO₃ groups |
| 390.1 | A | 0.0424 | 1.58 | 13.0 | 8.10 | 0.58 | 2.7 | O 92%; bends SeO₃ groups |
| 391.2 | A | 0 | 0.0827 | 0.579 | 1.34 | 0.75 | 0.4 | O 91%; bends SeO₃ groups |
| 394.1 | A | 0.0014 | 2.55 | 17.9 | 18.1 | 0.75 | 6.0 | O 92%; bends SeO₃ groups |
| 398.1 | A | 0.0138 | 1.42 | 10.6 | 6.31 | 0.68 | 2.1 | O 91%; bends SeO₃ groups |
| 402.6 | A | 0.0050 | 0.0822 | 0.801 | 1.28 | 0.44 | 0.4 | O 92%; bends SeO₃ groups |
| 405.5 | A | 0.0065 | 0.153 | 1.36 | 1.43 | 0.51 | 0.5 | O 93%; bends SeO₃ groups |
| 409.7 | A | 0.0119 | 0.301 | 2.64 | 2.69 | 0.52 | 0.8 | O 93%; bends SeO₃ groups |
| 433.2 | A | 0.0163 | 0.103 | 1.46 | 1.80 | 0.27 | 0.5 | O 74%, Se 26%; bends SeO₃ groups |
| 439.1 | A | 0.0050 | 0.422 | 3.18 | 3.27 | 0.66 | 0.9 | O 78%, Se 21%; bends SeO₃ groups |
| 442.2 | A | 0.0342 | 1.08 | 9.07 | 8.00 | 0.55 | 2.2 | O 78%, Se 21%; bends SeO₃ groups |
| 444.3 | A | 0.0171 | 1.10 | 8.50 | 8.38 | 0.64 | 2.3 | O 78%, Se 21%; bends SeO₃ groups |
| 445.3 | A | 0.0022 | 0.151 | 1.16 | 1.26 | 0.65 | 0.4 | O 78%, Se 21%; bends SeO₃ groups |
| 446.6 | A | 0.0108 | 0.114 | 1.29 | 1.31 | 0.36 | 0.4 | O 79%, Se 21%; bends SeO₃ groups |
| 448.8 | A | 0.0450 | 3.58 | 27.1 | 26.5 | 0.66 | 7.3 | O 79%, Se 20%; bends SeO₃ groups |
| 452.7 | A | 0.0002 | 0.0260 | 0.190 | 0.393 | 0.70 | 0.1 | O 80%, Se 19%; bends SeO₃ groups |
| 453.0 | A | 0.198 | 3.70 | 34.8 | 34.5 | 0.47 | 9.4 | O 81%, Se 19%; bends SeO₃ groups |
| 456.9 | A | 0.0039 | 0.0263 | 0.361 | 0.377 | 0.28 | 0.1 | O 81%, Se 19%; bends SeO₃ groups |
| 458.3 | A | 0.0349 | 0.0471 | 1.90 | 1.89 | 0.08 | 0.5 | O 81%, Se 18%; bends SeO₃ groups |
| 472.6 | A | 0.0002 | 0.0038 | 0.0361 | 0.139 | 0.46 | 0.0 | O 84%, Se 15%; bends SeO₃ groups |
| 686.2 | A | 0.0004 | 5.52 | 38.6 | 33.2 | 0.75 | 5.2 | O 81%, Se 19%; stretches Se–O out of phase |
| 700.7 | A | 0.0081 | 0.552 | 4.23 | 18.1 | 0.64 | 2.8 | O 80%, Se 20%; stretches Se–O out of phase |
| 709.1 | A | 0.802 | 15.2 | 142 | 131 | 0.47 | 19.8 | O 81%, Se 19%; stretches Se–O out of phase |
| 713.1 | A | 0.469 | 4.29 | 51.2 | 43.1 | 0.34 | 6.4 | O 81%, Se 19%; stretches Se–O out of phase |
| 714.3 | A | 0.410 | 3.63 | 43.9 | 39.2 | 0.33 | 5.8 | O 81%, Se 19%; stretches Se–O out of phase |
| 716.9 | A | 0.0078 | 2.34 | 16.7 | 17.2 | 0.72 | 2.6 | O 81%, Se 19%; stretches Se–O out of phase |
| 719.8 | A | 0.0287 | 2.44 | 18.4 | 26.1 | 0.66 | 3.8 | O 81%, Se 19%; stretches Se–O out of phase |
| 722.5 | A | 0.0432 | 0.905 | 8.28 | 21.2 | 0.49 | 3.1 | O 81%, Se 19%; stretches Se–O out of phase |
| 725.5 | A | 0.0053 | 1.20 | 8.61 | 20.3 | 0.71 | 3.0 | O 81%, Se 19%; stretches Se–O out of phase |
| 726.5 | A | 0.882 | 16.3 | 153 | 122 | 0.47 | 17.8 | O 81%, Se 19%; stretches Se–O out of phase |
| 730.8 | A | 0.0233 | 7.82 | 55.8 | 281 | 0.73 | 40.7 | O 81%, Se 19%; stretches Se–O out of phase |
| 731.2 | A | 5.51 | 78.9 | 801 | 528 | 0.42 | 76.4 | O 81%, Se 19%; stretches Se–O out of phase |
| 735.0 | A | 2.40 | 30.9 | 324 | 324 | 0.40 | 46.5 | O 81%, Se 19%; stretches Se–O out of phase |
| 739.1 | A | 0.188 | 5.19 | 44.7 | 62.7 | 0.53 | 8.9 | O 81%, Se 19%; stretches Se–O out of phase |
| 743.2 | A | 0.578 | 8.81 | 87.7 | 77.5 | 0.43 | 11.0 | O 81%, Se 19%; stretches Se–O out of phase |
| 746.4 | A | 0.0027 | 1.23 | 8.74 | 40.9 | 0.73 | 5.8 | O 82%, Se 18%; stretches Se–O out of phase |
| 747.2 | A | 1.94 | 12.6 | 175 | 127 | 0.27 | 17.8 | O 82%, Se 18%; stretches Se–O out of phase |
| 750.5 | A | 0.273 | 1.72 | 24.3 | 40.5 | 0.27 | 5.7 | O 82%, Se 18%; stretches Se–O out of phase |
| 754.2 | A | 0.0158 | 0.108 | 1.47 | 1.51 | 0.28 | 0.2 | O 82%, Se 18%; stretches Se–O out of phase |
| 759.0 | A | 0.0264 | 2.42 | 18.1 | 17.4 | 0.67 | 2.4 | O 82%, Se 17%; stretches Se–O out of phase |
| 762.6 | A | 0.0022 | 0.491 | 3.54 | 3.34 | 0.71 | 0.5 | O 82%, Se 18%; stretches Se–O out of phase |
| 768.6 | A | 0.238 | 2.44 | 27.8 | 27.1 | 0.36 | 3.7 | O 83%, Se 17%; stretches Se–O out of phase |
| 774.3 | A | 0.235 | 0.272 | 12.5 | 12.2 | 0.07 | 1.6 | O 83%, Se 17%; stretches Se–O |
| 781.2 | A | 0.699 | 3.69 | 57.3 | 56.1 | 0.24 | 7.5 | O 83%, Se 17%; stretches Se–O |
| 793.4 | A | 1.60 | 2.76 | 91.2 | 132 | 0.10 | 17.2 | O 89%; stretches Se–O symmetrically |
| 798.6 | A | 3.23 | 1.71 | 157 | 179 | 0.03 | 23.1 | O 88%; stretches Se–O symmetrically |
| 799.1 | A | 0.168 | 0.463 | 10.8 | 75.3 | 0.15 | 9.7 | O 88%; stretches Se–O symmetrically |
| 800.0 | A | 0.102 | 1.51 | 15.2 | 42.4 | 0.43 | 5.5 | O 88%; stretches Se–O symmetrically |
| 801.8 | A | 11.9 | 4.99 | 569 | 373 | 0.03 | 48.1 | O 88%; stretches Se–O symmetrically |
| 803.6 | A | 0.853 | 0.570 | 42.4 | 115 | 0.04 | 14.8 | O 88%; stretches Se–O symmetrically |
| 806.4 | A | 9.60 | 4.29 | 462 | 518 | 0.03 | 66.2 | O 88%; stretches Se–O symmetrically |
| 807.0 | A | 23.9 | 9.53 | 1140 | 783 | 0.03 | 100.0 | O 88%; stretches Se–O |
| 807.4 | A | 5.46 | 1.93 | 259 | 493 | 0.02 | 62.9 | O 87%; stretches Se–O |
| 809.5 | A | 1.68 | 0.893 | 81.8 | 105 | 0.03 | 13.4 | O 88%; stretches Se–O |
| 812.0 | A | 5.87 | 3.85 | 291 | 297 | 0.04 | 37.6 | O 89%; stretches Se–O symmetrically |
| 813.4 | A | 7.18 | 9.77 | 392 | 323 | 0.08 | 40.8 | O 88%; stretches Se–O |

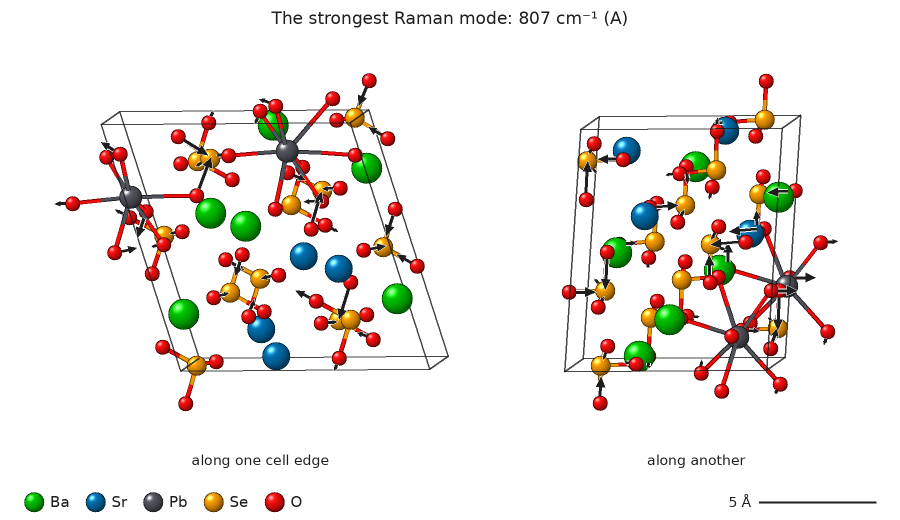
The strongest Raman mode of ordering F1-24 (P1), at 807 cm⁻¹ (A). Its kinetic energy and motion: O 88%; stretches Se–O. The arrows give the atoms' displacements, much enlarged and seen along two edges of the cell. Those under 15% of the largest are left out.

With each line a Lorentzian of 6 cm⁻¹, an assumed width, the spectrum's peaks are as follows, in % of the tallest.

| cm⁻¹ | Height |
| --- | --- |
| 35 | 2.7 |
| 46 | 6.2 |
| 55 | 9.4 |
| 64 | 7.1 |
| 73 | 9.3 |
| 88 | 5.2 |
| 95 | 7.4 |
| 100 | 6.6 |
| 115 | 5.6 |
| 118 | 5.6 |
| 133 | 3.5 |
| 149 | 5.2 |
| 166 | 2.2 |
| 182 | 1.2 |
| 210 | 11.6 |
| 226 | 2.1 |
| 359 | 11.2 |
| 372 | 16.4 |
| 384 | 15.7 |
| 450 | 4.6 |
| 452 | 4.8 |
| 686 | 2.6 |
| 710 | 10.6 |
| 713 | 9.7 |
| 731 | 52.7 |
| 743 | 14.1 |
| 746 | 14.7 |
| 769 | 3.6 |
| 782 | 6.0 |
| 807 | 100.0 |

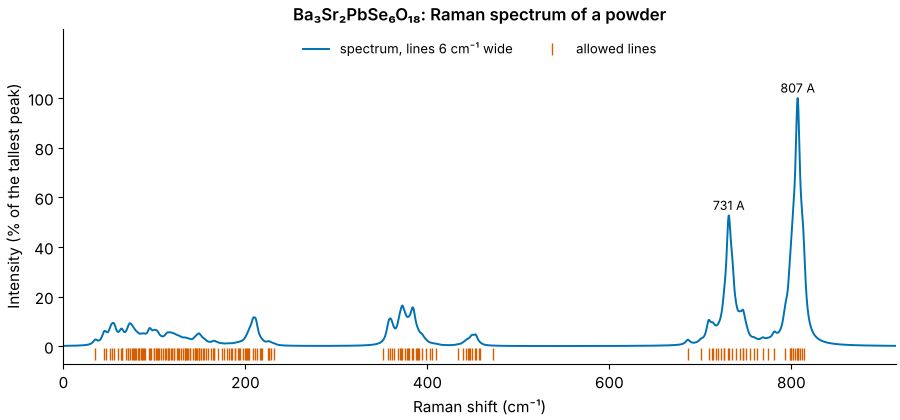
The Stokes Raman spectrum of a powder of ordering F1-24 (P1), for a laser at 532 nm and 300 K, with resonance left out, with an assumed width of 6 cm⁻¹. The ticks mark every real line that symmetry allows.

#### Error bars

The program's estimate of 1.04 Å² is 8% of the largest slope, 13.6 Å². An area goes as a slope's square, so the strongest lines' areas are within about 16%, and weak lines' less well.

The error bars are numerical, and rounded up. They leave out the functional's own error, which is usually the larger, and all effects of temperature.

### Ordering F1-209 (P1)

#### The Raman tensors

A vibration scatters light if it changes the polarisability. The modes are from r²SCAN+rVV10. Third-order perturbation theory in r²SCAN, in our DFT code, gives how a shift of each atom changes the cell's polarisability. It also gives an estimate of its own error.

It returned these slopes of the polarisability in Å², for a shift of each atom along each axis, and 0.115 Å² as its estimate of any one's error. They were then made to sum to zero over the atoms, and averaged over the symmetry.

| Atom | Shift | xx | yy | zz | yz | xz | xy |
| --- | --- | --- | --- | --- | --- | --- | --- |
| O1 | x | -5.3200 | -5.2343 | -3.1688 | 0.4802 | 1.2275 | 1.7475 |
| O1 | y | -0.3210 | 3.3661 | -0.9063 | 0.5793 | -0.0811 | -2.9422 |
| O1 | z | 0.0839 | 0.5047 | -0.5847 | -0.5119 | -2.3467 | 0.3237 |
| O2 | x | 6.2838 | 2.5939 | 4.2158 | -0.1283 | -0.6409 | -1.9196 |
| O2 | y | -1.0636 | -3.4014 | -0.1298 | -0.5155 | 0.0319 | 2.4120 |
| O2 | z | -0.0051 | -0.3120 | 0.3859 | -0.0895 | 2.5246 | -0.1538 |
| O3 | x | -1.0508 | -0.5721 | 0.2041 | 0.3999 | 1.7874 | -1.3724 |
| O3 | y | -2.4361 | -12.0079 | -4.3319 | 4.5304 | 1.6114 | -0.4982 |
| O3 | z | 1.4993 | 4.8099 | 3.0921 | -3.7607 | -0.6166 | 0.3601 |
| O4 | x | 0.8959 | 1.0244 | 0.2715 | -0.4476 | -1.6509 | 1.2499 |
| O4 | y | 1.9144 | 12.7291 | 4.3168 | -5.1568 | -1.5825 | 0.8639 |
| O4 | z | -1.2165 | -5.7127 | -3.4801 | 4.1830 | 0.9622 | -0.4304 |
| O5 | x | 0.2721 | -0.4126 | -0.4073 | 0.0730 | 2.3799 | 0.0689 |
| O5 | y | 0.4627 | 2.9186 | 0.6465 | 1.8562 | 0.0724 | -1.2445 |
| O5 | z | 3.1868 | 2.3236 | 8.2492 | 0.3650 | -0.9773 | -0.9294 |
| O6 | x | -6.2530 | -2.8831 | -4.5777 | 0.8329 | 1.5324 | 1.2560 |
| O6 | y | 0.9086 | 3.8538 | 0.6197 | 0.3347 | 0.0283 | -2.3598 |
| O6 | z | 0.3836 | 0.1864 | -0.5647 | -0.0097 | -3.0216 | 0.3470 |
| O7 | x | -0.7741 | -1.1621 | -1.3108 | -0.0878 | 2.2334 | 0.0382 |
| O7 | y | 1.1144 | 2.8000 | 0.2994 | 1.3237 | -0.1719 | -1.3436 |
| O7 | z | 4.9484 | 2.3719 | 6.4006 | -0.2617 | -0.4585 | -1.6300 |
| O8 | x | 0.2575 | 0.5163 | 0.6036 | 0.1263 | -2.4161 | -0.2307 |
| O8 | y | -0.7786 | -2.7589 | -0.7934 | -1.9322 | 0.0944 | 1.1969 |
| O8 | z | -3.6321 | -2.2936 | -8.6084 | -0.7057 | 0.7785 | 0.9823 |
| O9 | x | -0.1961 | 0.3769 | 0.3736 | -0.0870 | -2.5636 | -0.1237 |
| O9 | y | -0.7737 | -2.4416 | -1.2813 | -1.8880 | -0.1116 | 1.0816 |
| O9 | z | -3.1820 | -1.9260 | -8.5896 | -0.4805 | 0.8803 | 0.9358 |
| O10 | x | -1.7390 | -1.3541 | -0.5075 | 0.4794 | 1.8793 | -1.3701 |
| O10 | y | -1.9184 | -11.3898 | -4.6397 | 4.1673 | 1.5705 | -0.6787 |
| O10 | z | 1.2627 | 3.9470 | 3.2462 | -3.9216 | -0.5392 | 0.3091 |
| O11 | x | 4.7132 | 2.1150 | 5.3077 | 0.0624 | -0.2353 | -1.3760 |
| O11 | y | -0.9291 | -3.1320 | -0.8393 | -0.7710 | -0.2138 | 2.1456 |
| O11 | z | -0.9836 | -1.3714 | -0.2519 | 0.0011 | 2.3273 | 0.0019 |
| O12 | x | 1.2784 | 1.2542 | 0.3832 | -0.4635 | -1.7640 | 1.3608 |
| O12 | y | 1.5421 | 12.6540 | 4.7159 | -4.9474 | -1.7450 | 0.0771 |
| O12 | z | -1.1032 | -4.6766 | -4.0172 | 4.5608 | 0.6031 | -0.2314 |
| O13 | x | -6.5537 | -2.8042 | -4.1894 | 0.1509 | 0.6544 | 2.1027 |
| O13 | y | 1.6673 | 3.3246 | 0.6559 | 0.4369 | -0.1037 | -2.5891 |
| O13 | z | 0.0764 | 0.2351 | -0.4685 | 0.2440 | -2.5384 | 0.0632 |
| O14 | x | 7.2774 | 2.6381 | 4.4959 | 0.0342 | -0.4517 | -2.3497 |
| O14 | y | -1.9504 | -3.0856 | -0.8125 | -0.5731 | 0.2590 | 2.3969 |
| O14 | z | -0.3556 | -0.5036 | 0.2029 | -0.2928 | 2.2853 | 0.0511 |
| O15 | x | -1.1991 | -1.2023 | -0.2486 | 0.4106 | 1.3679 | -1.4361 |
| O15 | y | -2.2031 | -13.1663 | -5.6733 | 5.2898 | 1.3888 | -0.9218 |
| O15 | z | 1.5274 | 4.7850 | 3.6852 | -4.3636 | 0.1078 | 0.2779 |
| O16 | x | 1.0706 | 1.0624 | 0.4284 | -0.4705 | -1.5398 | 1.1842 |
| O16 | y | 1.7923 | 12.1598 | 4.9341 | -4.5365 | -1.3949 | 0.2447 |
| O16 | z | -1.3059 | -5.0027 | -3.9715 | 3.9746 | 0.6882 | -0.2580 |
| O17 | x | 0.5467 | -0.7033 | -0.3559 | 0.0146 | 2.7830 | -0.0535 |
| O17 | y | 0.2758 | 2.9185 | 1.0514 | 1.7594 | 0.0221 | -1.2366 |
| O17 | z | 3.4102 | 2.2105 | 8.3316 | 0.2055 | -1.0114 | -0.8137 |
| O18 | x | -8.3517 | -2.9771 | -3.8426 | -0.0873 | 0.9755 | 2.2124 |
| O18 | y | 0.9690 | 2.8497 | 0.3085 | 0.7664 | -0.1356 | -2.5886 |
| O18 | z | 0.3828 | 0.3615 | 0.0861 | 0.1467 | -2.2474 | -0.0257 |
| O19 | x | 0.8597 | -0.2466 | -0.0577 | 0.1755 | 2.4622 | -0.0249 |
| O19 | y | 0.1462 | 2.2369 | 0.7859 | 1.9092 | 0.1525 | -0.8087 |
| O19 | z | 3.1510 | 2.2464 | 9.3176 | 0.0694 | -0.8797 | -0.5100 |
| O20 | x | 0.1041 | 0.5879 | 0.6205 | 0.1155 | -2.5581 | -0.3129 |
| O20 | y | -0.6319 | -2.9110 | -0.8447 | -1.7633 | 0.2040 | 1.1033 |
| O20 | z | -3.4218 | -2.8762 | -8.5956 | -0.5814 | 1.1586 | 1.0103 |
| O21 | x | -1.6698 | -0.3782 | -0.0041 | -0.3243 | -2.5018 | -0.1414 |
| O21 | y | -1.2223 | -3.4416 | -2.0376 | -1.2292 | 0.1072 | 0.3277 |
| O21 | z | -2.9353 | -1.4849 | -8.2872 | 0.2231 | 2.7461 | 0.0434 |
| O22 | x | -1.8321 | -1.3074 | -0.8387 | 0.4307 | 1.9372 | -1.0812 |
| O22 | y | -1.5177 | -11.4176 | -5.1971 | 3.4927 | 1.5660 | -0.2941 |
| O22 | z | 2.1354 | 4.4026 | 4.2090 | -3.8686 | -0.4261 | 0.1640 |
| O23 | x | 7.7878 | 3.1307 | 3.8993 | 0.0719 | -0.7186 | -2.0854 |
| O23 | y | -0.8728 | -3.3865 | -0.2351 | -0.6361 | 0.1629 | 2.4791 |
| O23 | z | -0.0306 | -0.3043 | 0.2076 | -0.2298 | 2.1911 | -0.0185 |
| O24 | x | 1.6549 | 1.7791 | 0.5174 | -0.3703 | -1.0633 | 1.0431 |
| O24 | y | 1.7653 | 11.4467 | 6.1632 | -4.9025 | -0.0058 | 0.1486 |
| O24 | z | -1.0835 | -4.2429 | -3.7894 | 4.4607 | -0.6287 | 0.2354 |
| O25 | x | -7.3901 | -2.9547 | -4.0240 | 0.1825 | 0.6554 | 2.3890 |
| O25 | y | 2.1376 | 3.7366 | 0.7240 | 0.4338 | 0.0808 | -2.7757 |
| O25 | z | 0.0227 | 0.0071 | -0.1654 | 0.4670 | -2.3031 | 0.1654 |
| O26 | x | 4.3388 | 1.9284 | 5.1473 | 0.2817 | -0.1670 | -1.6818 |
| O26 | y | -1.0702 | -3.4510 | -0.9321 | -0.7663 | -0.2869 | 2.1799 |
| O26 | z | -0.7940 | -1.3277 | 0.2347 | 0.0554 | 2.3017 | -0.0905 |
| O27 | x | -1.5051 | -2.8450 | -0.6168 | 0.4671 | 1.7212 | -0.9593 |
| O27 | y | -1.3141 | -13.0340 | -4.5602 | 3.6448 | 1.2078 | -0.5234 |
| O27 | z | 1.7860 | 4.9504 | 4.0828 | -3.9885 | -0.3540 | 0.1688 |
| O28 | x | 2.0954 | 2.1255 | 1.0054 | -0.5496 | -1.2438 | 0.9858 |
| O28 | y | 1.6671 | 11.7728 | 5.3429 | -4.6026 | -0.3339 | 0.5022 |
| O28 | z | -1.1178 | -4.0359 | -3.1579 | 3.9305 | -0.1982 | -0.1813 |
| O29 | x | -1.0565 | -1.3083 | -1.1443 | -0.0596 | 2.2096 | 0.2668 |
| O29 | y | 1.7704 | 2.7838 | 1.3152 | 1.3680 | -0.1401 | -1.2459 |
| O29 | z | 5.0821 | 1.6945 | 6.2985 | 0.4241 | -0.4681 | -1.7927 |
| O30 | x | -5.6087 | -5.0346 | -3.1753 | -0.6084 | 0.6796 | 2.6964 |
| O30 | y | 0.3159 | 3.4157 | -0.8828 | 0.7380 | -0.5723 | -3.1729 |
| O30 | z | 0.1712 | 0.8512 | -0.2548 | -0.1086 | -2.0488 | -0.1615 |
| O31 | x | 0.5590 | -0.2044 | 0.3010 | 0.0864 | 2.1948 | 0.1094 |
| O31 | y | 0.5572 | 3.0703 | 1.6834 | 1.8794 | -0.0346 | -0.8021 |
| O31 | z | 2.8776 | 2.3478 | 7.7153 | 0.7403 | -1.0204 | -0.7219 |
| O32 | x | -1.5418 | -0.3923 | -0.2914 | -0.3094 | -2.1714 | 0.1055 |
| O32 | y | -0.3072 | -4.4083 | -0.9576 | -1.3810 | 0.2067 | 0.6136 |
| O32 | z | -2.6139 | -2.7523 | -7.5853 | 0.8516 | 2.3094 | -0.1189 |
| O33 | x | -0.3488 | 0.8702 | 0.5499 | 0.0245 | -2.6604 | -0.1221 |
| O33 | y | -0.1402 | -4.3691 | -0.7300 | -2.2261 | 0.1923 | 1.3471 |
| O33 | z | -3.7449 | -3.6120 | -7.2899 | -0.3499 | 1.1217 | 0.8760 |
| O34 | x | -1.0720 | -1.1558 | 0.2323 | 0.4026 | 1.7185 | -1.1748 |
| O34 | y | -2.5817 | -13.1682 | -4.3151 | 3.5598 | 1.6739 | -0.0154 |
| O34 | z | 1.7259 | 4.7456 | 2.9701 | -3.5954 | -0.6263 | 0.3041 |
| O35 | x | 6.5568 | 2.8788 | 3.6031 | -0.2804 | -0.6707 | -2.4963 |
| O35 | y | -1.8833 | -3.3260 | -0.8007 | -0.2686 | -0.0786 | 2.6672 |
| O35 | z | 0.0365 | 0.2154 | 0.4351 | -0.3353 | 2.2010 | -0.3864 |
| O36 | x | 1.5347 | 1.2512 | 0.3845 | -0.3236 | -1.6645 | 1.2837 |
| O36 | y | 1.8340 | 12.0902 | 4.1786 | -4.3498 | -1.0112 | 0.9207 |
| O36 | z | -1.4237 | -4.7421 | -3.0560 | 3.8969 | 0.4313 | -0.3402 |
| Se1 | x | -9.3172 | -4.3605 | -5.0217 | 0.8749 | -0.3308 | 0.8786 |
| Se1 | y | -1.0693 | -13.5258 | -5.0582 | 4.1056 | 2.1271 | -2.2407 |
| Se1 | z | -3.5412 | 2.4540 | -6.5053 | -3.9105 | -2.0055 | 2.0200 |
| Se2 | x | 10.2777 | 4.0324 | 3.7492 | -1.3664 | -0.7299 | -0.7030 |
| Se2 | y | 1.3423 | 11.2987 | 5.6057 | -2.9114 | -1.1719 | 2.0726 |
| Se2 | z | 0.7776 | -2.5796 | 5.7777 | 4.6493 | 1.7545 | -1.1922 |
| Se3 | x | -8.9795 | -4.1924 | -3.5669 | 0.9018 | 0.1877 | 1.3587 |
| Se3 | y | -0.7276 | -12.3563 | -6.7180 | 3.3292 | 1.4494 | -1.8650 |
| Se3 | z | -1.3902 | 2.6409 | -6.4220 | -4.9290 | -1.3419 | 1.3230 |
| Se4 | x | 9.6131 | 7.6490 | 2.2133 | -1.3932 | -0.4890 | -2.3811 |
| Se4 | y | 1.5672 | 11.8030 | 5.6821 | -3.0273 | -1.5940 | 2.0280 |
| Se4 | z | 1.3280 | -3.3655 | 6.7595 | 4.1628 | 1.6782 | -1.2390 |
| Se5 | x | -9.2461 | -4.1429 | -3.7294 | 0.9392 | 0.0896 | 1.7184 |
| Se5 | y | -0.3432 | -11.6078 | -7.8762 | 4.1098 | -0.2432 | -1.6652 |
| Se5 | z | -0.4071 | 2.3743 | -6.4222 | -4.5649 | -0.4636 | 0.8737 |
| Se6 | x | 9.8198 | 3.7868 | 3.4372 | -0.5703 | -0.2635 | -1.6496 |
| Se6 | y | 0.5985 | 12.5540 | 7.8856 | -4.5522 | -1.8283 | 2.6330 |
| Se6 | z | 1.0118 | -2.3027 | 8.5942 | 3.6075 | -0.8216 | -0.1031 |
| Se7 | x | -9.3408 | -5.0674 | -4.5770 | 1.2024 | -0.4353 | 1.3623 |
| Se7 | y | -0.6513 | -12.2459 | -6.8479 | 4.0295 | 0.1063 | -2.7861 |
| Se7 | z | -0.8673 | 2.8233 | -5.9839 | -4.3306 | -0.7202 | 1.3021 |
| Se8 | x | 9.0985 | 5.2233 | 3.5663 | -1.3816 | -0.2763 | -1.2656 |
| Se8 | y | 0.6618 | 11.9526 | 6.1794 | -3.4137 | -1.7500 | 2.9282 |
| Se8 | z | 1.5620 | -1.5936 | 7.5594 | 4.7582 | 1.2098 | -1.4635 |
| Se9 | x | -10.1007 | -5.4559 | -3.9731 | 1.0751 | 0.3087 | 1.4912 |
| Se9 | y | -0.4553 | -12.7142 | -5.6948 | 2.8900 | 1.2084 | -3.4756 |
| Se9 | z | -0.6952 | 2.3641 | -5.6777 | -4.7413 | -1.4939 | 1.2101 |
| Se10 | x | 8.7562 | 8.7224 | 2.8769 | -0.6998 | -0.5277 | -2.9409 |
| Se10 | y | -0.0569 | 12.0665 | 6.2286 | -2.8178 | -1.1647 | 2.5149 |
| Se10 | z | 0.8892 | -2.2392 | 5.4520 | 4.1872 | 1.1660 | -1.1699 |
| Se11 | x | -9.1606 | -3.7568 | -4.5765 | 0.4131 | -0.5267 | 1.1170 |
| Se11 | y | -1.9340 | -12.7651 | -5.1763 | 3.4742 | 1.7282 | -2.6010 |
| Se11 | z | -3.6496 | 3.5096 | -6.5123 | -5.0796 | -2.2952 | 2.3077 |
| Se12 | x | 9.2219 | 5.3321 | 4.2551 | -0.9892 | -0.2147 | -1.7106 |
| Se12 | y | -0.3364 | 12.0093 | 7.2729 | -2.9512 | -2.2584 | 2.7510 |
| Se12 | z | 0.7564 | -1.1325 | 7.0306 | 2.8445 | -0.2179 | -0.1437 |
| Pb1 | x | 1.7844 | 1.3060 | 1.4232 | 0.3275 | -1.4925 | 1.4115 |
| Pb1 | y | 3.1669 | 4.2117 | 0.5409 | 1.9818 | -0.2989 | 1.4718 |
| Pb1 | z | 0.3060 | 1.6697 | 0.2520 | 0.3043 | -0.1377 | -1.1076 |
| Pb2 | x | 2.4633 | 1.0266 | 1.8280 | -0.0230 | -1.5452 | 2.1052 |
| Pb2 | y | 2.6415 | 3.5627 | -0.3290 | 1.7610 | 0.8315 | 1.6228 |
| Pb2 | z | -0.1915 | 2.1751 | -0.5024 | 0.6893 | -0.2874 | -1.7150 |
| Ba1 | x | -0.3204 | 0.0172 | -0.8630 | 0.1137 | 0.9537 | -0.1682 |
| Ba1 | y | -0.5604 | -0.1716 | 0.7216 | -1.3678 | 0.2563 | -0.2946 |
| Ba1 | z | -0.1220 | -1.1653 | 0.1472 | 0.4475 | 0.7553 | 0.6765 |
| Ba2 | x | -0.4633 | -0.6161 | -0.8201 | 0.0534 | 1.1942 | -0.1652 |
| Ba2 | y | -0.5123 | 0.4879 | 1.1446 | -1.5037 | 0.2793 | -0.5301 |
| Ba2 | z | -0.2938 | -1.0079 | 0.3388 | 0.1840 | 0.7354 | 0.3074 |
| Ba3 | x | 0.0367 | 0.7506 | 0.2359 | 0.3428 | -1.1544 | -0.0895 |
| Ba3 | y | 0.7366 | -0.3287 | -0.8091 | 1.4129 | -0.2548 | 0.3601 |
| Ba3 | z | 0.0333 | 1.0716 | -0.2271 | -0.5131 | -0.6674 | -0.6587 |
| Ba4 | x | 0.3116 | 0.2907 | 0.6967 | 0.0559 | -1.2212 | 0.1703 |
| Ba4 | y | 0.5995 | -0.1946 | -0.9713 | 1.1567 | 0.0265 | 0.4603 |
| Ba4 | z | -0.3126 | 2.0190 | 0.5857 | -0.6066 | -0.7828 | -0.7567 |
| Ba5 | x | 0.1936 | -1.0152 | -0.2397 | -0.4603 | 1.1089 | -0.0255 |
| Ba5 | y | -0.6889 | -0.1233 | 1.1417 | -0.9795 | -0.1758 | 0.0279 |
| Ba5 | z | 0.1340 | -2.4586 | -0.3328 | 0.6173 | 0.7094 | 1.1406 |
| Ba6 | x | -0.1091 | -0.8279 | -0.4234 | -0.2104 | 1.4738 | -0.0641 |
| Ba6 | y | -0.6248 | 0.1930 | 0.8470 | -0.8889 | -0.2903 | -0.1558 |
| Ba6 | z | -0.1954 | -1.4323 | 0.1308 | 0.4951 | 0.4056 | 0.8327 |
| Sr1 | x | 0.2352 | 0.7425 | 0.7669 | 0.2800 | -0.9277 | 0.1985 |
| Sr1 | y | 0.3969 | 0.0557 | -0.9440 | 0.9564 | 0.3047 | 0.2631 |
| Sr1 | z | 0.0553 | 0.8288 | -0.0539 | -0.1406 | -0.5170 | -0.7038 |
| Sr2 | x | 0.2096 | -0.1921 | -0.7688 | -0.3297 | 0.8877 | -0.3746 |
| Sr2 | y | -0.6428 | -0.0767 | 0.7326 | -0.5161 | 0.1072 | -0.2071 |
| Sr2 | z | 0.0198 | -1.2825 | -0.1325 | 0.1317 | 0.5592 | 0.7346 |
| Sr3 | x | -0.0790 | 0.0689 | -1.1872 | 0.0998 | 0.9905 | -0.6082 |
| Sr3 | y | -0.6774 | 0.2132 | 0.5992 | -0.7588 | -0.3353 | -0.4151 |
| Sr3 | z | -0.0926 | -0.8819 | -0.2639 | 0.3529 | 0.5238 | 0.6563 |
| Sr4 | x | 0.4706 | -0.3215 | 0.9143 | 0.0390 | -0.7776 | 0.5458 |
| Sr4 | y | 0.6447 | -0.1288 | -0.9979 | 0.8572 | 0.3119 | 0.4356 |
| Sr4 | z | 0.0848 | 1.4914 | -0.0242 | 0.0403 | -0.6525 | -0.9568 |

Summing over the atoms with a mode's eigenvector, over the roots of the masses, gives its Raman tensor, in Å²/√amu. A degenerate mode has one for each partner.

| cm⁻¹ | Symmetry | xx | yy | zz | yz | xz | xy |
| --- | --- | --- | --- | --- | --- | --- | --- |
| 34.4 | A | -0.034 | 0.050 | -0.009 | -0.038 | 0.018 | -0.002 |
| 45.5 | A | 0.044 | -0.087 | 0.028 | -0.012 | -0.033 | 0.086 |
| 48.6 | A | 0.014 | -0.122 | -0.024 | 0.106 | 0.082 | -0.003 |
| 51.0 | A | -0.096 | 0.006 | -0.015 | 0.093 | 0.157 | -0.090 |
| 53.8 | A | -0.126 | -0.300 | 0.052 | -0.143 | 0.022 | -0.081 |
| 56.3 | A | -0.142 | -0.110 | -0.013 | -0.057 | -0.011 | -0.128 |
| 58.5 | A | 0.017 | -0.047 | -0.035 | -0.024 | -0.014 | -0.056 |
| 62.2 | A | -0.084 | -0.134 | -0.001 | -0.040 | -0.013 | -0.056 |
| 63.2 | A | -0.026 | 0.094 | 0.002 | -0.026 | 0.053 | -0.080 |
| 64.9 | A | 0.151 | -0.034 | -0.041 | -0.026 | -0.074 | 0.097 |
| 68.9 | A | 0.028 | -0.072 | 0.053 | 0.037 | 0.009 | 0.030 |
| 69.7 | A | -0.011 | -0.019 | -0.125 | -0.011 | 0.017 | 0.035 |
| 70.7 | A | 0.044 | 0.153 | 0.008 | 0.019 | 0.006 | -0.022 |
| 73.8 | A | -0.026 | 0.045 | 0.100 | 0.030 | -0.025 | 0.043 |
| 74.4 | A | 0.273 | -0.017 | -0.293 | -0.098 | 0.003 | -0.077 |
| 75.9 | A | 0.183 | -0.037 | -0.117 | -0.023 | 0.101 | 0.007 |
| 76.6 | A | 0.019 | 0.055 | 0.033 | 0.098 | 0.079 | 0.233 |
| 78.6 | A | 0.179 | 0.030 | -0.192 | -0.025 | 0.050 | -0.058 |
| 79.4 | A | 0.187 | 0.083 | -0.060 | 0.051 | 0.044 | 0.010 |
| 82.0 | A | 0.016 | -0.112 | 0.150 | -0.007 | -0.033 | 0.078 |
| 83.2 | A | -0.090 | -0.047 | -0.037 | -0.086 | 0.024 | -0.092 |
| 83.7 | A | -0.065 | 0.079 | 0.080 | -0.012 | -0.110 | 0.035 |
| 85.0 | A | -0.049 | 0.128 | -0.020 | 0.006 | -0.090 | 0.042 |
| 87.3 | A | 0.041 | -0.106 | 0.004 | -0.011 | 0.042 | -0.011 |
| 87.7 | A | -0.037 | -0.011 | -0.035 | 0.056 | 0.062 | -0.061 |
| 87.8 | A | 0.020 | -0.071 | 0.032 | -0.048 | 0.056 | 0.027 |
| 91.1 | A | 0.049 | -0.017 | 0.012 | 0.069 | 0.048 | 0.006 |
| 92.1 | A | -0.070 | 0.263 | -0.004 | 0.038 | -0.159 | 0.075 |
| 93.7 | A | 0.069 | -0.041 | 0.017 | 0.060 | 0.100 | -0.090 |
| 96.5 | A | 0.092 | 0.007 | 0.082 | 0.005 | 0.085 | -0.029 |
| 98.3 | A | -0.024 | -0.063 | 0.038 | -0.038 | 0.014 | -0.016 |
| 99.8 | A | 0.079 | -0.049 | 0.162 | 0.123 | 0.115 | 0.011 |
| 100.5 | A | 0.030 | 0.258 | -0.191 | 0.032 | -0.098 | -0.030 |
| 101.4 | A | -0.102 | -0.067 | -0.006 | -0.030 | 0.007 | 0.015 |
| 104.3 | A | 0.005 | -0.055 | 0.146 | 0.017 | -0.004 | 0.029 |
| 104.5 | A | 0.030 | -0.019 | 0.281 | 0.060 | -0.082 | 0.191 |
| 107.4 | A | -0.012 | -0.003 | -0.010 | -0.034 | -0.007 | -0.032 |
| 108.7 | A | 0.042 | -0.061 | 0.174 | -0.032 | -0.034 | 0.073 |
| 111.0 | A | -0.009 | 0.018 | -0.063 | -0.064 | 0.209 | -0.091 |
| 112.1 | A | -0.102 | -0.185 | -0.078 | -0.001 | 0.037 | 0.022 |
| 113.3 | A | -0.008 | 0.031 | 0.149 | 0.030 | -0.102 | 0.138 |
| 115.9 | A | 0.105 | 0.146 | -0.302 | 0.118 | -0.117 | -0.047 |
| 116.7 | A | 0.015 | 0.014 | 0.031 | 0.006 | -0.100 | 0.000 |
| 117.6 | A | 0.173 | 0.205 | -0.131 | 0.068 | -0.070 | -0.075 |
| 119.0 | A | 0.126 | 0.157 | -0.155 | -0.072 | 0.117 | -0.039 |
| 120.7 | A | 0.084 | 0.155 | 0.236 | -0.037 | 0.022 | 0.012 |
| 121.7 | A | 0.110 | 0.146 | -0.200 | 0.074 | 0.115 | -0.106 |
| 122.1 | A | -0.015 | -0.207 | -0.147 | 0.084 | -0.074 | 0.078 |
| 125.8 | A | -0.154 | -0.092 | -0.043 | -0.083 | 0.074 | 0.088 |
| 128.0 | A | 0.022 | -0.115 | 0.073 | -0.093 | 0.004 | -0.031 |
| 129.5 | A | 0.038 | 0.036 | 0.112 | -0.083 | 0.027 | 0.051 |
| 130.3 | A | -0.059 | -0.019 | -0.014 | 0.057 | -0.134 | 0.071 |
| 131.5 | A | 0.094 | 0.121 | -0.082 | 0.097 | -0.094 | -0.050 |
| 132.5 | A | 0.147 | -0.033 | 0.109 | 0.109 | -0.151 | 0.060 |
| 134.5 | A | -0.254 | -0.229 | -0.103 | 0.033 | 0.027 | 0.115 |
| 135.2 | A | 0.141 | -0.007 | -0.064 | -0.011 | 0.150 | -0.042 |
| 136.3 | A | 0.063 | -0.050 | -0.072 | -0.012 | -0.052 | 0.033 |
| 137.9 | A | 0.123 | 0.105 | 0.077 | -0.009 | -0.037 | -0.038 |
| 138.9 | A | -0.153 | -0.026 | -0.127 | 0.049 | -0.034 | -0.046 |
| 141.2 | A | -0.046 | 0.008 | 0.094 | -0.019 | -0.040 | 0.071 |
| 142.6 | A | 0.106 | -0.092 | -0.100 | 0.004 | 0.086 | -0.026 |
| 143.4 | A | 0.203 | 0.119 | -0.027 | 0.062 | -0.057 | -0.042 |
| 144.4 | A | 0.080 | 0.140 | 0.108 | 0.026 | -0.077 | -0.024 |
| 146.1 | A | -0.172 | -0.127 | -0.085 | 0.074 | 0.024 | 0.051 |
| 147.7 | A | 0.099 | 0.220 | 0.001 | -0.109 | -0.054 | -0.031 |
| 148.6 | A | 0.171 | 0.144 | -0.037 | 0.025 | -0.005 | -0.027 |
| 150.8 | A | -0.008 | -0.320 | -0.094 | 0.068 | 0.148 | 0.046 |
| 152.0 | A | -0.050 | -0.259 | -0.277 | 0.076 | 0.198 | 0.081 |
| 152.7 | A | -0.227 | 0.006 | -0.125 | 0.001 | 0.054 | 0.010 |
| 154.5 | A | 0.013 | 0.085 | -0.031 | 0.055 | 0.067 | -0.126 |
| 158.2 | A | -0.078 | -0.252 | 0.001 | 0.025 | 0.001 | 0.019 |
| 158.8 | A | -0.061 | -0.125 | 0.080 | -0.025 | 0.050 | 0.005 |
| 160.8 | A | 0.058 | 0.019 | -0.022 | 0.053 | 0.102 | -0.055 |
| 162.4 | A | -0.106 | -0.032 | -0.013 | -0.003 | 0.020 | 0.075 |
| 165.1 | A | 0.005 | 0.040 | 0.180 | -0.117 | 0.071 | 0.013 |
| 165.9 | A | 0.075 | 0.022 | 0.075 | -0.078 | 0.157 | 0.020 |
| 171.2 | A | -0.072 | 0.081 | -0.074 | 0.008 | -0.147 | -0.026 |
| 173.3 | A | -0.045 | -0.058 | -0.037 | 0.096 | -0.134 | -0.024 |
| 176.3 | A | 0.129 | 0.118 | 0.053 | -0.048 | -0.050 | 0.058 |
| 178.1 | A | -0.015 | 0.206 | -0.122 | 0.070 | -0.103 | -0.081 |
| 180.5 | A | 0.009 | 0.104 | -0.013 | 0.035 | -0.019 | -0.014 |
| 183.4 | A | 0.003 | 0.032 | 0.032 | 0.012 | 0.032 | -0.028 |
| 184.6 | A | 0.008 | -0.260 | 0.183 | -0.091 | -0.033 | 0.148 |
| 188.2 | A | -0.013 | -0.096 | -0.051 | -0.035 | 0.065 | -0.036 |
| 189.7 | A | -0.057 | -0.099 | 0.039 | 0.009 | -0.003 | 0.045 |
| 192.1 | A | -0.151 | 0.076 | -0.149 | 0.034 | -0.008 | -0.043 |
| 192.8 | A | -0.075 | 0.111 | -0.268 | 0.045 | -0.036 | -0.087 |
| 194.9 | A | 0.097 | 0.248 | 0.001 | -0.027 | -0.160 | 0.028 |
| 197.0 | A | -0.086 | -0.040 | 0.115 | -0.053 | -0.052 | 0.045 |
| 198.3 | A | 0.003 | 0.003 | 0.005 | 0.007 | -0.020 | 0.053 |
| 200.4 | A | 0.052 | 0.157 | 0.012 | -0.032 | -0.048 | -0.009 |
| 201.7 | A | -0.058 | 0.128 | -0.053 | 0.048 | -0.101 | -0.047 |
| 204.3 | A | -0.065 | 0.323 | -0.099 | 0.083 | -0.466 | 0.141 |
| 205.9 | A | -0.072 | -0.521 | 0.428 | -0.125 | 0.265 | 0.139 |
| 209.9 | A | 0.110 | 0.230 | -0.375 | -0.022 | 0.492 | -0.409 |
| 210.7 | A | 0.166 | 0.350 | 0.298 | -0.015 | -0.171 | 0.100 |
| 211.7 | A | -0.125 | -0.328 | 0.562 | -0.113 | -0.306 | 0.346 |
| 212.6 | A | -0.056 | -0.791 | 0.292 | -0.114 | 0.642 | -0.069 |
| 215.0 | A | -0.198 | -0.234 | 0.054 | -0.204 | 0.148 | -0.025 |
| 218.2 | A | 0.093 | -0.242 | -0.045 | -0.027 | 0.231 | -0.127 |
| 225.6 | A | -0.292 | -0.048 | -0.075 | -0.063 | -0.030 | -0.033 |
| 227.2 | A | 0.126 | 0.156 | 0.071 | 0.115 | 0.052 | 0.011 |
| 228.1 | A | 0.030 | 0.258 | -0.121 | 0.050 | -0.113 | 0.059 |
| 228.7 | A | -0.279 | -0.240 | -0.154 | 0.043 | 0.054 | -0.028 |
| 233.3 | A | 0.082 | -0.054 | 0.025 | 0.059 | 0.064 | -0.014 |
| 350.4 | A | -0.146 | 0.209 | -0.123 | 0.139 | 0.040 | -0.066 |
| 354.2 | A | 0.443 | 0.001 | -0.058 | -0.166 | -1.092 | 0.533 |
| 359.2 | A | 0.064 | 0.018 | 0.001 | -0.088 | 0.139 | -0.049 |
| 362.1 | A | -0.515 | 1.544 | -0.484 | 0.675 | -0.043 | -0.334 |
| 364.5 | A | -0.318 | 0.559 | -0.409 | 0.346 | -0.360 | -0.070 |
| 366.7 | A | -0.180 | 0.311 | -0.113 | 0.209 | 0.470 | -0.247 |
| 369.2 | A | 0.823 | -1.214 | 0.443 | -0.809 | -0.669 | 0.675 |
| 370.6 | A | 0.116 | -0.360 | 0.098 | -0.208 | -0.004 | 0.175 |
| 373.1 | A | 0.591 | -0.735 | 0.498 | -0.700 | -0.450 | 0.608 |
| 376.5 | A | 0.574 | -1.336 | 0.489 | -0.623 | -0.353 | 0.566 |
| 378.8 | A | 0.405 | -0.617 | 0.277 | -0.276 | -0.643 | 0.444 |
| 379.5 | A | 0.095 | 0.352 | 0.139 | 0.018 | -0.310 | -0.014 |
| 381.6 | A | 0.300 | -0.076 | 0.045 | -0.138 | -0.185 | 0.001 |
| 382.1 | A | -0.228 | 0.187 | -0.172 | 0.175 | 0.462 | -0.234 |
| 383.9 | A | -0.047 | -1.344 | 0.678 | -0.689 | 1.827 | -0.219 |
| 386.3 | A | 0.025 | -0.036 | -0.141 | 0.065 | -0.568 | 0.196 |
| 388.7 | A | 0.005 | -0.159 | 0.200 | -0.192 | 0.253 | 0.021 |
| 389.9 | A | 0.193 | -0.345 | 0.065 | -0.133 | -0.519 | 0.298 |
| 391.7 | A | -0.365 | -0.378 | -0.095 | 0.019 | 0.510 | -0.125 |
| 394.0 | A | -0.131 | 0.549 | -0.261 | 0.334 | -0.265 | -0.089 |
| 398.2 | A | 0.020 | 0.327 | -0.119 | 0.163 | -0.348 | 0.178 |
| 401.5 | A | -0.097 | -0.292 | 0.001 | -0.008 | 0.213 | 0.018 |
| 405.6 | A | -0.165 | 0.123 | -0.332 | 0.181 | -0.234 | 0.026 |
| 410.6 | A | -0.043 | 0.025 | 0.032 | -0.100 | -0.059 | -0.049 |
| 432.7 | A | 0.048 | 0.313 | 0.042 | -0.039 | -0.142 | -0.064 |
| 440.1 | A | 0.107 | -0.034 | 0.098 | 0.020 | 0.111 | 0.188 |
| 442.4 | A | -0.429 | -0.032 | 0.001 | -0.168 | -0.469 | -0.354 |
| 443.3 | A | -0.111 | 0.022 | 0.003 | -0.042 | -0.206 | -0.188 |
| 445.2 | A | 0.101 | -0.065 | -0.008 | 0.111 | 0.095 | 0.173 |
| 446.9 | A | 0.755 | 0.036 | -0.043 | 0.331 | 0.798 | 0.713 |
| 447.8 | A | -0.295 | 0.076 | 0.078 | -0.196 | -0.413 | -0.444 |
| 451.9 | A | 0.007 | -0.093 | 0.019 | 0.053 | 0.063 | 0.090 |
| 453.8 | A | 0.475 | 0.143 | 0.038 | 0.212 | 0.464 | 0.448 |
| 455.2 | A | 0.410 | 0.292 | 0.192 | 0.124 | 0.446 | 0.298 |
| 458.7 | A | -0.388 | -0.291 | -0.236 | -0.086 | -0.233 | -0.259 |
| 472.9 | A | 0.180 | 0.210 | 0.035 | 0.055 | 0.029 | 0.099 |
| 690.3 | A | 0.837 | 0.552 | -1.257 | -0.071 | 0.141 | -0.684 |
| 700.0 | A | 0.152 | 0.675 | -0.215 | -0.189 | 0.177 | -0.147 |
| 710.5 | A | -0.067 | 1.404 | 0.436 | -0.922 | 0.273 | 0.252 |
| 714.8 | A | -0.921 | 1.616 | 1.202 | -0.936 | -0.161 | 0.866 |
| 717.1 | A | 0.594 | -1.756 | -0.983 | 0.872 | 0.468 | -0.513 |
| 718.6 | A | -0.524 | -1.220 | 0.475 | 0.662 | -0.057 | 0.071 |
| 720.4 | A | -0.326 | 1.128 | 0.175 | -0.909 | 0.315 | 0.241 |
| 723.2 | A | 0.576 | 0.820 | -0.822 | -0.292 | 0.141 | -0.322 |
| 725.2 | A | -0.204 | -1.032 | -0.185 | 0.569 | 0.214 | -0.009 |
| 727.6 | A | -0.883 | 1.919 | 0.913 | -1.073 | -0.361 | 0.776 |
| 729.6 | A | 0.722 | 2.587 | -0.353 | -1.712 | -0.110 | -0.094 |
| 731.4 | A | -0.322 | 0.401 | 0.332 | -0.274 | 0.180 | 0.254 |
| 734.1 | A | -0.052 | -6.566 | -0.429 | 3.739 | 0.741 | -1.167 |
| 737.7 | A | -0.654 | 3.014 | 1.164 | -1.529 | -0.280 | 0.653 |
| 740.7 | A | 0.810 | 0.926 | -0.479 | -0.774 | -0.123 | -0.140 |
| 744.2 | A | 0.434 | 1.076 | -0.754 | -0.785 | 0.067 | -0.171 |
| 746.4 | A | 0.611 | -2.323 | -1.398 | 0.863 | 0.315 | -0.402 |
| 752.2 | A | -0.529 | -0.226 | 0.525 | 0.413 | 0.089 | 0.136 |
| 753.0 | A | -0.140 | -2.445 | -1.319 | 1.141 | 0.242 | -0.273 |
| 759.8 | A | 0.091 | 1.145 | 1.270 | -0.481 | 0.100 | -0.087 |
| 762.8 | A | 0.651 | -0.938 | -1.016 | 0.474 | 0.121 | -0.471 |
| 768.0 | A | 0.699 | -0.025 | -0.277 | 0.284 | -0.046 | -0.365 |
| 773.6 | A | 0.118 | 0.204 | 0.433 | -0.246 | 0.010 | 0.139 |
| 780.6 | A | -0.681 | 0.292 | -0.373 | -0.381 | 0.111 | 0.266 |
| 791.1 | A | 1.118 | 2.438 | 1.917 | -0.317 | -0.620 | -0.252 |
| 795.5 | A | 1.141 | 1.635 | 1.845 | -0.195 | -0.018 | -0.392 |
| 798.7 | A | -1.939 | -2.689 | -2.698 | 0.315 | 0.474 | 0.476 |
| 800.0 | A | -1.022 | -1.868 | -1.435 | 0.403 | 0.276 | 0.284 |
| 803.2 | A | 2.313 | 2.371 | 2.715 | -0.572 | -0.437 | -0.642 |
| 803.8 | A | -2.521 | -3.480 | -3.097 | 0.396 | 0.576 | 0.782 |
| 805.5 | A | 3.890 | 4.370 | 5.169 | -0.679 | -0.765 | -1.119 |
| 807.0 | A | -0.240 | -0.279 | -0.423 | -0.188 | -0.058 | 0.126 |
| 807.3 | A | 1.350 | 2.301 | 1.934 | -0.526 | -0.432 | -0.214 |
| 808.2 | A | -0.654 | 0.576 | -0.076 | 0.019 | 0.074 | 0.039 |
| 809.4 | A | -2.735 | -2.535 | -3.194 | 0.026 | 0.321 | 0.885 |
| 813.5 | A | 2.682 | 3.966 | 3.464 | -1.045 | -0.586 | -0.490 |

#### The lines of a powder

A powder sees only a tensor's mean a and its anisotropy γ, summed in squares over any partners. The activity, here for each primitive cell, is 45a² + 7γ², and the depolarisation ratio is 3γ²/(45a² + 4γ²), which is 0.75 unless the mode keeps the whole symmetry. For the strongest line, at 734 cm⁻¹ (A), a² = 5.5184 and γ² = 87.7924 Å⁴/amu, so 45a² + 7γ² = 862.88. A line's area is the activity times (ν₀ − ν)⁴ (n + 1)/ν, where ν₀ is the laser's 18,797 cm⁻¹ and n is the mode's occupation, here 0.030 at 300 K. These modes include polar ones. Light that is sent straight back makes a wave along its own path, whose field mixes those modes and moves some of their scattering to other frequencies. So the waves were found for 300 directions, and each one's scattering was shared among the modes that it is made of, with a weight of 1/(1 + (Δ/15 cm⁻¹)⁴) for its distance Δ from each. That usually lowers a polar line's activity, and mixing can raise it. The depolarisation ratios are those of the plain tensors. For this line the activity that is seen becomes 845.61. As the share of the light that is sent straight back, this line's is 76.1 × 10⁻⁹ per cm and steradian.

| cm⁻¹ | Symmetry | a² | γ² | Activity (Å⁴/amu) | Activity seen | Depolarisation | Area (strongest = 100) | Kinetic energy and motion |
| --- | --- | --- | --- | --- | --- | --- | --- | --- |
| 34.4 | A | 0 | 0.0110 | 0.0771 | 0.0786 | 0.75 | 1.5 | Pb 53%, O 26% |
| 45.5 | A | 0 | 0.0413 | 0.291 | 0.271 | 0.74 | 3.0 | Pb 38%, O 19%, Se 16% |
| 48.6 | A | 0.0020 | 0.0683 | 0.566 | 0.436 | 0.57 | 4.2 | Pb 52%, Ba 18% |
| 51.0 | A | 0.0012 | 0.133 | 0.987 | 1.20 | 0.68 | 10.6 | Pb 64% |
| 53.8 | A | 0.0155 | 0.176 | 1.93 | 1.66 | 0.38 | 13.3 | Pb 57% |
| 56.3 | A | 0.0078 | 0.0726 | 0.861 | 0.609 | 0.34 | 4.5 | Pb 45%, O 24% |
| 58.5 | A | 0.0005 | 0.0152 | 0.127 | 0.297 | 0.56 | 2.0 | Pb 40%, Ba 17%, O 17% |
| 62.2 | A | 0.0054 | 0.0283 | 0.439 | 0.398 | 0.24 | 2.4 | Pb 36%, Ba 22%, Se 19% |
| 63.2 | A | 0.0005 | 0.0414 | 0.314 | 0.329 | 0.65 | 1.9 | Ba 35%, Se 23%, O 20% |
| 64.9 | A | 0.0006 | 0.0821 | 0.603 | 0.606 | 0.69 | 3.4 | Ba 36%, Se 19%, Sr 17% |
| 68.9 | A | 0 | 0.0202 | 0.142 | 0.161 | 0.75 | 0.8 | Ba 38%, Se 20%, Pb 16% |
| 69.7 | A | 0.0027 | 0.0169 | 0.238 | 0.205 | 0.27 | 1.0 | Se 30%, O 25%, Ba 21% |
| 70.7 | A | 0.0047 | 0.0196 | 0.348 | 0.371 | 0.20 | 1.8 | Se 28%, O 26%, Ba 21% |
| 73.8 | A | 0.0016 | 0.0221 | 0.225 | 0.747 | 0.42 | 3.3 | Ba 40%, Se 30%, O 21% |
| 74.4 | A | 0.0002 | 0.287 | 2.02 | 1.53 | 0.75 | 6.7 | Ba 40%, Se 32% |
| 75.9 | A | 0.0001 | 0.105 | 0.742 | 0.674 | 0.74 | 2.8 | Ba 43%, Se 25% |
| 76.6 | A | 0.0013 | 0.212 | 1.54 | 1.47 | 0.70 | 6.0 | Se 31%, Ba 28%, Sr 19% |
| 78.6 | A | 0 | 0.124 | 0.872 | 0.704 | 0.75 | 2.8 | Ba 32%, Se 31%, O 21% |
| 79.4 | A | 0.0049 | 0.0603 | 0.643 | 0.722 | 0.39 | 2.8 | Ba 40%, Se 23%, O 18% |
| 82.0 | A | 0.0003 | 0.0732 | 0.527 | 0.567 | 0.71 | 2.1 | Ba 40%, Se 27%, O 18% |
| 83.2 | A | 0.0034 | 0.0521 | 0.518 | 0.515 | 0.43 | 1.8 | Ba 34%, Se 30%, O 25% |
| 83.7 | A | 0.0010 | 0.0616 | 0.476 | 0.567 | 0.63 | 2.0 | Ba 33%, Se 27%, O 21% |
| 85.0 | A | 0.0004 | 0.0568 | 0.415 | 0.352 | 0.70 | 1.2 | Ba 28%, Se 26%, Sr 25% |
| 87.3 | A | 0.0004 | 0.0236 | 0.184 | 0.237 | 0.62 | 0.8 | Ba 32%, Se 26%, O 19% |
| 87.7 | A | 0.0008 | 0.0330 | 0.266 | 0.301 | 0.59 | 1.0 | Se 31%, Ba 25%, O 23% |
| 87.8 | A | 0 | 0.0282 | 0.199 | 0.267 | 0.74 | 0.9 | Ba 31%, Se 29%, O 24% |
| 91.1 | A | 0.0002 | 0.0245 | 0.182 | 0.365 | 0.68 | 1.1 | Ba 48%, Se 28%, O 17% |
| 92.1 | A | 0.0040 | 0.190 | 1.51 | 1.31 | 0.61 | 3.9 | Ba 26%, Sr 25%, Se 24% |
| 93.7 | A | 0.0002 | 0.0743 | 0.530 | 0.517 | 0.73 | 1.5 | Se 38%, O 27%, Sr 17% |
| 96.5 | A | 0.0036 | 0.0308 | 0.379 | 0.438 | 0.32 | 1.2 | Se 46%, O 25%; shifts SeO₃ groups |
| 98.3 | A | 0.0003 | 0.0136 | 0.107 | 0.394 | 0.61 | 1.0 | Se 40%, O 28%, Ba 23%; shifts SeO₃ groups |
| 99.8 | A | 0.0041 | 0.119 | 1.02 | 1.09 | 0.54 | 2.8 | Se 43%, O 21%, Ba 20%; shifts SeO₃ groups |
| 100.5 | A | 0.0010 | 0.186 | 1.35 | 0.818 | 0.71 | 2.1 | Ba 32%, Se 29%, O 24% |
| 101.4 | A | 0.0034 | 0.0107 | 0.228 | 0.340 | 0.16 | 0.8 | Se 33%, Ba 27%, O 20% |
| 104.3 | A | 0.0010 | 0.0352 | 0.293 | 0.784 | 0.56 | 1.8 | Se 31%, Ba 28%, O 26% |
| 104.5 | A | 0.0094 | 0.218 | 1.95 | 1.39 | 0.50 | 3.3 | Ba 34%, Se 29%, O 22% |
| 107.4 | A | 0.0001 | 0.0069 | 0.0510 | 0.239 | 0.68 | 0.5 | Se 34%, O 26%, Ba 20% |
| 108.7 | A | 0.0027 | 0.0638 | 0.568 | 0.608 | 0.51 | 1.3 | Sr 31%, Se 30%, O 21% |
| 111.0 | A | 0.0003 | 0.173 | 1.23 | 1.11 | 0.73 | 2.3 | Se 37%, O 30%, Ba 25% |
| 112.1 | A | 0.0148 | 0.0151 | 0.772 | 0.626 | 0.06 | 1.3 | Se 42%, O 24%, Sr 21% |
| 113.3 | A | 0.0033 | 0.111 | 0.928 | 0.997 | 0.56 | 2.0 | Se 44%, O 28%, Ba 18%; shifts SeO₃ groups |
| 115.9 | A | 0.0003 | 0.274 | 1.93 | 1.88 | 0.74 | 3.7 | Ba 35%, O 25%, Se 23% |
| 116.7 | A | 0.0004 | 0.0306 | 0.232 | 0.341 | 0.65 | 0.7 | Se 31%, Ba 29%, O 24% |
| 117.6 | A | 0.0068 | 0.149 | 1.35 | 1.24 | 0.49 | 2.4 | Se 36%, Ba 27%, O 24% |
| 119.0 | A | 0.0018 | 0.150 | 1.13 | 1.12 | 0.66 | 2.1 | Se 33%, Ba 31%, O 19% |
| 120.7 | A | 0.0252 | 0.0234 | 1.30 | 1.15 | 0.06 | 2.1 | Ba 39%, Se 30%, O 26% |
| 121.7 | A | 0.0003 | 0.199 | 1.41 | 1.40 | 0.74 | 2.5 | Ba 38%, O 23%, Se 23% |
| 122.1 | A | 0.0151 | 0.0845 | 1.27 | 1.07 | 0.25 | 1.9 | Se 33%, Ba 27%, O 22% |
| 125.8 | A | 0.0092 | 0.0694 | 0.902 | 1.13 | 0.30 | 1.9 | Se 33%, O 29%, Sr 22% |
| 128.0 | A | 0 | 0.0571 | 0.402 | 0.484 | 0.74 | 0.8 | Se 37%, O 28%, Ba 19% |
| 129.5 | A | 0.0039 | 0.0363 | 0.428 | 0.422 | 0.34 | 0.7 | O 41%, Se 30%, Ba 19% |
| 130.3 | A | 0.0009 | 0.0804 | 0.606 | 0.551 | 0.66 | 0.9 | Se 47%, O 30%; shifts SeO₃ groups |
| 131.5 | A | 0.0020 | 0.0989 | 0.782 | 0.755 | 0.61 | 1.2 | Se 36%, O 26%, Ba 24% |
| 132.5 | A | 0.0055 | 0.142 | 1.24 | 1.000 | 0.52 | 1.5 | Se 46%, O 25%, Sr 16%; shifts SeO₃ groups |
| 134.5 | A | 0.0381 | 0.0645 | 2.17 | 1.63 | 0.10 | 2.4 | Se 44%, O 26%, Sr 16%; shifts SeO₃ groups |
| 135.2 | A | 0.0005 | 0.107 | 0.770 | 1.12 | 0.71 | 1.7 | Se 40%, O 32%, Ba 18% |
| 136.3 | A | 0.0004 | 0.0273 | 0.209 | 0.575 | 0.65 | 0.8 | Se 48%, O 31%; shifts SeO₃ groups |
| 137.9 | A | 0.0103 | 0.0103 | 0.537 | 0.485 | 0.06 | 0.7 | Se 45%, O 24%, Sr 20% |
| 138.9 | A | 0.0104 | 0.0304 | 0.679 | 0.662 | 0.16 | 0.9 | Se 44%, O 31%, Ba 15%; shifts SeO₃ groups |
| 141.2 | A | 0.0003 | 0.0362 | 0.268 | 0.293 | 0.68 | 0.4 | Se 45%, O 31%, Ba 16%; shifts SeO₃ groups |
| 142.6 | A | 0.0008 | 0.0649 | 0.490 | 0.691 | 0.66 | 0.9 | Se 41%, O 29% |
| 143.4 | A | 0.0096 | 0.0672 | 0.903 | 0.949 | 0.29 | 1.3 | Se 38%, O 31%, Ba 17% |
| 144.4 | A | 0.0120 | 0.0243 | 0.711 | 0.887 | 0.11 | 1.2 | Se 49%, O 28%; shifts SeO₃ groups |
| 146.1 | A | 0.0164 | 0.0314 | 0.958 | 1.59 | 0.11 | 2.1 | Se 38%, O 31%, Ba 18%; shifts SeO₃ groups |
| 147.7 | A | 0.0114 | 0.0837 | 1.10 | 1.39 | 0.30 | 1.8 | Se 39%, O 28%, Sr 23% |
| 148.6 | A | 0.0086 | 0.0427 | 0.688 | 0.798 | 0.23 | 1.0 | Se 28%, O 27%, Sr 23% |
| 150.8 | A | 0.0197 | 0.164 | 2.03 | 2.02 | 0.32 | 2.5 | Se 38%, O 24%, Ba 22% |
| 152.0 | A | 0.0381 | 0.202 | 3.12 | 1.29 | 0.24 | 1.6 | Se 35%, Sr 30%, O 24% |
| 152.7 | A | 0.0133 | 0.0503 | 0.950 | 1.08 | 0.19 | 1.3 | O 38%, Se 34%, Sr 18% |
| 154.5 | A | 0.0005 | 0.0803 | 0.585 | 0.604 | 0.70 | 0.7 | O 58%, Se 22% |
| 158.2 | A | 0.0121 | 0.0533 | 0.917 | 0.684 | 0.21 | 0.8 | O 56%, Se 24% |
| 158.8 | A | 0.0012 | 0.0426 | 0.354 | 0.578 | 0.56 | 0.7 | O 58%, Sr 24% |
| 160.8 | A | 0.0003 | 0.0536 | 0.391 | 0.392 | 0.70 | 0.4 | O 67%, Sr 17%; turns SeO₃ groups |
| 162.4 | A | 0.0025 | 0.0257 | 0.293 | 0.490 | 0.36 | 0.5 | O 39%, Sr 27%, Se 19% |
| 165.1 | A | 0.0056 | 0.0825 | 0.830 | 0.677 | 0.42 | 0.7 | O 60%, Se 21% |
| 165.9 | A | 0.0033 | 0.0968 | 0.827 | 0.931 | 0.54 | 1.0 | O 73%, Se 16%; turns SeO₃ groups |
| 171.2 | A | 0.0005 | 0.0902 | 0.652 | 0.666 | 0.71 | 0.7 | O 73%; turns SeO₃ groups |
| 173.3 | A | 0.0022 | 0.0833 | 0.683 | 0.744 | 0.58 | 0.7 | O 85%; turns SeO₃ groups |
| 176.3 | A | 0.0100 | 0.0295 | 0.656 | 0.670 | 0.16 | 0.6 | O 82%; turns SeO₃ groups |
| 178.1 | A | 0.0005 | 0.150 | 1.07 | 0.831 | 0.72 | 0.8 | O 77%; turns SeO₃ groups |
| 180.5 | A | 0.0011 | 0.0167 | 0.166 | 0.273 | 0.43 | 0.2 | O 80%; turns SeO₃ groups |
| 183.4 | A | 0.0005 | 0.0068 | 0.0695 | 0.370 | 0.41 | 0.3 | O 88%; turns SeO₃ groups |
| 184.6 | A | 0.0005 | 0.243 | 1.73 | 1.42 | 0.73 | 1.2 | O 86%; turns SeO₃ groups |
| 188.2 | A | 0.0029 | 0.0254 | 0.307 | 0.330 | 0.33 | 0.3 | O 88%; turns SeO₃ groups |
| 189.7 | A | 0.0015 | 0.0214 | 0.219 | 0.428 | 0.41 | 0.4 | O 87%; turns SeO₃ groups |
| 192.1 | A | 0.0055 | 0.0601 | 0.670 | 0.796 | 0.37 | 0.7 | O 87%; turns SeO₃ groups |
| 192.8 | A | 0.0060 | 0.141 | 1.26 | 0.982 | 0.51 | 0.8 | O 80%; turns SeO₃ groups |
| 194.9 | A | 0.0133 | 0.128 | 1.50 | 1.14 | 0.35 | 0.9 | O 85%; turns SeO₃ groups |
| 197.0 | A | 0 | 0.0558 | 0.392 | 0.431 | 0.75 | 0.3 | O 85%; turns SeO₃ groups |
| 198.3 | A | 0 | 0.0097 | 0.0685 | 0.329 | 0.74 | 0.3 | O 92%; turns SeO₃ groups |
| 200.4 | A | 0.0054 | 0.0270 | 0.431 | 0.411 | 0.23 | 0.3 | O 92%; turns SeO₃ groups |
| 201.7 | A | 0 | 0.0785 | 0.551 | 1.46 | 0.75 | 1.1 | O 88%; turns SeO₃ groups |
| 204.3 | A | 0.0028 | 0.896 | 6.40 | 5.97 | 0.72 | 4.4 | O 90%; turns SeO₃ groups |
| 205.9 | A | 0.0030 | 0.990 | 7.07 | 7.30 | 0.73 | 5.3 | O 91%; turns SeO₃ groups |
| 209.9 | A | 0.0001 | 1.54 | 10.8 | 10.4 | 0.75 | 7.4 | O 92%; turns SeO₃ groups |
| 210.7 | A | 0.0735 | 0.145 | 4.32 | 5.34 | 0.11 | 3.8 | O 91%; turns SeO₃ groups |
| 211.7 | A | 0.0013 | 1.33 | 9.37 | 7.69 | 0.74 | 5.4 | O 93%; turns SeO₃ groups |
| 212.6 | A | 0.0343 | 2.21 | 17.0 | 15.9 | 0.64 | 11.0 | O 93%; turns SeO₃ groups |
| 215.0 | A | 0.0158 | 0.266 | 2.58 | 2.53 | 0.45 | 1.7 | O 91%; turns SeO₃ groups |
| 218.2 | A | 0.0042 | 0.296 | 2.26 | 2.03 | 0.65 | 1.4 | O 93%; turns SeO₃ groups |
| 225.6 | A | 0.0192 | 0.0717 | 1.37 | 0.986 | 0.19 | 0.6 | O 93%; turns SeO₃ groups |
| 227.2 | A | 0.0139 | 0.0538 | 1.00 | 1.01 | 0.19 | 0.6 | O 93%; turns SeO₃ groups |
| 228.1 | A | 0.0031 | 0.165 | 1.30 | 1.25 | 0.62 | 0.8 | O 93%; turns SeO₃ groups |
| 228.7 | A | 0.0503 | 0.0290 | 2.47 | 1.82 | 0.04 | 1.1 | O 94%; turns SeO₃ groups |
| 233.3 | A | 0.0003 | 0.0377 | 0.278 | 0.495 | 0.68 | 0.3 | O 95%; turns SeO₃ groups |
| 350.4 | A | 0.0004 | 0.194 | 1.37 | 1.36 | 0.73 | 0.4 | O 91%; bends SeO₃ groups |
| 354.2 | A | 0.0165 | 4.74 | 33.9 | 34.2 | 0.72 | 10.8 | O 90%; bends SeO₃ groups |
| 359.2 | A | 0.0008 | 0.0917 | 0.677 | 5.92 | 0.68 | 1.8 | O 90%; bends SeO₃ groups |
| 362.1 | A | 0.0330 | 5.89 | 42.7 | 41.3 | 0.71 | 12.6 | O 90%; bends SeO₃ groups |
| 364.5 | A | 0.0031 | 1.62 | 11.5 | 10.8 | 0.73 | 3.3 | O 90%; bends SeO₃ groups |
| 366.7 | A | 0 | 1.19 | 8.32 | 7.30 | 0.75 | 2.2 | O 90%; bends SeO₃ groups |
| 369.2 | A | 0.0003 | 8.20 | 57.4 | 53.2 | 0.75 | 15.8 | O 91%; bends SeO₃ groups |
| 370.6 | A | 0.0024 | 0.440 | 3.19 | 3.62 | 0.71 | 1.1 | O 91%; bends SeO₃ groups |
| 373.1 | A | 0.0139 | 4.83 | 34.4 | 34.9 | 0.73 | 10.2 | O 91%; bends SeO₃ groups |
| 376.5 | A | 0.0083 | 5.99 | 42.3 | 45.5 | 0.74 | 13.2 | O 91%; bends SeO₃ groups |
| 378.8 | A | 0.0005 | 2.99 | 21.0 | 18.4 | 0.75 | 5.3 | O 91%; bends SeO₃ groups |
| 379.5 | A | 0.0382 | 0.347 | 4.14 | 6.09 | 0.33 | 1.7 | O 91%; bends SeO₃ groups |
| 381.6 | A | 0.0080 | 0.270 | 2.25 | 3.16 | 0.56 | 0.9 | O 91%; bends SeO₃ groups |
| 382.1 | A | 0.0050 | 1.05 | 7.57 | 12.8 | 0.71 | 3.6 | O 91%; bends SeO₃ groups |
| 383.9 | A | 0.0566 | 14.7 | 106 | 101 | 0.72 | 28.3 | O 91%; bends SeO₃ groups |
| 386.3 | A | 0.0026 | 1.12 | 7.93 | 10.0 | 0.73 | 2.8 | O 91%; bends SeO₃ groups |
| 388.7 | A | 0.0002 | 0.401 | 2.82 | 2.25 | 0.75 | 0.6 | O 91%; bends SeO₃ groups |
| 389.9 | A | 0.0008 | 1.37 | 9.61 | 8.43 | 0.74 | 2.3 | O 91%; bends SeO₃ groups |
| 391.7 | A | 0.0779 | 0.904 | 9.83 | 6.39 | 0.38 | 1.7 | O 92%; bends SeO₃ groups |
| 394.0 | A | 0.0027 | 1.14 | 8.09 | 6.44 | 0.73 | 1.7 | O 92%; bends SeO₃ groups |
| 398.2 | A | 0.0058 | 0.695 | 5.12 | 3.66 | 0.69 | 1.0 | O 91%; bends SeO₃ groups |
| 401.5 | A | 0.0168 | 0.204 | 2.19 | 2.21 | 0.39 | 0.6 | O 92%; bends SeO₃ groups |
| 405.6 | A | 0.0156 | 0.423 | 3.66 | 3.87 | 0.53 | 1.0 | O 93%; bends SeO₃ groups |
| 410.6 | A | 0 | 0.0527 | 0.370 | 0.474 | 0.75 | 0.1 | O 92%; bends SeO₃ groups |
| 432.7 | A | 0.0180 | 0.150 | 1.86 | 1.78 | 0.32 | 0.4 | O 74%, Se 26%; bends SeO₃ groups |
| 440.1 | A | 0.0032 | 0.164 | 1.29 | 2.20 | 0.61 | 0.5 | O 78%, Se 22%; bends SeO₃ groups |
| 442.4 | A | 0.0236 | 1.29 | 10.1 | 8.47 | 0.62 | 2.0 | O 79%, Se 21%; bends SeO₃ groups |
| 443.3 | A | 0.0008 | 0.253 | 1.81 | 1.94 | 0.72 | 0.4 | O 78%, Se 21%; bends SeO₃ groups |
| 445.2 | A | 0.0001 | 0.176 | 1.23 | 1.38 | 0.75 | 0.3 | O 78%, Se 22%; bends SeO₃ groups |
| 446.9 | A | 0.0622 | 4.34 | 33.2 | 31.8 | 0.65 | 7.2 | O 80%, Se 20%; bends SeO₃ groups |
| 447.8 | A | 0.0022 | 1.35 | 9.58 | 10.3 | 0.74 | 2.3 | O 79%, Se 21%; bends SeO₃ groups |
| 451.9 | A | 0.0005 | 0.0563 | 0.416 | 0.594 | 0.68 | 0.1 | O 80%, Se 19%; bends SeO₃ groups |
| 453.8 | A | 0.0477 | 1.54 | 12.9 | 12.7 | 0.56 | 2.8 | O 81%, Se 19%; bends SeO₃ groups |
| 455.2 | A | 0.0888 | 0.945 | 10.6 | 10.4 | 0.36 | 2.3 | O 81%, Se 19%; bends SeO₃ groups |
| 458.7 | A | 0.0931 | 0.405 | 7.02 | 6.97 | 0.21 | 1.5 | O 81%, Se 18%; bends SeO₃ groups |
| 472.9 | A | 0.0200 | 0.0673 | 1.37 | 1.39 | 0.17 | 0.3 | O 84%, Se 15%; bends SeO₃ groups |
| 690.3 | A | 0.0020 | 5.34 | 37.5 | 31.5 | 0.75 | 4.0 | O 80%, Se 19%; stretches Se–O out of phase |
| 700.0 | A | 0.0416 | 0.865 | 7.93 | 15.1 | 0.49 | 1.9 | O 81%, Se 19%; stretches Se–O out of phase |
| 710.5 | A | 0.349 | 4.64 | 48.2 | 53.4 | 0.41 | 6.6 | O 81%, Se 19%; stretches Se–O out of phase |
| 714.8 | A | 0.400 | 10.5 | 91.6 | 67.0 | 0.53 | 8.2 | O 81%, Se 19%; stretches Se–O out of phase |
| 717.1 | A | 0.511 | 8.03 | 79.2 | 56.6 | 0.44 | 6.9 | O 81%, Se 19%; stretches Se–O out of phase |
| 718.6 | A | 0.179 | 3.52 | 32.7 | 40.1 | 0.48 | 4.9 | O 81%, Se 19%; stretches Se–O out of phase |
| 720.4 | A | 0.106 | 4.59 | 36.9 | 34.1 | 0.60 | 4.1 | O 81%, Se 19%; stretches Se–O out of phase |
| 723.2 | A | 0.0366 | 2.98 | 22.5 | 37.7 | 0.66 | 4.5 | O 81%, Se 19%; stretches Se–O out of phase |
| 725.2 | A | 0.224 | 1.81 | 22.8 | 34.7 | 0.31 | 4.2 | O 81%, Se 19%; stretches Se–O out of phase |
| 727.6 | A | 0.422 | 11.7 | 101 | 105 | 0.53 | 12.5 | O 81%, Se 19%; stretches Se–O out of phase |
| 729.6 | A | 0.971 | 15.5 | 152 | 140 | 0.44 | 16.6 | O 81%, Se 19%; stretches Se–O out of phase |
| 731.4 | A | 0.0188 | 0.993 | 7.80 | 32.8 | 0.62 | 3.9 | O 81%, Se 19%; stretches Se–O out of phase |
| 734.1 | A | 5.52 | 87.8 | 863 | 846 | 0.44 | 100.0 | O 82%, Se 18%; stretches Se–O out of phase |
| 737.7 | A | 1.38 | 18.6 | 192 | 163 | 0.41 | 19.2 | O 81%, Se 19%; stretches Se–O out of phase |
| 740.7 | A | 0.176 | 3.73 | 34.0 | 50.6 | 0.49 | 5.9 | O 81%, Se 19%; stretches Se–O out of phase |
| 744.2 | A | 0.0635 | 4.54 | 34.6 | 40.2 | 0.65 | 4.7 | O 82%, Se 18%; stretches Se–O out of phase |
| 746.4 | A | 1.07 | 9.76 | 117 | 110 | 0.34 | 12.7 | O 81%, Se 18%; stretches Se–O out of phase |
| 752.2 | A | 0.0059 | 1.48 | 10.6 | 18.3 | 0.72 | 2.1 | O 82%, Se 18%; stretches Se–O out of phase |
| 753.0 | A | 1.69 | 8.29 | 134 | 119 | 0.23 | 13.6 | O 82%, Se 18%; stretches Se–O out of phase |
| 759.8 | A | 0.698 | 2.00 | 45.4 | 43.6 | 0.15 | 4.9 | O 82%, Se 18%; stretches Se–O out of phase |
| 762.8 | A | 0.189 | 4.03 | 36.7 | 33.7 | 0.49 | 3.8 | O 82%, Se 18%; stretches Se–O out of phase |
| 768.0 | A | 0.0175 | 1.42 | 10.7 | 11.1 | 0.66 | 1.2 | O 83%, Se 16%; stretches Se–O |
| 773.6 | A | 0.0634 | 0.319 | 5.09 | 5.71 | 0.23 | 0.6 | O 83%, Se 16%; stretches Se–O |
| 780.6 | A | 0.0646 | 1.43 | 12.9 | 13.3 | 0.50 | 1.5 | O 83%, Se 17%; stretches Se–O |
| 791.1 | A | 3.33 | 2.97 | 171 | 173 | 0.06 | 18.6 | O 88%; stretches Se–O symmetrically |
| 795.5 | A | 2.37 | 0.968 | 114 | 186 | 0.03 | 19.9 | O 89%; stretches Se–O symmetrically |
| 798.7 | A | 5.96 | 2.22 | 284 | 212 | 0.02 | 22.5 | O 88%; stretches Se–O |
| 800.0 | A | 2.08 | 1.49 | 104 | 157 | 0.05 | 16.6 | O 88%; stretches Se–O symmetrically |
| 803.2 | A | 6.08 | 2.93 | 294 | 369 | 0.03 | 39.0 | O 89%; stretches Se–O symmetrically |
| 803.8 | A | 9.20 | 4.00 | 442 | 577 | 0.03 | 60.8 | O 88%; stretches Se–O symmetrically |
| 805.5 | A | 20.0 | 8.15 | 959 | 589 | 0.03 | 62.0 | O 88%; stretches Se–O symmetrically |
| 807.0 | A | 0.0989 | 0.192 | 5.79 | 94.1 | 0.11 | 9.9 | O 89%; stretches Se–O symmetrically |
| 807.3 | A | 3.47 | 2.22 | 172 | 177 | 0.04 | 18.5 | O 88%; stretches Se–O symmetrically |
| 808.2 | A | 0.0026 | 1.16 | 8.23 | 50.7 | 0.73 | 5.3 | O 88%; stretches Se–O |
| 809.4 | A | 7.96 | 3.00 | 379 | 353 | 0.02 | 36.9 | O 88%; stretches Se–O |
| 813.5 | A | 11.4 | 6.28 | 555 | 420 | 0.04 | 43.6 | O 89%; stretches Se–O symmetrically |

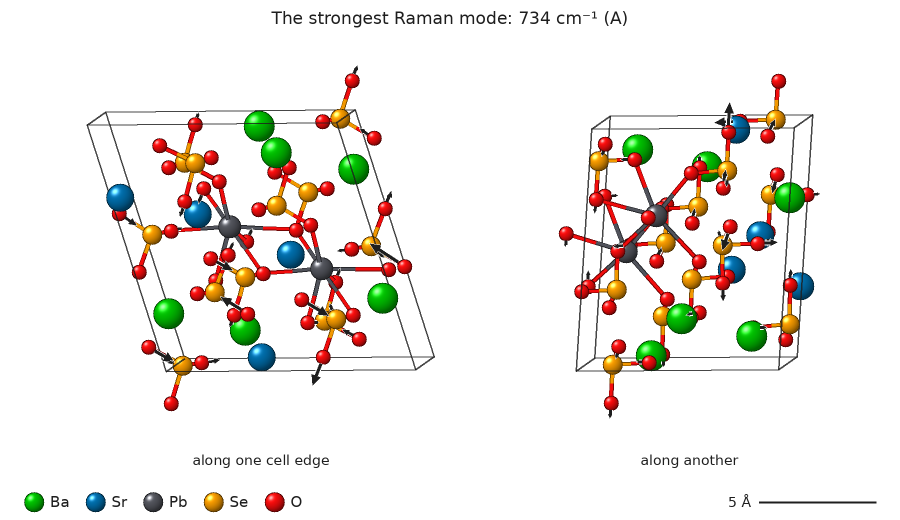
The strongest Raman mode of ordering F1-209 (P1), at 734 cm⁻¹ (A). Its kinetic energy and motion: O 82%, Se 18%; stretches Se–O out of phase. The arrows give the atoms' displacements, much enlarged and seen along two edges of the cell. Those under 15% of the largest are left out.

With each line a Lorentzian of 6 cm⁻¹, an assumed width, the spectrum's peaks are as follows, in % of the tallest.

| cm⁻¹ | Height |
| --- | --- |
| 35 | 1.6 |
| 53 | 13.3 |
| 63 | 6.5 |
| 76 | 11.8 |
| 92 | 5.7 |
| 100 | 6.0 |
| 104 | 5.8 |
| 117 | 6.9 |
| 134 | 5.1 |
| 147 | 4.8 |
| 150 | 4.7 |
| 165 | 2.0 |
| 173 | 1.6 |
| 177 | 1.6 |
| 185 | 1.8 |
| 212 | 14.4 |
| 228 | 2.3 |
| 354 | 8.0 |
| 363 | 11.8 |
| 370 | 15.5 |
| 377 | 16.2 |
| 384 | 20.9 |
| 447 | 6.1 |
| 454 | 3.8 |
| 472 | 0.4 |
| 690 | 3.0 |
| 700 | 2.8 |
| 718 | 14.2 |
| 734 | 63.5 |
| 752 | 13.1 |
| 760 | 7.5 |
| 804 | 100.0 |

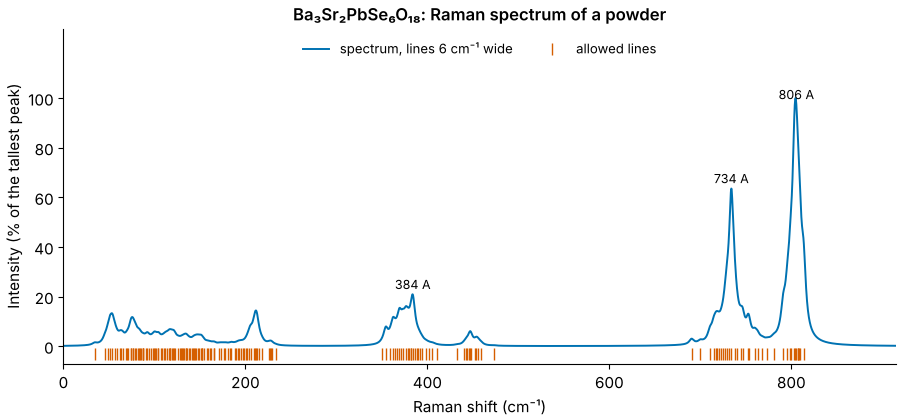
The Stokes Raman spectrum of a powder of ordering F1-209 (P1), for a laser at 532 nm and 300 K, with resonance left out, with an assumed width of 6 cm⁻¹. The ticks mark every real line that symmetry allows.

#### Error bars

The program's estimate of 0.115 Å² is 1% of the largest slope, 13.5 Å². An area goes as a slope's square, so the strongest lines' areas are within about 2%, and weak lines' less well.

The error bars are numerical, and rounded up. They leave out the functional's own error, which is usually the larger, and all effects of temperature.

### The polymorph's average

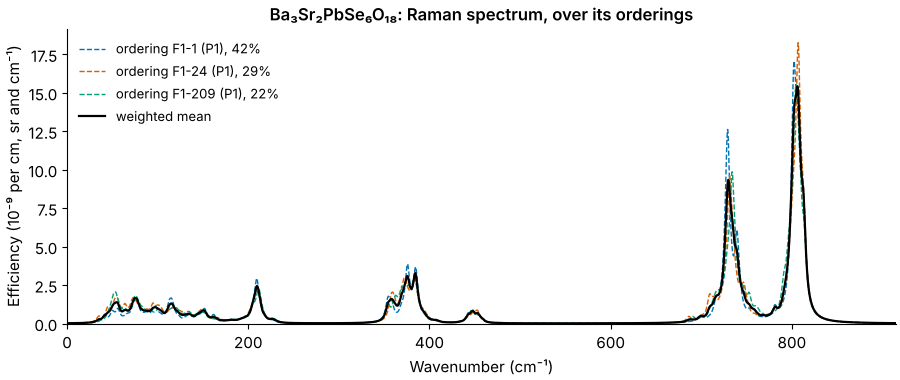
The Raman spectrum of each ordering that was calculated, with the share of the polymorph that it stands for at 300 K, and their mean, weighted by those shares alone. Real disorder would also widen the lines.

```
Our DFT code, r²SCAN, the Raman tensors by third-order perturbation theory: 60 atoms (P1 at rest), 2×2×2 k-points, 500 eV, 12.9 min on one NVIDIA GB200 GPU
Our DFT code, r²SCAN, the Raman tensors by third-order perturbation theory: 60 atoms (P1 at rest), 2×2×2 k-points, 500 eV, 12.6 min on one NVIDIA GB200 GPU
Our DFT code, r²SCAN, the Raman tensors by third-order perturbation theory: 60 atoms (P1 at rest), 2×2×2 k-points, 500 eV, 22 s on one NVIDIA H100 GPU
```

### Limits

The polarisability is the static one. Widths are assumed, and overtones and longitudinal lines are left out.
